# Simulated properties of Ca2Mn2Al6Fe5HgO20, polymorph F1 (part 1 of 3)

The nominal charges in Ca2Mn2Al6Fe5HgO20 are Ca +2, Mn +3, Al +3, Fe +2, Hg +2 and O -2. A structure search gave the polymorphs and their orderings their names. “The learned potential” is the interatomic potential of that search. PET-MAD and PET-OMat are open learned potentials, and are named wherever they're used. Our DFT code, like VASP, is a plane-wave DFT code. These logs supplement a report on the compound, whose other calculations supply the inputs that aren't derived here.

F1-2, an ordering of polymorph F1, as relaxed in r²SCAN+rVV10 with no U, in fractional coordinates:
P1; a 5.789, b 5.832, c 14.300, α 99.3, β 90.2, γ 119.3
Ca 0.614 0.614 0.207
Ca 0.082 0.634 0.975
Mn 0.023 0.521 0.550
Mn 0.710 0.884 0.632
Al 0.784 0.068 0.096
Al 0.740 0.448 0.759
Al 0.368 0.200 0.589
Al 0.770 0.007 0.869
Al 0.956 0.383 0.297
Al 0.243 0.448 0.759
Fe 0.245 0.955 0.766
Fe 0.989 0.948 0.414
Fe 0.257 0.960 0.193
Fe 0.487 0.444 0.415
Fe 0.488 0.943 0.410
Hg 0.424 0.322 0.002
O 0.917 0.801 0.840
O 0.431 0.328 0.827
O 0.305 0.564 0.329
O 0.807 0.573 0.343
O 0.203 0.868 0.502
O 0.927 0.318 0.826
O 0.534 0.535 0.678
O 0.879 0.361 0.178
O 0.301 0.069 0.329
O 0.635 0.300 0.502
O 0.419 0.801 0.840
O 0.098 0.107 0.674
O 0.851 0.166 0.988
O 0.443 0.838 0.110
O 0.671 0.816 0.487
O 0.544 0.106 0.675
O 0.054 0.575 0.693
O 0.947 0.886 0.120
O 0.800 0.060 0.329
O 0.198 0.304 0.502
Ca has 6 O at 2.34–2.70 Å; Mn has 4 O at 1.99–2.04 Å; Al has 4 or 6 O at 1.72–1.95 Å; Fe has 3 or 6 O at 1.89–2.09 Å; Hg has 3 O at 2.52–3.02 Å (uncounted ones from 3.10).
By those neighbours, the Ca polyhedra share corners with one another and form chains; no two Mn share an anion; the Al polyhedra share corners and edges with one another and form sheets; the Fe polyhedra share corners and edges with one another and form isolated groups and sheets; the Hg polyhedra share corners with one another and form chains. All the bonds between cations and anions together form a three-dimensional network.

A calculation below may use another cell or other axes, or relax the structure again.

## Magnetism of Ca2Mn2Al6Fe5HgO20, polymorph F1

The report has this polymorph's magnetic study, which fixed its Hubbard U as follows.

Our DFT code, linear response in r²SCAN+U, polymorph F1, in a first state, with U in = Fe 4.0 eV, Mn 4.0 eV, cell repeated 2×1×1
Crystal: 72 atoms, lattice volume = 826.952 Å³
Mn (atom 28 and its equivalents): n₀ = 5.2053, χ₀ = -0.0452 eV⁻¹, χ = -0.0389 eV⁻¹, U = 3.539 eV
Mn (atom 29 and its equivalents): n₀ = 5.2107, χ₀ = -0.0478 eV⁻¹, χ = -0.0406 eV⁻¹, U = 3.732 eV
Fe (atom 30 and its equivalents): n₀ = 5.6969, χ₀ = -0.1673 eV⁻¹, χ = -0.0998 eV⁻¹, U = 4.042 eV
Fe (atom 31 and its equivalents): n₀ = 5.7119, χ₀ = -0.1653 eV⁻¹, χ = -0.1003 eV⁻¹, U = 3.923 eV
Fe (atom 32 and its equivalents): n₀ = 6.1750, χ₀ = -0.1010 eV⁻¹, χ = -0.0697 eV⁻¹, U = 4.449 eV
Fe (atom 33 and its equivalents): n₀ = 5.7112, χ₀ = -0.1637 eV⁻¹, χ = -0.0998 eV⁻¹, U = 3.911 eV
Fe (atom 34 and its equivalents): n₀ = 5.7067, χ₀ = -0.1668 eV⁻¹, χ = -0.1008 eV⁻¹, U = 3.921 eV

Our DFT code, linear response in r²SCAN+U, polymorph F1, in the lowest state of that study, with U in = Fe 4.05 eV, Mn 3.64 eV, cell repeated 2×1×1
Crystal: 72 atoms, lattice volume = 826.952 Å³
Mn (atom 28 and its equivalents): n₀ = 5.2107, χ₀ = -0.0471 eV⁻¹, χ = -0.0403 eV⁻¹, U = 3.580 eV
Mn (atom 29 and its equivalents): n₀ = 5.2163, χ₀ = -0.0498 eV⁻¹, χ = -0.0419 eV⁻¹, U = 3.772 eV
Fe (atom 30 and its equivalents): n₀ = 5.6953, χ₀ = -0.1667 eV⁻¹, χ = -0.0996 eV⁻¹, U = 4.038 eV
Fe (atom 31 and its equivalents): n₀ = 5.7103, χ₀ = -0.1648 eV⁻¹, χ = -0.1001 eV⁻¹, U = 3.920 eV
Fe (atom 32 and its equivalents): n₀ = 6.1744, χ₀ = -0.1002 eV⁻¹, χ = -0.0693 eV⁻¹, U = 4.443 eV
Fe (atom 33 and its equivalents): n₀ = 5.7095, χ₀ = -0.1631 eV⁻¹, χ = -0.0996 eV⁻¹, U = 3.908 eV
Fe (atom 34 and its equivalents): n₀ = 5.7051, χ₀ = -0.1663 eV⁻¹, χ = -0.1007 eV⁻¹, U = 3.917 eV

U by element, polymorph F1. The U used comes from the state before the last search, as the mean over that element's sites, and the last column is how far it moves when recalculated in that search's lowest state
element  U used (eV)  from             change (eV)
Fe       4.05         linear response  0.0
Mn       3.64         linear response  0.04

## The Hubbard U of Ca2Mn2Al6Fe5HgO20, polymorph F1

Semilocal functionals spread the electrons of a partly filled d or f shell too far, because each electron partly repels itself. DFT+U adds a penalty on fractional occupations of that shell, and its strength U has to come from somewhere. Here it is calculated in two ways, in VASP 6.6.1 with r²SCAN.

The structure is state F1-2 of polymorph F1. These are its lattice vectors in Å, and its atoms with their fractional coordinates:

```
   5.7886    0.0051   -0.0037
  -2.8628    5.0815    0.0017
  -0.0289   -2.6639   14.0499
1 O 0.9168 0.8008 0.8398
2 O 0.4314 0.3282 0.8269
3 O 0.3047 0.5642 0.3287
4 O 0.8070 0.5728 0.3434
5 O 0.2030 0.8682 0.5022
6 O 0.9271 0.3184 0.8259
7 O 0.5344 0.5351 0.6780
8 O 0.8790 0.3611 0.1779
9 O 0.3009 0.0688 0.3289
10 O 0.6355 0.2998 0.5022
11 O 0.4190 0.8015 0.8396
12 O 0.0983 0.1070 0.6737
13 O 0.8508 0.1656 0.9879
14 O 0.4435 0.8376 0.1095
15 O 0.6710 0.8163 0.4865
16 O 0.5441 0.1063 0.6745
17 O 0.0539 0.5752 0.6935
18 O 0.9475 0.8864 0.1198
19 O 0.7998 0.0603 0.3287
20 O 0.1981 0.3045 0.5024
21 Al 0.7844 0.0677 0.0965
22 Al 0.7398 0.4479 0.7590
23 Al 0.3684 0.1999 0.5891
24 Al 0.7703 0.0072 0.8694
25 Al 0.9563 0.3827 0.2971
26 Al 0.2426 0.4482 0.7587
27 Ca 0.6137 0.6144 0.2072
28 Ca 0.0817 0.6343 0.9753
29 Mn 0.0234 0.5210 0.5500
30 Mn 0.7102 0.8840 0.6318
31 Fe 0.2446 0.9553 0.7661
32 Fe 0.9887 0.9478 0.4144
33 Fe 0.2566 0.9595 0.1926
34 Fe 0.4871 0.4444 0.4153
35 Fe 0.4876 0.9426 0.4097
36 Hg 0.4243 0.3219 0.0025
```

### The U that matches a hybrid functional

A hybrid functional removes part of the same self-interaction error as a U does, with no parameter for each element. So one way to fix U is to ask at which value r²SCAN+U leaves the same moment on the open shell as HSE06 does. That moment measures how far the shell's electrons are shared with its neighbours. All these runs have the cell of 36 atoms, a 3×3×1 k-mesh and a cutoff of 500 eV, so that they can be compared directly. The U has Dudarev's form, in which it stands for U − J, and is the same on every open shell. Every run starts from the orbitals at U = 4 eV, directly or through its neighbours in U, and is restarted if it doesn't settle, sometimes from free atoms. The inputs shown are excerpts, and the cycles shown are the last start's last. HSE06 has PRECFOCK = Fast. In the tables of moments, ion 29 is Mn, ion 30 is Mn, ion 31 is Fe, ion 32 is Fe, ion 33 is Fe, ion 34 is Fe, ion 35 is Fe.

#### r²SCAN+U at U = 0 eV

```
DAV:  13    -0.432800263827E+03    0.70518E-04   -0.53356E-04  6392   0.426E-01    0.596E-02
DAV:  14    -0.432800285741E+03   -0.21914E-04   -0.15804E-04  4000   0.172E-01
   1 F= -.43280029E+03 E0= -.43278456E+03  d E =-.314467E-01  mag=    33.5024

 magnetization (x)
# of ion       s       p       d       f       tot
   29        0.022   0.046   4.230   0.001   4.298
   30        0.021   0.045   4.198   0.001   4.265
   31        0.016   0.016   4.100  -0.000   4.131
   32        0.016   0.016   4.068   0.001   4.101
   33        0.012   0.047   3.513  -0.000   3.572
   34        0.016   0.017   4.083   0.001   4.116
   35        0.016   0.014   4.062   0.001   4.094
```

| Spin | Highest filled level (eV) | Lowest empty level (eV) |
| --- | --- | --- |
| 1 | 6.3223 | 6.4072 |
| 2 | 6.2557 | 6.3739 |

The number of filled bands differs between k-points. A band crosses the Fermi level on this mesh, so there is no gap.

#### r²SCAN+U at U = 2 eV

```
DAV:  13    -0.427766339550E+03    0.94938E-04   -0.17928E-04  4528   0.199E-01    0.680E-02
DAV:  14    -0.427766318705E+03    0.20845E-04   -0.12454E-04  3560   0.194E-01
   1 F= -.42776632E+03 E0= -.42776503E+03  d E =-.256989E-02  mag=    33.9804

 magnetization (x)
# of ion       s       p       d       f       tot
   29        0.022   0.045   4.361   0.001   4.428
   30        0.021   0.045   4.339   0.001   4.406
   31        0.017   0.017   4.194  -0.000   4.228
   32        0.017   0.018   4.193   0.001   4.229
   33        0.011   0.046   3.572  -0.000   3.629
   34        0.017   0.018   4.193   0.001   4.229
   35        0.017   0.016   4.195   0.001   4.229
```

| Spin | Highest filled level (eV) | Lowest empty level (eV) |
| --- | --- | --- |
| 1 | 6.2768 | 8.9247 |
| 2 | 5.8875 | 6.4839 |

The gap is 6.4839 − (6.2768) = 0.2071 eV.

#### r²SCAN+U at U = 4 eV

```
ENCUT = 500
LASPH = True
LMAXMIX = 6
EDIFF = 3.6e-05
ISMEAR = 0
SIGMA = 0.1
ISPIN = 2
LDAU = True
LDAUTYPE = 2
LDAUL = -1 -1 -1 2 2 -1
LDAUU = 0 0 0 4 4 0
LDAUJ = 0 0 0 0 0 0
METAGGA = R2SCAN
ISTART = 0
ICHARG = 2
```

```
DAV:  20    -0.423278632593E+03    0.41515E-04   -0.23515E-05  3376   0.127E-01    0.306E-02
DAV:  21    -0.423278630853E+03    0.17400E-05   -0.34151E-05  3296   0.133E-01
   1 F= -.42327863E+03 E0= -.42327863E+03  d E =-.511053E-12  mag=    33.9999

 magnetization (x)
# of ion       s       p       d       f       tot
   29        0.022   0.043   4.418   0.001   4.484
   30        0.022   0.043   4.403   0.001   4.468
   31        0.018   0.018   4.274  -0.000   4.310
   32        0.018   0.019   4.272   0.001   4.310
   33        0.012   0.045   3.621   0.000   3.677
   34        0.018   0.020   4.271   0.001   4.310
   35        0.018   0.017   4.275   0.001   4.311
```

| Spin | Highest filled level (eV) | Lowest empty level (eV) |
| --- | --- | --- |
| 1 | 5.9664 | 8.9502 |
| 2 | 5.7350 | 6.9867 |

The gap is 6.9867 − (5.9664) = 1.0203 eV.

#### r²SCAN+U at U = 6 eV

```
DAV:   9    -0.419194378441E+03   -0.68255E-04   -0.69000E-04  6768   0.307E-01    0.518E-02
DAV:  10    -0.419194352888E+03    0.25553E-04   -0.15198E-04  4576   0.183E-01
   1 F= -.41919435E+03 E0= -.41919435E+03  d E =-.211689E-18  mag=    34.0000

 magnetization (x)
# of ion       s       p       d       f       tot
   29        0.022   0.041   4.466   0.001   4.530
   30        0.022   0.041   4.454   0.001   4.517
   31        0.019   0.020   4.348  -0.000   4.387
   32        0.019   0.021   4.345   0.001   4.386
   33        0.013   0.044   3.659   0.000   3.715
   34        0.019   0.022   4.344   0.001   4.386
   35        0.019   0.019   4.348   0.001   4.387
```

| Spin | Highest filled level (eV) | Lowest empty level (eV) |
| --- | --- | --- |
| 1 | 5.7167 | 8.9686 |
| 2 | 5.6515 | 7.5207 |

The gap is 7.5207 − (5.7167) = 1.8040 eV.

#### r²SCAN+U at U = 8 eV

```
DAV:   9    -0.415475844112E+03   -0.88845E-04   -0.74132E-04  6912   0.301E-01    0.512E-02
DAV:  10    -0.415475821680E+03    0.22432E-04   -0.13825E-04  4392   0.184E-01
   1 F= -.41547582E+03 E0= -.41547582E+03  d E =-.221035E-23  mag=    34.0000

 magnetization (x)
# of ion       s       p       d       f       tot
   29        0.022   0.039   4.507   0.001   4.569
   30        0.022   0.039   4.497   0.001   4.559
   31        0.020   0.022   4.418  -0.000   4.460
   32        0.020   0.023   4.413   0.001   4.457
   33        0.014   0.042   3.688   0.000   3.745
   34        0.020   0.024   4.413   0.001   4.457
   35        0.020   0.022   4.417   0.001   4.460
```

| Spin | Highest filled level (eV) | Lowest empty level (eV) |
| --- | --- | --- |
| 1 | 5.6096 | 8.9852 |
| 2 | 5.6266 | 8.0604 |

The gap is 8.0604 − (5.6266) = 2.4338 eV.

#### r²SCAN+U at U = 10 eV

```
DAV:   9    -0.412092382062E+03   -0.13808E-03   -0.75624E-04  6992   0.297E-01    0.504E-02
DAV:  10    -0.412092376431E+03    0.56305E-05   -0.14602E-04  4552   0.181E-01
   1 F= -.41209238E+03 E0= -.41209238E+03  d E =-.152226E-23  mag=    34.0000

 magnetization (x)
# of ion       s       p       d       f       tot
   29        0.022   0.038   4.543   0.001   4.603
   30        0.022   0.038   4.534   0.001   4.595
   31        0.021   0.025   4.482   0.000   4.528
   32        0.021   0.026   4.477   0.001   4.525
   33        0.014   0.041   3.712   0.000   3.768
   34        0.021   0.026   4.476   0.001   4.524
   35        0.021   0.024   4.481   0.001   4.527
```

| Spin | Highest filled level (eV) | Lowest empty level (eV) |
| --- | --- | --- |
| 1 | 5.6301 | 8.9987 |
| 2 | 5.6286 | 8.6038 |

The gap is 8.6038 − (5.6301) = 2.9737 eV.

#### HSE06

```
ENCUT = 500
LASPH = True
LMAXMIX = 6
EDIFF = 0.000144
ISMEAR = 0
SIGMA = 0.1
ISPIN = 2
GGA = PE
LHFCALC = True
HFSCREEN = 0.20787
PRECFOCK = Fast
ISTART = 1
ICHARG = 0
```

```
DAV:   6    -0.354437075735E+03    0.18625E-03   -0.27889E-04  3000   0.192E-01    0.408E-02
DAV:   7    -0.354436962089E+03    0.11365E-03   -0.41664E-04  3390   0.179E-01
   1 F= -.35443696E+03 E0= -.35443696E+03  d E =-.914550E-17  mag=    34.0000

 magnetization (x)
# of ion       s       p       d       f       tot
   29        0.017   0.044   4.350   0.001   4.411
   30        0.017   0.044   4.331   0.001   4.392
   31        0.013   0.018   4.219  -0.000   4.250
   32        0.013   0.019   4.218   0.001   4.250
   33        0.009   0.047   3.560   0.000   3.615
   34        0.013   0.019   4.217   0.001   4.250
   35        0.013   0.017   4.221   0.001   4.252
```

| Spin | Highest filled level (eV) | Lowest empty level (eV) |
| --- | --- | --- |
| 1 | 5.5595 | 9.1166 |
| 2 | 5.3282 | 6.7314 |

The gap is 6.7314 − (5.5595) = 1.1719 eV.

#### Matching

At U = 0 eV the cell's net moment isn't HSE06's 34 μB, so those runs are in another spin state, and are left out of the match.

The gap matches HSE06's at U = 4 + 2 × (1.1719 − 1.0203) / (1.8040 − 1.0203) = 4.39 eV. Between those runs, 0.1 eV of gap is worth 0.26 eV of U.

The gap reaches half of HSE06's at U = 2 + 2 × (0.5859 − 0.2071) / (1.0203 − 0.2071) = 2.93 eV. No shell that gets a U is given a lower one, so that the crystal stays clearly an insulator, as it is in HSE06.

Mn's mean d moment is already past HSE06's at U = 2 eV (4.3500 against 4.3405 μB), the lowest run that can be compared, so its match lies no higher.

Fe's mean moment is 4.0870 μB in HSE06, and 4.0694 and 4.1426 at U = 2 and 4 eV. So U = 2 + 2 × (4.0870 − 4.0694) / (4.1426 − 4.0694) = 2.48 eV. Atom by atom the same working gives 2.63, 2.63, none, 2.62, 2.65, and those that match have a standard deviation of 0.01 eV. The moment changes by 0.0366 μB per eV there, so its last printed digit is worth 0.03 eV. In quadrature these give ± 0.03 eV, which is numerical only.

### Linear response

The exact energy is straight between whole numbers of electrons, and a semilocal functional's is curved. DFT+U assumes that the same should hold for one shell. Linear response measures that curvature. The levels of one atom's shell are lowered by a small amount α, and the shell's electrons N are counted. With the density held the answer is χ₀ = dN/dα, which comes from the orbitals mixing anew, and in a metal also from their refilling. Once the density is self-consistent it is χ, which the electrons' repulsion has made smaller. Then U = 1/χ − 1/χ₀. In VASP the shift is LDAUTYPE = 3, whose LDAUU and LDAUJ lower the two spins' levels. It can't be joined with a U, so the state that answers is plain r²SCAN's. A meta-GGA's potential depends on the kinetic-energy density too, so that is held along with the density. The occupation matrices are held with them, which is why the bare count is read from the table of charges. Only the shifted atom's own answer is inverted, and not the matrix over all sites.

#### Mn (atom 29), in a cell of 36 atoms

The cell is the primitive one, which puts the shifted atom's nearest image 5.79 Å away, and the k-mesh is 6×6×2. The shifted atom is made a species of its own, so these outputs number the ions anew, with it as ion 1. Of the other Mn, ion 36 lies 3.48 Å from it.

The main lines of the ground state's input and its cycles, both from its last start if it needed several, the shell's occupation matrix for each spin, and the charges and moments:

```
ENCUT = 500
LASPH = True
LMAXMIX = 6
EDIFF = 7.2e-07
ISMEAR = 0
SIGMA = 0.1
ISPIN = 2
METAGGA = R2SCAN
LDAU = True
LDAUTYPE = 3
LDAUL = 2 -1 -1 -1 -1 -1 2
LDAUU = 0 0 0 0 0 0 0
LDAUJ = 0 0 0 0 0 0 0
ISTART = 0
ICHARG = 2
```

```
       N       E                     dE             d eps       ncg     rms          rms(c)
DAV:   1     0.804763947260E+04    0.80476E+04   -0.11274E+05 39252   0.237E+03
DAV:   2     0.155907600627E+04   -0.64886E+04   -0.61011E+04 37936   0.104E+03
DAV:   3    -0.122638524869E+03   -0.16817E+04   -0.15305E+04 58120   0.700E+02
DAV:   4    -0.507056547352E+03   -0.38442E+03   -0.34667E+03 61076   0.429E+02
DAV:   5    -0.589825768270E+03   -0.82769E+02   -0.77394E+02 61024   0.273E+02
DAV:   6    -0.609274181606E+03   -0.19448E+02   -0.18566E+02 61984   0.124E+02    0.976E+01
DAV:   7    -0.440854377356E+03    0.16842E+03   -0.23499E+02 56792   0.189E+02    0.329E+01
DAV:   8    -0.434175205002E+03    0.66792E+01   -0.60293E+01 61136   0.793E+01    0.255E+01
DAV:   9    -0.433048418517E+03    0.11268E+01   -0.15073E+01 61168   0.534E+01    0.209E+01
DAV:  10    -0.432594486631E+03    0.45393E+00   -0.75369E+00 56592   0.373E+01    0.175E+01
DAV:  11    -0.432575329861E+03    0.19157E-01   -0.62307E+00 50336   0.458E+01    0.704E+00
DAV:  12    -0.432858040957E+03   -0.28271E+00   -0.22461E+00 58504   0.131E+01    0.369E+00
DAV:  13    -0.432787760073E+03    0.70281E-01   -0.40727E-01 57392   0.101E+01    0.185E+00
DAV:  14    -0.432789384773E+03   -0.16247E-02   -0.12336E-01 61288   0.379E+00    0.142E+00
DAV:  15    -0.432794412784E+03   -0.50280E-02   -0.22257E-02 61000   0.246E+00    0.847E-01
DAV:  16    -0.432794135018E+03    0.27777E-03   -0.85971E-03 56480   0.130E+00    0.436E-01
DAV:  17    -0.432794324726E+03   -0.18971E-03   -0.55939E-03 59520   0.669E-01    0.189E-01
DAV:  18    -0.432794435079E+03   -0.11035E-03   -0.10497E-03 59592   0.364E-01    0.110E-01
DAV:  19    -0.432794430740E+03    0.43386E-05   -0.28634E-04 61272   0.188E-01    0.695E-02
DAV:  20    -0.432794437934E+03   -0.71943E-05   -0.83873E-05 59216   0.126E-01    0.431E-02
DAV:  21    -0.432794416098E+03    0.21836E-04   -0.56061E-05 60024   0.883E-02    0.228E-02
DAV:  22    -0.432794415483E+03    0.61446E-06   -0.30946E-05 58568   0.516E-02    0.159E-02
DAV:  23    -0.432794415727E+03   -0.24381E-06   -0.30934E-06 31848   0.337E-02
   1 F= -.43279442E+03 E0= -.43278106E+03  d E =-.267047E-01  mag=    33.5510
```

```
spin component  1
  0.8816  0.0030 -0.0008 -0.0158  0.0052
  0.0030  0.9021  0.0016  0.0014 -0.0104
 -0.0008  0.0016  0.9016  0.0001  0.0028
 -0.0158  0.0014  0.0001  0.8995  0.0024
  0.0052 -0.0104  0.0028  0.0024  0.8939
spin component  2
  0.0487 -0.0001 -0.0009  0.0200 -0.0011
 -0.0001  0.0363 -0.0027  0.0006  0.0198
 -0.0009 -0.0027  0.0593  0.0004  0.0008
  0.0200  0.0006  0.0004  0.0343  0.0001
 -0.0011  0.0198  0.0008  0.0001  0.0461
```

```
 total charge
# of ion       s       p       d       f       tot
    1        2.104   6.100   4.680   0.015  12.899
   36        2.106   6.106   4.675   0.015  12.902

 magnetization (x)
# of ion       s       p       d       f       tot
    1        0.022   0.046   4.238   0.001   4.307
   36        0.021   0.045   4.205   0.001   4.273
```

The two traces add to 4.4787 + 0.2247 = 4.7034 d electrons. The table of charges is a slightly different projection, and has 4.680. A run with the density held has this input, and a self-consistent one ICHARG = 1 in place of 11:

```
ENCUT = 500
LASPH = True
LMAXMIX = 6
EDIFF = 7.2e-07
ISMEAR = 0
SIGMA = 0.1
ISPIN = 2
METAGGA = R2SCAN
LDAU = True
LDAUTYPE = 3
LDAUL = 2 -1 -1 -1 -1 -1 2
LDAUU = 0.1 0.0 0.0 0.0 0.0 0.0 0.0
LDAUJ = 0.1 0.0 0.0 0.0 0.0 0.0 0.0
ISTART = 1
ICHARG = 11
```

With the density held, and LDAUU = 0 and LDAUJ = 0, which should give back the ground state:

```
DAV:   5    -0.432794419322E+03   -0.91386E-07   -0.91568E-07 22888   0.110E-02
DAV:   6    -0.432794419397E+03   -0.75248E-07   -0.75009E-07 22136   0.121E-02
   1 F= -.43279442E+03 E0= -.43278107E+03  d E =-.267029E-01  mag=    33.5510

 total charge
# of ion       s       p       d       f       tot
    1        2.104   6.100   4.680   0.015  12.899
   36        2.106   6.106   4.675   0.015  12.902

 magnetization (x)
# of ion       s       p       d       f       tot
    1        0.022   0.046   4.238   0.001   4.307
   36        0.021   0.045   4.205   0.001   4.273
```

With the density held, and LDAUU = 0.1 and LDAUJ = 0.1:

```
DAV:   5    -0.433265888408E+03   -0.19919E-06   -0.19960E-06 23896   0.170E-02
DAV:   6    -0.433265888559E+03   -0.15088E-06   -0.15074E-06 22792   0.140E-02
   1 F= -.43326589E+03 E0= -.43325355E+03  d E =-.246727E-01  mag=    33.5510

 total charge
# of ion       s       p       d       f       tot
    1        2.104   6.100   4.702   0.015  12.921
   36        2.106   6.106   4.677   0.015  12.904

 magnetization (x)
# of ion       s       p       d       f       tot
    1        0.022   0.046   4.252   0.001   4.321
   36        0.021   0.045   4.208   0.001   4.275
```

With the density held, and LDAUU = -0.1 and LDAUJ = -0.1:

```
DAV:   5    -0.432325369599E+03   -0.19863E-06   -0.19858E-06 23896   0.172E-02
DAV:   6    -0.432325369747E+03   -0.14799E-06   -0.14810E-06 22792   0.138E-02
   1 F= -.43232537E+03 E0= -.43231082E+03  d E =-.290943E-01  mag=    33.5510

 total charge
# of ion       s       p       d       f       tot
    1        2.104   6.100   4.654   0.015  12.872
   36        2.106   6.106   4.673   0.015  12.900

 magnetization (x)
# of ion       s       p       d       f       tot
    1        0.022   0.046   4.220   0.001   4.288
   36        0.021   0.045   4.203   0.001   4.270
```

Self-consistent, with LDAUU = 0.1 and LDAUJ = 0.1:

```
DAV:   9    -0.433265057289E+03   -0.45860E-07   -0.47327E-07 22648   0.998E-03    0.219E-03
DAV:  10    -0.433265057344E+03   -0.55668E-07   -0.37795E-07 22384   0.100E-02
   1 F= -.43326506E+03 E0= -.43325187E+03  d E =-.263739E-01  mag=    33.5613

spin component  1
  0.8834  0.0029 -0.0008 -0.0150  0.0049
  0.0029  0.9028  0.0015  0.0014 -0.0096
 -0.0008  0.0015  0.9020  0.0001  0.0027
 -0.0150  0.0014  0.0001  0.9002  0.0023
  0.0049 -0.0096  0.0027  0.0023  0.8953
spin component  2
  0.0490 -0.0001 -0.0009  0.0202 -0.0011
 -0.0001  0.0366 -0.0027  0.0006  0.0200
 -0.0009 -0.0027  0.0597  0.0004  0.0008
  0.0202  0.0006  0.0004  0.0345  0.0001
 -0.0011  0.0200  0.0008  0.0001  0.0464
```

The traces are 4.4837 + 0.2262 = 4.7099.

Self-consistent, with LDAUU = -0.1 and LDAUJ = -0.1:

```
DAV:   9    -0.432324456178E+03   -0.74394E-06   -0.65550E-07 23216   0.136E-02    0.229E-03
DAV:  10    -0.432324456081E+03    0.96916E-07   -0.54420E-07 22528   0.967E-03
   1 F= -.43232446E+03 E0= -.43231093E+03  d E =-.270500E-01  mag=    33.5401

spin component  1
  0.8797  0.0032 -0.0008 -0.0167  0.0056
  0.0032  0.9013  0.0017  0.0015 -0.0112
 -0.0008  0.0017  0.9011  0.0001  0.0030
 -0.0167  0.0015  0.0001  0.8988  0.0026
  0.0056 -0.0112  0.0030  0.0026  0.8925
spin component  2
  0.0484 -0.0002 -0.0009  0.0199 -0.0011
 -0.0002  0.0360 -0.0026  0.0006  0.0197
 -0.0009 -0.0026  0.0589  0.0004  0.0008
  0.0199  0.0006  0.0004  0.0340  0.0001
 -0.0011  0.0197  0.0008  0.0001  0.0458
```

The traces are 4.4734 + 0.2231 = 4.6965.

With the density held, and LDAUU = 0.05 and LDAUJ = 0.05:

```
DAV:   5    -0.433029878704E+03   -0.15175E-06   -0.15203E-06 22888   0.162E-02
DAV:   6    -0.433029878822E+03   -0.11786E-06   -0.11736E-06 22280   0.121E-02
   1 F= -.43302988E+03 E0= -.43301706E+03  d E =-.256427E-01  mag=    33.5510

 total charge
# of ion       s       p       d       f       tot
    1        2.104   6.100   4.691   0.015  12.910
   36        2.106   6.106   4.676   0.015  12.903

 magnetization (x)
# of ion       s       p       d       f       tot
    1        0.022   0.046   4.246   0.001   4.314
   36        0.021   0.045   4.207   0.001   4.274
```

With the density held, and LDAUU = -0.05 and LDAUJ = -0.05:

```
DAV:   5    -0.432559562638E+03   -0.14605E-06   -0.14512E-06 22920   0.161E-02
DAV:   6    -0.432559562749E+03   -0.11115E-06   -0.11088E-06 22264   0.118E-02
   1 F= -.43255956E+03 E0= -.43254564E+03  d E =-.278543E-01  mag=    33.5510

 total charge
# of ion       s       p       d       f       tot
    1        2.104   6.100   4.668   0.015  12.886
   36        2.106   6.106   4.674   0.015  12.901

 magnetization (x)
# of ion       s       p       d       f       tot
    1        0.022   0.046   4.230   0.001   4.298
   36        0.021   0.045   4.204   0.001   4.271
```

Self-consistent, with LDAUU = 0.05 and LDAUJ = 0.05:

```
DAV:   9    -0.433029656138E+03   -0.68208E-06   -0.40739E-07 22376   0.989E-03    0.191E-03
DAV:  10    -0.433029656407E+03   -0.26941E-06   -0.54885E-07 23640   0.997E-03
   1 F= -.43302966E+03 E0= -.43301639E+03  d E =-.265413E-01  mag=    33.5561

spin component  1
  0.8825  0.0029 -0.0008 -0.0154  0.0051
  0.0029  0.9024  0.0016  0.0014 -0.0100
 -0.0008  0.0016  0.9018  0.0001  0.0027
 -0.0154  0.0014  0.0001  0.8999  0.0024
  0.0051 -0.0100  0.0027  0.0024  0.8946
spin component  2
  0.0489 -0.0001 -0.0009  0.0201 -0.0011
 -0.0001  0.0364 -0.0027  0.0006  0.0199
 -0.0009 -0.0027  0.0595  0.0004  0.0008
  0.0201  0.0006  0.0004  0.0344  0.0001
 -0.0011  0.0199  0.0008  0.0001  0.0462
```

The traces are 4.4812 + 0.2254 = 4.7066.

Self-consistent, with LDAUU = -0.05 and LDAUJ = -0.05:

```
DAV:   9    -0.432559355144E+03    0.38496E-06   -0.42561E-07 22504   0.980E-03    0.185E-03
DAV:  10    -0.432559355310E+03   -0.16562E-06   -0.89136E-07 26008   0.975E-03
   1 F= -.43255936E+03 E0= -.43254591E+03  d E =-.268810E-01  mag=    33.5455

spin component  1
  0.8807  0.0031 -0.0008 -0.0162  0.0054
  0.0031  0.9017  0.0017  0.0015 -0.0108
 -0.0008  0.0017  0.9013  0.0001  0.0029
 -0.0162  0.0015  0.0001  0.8992  0.0025
  0.0054 -0.0108  0.0029  0.0025  0.8932
spin component  2
  0.0486 -0.0001 -0.0009  0.0199 -0.0011
 -0.0001  0.0362 -0.0027  0.0006  0.0198
 -0.0009 -0.0027  0.0591  0.0004  0.0008
  0.0199  0.0006  0.0004  0.0342  0.0001
 -0.0011  0.0198  0.0008  0.0001  0.0459
```

The traces are 4.4761 + 0.2240 = 4.7001.

With the density held, and LDAUU = 0.1 and LDAUJ = -0.1:

```
DAV:   5    -0.433220975033E+03   -0.20193E-06   -0.20094E-06 23896   0.174E-02
DAV:   6    -0.433220975183E+03   -0.14956E-06   -0.15049E-06 22800   0.137E-02
   1 F= -.43322098E+03 E0= -.43320868E+03  d E =-.245908E-01  mag=    33.5510

 total charge
# of ion       s       p       d       f       tot
    1        2.104   6.101   4.694   0.015  12.913
   36        2.106   6.106   4.677   0.015  12.904

 magnetization (x)
# of ion       s       p       d       f       tot
    1        0.022   0.046   4.260   0.001   4.329
   36        0.021   0.045   4.208   0.001   4.275
```

With the density held, and LDAUU = -0.1 and LDAUJ = 0.1:

```
DAV:   5    -0.432370333804E+03   -0.19829E-06   -0.19726E-06 23896   0.168E-02
DAV:   6    -0.432370333953E+03   -0.14817E-06   -0.14836E-06 22784   0.141E-02
   1 F= -.43237033E+03 E0= -.43235574E+03  d E =-.291787E-01  mag=    33.5510

 total charge
# of ion       s       p       d       f       tot
    1        2.104   6.100   4.661   0.015  12.880
   36        2.106   6.106   4.672   0.015  12.899

 magnetization (x)
# of ion       s       p       d       f       tot
    1        0.022   0.046   4.211   0.001   4.280
   36        0.021   0.045   4.203   0.001   4.270
```

Self-consistent, with LDAUU = 0.1 and LDAUJ = -0.1:

```
DAV:   9    -0.433220582816E+03   -0.41209E-06   -0.72410E-07 24560   0.149E-02    0.229E-03
DAV:  10    -0.433220583035E+03   -0.21957E-06   -0.65006E-07 23680   0.107E-02
   1 F= -.43322058E+03 E0= -.43320760E+03  d E =-.259649E-01  mag=    33.5731

spin component  1
  0.8851  0.0027 -0.0009 -0.0141  0.0046
  0.0027  0.9035  0.0014  0.0013 -0.0088
 -0.0009  0.0014  0.9024  0.0001  0.0025
 -0.0141  0.0013  0.0001  0.9008  0.0022
  0.0046 -0.0088  0.0025  0.0022  0.8967
spin component  2
  0.0473 -0.0001 -0.0008  0.0195 -0.0010
 -0.0001  0.0353 -0.0026  0.0006  0.0193
 -0.0008 -0.0026  0.0577  0.0004  0.0008
  0.0195  0.0006  0.0004  0.0333  0.0001
 -0.0010  0.0193  0.0008  0.0001  0.0447
```

The traces are 4.4885 + 0.2183 = 4.7068.

Self-consistent, with LDAUU = -0.1 and LDAUJ = 0.1:

```
DAV:   9    -0.432369933917E+03    0.41096E-06   -0.76352E-07 24008   0.153E-02    0.267E-03
DAV:  10    -0.432369933975E+03   -0.58433E-07   -0.78400E-07 23616   0.114E-02
   1 F= -.43236993E+03 E0= -.43235619E+03  d E =-.274851E-01  mag=    33.5269

spin component  1
  0.8778  0.0033 -0.0008 -0.0176  0.0059
  0.0033  0.9005  0.0019  0.0016 -0.0121
 -0.0008  0.0019  0.9008  0.0001  0.0031
 -0.0176  0.0016  0.0001  0.8982  0.0027
  0.0059 -0.0121  0.0031  0.0027  0.8910
spin component  2
  0.0502 -0.0002 -0.0009  0.0206 -0.0011
 -0.0002  0.0374 -0.0027  0.0006  0.0204
 -0.0009 -0.0027  0.0610  0.0004  0.0009
  0.0206  0.0006  0.0004  0.0353  0.0001
 -0.0011  0.0204  0.0009  0.0001  0.0475
```

The traces are 4.4683 + 0.2314 = 4.6997.

For shifts of ±0.1 eV, χ₀ = (4.702 − 4.654) / 0.2 = 0.24000 and χ = (4.7099 − 4.6965) / 0.2 = 0.06700 electrons per eV. So U = 1/χ − 1/χ₀ = 14.93 − 4.17 = 10.76 eV, which the rounding of the printed numbers leaves uncertain by 0.15.

The energy falls by Nα + χα²/2, so the last cycles' energies give the same quantities by another road: χ₀ = (2 × (-432.7944194) − (-433.2658886) − (-432.3253697)) / 0.1² = 0.24195, and χ = (2 × (-432.7944157) − (-433.2650573) − (-432.3244561)) / 0.1² = 0.06820. From these U = 10.53 eV.

For shifts of ±0.05 eV, χ₀ = (4.691 − 4.668) / 0.1 = 0.23000 and χ = (4.7066 − 4.7001) / 0.1 = 0.06500 electrons per eV. So U = 1/χ − 1/χ₀ = 15.38 − 4.35 = 11.04 eV, which the rounding of the printed numbers leaves uncertain by 0.32.

The energy falls by Nα + χα²/2, so the last cycles' energies give the same quantities by another road: χ₀ = (2 × (-432.7944194) − (-433.0298788) − (-432.5595627)) / 0.05² = 0.24111, and χ = (2 × (-432.7944157) − (-433.0296564) − (-432.5593553)) / 0.05² = 0.07211. From these U = 9.72 eV.

For Hund's J the two spins are counted apart. With the density held they are half the sum and half the difference of the charge and the moment.

| Run | Lowering of ↑ (eV) | Of ↓ (eV) | ↑ electrons | ↓ electrons |
| --- | --- | --- | --- | --- |
| bare | 0.1 | 0.1 | 4.4770 | 0.2250 |
| bare | -0.1 | -0.1 | 4.4370 | 0.2170 |
| bare | 0.1 | -0.1 | 4.4770 | 0.2170 |
| bare | -0.1 | 0.1 | 4.4360 | 0.2250 |
| screened | 0.1 | 0.1 | 4.4837 | 0.2262 |
| screened | -0.1 | -0.1 | 4.4734 | 0.2231 |
| screened | 0.1 | -0.1 | 4.4885 | 0.2183 |
| screened | -0.1 | 0.1 | 4.4683 | 0.2314 |

Half the sum of the two kinds of shift's slopes is the answer to ↑ alone, and half their difference that to ↓ alone. With a row for each spin that answers and a column for each that is shifted, χ₀ = [[0.2025, -0.0025], [0.0000, 0.0400]] and χ = [[0.0762, -0.0248], [-0.0250, 0.0405]]. Then f = χ⁻¹ − χ₀⁻¹ = [[11.46, 9.71], [10.12, 5.88]] eV, and J = (f↑↓ + f↓↑ − f↑↑ − f↓↓) / 4 = 0.62 eV. With no numerical error f↑↓ and f↓↑ would be equal. That formula weighs the two spins equally. Under opposite shifts they really change by a = 0.1010 and b = -0.0655 per eV, and with those weights J = −((f↑↑ − f↓↑)a + (f↑↓ − f↓↓)b) / (2(a − b)) = 0.35 eV. The latter is the one quoted, and moving the printed numbers at random by their rounding moves it by 0.134 eV.

#### Fe (atom 31), in a cell of 36 atoms

The cell is the primitive one, which puts the shifted atom's nearest image 5.79 Å away, and the k-mesh is 6×6×2. The shifted atom is made a species of its own, so these outputs number the ions anew, with it as ion 1. Of the other Fe, ion 33 lies 5.23 Å from it, ion 34 lies 6.1 Å from it, ion 35 lies 5.94 Å from it, ion 36 lies 5.29 Å from it.

The main lines of the ground state's input and its cycles, both from its last start if it needed several, the shell's occupation matrix for each spin, and the charges and moments:

```
ENCUT = 500
LASPH = True
LMAXMIX = 6
EDIFF = 7.2e-07
ISMEAR = 0
SIGMA = 0.1
ISPIN = 2
METAGGA = R2SCAN
LDAU = True
LDAUTYPE = 3
LDAUL = 2 -1 -1 -1 -1 -1 2
LDAUU = 0 0 0 0 0 0 0
LDAUJ = 0 0 0 0 0 0 0
ISTART = 0
ICHARG = 2
```

```
       N       E                     dE             d eps       ncg     rms          rms(c)
DAV:   1     0.804763947258E+04    0.80476E+04   -0.11274E+05 39252   0.237E+03
DAV:   2     0.155907600652E+04   -0.64886E+04   -0.61011E+04 37936   0.104E+03
DAV:   3    -0.122638524887E+03   -0.16817E+04   -0.15305E+04 58120   0.700E+02
DAV:   4    -0.507056547238E+03   -0.38442E+03   -0.34667E+03 61076   0.429E+02
DAV:   5    -0.589825768277E+03   -0.82769E+02   -0.77394E+02 61024   0.273E+02
DAV:   6    -0.609274181568E+03   -0.19448E+02   -0.18566E+02 61984   0.124E+02    0.976E+01
DAV:   7    -0.440854377339E+03    0.16842E+03   -0.23499E+02 56792   0.189E+02    0.329E+01
DAV:   8    -0.434175204995E+03    0.66792E+01   -0.60293E+01 61136   0.793E+01    0.255E+01
DAV:   9    -0.433048418505E+03    0.11268E+01   -0.15073E+01 61168   0.534E+01    0.209E+01
DAV:  10    -0.432594486635E+03    0.45393E+00   -0.75369E+00 56592   0.373E+01    0.175E+01
DAV:  11    -0.432575329861E+03    0.19157E-01   -0.62307E+00 50336   0.458E+01    0.704E+00
DAV:  12    -0.432858040956E+03   -0.28271E+00   -0.22461E+00 58504   0.131E+01    0.369E+00
DAV:  13    -0.432787760072E+03    0.70281E-01   -0.40727E-01 57392   0.101E+01    0.185E+00
DAV:  14    -0.432789384772E+03   -0.16247E-02   -0.12336E-01 61288   0.379E+00    0.142E+00
DAV:  15    -0.432794412784E+03   -0.50280E-02   -0.22257E-02 61000   0.246E+00    0.847E-01
DAV:  16    -0.432794135017E+03    0.27777E-03   -0.85971E-03 56480   0.130E+00    0.436E-01
DAV:  17    -0.432794324724E+03   -0.18971E-03   -0.55939E-03 59520   0.669E-01    0.189E-01
DAV:  18    -0.432794435077E+03   -0.11035E-03   -0.10497E-03 59592   0.364E-01    0.110E-01
DAV:  19    -0.432794430738E+03    0.43387E-05   -0.28634E-04 61272   0.188E-01    0.695E-02
DAV:  20    -0.432794437933E+03   -0.71949E-05   -0.83873E-05 59216   0.126E-01    0.431E-02
DAV:  21    -0.432794416096E+03    0.21837E-04   -0.56061E-05 60024   0.883E-02    0.228E-02
DAV:  22    -0.432794415482E+03    0.61376E-06   -0.30946E-05 58568   0.516E-02    0.159E-02
DAV:  23    -0.432794415726E+03   -0.24398E-06   -0.30934E-06 31848   0.337E-02
   1 F= -.43279442E+03 E0= -.43278106E+03  d E =-.267047E-01  mag=    33.5510
```

```
spin component  1
  0.9524  0.0002 -0.0001 -0.0145  0.0001
  0.0002  0.9632 -0.0023  0.0001 -0.0158
 -0.0001 -0.0023  0.9404  0.0002  0.0018
 -0.0145  0.0001  0.0002  0.9571 -0.0000
  0.0001 -0.0158  0.0018 -0.0000  0.9499
spin component  2
  0.1115  0.0020 -0.0001 -0.0743 -0.0010
  0.0020  0.1699 -0.0082 -0.0005 -0.0875
 -0.0001 -0.0082  0.0745  0.0006  0.0211
 -0.0743 -0.0005  0.0006  0.1586 -0.0008
 -0.0010 -0.0875  0.0211 -0.0008  0.1402
```

```
 total charge
# of ion       s       p       d       f       tot
    1        2.145   6.424   5.396   0.024  13.989
   33        2.144   6.429   5.425   0.025  14.023
   34        2.161   6.359   5.618   0.017  14.156
   35        2.145   6.432   5.420   0.025  14.022
   36        2.141   6.417   5.425   0.024  14.007

 magnetization (x)
# of ion       s       p       d       f       tot
    1        0.016   0.015   4.100  -0.000   4.132
   33        0.016   0.016   4.075   0.001   4.109
   34        0.012   0.047   3.512  -0.000   3.571
   35        0.016   0.017   4.085   0.001   4.119
   36        0.016   0.015   4.070   0.001   4.101
```

The two traces add to 4.7630 + 0.6547 = 5.4177 d electrons. The table of charges is a slightly different projection, and has 5.396. A run with the density held has this input, and a self-consistent one ICHARG = 1 in place of 11:

```
ENCUT = 500
LASPH = True
LMAXMIX = 6
EDIFF = 7.2e-07
ISMEAR = 0
SIGMA = 0.1
ISPIN = 2
METAGGA = R2SCAN
LDAU = True
LDAUTYPE = 3
LDAUL = 2 -1 -1 -1 -1 -1 2
LDAUU = 0.1 0.0 0.0 0.0 0.0 0.0 0.0
LDAUJ = 0.1 0.0 0.0 0.0 0.0 0.0 0.0
ISTART = 1
ICHARG = 11
```

With the density held, and LDAUU = 0 and LDAUJ = 0, which should give back the ground state:

```
DAV:   5    -0.432794419321E+03   -0.90768E-07   -0.91567E-07 22888   0.110E-02
DAV:   6    -0.432794419396E+03   -0.75015E-07   -0.75009E-07 22136   0.121E-02
   1 F= -.43279442E+03 E0= -.43278107E+03  d E =-.267029E-01  mag=    33.5510

 total charge
# of ion       s       p       d       f       tot
    1        2.145   6.424   5.396   0.024  13.989
   33        2.144   6.429   5.425   0.025  14.023
   34        2.161   6.359   5.618   0.017  14.156
   35        2.145   6.432   5.420   0.025  14.022
   36        2.141   6.417   5.425   0.024  14.007

 magnetization (x)
# of ion       s       p       d       f       tot
    1        0.016   0.015   4.100  -0.000   4.132
   33        0.016   0.016   4.075   0.001   4.109
   34        0.012   0.047   3.512  -0.000   3.571
   35        0.016   0.017   4.085   0.001   4.119
   36        0.016   0.015   4.070   0.001   4.101
```

With the density held, and LDAUU = 0.1 and LDAUJ = 0.1:

```
DAV:   5    -0.433337156045E+03   -0.15330E-06   -0.15275E-06 22872   0.145E-02
DAV:   6    -0.433337156161E+03   -0.11544E-06   -0.11548E-06 22144   0.132E-02
   1 F= -.43333716E+03 E0= -.43332392E+03  d E =-.264632E-01  mag=    33.5510

 total charge
# of ion       s       p       d       f       tot
    1        2.145   6.424   5.415   0.024  14.008
   33        2.144   6.429   5.425   0.025  14.022
   34        2.161   6.359   5.617   0.017  14.156
   35        2.145   6.432   5.420   0.025  14.022
   36        2.141   6.417   5.425   0.024  14.007

 magnetization (x)
# of ion       s       p       d       f       tot
    1        0.016   0.016   4.086  -0.000   4.117
   33        0.016   0.016   4.076   0.001   4.109
   34        0.012   0.047   3.513  -0.000   3.572
   35        0.016   0.017   4.086   0.001   4.120
   36        0.016   0.015   4.070   0.001   4.102
```

With the density held, and LDAUU = -0.1 and LDAUJ = -0.1:

```
DAV:   5    -0.432253561268E+03   -0.15859E-06   -0.15859E-06 22840   0.152E-02
DAV:   6    -0.432253561388E+03   -0.11977E-06   -0.11920E-06 22152   0.132E-02
   1 F= -.43225356E+03 E0= -.43224008E+03  d E =-.269721E-01  mag=    33.5510

 total charge
# of ion       s       p       d       f       tot
    1        2.145   6.424   5.377   0.024  13.971
   33        2.144   6.429   5.426   0.025  14.023
   34        2.161   6.359   5.618   0.017  14.157
   35        2.145   6.432   5.421   0.025  14.023
   36        2.141   6.417   5.426   0.024  14.008

 magnetization (x)
# of ion       s       p       d       f       tot
    1        0.016   0.015   4.114  -0.000   4.146
   33        0.016   0.016   4.075   0.001   4.108
   34        0.012   0.047   3.512  -0.000   3.571
   35        0.016   0.017   4.085   0.001   4.119
   36        0.016   0.015   4.069   0.001   4.100
```

Self-consistent, with LDAUU = 0.1 and LDAUJ = 0.1:

```
DAV:  10    -0.433336583958E+03   -0.96839E-06   -0.36843E-07 22168   0.801E-03    0.178E-03
DAV:  11    -0.433336584223E+03   -0.26452E-06   -0.60757E-07 23128   0.807E-03
   1 F= -.43333658E+03 E0= -.43332323E+03  d E =-.267068E-01  mag=    33.5505

spin component  1
  0.9524  0.0002 -0.0001 -0.0145  0.0001
  0.0002  0.9633 -0.0023  0.0001 -0.0158
 -0.0001 -0.0023  0.9405  0.0002  0.0018
 -0.0145  0.0001  0.0002  0.9572 -0.0000
  0.0001 -0.0158  0.0018 -0.0000  0.9500
spin component  2
  0.1125  0.0020 -0.0001 -0.0750 -0.0010
  0.0020  0.1713 -0.0082 -0.0005 -0.0881
 -0.0001 -0.0082  0.0756  0.0006  0.0214
 -0.0750 -0.0005  0.0006  0.1603 -0.0008
 -0.0010 -0.0881  0.0214 -0.0008  0.1418
```

The traces are 4.7634 + 0.6615 = 5.4249.

Self-consistent, with LDAUU = -0.1 and LDAUJ = -0.1:

```
DAV:  10    -0.432252963191E+03    0.73867E-06   -0.34316E-07 21880   0.826E-03    0.172E-03
DAV:  11    -0.432252963197E+03   -0.55807E-08   -0.59854E-07 23280   0.838E-03
   1 F= -.43225296E+03 E0= -.43223961E+03  d E =-.267159E-01  mag=    33.5512

spin component  1
  0.9523  0.0002 -0.0001 -0.0146  0.0001
  0.0002  0.9631 -0.0023  0.0001 -0.0158
 -0.0001 -0.0023  0.9403  0.0002  0.0018
 -0.0146  0.0001  0.0002  0.9571 -0.0000
  0.0001 -0.0158  0.0018 -0.0000  0.9499
spin component  2
  0.1105  0.0020 -0.0001 -0.0737 -0.0010
  0.0020  0.1685 -0.0083 -0.0005 -0.0869
 -0.0001 -0.0083  0.0734  0.0006  0.0207
 -0.0737 -0.0005  0.0006  0.1570 -0.0008
 -0.0010 -0.0869  0.0207 -0.0008  0.1387
```

The traces are 4.7627 + 0.6481 = 5.4108.

With the density held, and LDAUU = 0.05 and LDAUJ = 0.05:

```
DAV:   5    -0.433065548591E+03   -0.10493E-06   -0.10497E-06 22864   0.132E-02
DAV:   6    -0.433065548671E+03   -0.79483E-07   -0.79291E-07 22128   0.109E-02
   1 F= -.43306555E+03 E0= -.43305226E+03  d E =-.265797E-01  mag=    33.5510

 total charge
# of ion       s       p       d       f       tot
    1        2.145   6.424   5.405   0.024  13.998
   33        2.144   6.429   5.425   0.025  14.022
   34        2.161   6.359   5.618   0.017  14.156
   35        2.145   6.432   5.420   0.025  14.022
   36        2.141   6.417   5.425   0.024  14.007

 magnetization (x)
# of ion       s       p       d       f       tot
    1        0.016   0.016   4.093  -0.000   4.125
   33        0.016   0.016   4.076   0.001   4.109
   34        0.012   0.047   3.513  -0.000   3.572
   35        0.016   0.017   4.085   0.001   4.119
   36        0.016   0.015   4.070   0.001   4.102
```

With the density held, and LDAUU = -0.05 and LDAUJ = -0.05:

```
DAV:   5    -0.432523759754E+03   -0.99419E-07   -0.99616E-07 22872   0.131E-02
DAV:   6    -0.432523759829E+03   -0.75146E-07   -0.74893E-07 22160   0.106E-02
   1 F= -.43252376E+03 E0= -.43251034E+03  d E =-.268336E-01  mag=    33.5510

 total charge
# of ion       s       p       d       f       tot
    1        2.145   6.424   5.386   0.024  13.980
   33        2.144   6.429   5.426   0.025  14.023
   34        2.161   6.359   5.618   0.017  14.156
   35        2.145   6.432   5.420   0.025  14.022
   36        2.141   6.417   5.426   0.024  14.008

 magnetization (x)
# of ion       s       p       d       f       tot
    1        0.016   0.015   4.107  -0.000   4.139
   33        0.016   0.016   4.075   0.001   4.108
   34        0.012   0.047   3.512  -0.000   3.571
   35        0.016   0.017   4.085   0.001   4.119
   36        0.016   0.015   4.069   0.001   4.101
```

Self-consistent, with LDAUU = 0.05 and LDAUJ = 0.05:

```
DAV:   9    -0.433065414452E+03   -0.40379E-06   -0.39162E-07 22592   0.164E-02    0.198E-03
DAV:  10    -0.433065414661E+03   -0.20875E-06   -0.52565E-07 23448   0.888E-03
   1 F= -.43306541E+03 E0= -.43305206E+03  d E =-.267090E-01  mag=    33.5507

spin component  1
  0.9524  0.0002 -0.0001 -0.0145  0.0001
  0.0002  0.9632 -0.0023  0.0001 -0.0158
 -0.0001 -0.0023  0.9404  0.0002  0.0018
 -0.0145  0.0001  0.0002  0.9572 -0.0000
  0.0001 -0.0158  0.0018 -0.0000  0.9500
spin component  2
  0.1120  0.0020 -0.0001 -0.0746 -0.0010
  0.0020  0.1706 -0.0082 -0.0005 -0.0878
 -0.0001 -0.0082  0.0751  0.0006  0.0213
 -0.0746 -0.0005  0.0006  0.1594 -0.0008
 -0.0010 -0.0878  0.0213 -0.0008  0.1410
```

The traces are 4.7632 + 0.6581 = 5.4213.

Self-consistent, with LDAUU = -0.05 and LDAUJ = -0.05:

```
DAV:   9    -0.432523605362E+03    0.38039E-07   -0.41299E-07 23128   0.162E-02    0.192E-03
DAV:  10    -0.432523605273E+03    0.88701E-07   -0.43798E-07 22968   0.837E-03
   1 F= -.43252361E+03 E0= -.43251025E+03  d E =-.267125E-01  mag=    33.5510

spin component  1
  0.9523  0.0002 -0.0001 -0.0145  0.0001
  0.0002  0.9632 -0.0023  0.0001 -0.0158
 -0.0001 -0.0023  0.9403  0.0002  0.0018
 -0.0145  0.0001  0.0002  0.9571 -0.0000
  0.0001 -0.0158  0.0018 -0.0000  0.9499
spin component  2
  0.1110  0.0020 -0.0001 -0.0740 -0.0010
  0.0020  0.1692 -0.0083 -0.0005 -0.0872
 -0.0001 -0.0083  0.0739  0.0006  0.0209
 -0.0740 -0.0005  0.0006  0.1578 -0.0008
 -0.0010 -0.0872  0.0209 -0.0008  0.1395
```

The traces are 4.7628 + 0.6514 = 5.4142.

With the density held, and LDAUU = 0.1 and LDAUJ = -0.1:

```
DAV:   5    -0.433206170985E+03   -0.15548E-06   -0.15497E-06 22856   0.149E-02
DAV:   6    -0.433206171101E+03   -0.11682E-06   -0.11657E-06 22152   0.131E-02
   1 F= -.43320617E+03 E0= -.43319294E+03  d E =-.264531E-01  mag=    33.5510

 total charge
# of ion       s       p       d       f       tot
    1        2.145   6.424   5.382   0.024  13.975
   33        2.144   6.429   5.425   0.025  14.022
   34        2.161   6.359   5.618   0.017  14.156
   35        2.145   6.432   5.420   0.025  14.022
   36        2.141   6.417   5.425   0.024  14.007

 magnetization (x)
# of ion       s       p       d       f       tot
    1        0.016   0.015   4.119  -0.000   4.150
   33        0.016   0.016   4.076   0.001   4.109
   34        0.012   0.047   3.512  -0.000   3.571
   35        0.016   0.017   4.086   0.001   4.120
   36        0.016   0.015   4.070   0.001   4.102
```

With the density held, and LDAUU = -0.1 and LDAUJ = 0.1:

```
DAV:   5    -0.432384546902E+03   -0.15627E-06   -0.15638E-06 22856   0.148E-02
DAV:   6    -0.432384547020E+03   -0.11777E-06   -0.11811E-06 22144   0.133E-02
   1 F= -.43238455E+03 E0= -.43237106E+03  d E =-.269824E-01  mag=    33.5510

 total charge
# of ion       s       p       d       f       tot
    1        2.145   6.424   5.410   0.024  14.004
   33        2.144   6.429   5.426   0.025  14.023
   34        2.161   6.359   5.617   0.017  14.156
   35        2.145   6.432   5.421   0.025  14.023
   36        2.141   6.417   5.426   0.024  14.008

 magnetization (x)
# of ion       s       p       d       f       tot
    1        0.016   0.016   4.081  -0.000   4.113
   33        0.016   0.016   4.075   0.001   4.108
   34        0.012   0.047   3.513  -0.000   3.572
   35        0.016   0.017   4.085   0.001   4.119
   36        0.016   0.015   4.069   0.001   4.100
```

Self-consistent, with LDAUU = 0.1 and LDAUJ = -0.1:

```
DAV:   9    -0.433205876743E+03    0.53894E-06   -0.33280E-07 23480   0.133E-02    0.195E-03
DAV:  10    -0.433205877072E+03   -0.32933E-06   -0.60365E-07 22864   0.670E-03
   1 F= -.43320588E+03 E0= -.43319263E+03  d E =-.264885E-01  mag=    33.5537

spin component  1
  0.9531  0.0002 -0.0001 -0.0145  0.0000
  0.0002  0.9639 -0.0023  0.0001 -0.0158
 -0.0001 -0.0023  0.9411  0.0002  0.0019
 -0.0145  0.0001  0.0002  0.9578 -0.0000
  0.0000 -0.0158  0.0019 -0.0000  0.9508
spin component  2
  0.1101  0.0020 -0.0001 -0.0734 -0.0010
  0.0020  0.1679 -0.0084 -0.0005 -0.0867
 -0.0001 -0.0084  0.0728  0.0006  0.0205
 -0.0734 -0.0005  0.0006  0.1562 -0.0008
 -0.0010 -0.0867  0.0205 -0.0008  0.1380
```

The traces are 4.7667 + 0.6450 = 5.4117.

Self-consistent, with LDAUU = -0.1 and LDAUJ = 0.1:

```
DAV:   9    -0.432384341199E+03   -0.68389E-06   -0.38377E-07 23488   0.139E-02    0.229E-03
DAV:  10    -0.432384341107E+03    0.91663E-07   -0.48537E-07 22336   0.696E-03
   1 F= -.43238434E+03 E0= -.43237085E+03  d E =-.269735E-01  mag=    33.5475

spin component  1
  0.9517  0.0002 -0.0001 -0.0146  0.0001
  0.0002  0.9623 -0.0022  0.0001 -0.0156
 -0.0001 -0.0022  0.9396  0.0002  0.0018
 -0.0146  0.0001  0.0002  0.9565 -0.0001
  0.0001 -0.0156  0.0018 -0.0001  0.9491
spin component  2
  0.1130  0.0020 -0.0001 -0.0753 -0.0010
  0.0020  0.1720 -0.0081 -0.0005 -0.0883
 -0.0001 -0.0081  0.0763  0.0006  0.0217
 -0.0753 -0.0005  0.0006  0.1611 -0.0009
 -0.0010 -0.0883  0.0217 -0.0009  0.1426
```

The traces are 4.7592 + 0.6650 = 5.4242.

For shifts of ±0.1 eV, χ₀ = (5.415 − 5.377) / 0.2 = 0.19000 and χ = (5.4249 − 5.4108) / 0.2 = 0.07050 electrons per eV. So U = 1/χ − 1/χ₀ = 14.18 − 5.26 = 8.92 eV, which the rounding of the printed numbers leaves uncertain by 0.14.

The energy falls by Nα + χα²/2, so the last cycles' energies give the same quantities by another road: χ₀ = (2 × (-432.7944194) − (-433.3371562) − (-432.2535614)) / 0.1² = 0.18788, and χ = (2 × (-432.7944157) − (-433.3365842) − (-432.2529632)) / 0.1² = 0.07160. From these U = 8.64 eV.

For shifts of ±0.05 eV, χ₀ = (5.405 − 5.386) / 0.1 = 0.19000 and χ = (5.4213 − 5.4142) / 0.1 = 0.07100 electrons per eV. So U = 1/χ − 1/χ₀ = 14.08 − 5.26 = 8.82 eV, which the rounding of the printed numbers leaves uncertain by 0.28.

The energy falls by Nα + χα²/2, so the last cycles' energies give the same quantities by another road: χ₀ = (2 × (-432.7944194) − (-433.0655487) − (-432.5237598)) / 0.05² = 0.18788, and χ = (2 × (-432.7944157) − (-433.0654147) − (-432.5236053)) / 0.05² = 0.07539. From these U = 7.94 eV.

For Hund's J the two spins are counted apart. With the density held they are half the sum and half the difference of the charge and the moment.

| Run | Lowering of ↑ (eV) | Of ↓ (eV) | ↑ electrons | ↓ electrons |
| --- | --- | --- | --- | --- |
| bare | 0.1 | 0.1 | 4.7505 | 0.6645 |
| bare | -0.1 | -0.1 | 4.7455 | 0.6315 |
| bare | 0.1 | -0.1 | 4.7505 | 0.6315 |
| bare | -0.1 | 0.1 | 4.7455 | 0.6645 |
| screened | 0.1 | 0.1 | 4.7634 | 0.6615 |
| screened | -0.1 | -0.1 | 4.7627 | 0.6481 |
| screened | 0.1 | -0.1 | 4.7667 | 0.6450 |
| screened | -0.1 | 0.1 | 4.7592 | 0.6650 |

Half the sum of the two kinds of shift's slopes is the answer to ↑ alone, and half their difference that to ↓ alone. With a row for each spin that answers and a column for each that is shifted, χ₀ = [[0.0250, 0.0000], [0.0000, 0.1650]] and χ = [[0.0205, -0.0170], [-0.0165, 0.0835]]. Then f = χ⁻¹ − χ₀⁻¹ = [[18.34, 11.88], [11.53, 8.26]] eV, and J = (f↑↓ + f↓↑ − f↑↑ − f↓↓) / 4 = -0.80 eV. With no numerical error f↑↓ and f↓↑ would be equal. That formula weighs the two spins equally. Under opposite shifts they really change by a = 0.0375 and b = -0.1000 per eV, and with those weights J = −((f↑↑ − f↓↑)a + (f↑↓ − f↓↓)b) / (2(a − b)) = 0.39 eV. The latter is the one quoted, and moving the printed numbers at random by their rounding moves it by 0.250 eV.

#### Fe (atom 33), in a cell of 36 atoms

The cell is the primitive one, which puts the shifted atom's nearest image 5.79 Å away, and the k-mesh is 6×6×2. The shifted atom is made a species of its own, so these outputs number the ions anew, with it as ion 1. Of the other Fe, ion 33 lies 6.1 Å from it, ion 34 lies 3.53 Å from it, ion 35 lies 3.65 Å from it, ion 36 lies 3.41 Å from it.

The main lines of the ground state's input and its cycles, both from its last start if it needed several, the shell's occupation matrix for each spin, and the charges and moments:

```
ENCUT = 500
LASPH = True
LMAXMIX = 6
EDIFF = 7.2e-07
ISMEAR = 0
SIGMA = 0.1
ISPIN = 2
METAGGA = R2SCAN
LDAU = True
LDAUTYPE = 3
LDAUL = 2 -1 -1 -1 -1 -1 2
LDAUU = 0 0 0 0 0 0 0
LDAUJ = 0 0 0 0 0 0 0
ISTART = 0
ICHARG = 2
```

```
       N       E                     dE             d eps       ncg     rms          rms(c)
DAV:   1     0.804763947271E+04    0.80476E+04   -0.11274E+05 39252   0.237E+03
DAV:   2     0.155907600662E+04   -0.64886E+04   -0.61011E+04 37936   0.104E+03
DAV:   3    -0.122638524809E+03   -0.16817E+04   -0.15305E+04 58120   0.700E+02
DAV:   4    -0.507056547430E+03   -0.38442E+03   -0.34667E+03 61076   0.429E+02
DAV:   5    -0.589825768201E+03   -0.82769E+02   -0.77394E+02 61024   0.273E+02
DAV:   6    -0.609274181543E+03   -0.19448E+02   -0.18566E+02 61984   0.124E+02    0.976E+01
DAV:   7    -0.440854377334E+03    0.16842E+03   -0.23499E+02 56792   0.189E+02    0.329E+01
DAV:   8    -0.434175204977E+03    0.66792E+01   -0.60293E+01 61136   0.793E+01    0.255E+01
DAV:   9    -0.433048275005E+03    0.11269E+01   -0.15072E+01 61152   0.534E+01    0.209E+01
DAV:  10    -0.432594418170E+03    0.45386E+00   -0.75373E+00 56592   0.373E+01    0.175E+01
DAV:  11    -0.432575296930E+03    0.19121E-01   -0.62304E+00 50336   0.458E+01    0.704E+00
DAV:  12    -0.432858036557E+03   -0.28274E+00   -0.22462E+00 58504   0.131E+01    0.369E+00
DAV:  13    -0.432787767139E+03    0.70269E-01   -0.40725E-01 57392   0.101E+01    0.185E+00
DAV:  14    -0.432789384691E+03   -0.16176E-02   -0.12338E-01 61296   0.379E+00    0.142E+00
DAV:  15    -0.432794412990E+03   -0.50283E-02   -0.22264E-02 61000   0.246E+00    0.848E-01
DAV:  16    -0.432794135381E+03    0.27761E-03   -0.86008E-03 56480   0.130E+00    0.436E-01
DAV:  17    -0.432794324983E+03   -0.18960E-03   -0.55959E-03 59528   0.670E-01    0.189E-01
DAV:  18    -0.432794435180E+03   -0.11020E-03   -0.10499E-03 59584   0.364E-01    0.110E-01
DAV:  19    -0.432794430801E+03    0.43788E-05   -0.28651E-04 61272   0.188E-01    0.695E-02
DAV:  20    -0.432794437971E+03   -0.71700E-05   -0.83880E-05 59216   0.126E-01    0.431E-02
DAV:  21    -0.432794416091E+03    0.21880E-04   -0.56051E-05 60032   0.884E-02    0.228E-02
DAV:  22    -0.432794415490E+03    0.60048E-06   -0.30993E-05 58576   0.516E-02    0.159E-02
DAV:  23    -0.432794415728E+03   -0.23735E-06   -0.30802E-06 31824   0.337E-02
   1 F= -.43279442E+03 E0= -.43278106E+03  d E =-.267047E-01  mag=    33.5510
```

```
spin component  1
  0.9233  0.0011  0.0032  0.0016  0.0028
  0.0011  0.9221 -0.0080 -0.0002 -0.0114
  0.0032 -0.0080  0.9108  0.0002 -0.0294
  0.0016 -0.0002  0.0002  0.9304  0.0004
  0.0028 -0.0114 -0.0294  0.0004  0.8948
spin component  2
  0.0464 -0.0135 -0.0253  0.0113 -0.0504
 -0.0135  0.0682  0.0819 -0.0015  0.1155
 -0.0253  0.0819  0.2737  0.0065  0.2527
  0.0113 -0.0015  0.0065  0.1442  0.0219
 -0.0504  0.1155  0.2527  0.0219  0.5283
```

```
 total charge
# of ion       s       p       d       f       tot
    1        2.161   6.359   5.618   0.017  14.156
   33        2.145   6.424   5.396   0.024  13.989
   34        2.144   6.429   5.425   0.025  14.023
   35        2.145   6.432   5.420   0.025  14.022
   36        2.141   6.417   5.425   0.024  14.007

 magnetization (x)
# of ion       s       p       d       f       tot
    1        0.012   0.047   3.512  -0.000   3.571
   33        0.016   0.015   4.100  -0.000   4.132
   34        0.016   0.016   4.075   0.001   4.109
   35        0.016   0.017   4.085   0.001   4.119
   36        0.016   0.015   4.070   0.001   4.101
```

The two traces add to 4.5814 + 1.0608 = 5.6422 d electrons. The table of charges is a slightly different projection, and has 5.618. A run with the density held has this input, and a self-consistent one ICHARG = 1 in place of 11:

```
ENCUT = 500
LASPH = True
LMAXMIX = 6
EDIFF = 7.2e-07
ISMEAR = 0
SIGMA = 0.1
ISPIN = 2
METAGGA = R2SCAN
LDAU = True
LDAUTYPE = 3
LDAUL = 2 -1 -1 -1 -1 -1 2
LDAUU = 0.1 0.0 0.0 0.0 0.0 0.0 0.0
LDAUJ = 0.1 0.0 0.0 0.0 0.0 0.0 0.0
ISTART = 1
ICHARG = 11
```

With the density held, and LDAUU = 0 and LDAUJ = 0, which should give back the ground state:

```
DAV:   5    -0.432794419367E+03   -0.92470E-07   -0.91662E-07 22888   0.111E-02
DAV:   6    -0.432794419442E+03   -0.75146E-07   -0.75104E-07 22136   0.121E-02
   1 F= -.43279442E+03 E0= -.43278107E+03  d E =-.267021E-01  mag=    33.5510

 total charge
# of ion       s       p       d       f       tot
    1        2.161   6.359   5.618   0.017  14.156
   33        2.145   6.424   5.396   0.024  13.989
   34        2.144   6.429   5.425   0.025  14.023
   35        2.145   6.432   5.420   0.025  14.022
   36        2.141   6.417   5.425   0.024  14.007

 magnetization (x)
# of ion       s       p       d       f       tot
    1        0.012   0.047   3.512  -0.000   3.571
   33        0.016   0.015   4.100  -0.000   4.132
   34        0.016   0.016   4.075   0.001   4.109
   35        0.016   0.017   4.085   0.001   4.119
   36        0.016   0.015   4.070   0.001   4.101
```

With the density held, and LDAUU = 0.1 and LDAUJ = 0.1:

```
DAV:   5    -0.433359753291E+03   -0.18487E-06   -0.18486E-06 22816   0.175E-02
DAV:   6    -0.433359753430E+03   -0.13888E-06   -0.13870E-06 22104   0.125E-02
   1 F= -.43335975E+03 E0= -.43334632E+03  d E =-.268594E-01  mag=    33.5510

 total charge
# of ion       s       p       d       f       tot
    1        2.161   6.359   5.640   0.017  14.177
   33        2.145   6.424   5.395   0.024  13.989
   34        2.144   6.429   5.425   0.025  14.022
   35        2.145   6.432   5.419   0.025  14.021
   36        2.141   6.417   5.425   0.024  14.007

 magnetization (x)
# of ion       s       p       d       f       tot
    1        0.012   0.047   3.500  -0.000   3.559
   33        0.016   0.015   4.101  -0.000   4.132
   34        0.016   0.016   4.076   0.001   4.109
   35        0.016   0.017   4.086   0.001   4.120
   36        0.016   0.015   4.070   0.001   4.102
```

With the density held, and LDAUU = -0.1 and LDAUJ = -0.1:

```
DAV:   5    -0.432231337695E+03   -0.18403E-06   -0.18349E-06 22928   0.176E-02
DAV:   6    -0.432231337834E+03   -0.13856E-06   -0.13786E-06 22240   0.124E-02
   1 F= -.43223134E+03 E0= -.43221800E+03  d E =-.266743E-01  mag=    33.5510

 total charge
# of ion       s       p       d       f       tot
    1        2.162   6.360   5.595   0.017  14.134
   33        2.145   6.424   5.396   0.024  13.989
   34        2.144   6.429   5.426   0.025  14.024
   35        2.145   6.432   5.422   0.025  14.024
   36        2.141   6.417   5.427   0.024  14.009

 magnetization (x)
# of ion       s       p       d       f       tot
    1        0.012   0.047   3.526  -0.000   3.585
   33        0.016   0.015   4.100  -0.000   4.132
   34        0.016   0.016   4.074   0.001   4.108
   35        0.016   0.017   4.084   0.001   4.117
   36        0.016   0.015   4.069   0.001   4.100
```

Self-consistent, with LDAUU = 0.1 and LDAUJ = 0.1:

```
DAV:   9    -0.433359011021E+03    0.19174E-06   -0.64787E-07 27128   0.194E-02    0.270E-03
DAV:  10    -0.433359011460E+03   -0.43859E-06   -0.37910E-07 22128   0.975E-03
   1 F= -.43335901E+03 E0= -.43334565E+03  d E =-.267185E-01  mag=    33.5507

spin component  1
  0.9233  0.0012  0.0034  0.0016  0.0030
  0.0012  0.9223 -0.0078 -0.0002 -0.0112
  0.0034 -0.0078  0.9110  0.0001 -0.0293
  0.0016 -0.0002  0.0001  0.9306  0.0003
  0.0030 -0.0112 -0.0293  0.0003  0.8952
spin component  2
  0.0466 -0.0132 -0.0245  0.0115 -0.0492
 -0.0132  0.0691  0.0828 -0.0015  0.1170
 -0.0245  0.0828  0.2747  0.0065  0.2533
  0.0115 -0.0015  0.0065  0.1455  0.0219
 -0.0492  0.1170  0.2533  0.0219  0.5314
```

The traces are 4.5824 + 1.0673 = 5.6497.

Self-consistent, with LDAUU = -0.1 and LDAUJ = -0.1:

```
DAV:   9    -0.432230583153E+03   -0.19331E-06   -0.39162E-07 23928   0.160E-02    0.253E-03
DAV:  10    -0.432230582610E+03    0.54314E-06   -0.42064E-07 22632   0.886E-03
   1 F= -.43223058E+03 E0= -.43221723E+03  d E =-.267063E-01  mag=    33.5511

spin component  1
  0.9231  0.0012  0.0034  0.0016  0.0031
  0.0012  0.9221 -0.0080 -0.0002 -0.0113
  0.0034 -0.0080  0.9104  0.0002 -0.0296
  0.0016 -0.0002  0.0002  0.9302  0.0003
  0.0031 -0.0113 -0.0296  0.0003  0.8947
spin component  2
  0.0458 -0.0131 -0.0243  0.0114 -0.0485
 -0.0131  0.0682  0.0822 -0.0015  0.1159
 -0.0243  0.0822  0.2724  0.0063  0.2518
  0.0114 -0.0015  0.0063  0.1429  0.0215
 -0.0485  0.1159  0.2518  0.0215  0.5251
```

The traces are 4.5805 + 1.0544 = 5.6349.

With the density held, and LDAUU = 0.05 and LDAUJ = 0.05:

```
DAV:   5    -0.433076813077E+03   -0.11524E-06   -0.11401E-06 22760   0.141E-02
DAV:   6    -0.433076813164E+03   -0.87028E-07   -0.86745E-07 22096   0.109E-02
   1 F= -.43307681E+03 E0= -.43306342E+03  d E =-.267781E-01  mag=    33.5510

 total charge
# of ion       s       p       d       f       tot
    1        2.161   6.359   5.629   0.017  14.167
   33        2.145   6.424   5.395   0.024  13.989
   34        2.144   6.429   5.425   0.025  14.022
   35        2.145   6.432   5.419   0.025  14.021
   36        2.141   6.417   5.425   0.024  14.007

 magnetization (x)
# of ion       s       p       d       f       tot
    1        0.012   0.047   3.506  -0.000   3.565
   33        0.016   0.015   4.101  -0.000   4.132
   34        0.016   0.016   4.076   0.001   4.109
   35        0.016   0.017   4.086   0.001   4.120
   36        0.016   0.015   4.070   0.001   4.102
```

With the density held, and LDAUU = -0.05 and LDAUJ = -0.05:

```
DAV:   5    -0.432512586715E+03   -0.11851E-06   -0.11800E-06 22880   0.142E-02
DAV:   6    -0.432512586805E+03   -0.90178E-07   -0.90206E-07 22184   0.110E-02
   1 F= -.43251259E+03 E0= -.43249926E+03  d E =-.266500E-01  mag=    33.5510

 total charge
# of ion       s       p       d       f       tot
    1        2.162   6.360   5.607   0.017  14.145
   33        2.145   6.424   5.396   0.024  13.989
   34        2.144   6.429   5.426   0.025  14.023
   35        2.145   6.432   5.421   0.025  14.023
   36        2.141   6.417   5.426   0.024  14.008

 magnetization (x)
# of ion       s       p       d       f       tot
    1        0.012   0.047   3.519  -0.000   3.578
   33        0.016   0.015   4.100  -0.000   4.132
   34        0.016   0.016   4.075   0.001   4.108
   35        0.016   0.017   4.084   0.001   4.118
   36        0.016   0.015   4.069   0.001   4.101
```

Self-consistent, with LDAUU = 0.05 and LDAUJ = 0.05:

```
DAV:   9    -0.433076622866E+03   -0.18689E-06   -0.52665E-07 24568   0.132E-02    0.207E-03
DAV:  10    -0.433076623406E+03   -0.54084E-06   -0.61448E-07 24280   0.101E-02
   1 F= -.43307662E+03 E0= -.43306327E+03  d E =-.267160E-01  mag=    33.5507

spin component  1
  0.9233  0.0012  0.0034  0.0016  0.0030
  0.0012  0.9223 -0.0079 -0.0002 -0.0112
  0.0034 -0.0079  0.9109  0.0001 -0.0294
  0.0016 -0.0002  0.0001  0.9305  0.0003
  0.0030 -0.0112 -0.0294  0.0003  0.8951
spin component  2
  0.0463 -0.0132 -0.0244  0.0115 -0.0490
 -0.0132  0.0689  0.0827 -0.0015  0.1168
 -0.0244  0.0827  0.2741  0.0064  0.2529
  0.0115 -0.0015  0.0064  0.1448  0.0218
 -0.0490  0.1168  0.2529  0.0218  0.5298
```

The traces are 4.5821 + 1.0639 = 5.6460.

Self-consistent, with LDAUU = -0.05 and LDAUJ = -0.05:

```
DAV:   9    -0.432512408791E+03    0.58288E-07   -0.56674E-07 24248   0.132E-02    0.204E-03
DAV:  10    -0.432512408432E+03    0.35857E-06   -0.63354E-07 24632   0.101E-02
   1 F= -.43251241E+03 E0= -.43249906E+03  d E =-.267055E-01  mag=    33.5510

spin component  1
  0.9232  0.0012  0.0034  0.0016  0.0031
  0.0012  0.9221 -0.0080 -0.0002 -0.0113
  0.0034 -0.0080  0.9106  0.0002 -0.0295
  0.0016 -0.0002  0.0002  0.9303  0.0003
  0.0031 -0.0113 -0.0295  0.0003  0.8948
spin component  2
  0.0460 -0.0131 -0.0243  0.0114 -0.0486
 -0.0131  0.0684  0.0824 -0.0015  0.1162
 -0.0243  0.0824  0.2729  0.0063  0.2522
  0.0114 -0.0015  0.0063  0.1435  0.0216
 -0.0486  0.1162  0.2522  0.0216  0.5267
```

The traces are 4.5810 + 1.0575 = 5.6385.

With the density held, and LDAUU = 0.1 and LDAUJ = -0.1:

```
DAV:   5    -0.433147635948E+03   -0.18432E-06   -0.18501E-06 22896   0.174E-02
DAV:   6    -0.433147636088E+03   -0.13907E-06   -0.13931E-06 22232   0.126E-02
   1 F= -.43314764E+03 E0= -.43313431E+03  d E =-.266614E-01  mag=    33.5510

 total charge
# of ion       s       p       d       f       tot
    1        2.161   6.360   5.604   0.017  14.143
   33        2.145   6.424   5.396   0.024  13.989
   34        2.144   6.429   5.426   0.025  14.024
   35        2.145   6.432   5.422   0.025  14.024
   36        2.141   6.417   5.427   0.024  14.008

 magnetization (x)
# of ion       s       p       d       f       tot
    1        0.012   0.046   3.536  -0.000   3.594
   33        0.016   0.015   4.100  -0.000   4.132
   34        0.016   0.016   4.074   0.001   4.108
   35        0.016   0.017   4.084   0.001   4.117
   36        0.016   0.015   4.069   0.001   4.100
```

With the density held, and LDAUU = -0.1 and LDAUJ = 0.1:

```
DAV:   5    -0.432443455505E+03   -0.18276E-06   -0.18334E-06 22848   0.177E-02
DAV:   6    -0.432443455642E+03   -0.13706E-06   -0.13726E-06 22112   0.123E-02
   1 F= -.43244346E+03 E0= -.43243002E+03  d E =-.268727E-01  mag=    33.5510

 total charge
# of ion       s       p       d       f       tot
    1        2.161   6.359   5.630   0.017  14.168
   33        2.145   6.424   5.395   0.024  13.989
   34        2.144   6.429   5.425   0.025  14.022
   35        2.145   6.432   5.419   0.025  14.021
   36        2.141   6.417   5.425   0.024  14.007

 magnetization (x)
# of ion       s       p       d       f       tot
    1        0.012   0.047   3.491  -0.000   3.550
   33        0.016   0.015   4.101  -0.000   4.132
   34        0.016   0.016   4.076   0.001   4.109
   35        0.016   0.017   4.086   0.001   4.120
   36        0.016   0.015   4.070   0.001   4.102
```

Self-consistent, with LDAUU = 0.1 and LDAUJ = -0.1:

```
DAV:   9    -0.433147658186E+03    0.11117E-05   -0.79433E-07 26616   0.115E-02    0.163E-03
DAV:  10    -0.433147657991E+03    0.19474E-06   -0.32008E-07 22008   0.860E-03
   1 F= -.43314766E+03 E0= -.43313431E+03  d E =-.267014E-01  mag=    33.5519

spin component  1
  0.9243  0.0011  0.0033  0.0017  0.0029
  0.0011  0.9234 -0.0074 -0.0003 -0.0106
  0.0033 -0.0074  0.9130  0.0001 -0.0281
  0.0017 -0.0003  0.0001  0.9318  0.0004
  0.0029 -0.0106 -0.0281  0.0004  0.8977
spin component  2
  0.0455 -0.0129 -0.0240  0.0114 -0.0480
 -0.0129  0.0675  0.0812 -0.0016  0.1145
 -0.0240  0.0812  0.2705  0.0061  0.2500
  0.0114 -0.0016  0.0061  0.1418  0.0212
 -0.0480  0.1145  0.2500  0.0212  0.5212
```

The traces are 4.5902 + 1.0465 = 5.6367.

Self-consistent, with LDAUU = -0.1 and LDAUJ = 0.1:

```
DAV:   9    -0.432443511938E+03   -0.81772E-06   -0.66373E-07 26016   0.103E-02    0.227E-03
DAV:  10    -0.432443512130E+03   -0.19240E-06   -0.38571E-07 22544   0.928E-03
   1 F= -.43244351E+03 E0= -.43243013E+03  d E =-.267549E-01  mag=    33.5500

spin component  1
  0.9221  0.0013  0.0035  0.0015  0.0032
  0.0013  0.9210 -0.0084 -0.0002 -0.0119
  0.0035 -0.0084  0.9083  0.0002 -0.0309
  0.0015 -0.0002  0.0002  0.9290  0.0003
  0.0032 -0.0119 -0.0309  0.0003  0.8920
spin component  2
  0.0469 -0.0134 -0.0246  0.0115 -0.0496
 -0.0134  0.0699  0.0838 -0.0014  0.1184
 -0.0246  0.0838  0.2766  0.0066  0.2549
  0.0115 -0.0014  0.0066  0.1466  0.0221
 -0.0496  0.1184  0.2549  0.0221  0.5352
```

The traces are 4.5724 + 1.0752 = 5.6476.

For shifts of ±0.1 eV, χ₀ = (5.640 − 5.595) / 0.2 = 0.22500 and χ = (5.6497 − 5.6349) / 0.2 = 0.07400 electrons per eV. So U = 1/χ − 1/χ₀ = 13.51 − 4.44 = 9.07 eV, which the rounding of the printed numbers leaves uncertain by 0.12.

The energy falls by Nα + χα²/2, so the last cycles' energies give the same quantities by another road: χ₀ = (2 × (-432.7944194) − (-433.3597534) − (-432.2313378)) / 0.1² = 0.22524, and χ = (2 × (-432.7944157) − (-433.3590115) − (-432.2305826)) / 0.1² = 0.07626. From these U = 8.67 eV.

For shifts of ±0.05 eV, χ₀ = (5.629 − 5.607) / 0.1 = 0.22000 and χ = (5.6460 − 5.6385) / 0.1 = 0.07500 electrons per eV. So U = 1/χ − 1/χ₀ = 13.33 − 4.55 = 8.79 eV, which the rounding of the printed numbers leaves uncertain by 0.24.

The energy falls by Nα + χα²/2, so the last cycles' energies give the same quantities by another road: χ₀ = (2 × (-432.7944194) − (-433.0768132) − (-432.5125868)) / 0.05² = 0.22443, and χ = (2 × (-432.7944157) − (-433.0766234) − (-432.5124084)) / 0.05² = 0.08015. From these U = 8.02 eV.

For Hund's J the two spins are counted apart. With the density held they are half the sum and half the difference of the charge and the moment.

| Run | Lowering of ↑ (eV) | Of ↓ (eV) | ↑ electrons | ↓ electrons |
| --- | --- | --- | --- | --- |
| bare | 0.1 | 0.1 | 4.5700 | 1.0700 |
| bare | -0.1 | -0.1 | 4.5605 | 1.0345 |
| bare | 0.1 | -0.1 | 4.5700 | 1.0340 |
| bare | -0.1 | 0.1 | 4.5605 | 1.0695 |
| screened | 0.1 | 0.1 | 4.5824 | 1.0673 |
| screened | -0.1 | -0.1 | 4.5805 | 1.0544 |
| screened | 0.1 | -0.1 | 4.5902 | 1.0465 |
| screened | -0.1 | 0.1 | 4.5724 | 1.0752 |

Half the sum of the two kinds of shift's slopes is the answer to ↑ alone, and half their difference that to ↓ alone. With a row for each spin that answers and a column for each that is shifted, χ₀ = [[0.0475, 0.0000], [0.0000, 0.1775]] and χ = [[0.0493, -0.0398], [-0.0395, 0.1040]]. Then f = χ⁻¹ − χ₀⁻¹ = [[8.23, 11.19], [11.12, 8.23]] eV, and J = (f↑↓ + f↓↑ − f↑↑ − f↓↓) / 4 = 1.46 eV. With no numerical error f↑↓ and f↓↑ would be equal. That formula weighs the two spins equally. Under opposite shifts they really change by a = 0.0890 and b = -0.1435 per eV, and with those weights J = −((f↑↑ − f↓↑)a + (f↑↓ − f↓↓)b) / (2(a − b)) = 1.47 eV. The latter is the one quoted, and moving the printed numbers at random by their rounding moves it by 0.099 eV.

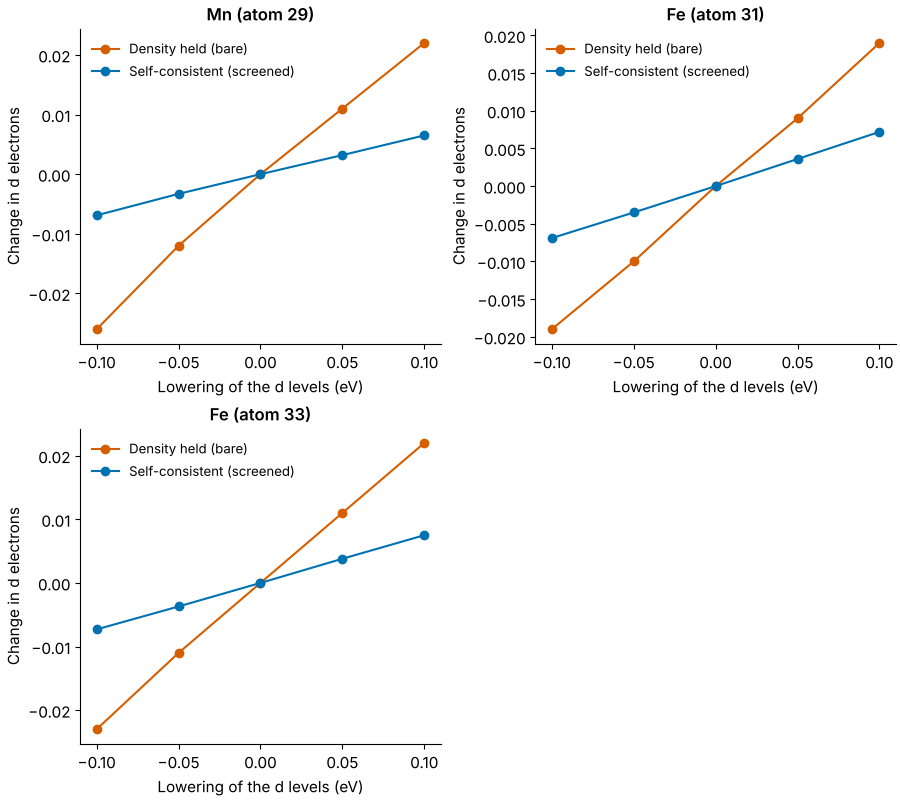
The electrons that one atom's shell gains as its levels are lowered, in the cell of 36 atoms. U is the inverse slope of the screened line less that of the bare one.

#### Results of the linear response

Mn (atom 29) has U = 10.76 eV in the cell of 36 atoms, from the counts. Its errors are 0.15 eV from the printed digits, 0.23 eV from the difference between counts and energies, 0.81 eV from halving the shift (by the energies), or 0.85 eV in quadrature. Its J is 0.35 ± 0.31 eV, with 0.13 from the printed digits, 0.28 from the weighting of the spins.

Fe (atom 31) has U = 8.92 eV in the cell of 36 atoms, from the counts. Its errors are 0.14 eV from the printed digits, 0.28 eV from the difference between counts and energies, 0.70 eV from halving the shift (by the energies), or 0.77 eV in quadrature. Its J is 0.39 ± 1.21 eV, with 0.25 from the printed digits, 1.18 from the weighting of the spins.

Fe (atom 33) has U = 9.07 eV in the cell of 36 atoms, from the counts. Its errors are 0.12 eV from the printed digits, 0.40 eV from the difference between counts and energies, 0.65 eV from halving the shift (by the energies), or 0.77 eV in quadrature. Its J is 1.47 ± 0.10 eV, with 0.10 from the printed digits, 0.00 from the weighting of the spins.

### The U that is adopted

All of this crystal's polymorphs share one U for each element, so that their results can be compared. It was fixed on polymorph F1, and is rounded to 0.1 eV. Each of Mn and Fe takes the lowest U that gives half of HSE06's gap, which by convention is the least that a shell is given.

| Element | U (eV) | Fixed by |
| --- | --- | --- |
| Mn | 2.9 | half of HSE06's gap |
| Fe | 2.9 | half of HSE06's gap |


```
```

### Limits

The open shells' moments start parallel. That need not be the lowest spin order, so gaps in another order or on another k-mesh will differ. There is no spin–orbit coupling, and the atoms are held where r²SCAN+rVV10 put them. The runs leave out rVV10. A U belongs to the projectors on which it acts, here those of VASP's Mn_sv_GW, Fe_sv_GW, and doesn't carry over to another code or another PAW file. Plain r²SCAN makes this state a metal. On so few k-points a small gap may be only a spacing of levels. The linear response includes the refilling of levels. Only the atoms named were shifted. Any other kind of site may answer differently, which the errors leave out. A matched U is a fit to HSE06, and the linear response's is a curvature of r²SCAN's energy, so the two need not agree, and neither's error covers their difference. The scan gives the same U to every open shell, so its gaps answer to those shells together. The response is from one cell only, whose size is untested, for Mn (atom 29), Fe (atom 31), Fe (atom 33). Mn's mean d moment is already past HSE06's at U = 2 eV (4.3500 against 4.3405 μB), the lowest run that can be compared, so its match lies no higher. 1 of the 5 Fe atoms never reach HSE06's moment, and the error of that match leaves them out. The gap reaches half of HSE06's only at U = 2.9 eV, above the U that matches Mn's moment. The gap reaches half of HSE06's only at U = 2.9 eV, above the U that matches Fe's moment.

## Charges and bonding of Ca2Mn2Al6Fe5HgO20 in polymorph F1

Values are for ordering F1-2 (P1) alone. It stands for 95% of this polymorph's weight at 300 K, which includes any orderings that have no DFT of their own.

Bader's analysis divides space at the surfaces across which the electron density has no gradient, so that each nucleus has a basin. The basins were found in the density of all electrons, rebuilt from the projector-augmented waves, with the weights of Yu and Trinkle in critic2. The smooth valence density was then added up in them, since a grid can't resolve the cusps at the nuclei.

The cell has 36 atoms, and these vectors in Å, which fix the axes x, y and z and all fractional coordinates: a₁ = (5.7886, 0.0051, -0.0037); a₂ = (-2.8628, 5.0815, 0.0017); a₃ = (-0.0289, -2.6639, 14.0499). The density is that of r²SCAN+rVV10 in VASP at 600 eV, on a 7×7×3 mesh of k-points, and is tabulated on a grid of 100×100×240 points. A Hubbard U − J of 2.9 eV on the d shell of Mn and 2.9 eV on the d shell of Fe is added, as calculated in VASP for this composition, chosen within the range tried to match half of HSE06's gap, and the structure is kept as it was relaxed, without a U and with the relaxation's own spins. That relaxation ended with no gap. The spins are in the lowest collinear order that was found for a cell of 36 atoms, with opposed sublattices.

```
       N       E                     dE             d eps       ncg     rms          rms(c)
DAV:   1     0.938865379911E+04    0.93887E+04   -0.11976E+05 67044   0.322E+03
DAV:   2     0.241802507952E+04   -0.69706E+04   -0.65420E+04 63804   0.129E+03
DAV:   3     0.219742886699E+03   -0.21983E+04   -0.20760E+04 96896   0.101E+03
DAV:   4    -0.328114217533E+03   -0.54786E+03   -0.49019E+03104692   0.611E+02
DAV:   5    -0.499636822525E+03   -0.17152E+03   -0.16070E+03105320   0.427E+02
DAV:   6    -0.556708391845E+03   -0.57072E+02   -0.55362E+02106384   0.244E+02    0.765E+01
DAV:   7    -0.421973292876E+03    0.13474E+03   -0.35322E+02106488   0.240E+02    0.345E+01
DAV:   8    -0.417148676360E+03    0.48246E+01   -0.10411E+02106560   0.134E+02    0.227E+01
DAV:   9    -0.416306189867E+03    0.84249E+00   -0.53898E+01106560   0.968E+01    0.178E+01
DAV:  10    -0.417634834144E+03   -0.13286E+01   -0.16541E+01 96064   0.758E+01    0.127E+01
DAV:  11    -0.418304645706E+03   -0.66981E+00   -0.71441E+00103680   0.224E+01    0.744E+00
DAV:  12    -0.418411478834E+03   -0.10683E+00   -0.20709E+00103152   0.201E+01    0.294E+00
DAV:  13    -0.418445680048E+03   -0.34201E-01   -0.57330E-01105696   0.748E+00    0.242E+00
DAV:  14    -0.418457837852E+03   -0.12158E-01   -0.12643E-01104704   0.372E+00    0.216E+00
DAV:  15    -0.418456620102E+03    0.12178E-02   -0.64590E-02 96680   0.379E+00    0.105E+00
DAV:  16    -0.418455633791E+03    0.98631E-03   -0.31786E-02104520   0.275E+00    0.511E-01
DAV:  17    -0.418455628428E+03    0.53633E-05   -0.10134E-02106376   0.116E+00    0.214E-01
DAV:  18    -0.418455622614E+03    0.58133E-05   -0.40984E-03100672   0.654E-01    0.155E-01
DAV:  19    -0.418455681866E+03   -0.59252E-04   -0.19315E-03106456   0.439E-01    0.687E-02
DAV:  20    -0.418455695199E+03   -0.13333E-04   -0.47978E-04 80736   0.241E-01    0.531E-02
DAV:  21    -0.418455695418E+03   -0.21872E-06   -0.31401E-04 67920   0.141E-01    0.283E-02
DAV:  22    -0.418455711709E+03   -0.16292E-04   -0.12552E-04 58480   0.115E-01    0.194E-02
DAV:  23    -0.418455724820E+03   -0.13111E-04   -0.10579E-04 55552   0.807E-02    0.163E-02
DAV:  24    -0.418455741245E+03   -0.16425E-04   -0.65195E-05 48736   0.717E-02    0.141E-02
DAV:  25    -0.418455757556E+03   -0.16311E-04   -0.13029E-04 48232   0.747E-02    0.115E-02
DAV:  26    -0.418455772732E+03   -0.15176E-04   -0.15375E-04 47640   0.761E-02    0.871E-03
DAV:  27    -0.418455780332E+03   -0.76000E-05   -0.10200E-04 50480   0.667E-02
   1 F= -.41845578E+03 E0= -.41845578E+03  d E =-.211773E-11  mag=    -6.0000
```

This is critic2's table, with the atoms in order of atomic number. Volumes are in bohr³, each of 0.14818 Å³. The last column has the valence electrons in each basin, and the columns cp, ncp and mult, which label the sites, aren't used. Nor are Pop and Lap, the sums of the whole density and its Laplacian, which the cusps spoil.

```
* Integrated atomic properties
# Integrable properties 1 to 4
# Id   cp   ncp   Name  Z   mult     Volume            Pop             Lap          electrons
  1    1    1      O    8   --   1.00775496E+02  9.57797597E+00 -7.48853248E-01  7.57635104E+00
  2    2    2      O    8   --   8.64931547E+01  9.48304272E+00 -3.30701867E-01  7.48055078E+00
  3    3    3      O    8   --   9.58600960E+01  9.51013499E+00  9.51692802E-02  7.49687283E+00
  4    4    4      O    8   --   8.57777303E+01  9.46257041E+00  3.37434810E-02  7.47195127E+00
  5    5    5      O    8   --   8.15150837E+01  9.40684929E+00  1.56910546E-01  7.42071636E+00
  6    6    6      O    8   --   9.21065034E+01  9.69499082E+00 -1.70461270E-01  7.65576963E+00
  7    7    7      O    8   --   8.56586592E+01  9.62614075E+00  8.63671681E-02  7.61580665E+00
  8    8    8      O    8   --   1.13265548E+02  9.68088323E+00 -2.56362888E+00  7.64391624E+00
  9    9    9      O    8   --   8.35237619E+01  9.39230976E+00  2.70100887E-01  7.33422222E+00
  10   10   10     O    8   --   8.16233888E+01  9.40352383E+00  2.59094539E-01  7.41823479E+00
  11   11   11     O    8   --   1.00807559E+02  9.58202383E+00 -3.43354056E-02  7.57302876E+00
  12   12   12     O    8   --   8.33346011E+01  9.54964904E+00 -2.26243536E-01  7.53091785E+00
  13   13   13     O    8   --   1.06405657E+02  9.65294638E+00  1.13673239E+00  7.61936749E+00
  14   14   14     O    8   --   1.06776648E+02  9.50182994E+00 -2.17982061E-01  7.50458268E+00
  15   15   15     O    8   --   7.93792539E+01  9.30609970E+00 -1.07671745E+00  7.31325204E+00
  16   16   16     O    8   --   8.33166636E+01  9.54503570E+00  3.12748731E-01  7.53114257E+00
  17   17   17     O    8   --   8.40847734E+01  9.52887136E+00  3.86466400E-01  7.53295106E+00
  18   18   18     O    8   --   1.06696513E+02  9.52165215E+00  1.19988911E+00  7.50571622E+00
  19   19   19     O    8   --   9.46215196E+01  9.58000758E+00  2.39473299E-01  7.48549833E+00
  20   20   20     O    8   --   8.24474416E+01  9.40675192E+00  6.93833844E-02  7.42093734E+00
  21   21   21     Al   13  --   2.44591821E+01  1.04161645E+01 -1.17295940E+00  5.27354572E-01
  22   22   22     Al   13  --   2.24754831E+01  1.06018497E+01  2.55623804E-01  4.85681709E-01
  23   23   23     Al   13  --   2.18787092E+01  1.04039518E+01  6.87447685E-01  4.85157928E-01
  24   24   24     Al   13  --   2.53206766E+01  1.04341900E+01  3.81115500E-01  5.23192609E-01
  25   25   25     Al   13  --   2.48431782E+01  1.03606606E+01 -6.09700311E-01  5.29045951E-01
  26   26   26     Al   13  --   2.24794487E+01  1.04550324E+01 -3.32760258E-01  4.85709713E-01
  27   27   27     Ca   20  --   8.34516698E+01  1.80889978E+01  2.75733959E+00  8.41991327E+00
  28   28   28     Ca   20  --   9.03989897E+01  1.85303406E+01 -3.98552486E+00  8.35721919E+00
  29   29   29     Mn   25  --   7.47047066E+01  2.42766840E+01 -5.11908315E-01  1.34754728E+01
  30   30   30     Mn   25  --   7.40765969E+01  2.27507247E+01  3.23989952E-02  1.34883769E+01
  31   31   31     Fe   26  --   5.14272948E+01  2.36800926E+01  1.96764018E-01  1.40852420E+01
  32   32   32     Fe   26  --   4.94554096E+01  2.35362651E+01  2.78590768E-01  1.40938164E+01
  33   33   33     Fe   26  --   8.87017774E+01  2.46720823E+01 -1.15979928E-01  1.46777298E+01
  34   34   34     Fe   26  --   4.94336954E+01  2.33159383E+01  2.09700972E-01  1.40953146E+01
  35   35   35     Fe   26  --   5.01246925E+01  2.33779791E+01 -1.79776172E-01  1.40958348E+01
  36   36   36     Hg   80  --   2.02574758E+02  7.56889859E+01  3.23247241E+00  2.00431515E+01
------------------------------------------------------------------------------------------------
  Sum                            2.79027632E+03  5.31003229E+02 -1.26121336E-13  2.88000000E+02
```

critic2 took 8.1 s, reading the grids included, with 16 threads (AMD EPYC).

The basins hold 288.000 of the cell's 288 valence electrons, and fill 413.48 of its 413.48 Å³. An atom's charge is the valence count that the calculation gives it, less the electrons N in its basin. Its radius is that of a sphere of the basin's volume.

The moments are sums of VASP's spin density in soft-edged spheres round the atoms, as large as can be without overlapping (radii O 0.78 Å, Mn 0.90 Å, Fe 0.86 Å). They miss the spin between the spheres, so they can lie below VASP's projected moments.

| Site | Atoms | Fractional position | Valence | N | Charge (e) | Volume (Å³) | Radius (Å) | Moment in a sphere (μB) |
| --- | --- | --- | --- | --- | --- | --- | --- | --- |
| Ca1 | 1 | 0.614 0.614 0.207 | 10 | 8.420 | +1.580 | 12.37 | 1.43 | 0.00 |
| Ca2 | 1 | 0.082 0.634 0.975 | 10 | 8.357 | +1.643 | 13.40 | 1.47 | 0.00 |
| Mn1 | 1 | 0.023 0.521 0.550 | 15 | 13.476 | +1.524 | 11.07 | 1.38 | +4.00 |
| Mn2 | 1 | 0.710 0.884 0.632 | 15 | 13.488 | +1.512 | 10.98 | 1.38 | +4.00 |
| Al1 | 1 | 0.784 0.068 0.097 | 3 | 0.527 | +2.473 | 3.62 | 0.95 | 0.00 |
| Al2 | 1 | 0.740 0.448 0.759 | 3 | 0.486 | +2.514 | 3.33 | 0.93 | 0.00 |
| Al3 | 1 | 0.368 0.200 0.589 | 3 | 0.485 | +2.515 | 3.24 | 0.92 | 0.00 |
| Al4 | 1 | 0.770 0.007 0.869 | 3 | 0.523 | +2.477 | 3.75 | 0.96 | 0.00 |
| Al5 | 1 | 0.956 0.383 0.297 | 3 | 0.529 | +2.471 | 3.68 | 0.96 | 0.00 |
| Al6 | 1 | 0.243 0.448 0.759 | 3 | 0.486 | +2.514 | 3.33 | 0.93 | 0.00 |
| Fe1 | 1 | 0.245 0.955 0.766 | 16 | 14.085 | +1.915 | 7.62 | 1.22 | -3.94 |
| Fe2 | 1 | 0.989 0.948 0.414 | 16 | 14.094 | +1.906 | 7.33 | 1.20 | -3.93 |
| Fe3 | 1 | 0.257 0.960 0.193 | 16 | 14.678 | +1.322 | 13.14 | 1.46 | +3.31 |
| Fe4 | 1 | 0.487 0.444 0.415 | 16 | 14.095 | +1.905 | 7.33 | 1.20 | -3.93 |
| Fe5 | 1 | 0.488 0.943 0.410 | 16 | 14.096 | +1.904 | 7.43 | 1.21 | -3.93 |
| Hg | 1 | 0.424 0.322 0.002 | 20 | 20.043 | -0.043 | 30.02 | 1.93 | 0.00 |
| O1 | 1 | 0.917 0.801 0.840 | 6 | 7.576 | -1.576 | 14.93 | 1.53 | -0.08 |
| O2 | 1 | 0.431 0.328 0.827 | 6 | 7.481 | -1.481 | 12.82 | 1.45 | -0.12 |
| O3 | 1 | 0.305 0.564 0.329 | 6 | 7.497 | -1.497 | 14.20 | 1.50 | -0.16 |
| O4 | 1 | 0.807 0.573 0.343 | 6 | 7.472 | -1.472 | 12.71 | 1.45 | -0.17 |
| O5 | 1 | 0.203 0.868 0.502 | 6 | 7.421 | -1.421 | 12.08 | 1.42 | -0.16 |
| O6 | 1 | 0.927 0.318 0.826 | 6 | 7.656 | -1.656 | 13.65 | 1.48 | 0.00 |
| O7 | 1 | 0.534 0.535 0.678 | 6 | 7.616 | -1.616 | 12.69 | 1.45 | +0.02 |
| O8 | 1 | 0.879 0.361 0.178 | 6 | 7.644 | -1.644 | 16.78 | 1.59 | -0.01 |
| O9 | 1 | 0.301 0.069 0.329 | 6 | 7.334 | -1.334 | 12.38 | 1.43 | -0.19 |
| O10 | 1 | 0.635 0.300 0.502 | 6 | 7.418 | -1.418 | 12.10 | 1.42 | -0.16 |
| O11 | 1 | 0.419 0.801 0.840 | 6 | 7.573 | -1.573 | 14.94 | 1.53 | -0.09 |
| O12 | 1 | 0.098 0.107 0.674 | 6 | 7.531 | -1.531 | 12.35 | 1.43 | -0.05 |
| O13 | 1 | 0.851 0.166 0.988 | 6 | 7.619 | -1.619 | 15.77 | 1.56 | 0.00 |
| O14 | 1 | 0.443 0.838 0.110 | 6 | 7.505 | -1.505 | 15.82 | 1.56 | +0.07 |
| O15 | 1 | 0.671 0.816 0.487 | 6 | 7.313 | -1.313 | 11.76 | 1.41 | -0.28 |
| O16 | 1 | 0.544 0.106 0.675 | 6 | 7.531 | -1.531 | 12.35 | 1.43 | -0.05 |
| O17 | 1 | 0.054 0.575 0.693 | 6 | 7.533 | -1.533 | 12.46 | 1.44 | -0.05 |
| O18 | 1 | 0.947 0.886 0.120 | 6 | 7.506 | -1.506 | 15.81 | 1.56 | +0.08 |
| O19 | 1 | 0.800 0.060 0.329 | 6 | 7.486 | -1.486 | 14.02 | 1.50 | -0.17 |
| O20 | 1 | 0.198 0.304 0.502 | 6 | 7.421 | -1.421 | 12.22 | 1.43 | -0.16 |

For an error bar the charges were found again in r²SCAN+U with lighter settings: 500 eV, a 2×2×1 mesh, a grid of 80×90×200 points and no rVV10.

```
* Integrated atomic properties
# Integrable properties 1 to 4
# Id   cp   ncp   Name  Z   mult     Volume            Pop             Lap          electrons
  1    1    1      O    8   --   1.00729470E+02  9.62563486E+00  6.44581857E-01  7.57460271E+00
  2    2    2      O    8   --   8.63383204E+01  9.45839236E+00  3.08622339E+00  7.47841883E+00
  3    3    3      O    8   --   9.57333416E+01  9.47978374E+00  1.21048759E+00  7.49596444E+00
  4    4    4      O    8   --   8.56835854E+01  9.45642606E+00 -2.40706163E+00  7.47027290E+00
  5    5    5      O    8   --   8.15324963E+01  9.40780727E+00  6.40037705E-02  7.42130138E+00
  6    6    6      O    8   --   9.19591315E+01  9.67746883E+00  7.44835188E-01  7.65324880E+00
  7    7    7      O    8   --   8.56318975E+01  9.60290345E+00 -3.01059357E+00  7.61498006E+00
  8    8    8      O    8   --   1.13389531E+02  9.63371100E+00 -1.74039078E-01  7.64398479E+00
  9    9    9      O    8   --   8.33894191E+01  9.37377525E+00  1.14717608E+00  7.33382769E+00
  10   10   10     O    8   --   8.15554783E+01  9.40742337E+00 -2.47924654E+00  7.41772123E+00
  11   11   11     O    8   --   1.00723916E+02  9.58657856E+00  3.74160220E-01  7.57122039E+00
  12   12   12     O    8   --   8.32362684E+01  9.55607105E+00 -2.97860662E-01  7.52985331E+00
  13   13   13     O    8   --   1.06054796E+02  9.63973596E+00 -3.91197392E+00  7.61793747E+00
  14   14   14     O    8   --   1.06687624E+02  9.51435723E+00 -1.06169898E-02  7.50273470E+00
  15   15   15     O    8   --   7.92559765E+01  9.27903033E+00  4.08618184E+00  7.31133881E+00
  16   16   16     O    8   --   8.32824429E+01  9.55029769E+00 -5.73368599E-01  7.53097312E+00
  17   17   17     O    8   --   8.39579758E+01  9.51683615E+00  1.74589136E+00  7.53084292E+00
  18   18   18     O    8   --   1.06644152E+02  9.61061671E+00  2.12233985E+00  7.50403324E+00
  19   19   19     O    8   --   9.45784193E+01  9.48481933E+00  1.17738000E+00  7.48462793E+00
  20   20   20     O    8   --   8.24621041E+01  9.38770234E+00 -2.94115354E+00  7.42133903E+00
  21   21   21     Al   13  --   2.47224811E+01  1.04001208E+01 -2.84179591E+00  5.32169580E-01
  22   22   22     Al   13  --   2.26129510E+01  1.05166987E+01  9.72088206E-02  4.87824557E-01
  23   23   23     Al   13  --   2.19619619E+01  1.03262274E+01 -2.51755710E+00  4.86506172E-01
  24   24   24     Al   13  --   2.56025984E+01  1.05438728E+01 -7.19242779E-01  5.27283156E-01
  25   25   25     Al   13  --   2.51014334E+01  1.02406231E+01  4.62342053E-01  5.32931622E-01
  26   26   26     Al   13  --   2.26772400E+01  1.03270009E+01 -7.30221264E-01  4.88994894E-01
  27   27   27     Ca   20  --   8.36907668E+01  1.80327853E+01  4.49710412E-01  8.42110155E+00
  28   28   28     Ca   20  --   9.05382519E+01  1.80759165E+01  6.86322900E-02  8.35714289E+00
  29   29   29     Mn   25  --   7.45949749E+01  3.12777772E+01  4.34608854E+00  1.34743217E+01
  30   30   30     Mn   25  --   7.39714267E+01  2.25531362E+01  1.77754333E-01  1.34870513E+01
  31   31   31     Fe   26  --   5.16589642E+01  2.33037710E+01  1.52929185E-01  1.40878782E+01
  32   32   32     Fe   26  --   4.94788590E+01  2.53770677E+01 -2.34955057E-01  1.40935941E+01
  33   33   33     Fe   26  --   8.84785860E+01  2.34313975E+01 -3.16672383E-01  1.46784973E+01
  34   34   34     Fe   26  --   4.96613363E+01  3.81377142E+01 -3.25587086E-01  1.40978056E+01
  35   35   35     Fe   26  --   5.03138078E+01  2.99435559E+01 -8.41122944E-01  1.40971547E+01
  36   36   36     Hg   80  --   2.02384336E+02  7.72187959E+01  2.17514227E+00  2.00405198E+01
------------------------------------------------------------------------------------------------
  Sum                            2.79027632E+03  5.59955833E+02  9.74331726E-12  2.88000001E+02
```

critic2 took 5.0 s, reading the grids included, with 16 threads (AMD EPYC).

Then they were found with those settings in the hybrid HSE06, with no U.

```
       N       E                     dE             d eps       ncg     rms          rms(c)
DAV:   1    -0.355018190531E+03   -0.35502E+03   -0.42742E+00  4632   0.270E+01    0.776E+00
DAV:   2    -0.355073700568E+03   -0.55510E-01   -0.52845E-01  5228   0.788E+00    0.101E+01
DAV:   3    -0.355071326441E+03    0.23741E-02   -0.11155E-01  5048   0.330E+00    0.968E+00
DAV:   4    -0.355070479307E+03    0.84713E-03   -0.35312E-02  4472   0.201E+00    0.830E+00
DAV:   5    -0.355070239756E+03    0.23955E-03   -0.11530E-02  3904   0.121E+00    0.664E+00
DAV:   6    -0.355069748596E+03    0.49116E-03   -0.16658E-03  1976   0.750E-01    0.504E+00
DAV:   7    -0.355069409230E+03    0.33937E-03   -0.12449E-03  1800   0.537E-01    0.382E+00
DAV:   8    -0.355069201187E+03    0.20804E-03   -0.78510E-04  1696   0.494E-01    0.289E+00
DAV:   9    -0.355069084398E+03    0.11679E-03   -0.71149E-04  1676   0.466E-01    0.218E+00
DAV:  10    -0.355069026272E+03    0.58126E-04   -0.63889E-04  1640   0.454E-01    0.165E+00
DAV:  11    -0.355069013439E+03    0.12834E-04   -0.69288E-04  1596   0.421E-01    0.126E+00
DAV:  12    -0.355069016319E+03   -0.28798E-05   -0.56849E-04  1552   0.449E-01    0.956E-01
DAV:  13    -0.355069040052E+03   -0.23734E-04   -0.62050E-04  1540   0.380E-01    0.737E-01
DAV:  14    -0.355069064304E+03   -0.24252E-04   -0.49225E-04  1528   0.413E-01
   1 F= -.35506906E+03 E0= -.35506906E+03  d E =-.110909E-18  mag=    -6.0000
```

```
* Integrated atomic properties
# Integrable properties 1 to 4
# Id   cp   ncp   Name  Z   mult     Volume            Pop             Lap          electrons
  1    1    1      O    8   --   1.00652478E+02  9.62343683E+00  6.13462517E-01  7.57289988E+00
  2    2    2      O    8   --   8.64316814E+01  9.45848929E+00  3.07098719E+00  7.47889248E+00
  3    3    3      O    8   --   9.55234683E+01  9.47714614E+00  1.55995769E+00  7.49313054E+00
  4    4    4      O    8   --   8.54991046E+01  9.45379306E+00 -2.44533628E+00  7.46737851E+00
  5    5    5      O    8   --   8.13233248E+01  9.40305373E+00  5.50514190E-02  7.41635438E+00
  6    6    6      O    8   --   9.18785646E+01  9.67540522E+00  6.84026591E-01  7.65130470E+00
  7    7    7      O    8   --   8.54872268E+01  9.59852385E+00 -2.96138558E+00  7.61048059E+00
  8    8    8      O    8   --   1.13341177E+02  9.63529292E+00 -2.70796620E-01  7.64519514E+00
  9    9    9      O    8   --   8.32345820E+01  9.37246548E+00  1.14053938E+00  7.33208483E+00
  10   10   10     O    8   --   8.13312993E+01  9.40227589E+00 -2.61822820E+00  7.41239318E+00
  11   11   11     O    8   --   1.00649296E+02  9.58421947E+00  3.60679446E-01  7.56934260E+00
  12   12   12     O    8   --   8.30727079E+01  9.55212317E+00 -3.28674229E-01  7.52594345E+00
  13   13   13     O    8   --   1.06170866E+02  9.64447347E+00 -4.47071164E+00  7.62312599E+00
  14   14   14     O    8   --   1.06760386E+02  9.52066611E+00  6.55293974E-02  7.50923880E+00
  15   15   15     O    8   --   7.89601097E+01  9.27179683E+00  4.17516755E+00  7.30381644E+00
  16   16   16     O    8   --   8.31221450E+01  9.54620164E+00 -4.94293170E-01  7.52692226E+00
  17   17   17     O    8   --   8.37693347E+01  9.51259461E+00  1.75263974E+00  7.52653020E+00
  18   18   18     O    8   --   1.06757337E+02  9.61752813E+00  2.10391710E+00  7.51114610E+00
  19   19   19     O    8   --   9.44088059E+01  9.48151612E+00  1.17220384E+00  7.48115666E+00
  20   20   20     O    8   --   8.22362743E+01  9.38249462E+00 -2.56528100E+00  7.41592421E+00
  21   21   21     Al   13  --   2.48724434E+01  1.04109371E+01 -2.79729122E+00  5.42868771E-01
  22   22   22     Al   13  --   2.27450333E+01  1.05286214E+01  1.21671818E-01  4.99417437E-01
  23   23   23     Al   13  --   2.20783764E+01  1.03376975E+01 -2.58946960E+00  4.97725562E-01
  24   24   24     Al   13  --   2.57562400E+01  1.05539105E+01 -7.01833852E-01  5.37123238E-01
  25   25   25     Al   13  --   2.52600801E+01  1.02507486E+01  3.89457808E-01  5.42864239E-01
  26   26   26     Al   13  --   2.28130191E+01  1.03390075E+01 -6.72511610E-01  5.00677874E-01
  27   27   27     Ca   20  --   8.35072185E+01  1.80147013E+01  3.49104622E-01  8.40375041E+00
  28   28   28     Ca   20  --   9.04370829E+01  1.80595058E+01 -7.94586076E-02  8.34204897E+00
  29   29   29     Mn   25  --   7.50306582E+01  3.12824539E+01  3.91438959E+00  1.34783089E+01
  30   30   30     Mn   25  --   7.44060869E+01  2.25575935E+01  1.44422954E-01  1.34909020E+01
  31   31   31     Fe   26  --   5.19591123E+01  2.33075771E+01  1.45703529E-01  1.40911008E+01
  32   32   32     Fe   26  --   4.97925987E+01  2.53840258E+01 -2.58232877E-01  1.41001972E+01
  33   33   33     Fe   26  --   8.86880913E+01  2.34321595E+01 -3.91766872E-01  1.46790996E+01
  34   34   34     Fe   26  --   4.99912372E+01  3.81453590E+01 -2.94462955E-01  1.41048667E+01
  35   35   35     Fe   26  --   5.06283415E+01  2.99498552E+01 -8.12545226E-01  1.41030523E+01
  36   36   36     Hg   80  --   2.01700533E+02  7.71886264E+01  2.93336734E+00  2.00127360E+01
------------------------------------------------------------------------------------------------
  Sum                            2.79027632E+03  5.59956277E+02 -3.49000828E-11  2.88000001E+02
```

The error bar is the root of the sum of the squares of the two changes in each element's mean. It covers the settings and the choice between these two functionals, and not the choice of how to divide space.

| Element | First run (e) | Lighter settings (e) | HSE06 (e) | ± |
| --- | --- | --- | --- | --- |
| Ca | +1.611 | +1.611 | +1.627 | 0.016 |
| Mn | +1.518 | +1.519 | +1.515 | 0.004 |
| Al | +2.494 | +2.491 | +2.480 | 0.011 |
| Fe | +1.790 | +1.789 | +1.784 | 0.005 |
| Hg | -0.043 | -0.041 | -0.013 | 0.028 |
| O | -1.507 | -1.505 | -1.504 | 0.002 |

Hirshfeld's rule divides space otherwise. It shares the density at each point among the atoms in proportion to their free, neutral densities, and usually gives smaller charges. Here it was applied to the smooth valence density of the first run.

```
* Integrated atomic properties
# Integrable properties 1 to 4
# Id   cp   ncp   Name  Z   mult     Volume            Pop             Lap          electrons
  1    1    1      O    8   --   5.28980466E+01  8.32023657E+00 -2.99824188E+00  6.30995986E+00
  2    2    2      O    8   --   5.06032946E+01  8.32554533E+00 -2.81042085E+00  6.31733538E+00
  3    3    3      O    8   --   5.19035995E+01  8.34503454E+00 -2.80222807E+00  6.32764551E+00
  4    4    4      O    8   --   4.89596667E+01  8.32150839E+00 -2.77040058E+00  6.32713135E+00
  5    5    5      O    8   --   4.78648919E+01  8.29243532E+00 -2.73542352E+00  6.30732147E+00
  6    6    6      O    8   --   4.93957805E+01  8.35309082E+00 -3.20906734E+00  6.30021202E+00
  7    7    7      O    8   --   4.72564150E+01  8.30605013E+00 -3.16859619E+00  6.28744823E+00
  8    8    8      O    8   --   5.67408665E+01  8.38139377E+00 -2.91853600E+00  6.32611220E+00
  9    9    9      O    8   --   4.91330456E+01  8.35238028E+00 -2.56119348E+00  6.30193004E+00
  10   10   10     O    8   --   4.78909338E+01  8.29036183E+00 -2.73826558E+00  6.30619966E+00
  11   11   11     O    8   --   5.29849787E+01  8.32646094E+00 -2.99151814E+00  6.30903297E+00
  12   12   12     O    8   --   4.73576832E+01  8.32148345E+00 -2.98226297E+00  6.29806158E+00
  13   13   13     O    8   --   5.50218067E+01  8.39580085E+00 -2.86771336E+00  6.34236246E+00
  14   14   14     O    8   --   5.68111254E+01  8.34954989E+00 -2.71251392E+00  6.34901698E+00
  15   15   15     O    8   --   4.78799883E+01  8.28977291E+00 -2.51076090E+00  6.30507834E+00
  16   16   16     O    8   --   4.73166972E+01  8.31675555E+00 -2.98399547E+00  6.29804869E+00
  17   17   17     O    8   --   4.73438764E+01  8.29137539E+00 -2.99424136E+00  6.29083454E+00
  18   18   18     O    8   --   5.62390648E+01  8.36670881E+00 -2.71699240E+00  6.34726406E+00
  19   19   19     O    8   --   5.18292624E+01  8.41723250E+00 -2.80238913E+00  6.31901525E+00
  20   20   20     O    8   --   4.79977752E+01  8.28985822E+00 -2.73884341E+00  6.30575423E+00
  21   21   21     Al   13  --   1.10827373E+02  1.25424851E+01  4.60927299E+00  2.70369251E+00
  22   22   22     Al   13  --   8.40606780E+01  1.27764812E+01  5.29218159E+00  2.69801446E+00
  23   23   23     Al   13  --   8.16886900E+01  1.26053870E+01  5.46093784E+00  2.73291314E+00
  24   24   24     Al   13  --   1.05698101E+02  1.25129396E+01  4.69368773E+00  2.64464373E+00
  25   25   25     Al   13  --   1.02558540E+02  1.24565294E+01  4.72003499E+00  2.67712449E+00
  26   26   26     Al   13  --   8.41054204E+01  1.26297481E+01  5.29208161E+00  2.69830928E+00
  27   27   27     Ca   20  --   1.49569856E+02  1.93686912E+01  3.74741810E+00  9.68373686E+00
  28   28   28     Ca   20  --   1.66142823E+02  1.97880178E+01  3.71505424E+00  9.59354544E+00
  29   29   29     Mn   25  --   1.18044885E+02  2.54133882E+01  2.86002275E+00  1.45982822E+01
  30   30   30     Mn   25  --   1.15962482E+02  2.38806208E+01  2.81583405E+00  1.46011888E+01
  31   31   31     Fe   26  --   9.35673344E+01  2.50553198E+01  3.05595795E+00  1.54250414E+01
  32   32   32     Fe   26  --   9.07028669E+01  2.49442762E+01  3.27739578E+00  1.54831055E+01
  33   33   33     Fe   26  --   1.25060348E+02  2.56001592E+01  1.98636138E+00  1.55892676E+01
  34   34   34     Fe   26  --   9.06172217E+01  2.47250077E+01  3.26941182E+00  1.54853813E+01
  35   35   35     Fe   26  --   9.17685836E+01  2.47780396E+01  3.27296807E+00  1.54780577E+01
  36   36   36     Hg   80  --   1.66472321E+02  7.52731025E+01 -1.05501633E+00  1.96319308E+01
------------------------------------------------------------------------------------------------
  Sum                            2.79027632E+03  5.31003229E+02  7.64550645E-11  2.88000000E+02
```

critic2 took 23.9 s, reading the grids included, with 16 threads (AMD EPYC).

| Element | Valence | Mean N | Hirshfeld charge (e) | Bader charge (e) |
| --- | --- | --- | --- | --- |
| Ca | 10 | 9.639 | +0.361 | +1.611 |
| Mn | 15 | 14.600 | +0.400 | +1.518 |
| Al | 3 | 2.692 | +0.308 | +2.494 |
| Fe | 16 | 15.492 | +0.508 | +1.790 |
| Hg | 20 | 19.632 | +0.368 | -0.043 |
| O | 6 | 6.314 | -0.314 | -1.507 |

The nominal charges are oxidation states that were assumed with the composition, and not calculated, so they need not be this structure's. Against them the mean Bader charges are Ca +1.61 for +2 (81%), Mn +1.52 for +3 (51%), Al +2.49 for +3 (83%), Fe +1.79 for +2 (90%), Hg -0.04 for +2 (the opposite sign) and O -1.51 for -2 (75%).

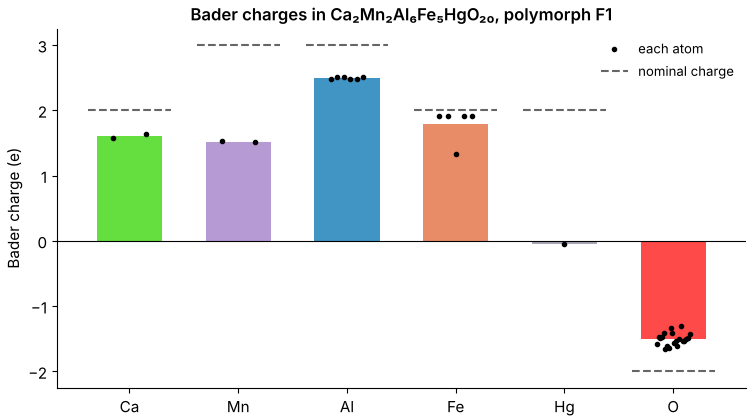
The Bader charge of each atom (dots) and each element's mean (bars), with the assumed nominal charges (dashed).

Neighbours are pairs with no third atom in the sphere that they span, and within 1.2 times either atom's nearest distance, with each distance scaled by the two covalent radii. A contact with under a fifth of the density of the densest one between the same elements is left out, as is one whose line dips twice. Along each pair's straight line the density of all electrons was interpolated, and its least value found. That lies close to the bond critical point of an unbent bond. It is low where closed shells touch, and higher where electrons are shared. Its place divides the distance into two radii.

| Pair | Distance (Å) | In the cell | Least density (e/Å³) | First radius (Å) | Second radius (Å) |
| --- | --- | --- | --- | --- | --- |
| Fe3–O18 | 1.889 | 1 | 0.771 | 0.94 | 0.94 |
| Fe3–O14 | 1.891 | 1 | 0.773 | 0.95 | 0.95 |
| Fe3–O9 | 1.926 | 1 | 0.698 | 0.96 | 0.96 |
| Fe1–O2 | 1.933 | 1 | 0.727 | 0.95 | 0.99 |
| Fe5–O15 | 1.973 | 1 | 0.645 | 0.97 | 1.01 |
| Fe4–O15 | 1.974 | 1 | 0.645 | 0.97 | 1.01 |
| Fe2–O15 | 1.979 | 1 | 0.637 | 0.97 | 1.01 |
| Fe2–O4 | 1.986 | 1 | 0.616 | 0.97 | 1.01 |
| Fe4–O4 | 1.986 | 1 | 0.617 | 0.97 | 1.01 |
| Fe4–O20 | 2.005 | 1 | 0.603 | 0.98 | 1.02 |
| Fe4–O10 | 2.009 | 1 | 0.599 | 0.98 | 1.02 |
| Fe2–O20 | 2.014 | 1 | 0.589 | 0.99 | 1.03 |
| Fe1–O17 | 2.016 | 1 | 0.586 | 0.99 | 1.03 |
| Fe2–O5 | 2.018 | 1 | 0.586 | 0.99 | 1.03 |
| Fe2–O19 | 2.021 | 1 | 0.573 | 0.99 | 1.03 |
| Fe5–O9 | 2.023 | 1 | 0.574 | 0.99 | 1.03 |
| Fe1–O11 | 2.029 | 1 | 0.564 | 0.99 | 1.03 |
| Fe4–O3 | 2.033 | 1 | 0.556 | 1.00 | 1.04 |
| Fe5–O19 | 2.033 | 1 | 0.556 | 1.00 | 1.04 |
| Fe5–O5 | 2.036 | 1 | 0.560 | 1.00 | 1.04 |
| Fe1–O1 | 2.041 | 1 | 0.548 | 1.00 | 1.04 |
| Fe5–O10 | 2.045 | 1 | 0.549 | 1.00 | 1.04 |
| Fe5–O3 | 2.053 | 1 | 0.529 | 1.01 | 1.05 |
| Fe4–O9 | 2.072 | 1 | 0.507 | 1.02 | 1.06 |
| Fe2–O9 | 2.073 | 1 | 0.507 | 1.02 | 1.06 |
| Fe1–O12 | 2.086 | 1 | 0.501 | 1.02 | 1.06 |
| Fe1–O16 | 2.093 | 1 | 0.492 | 1.03 | 1.07 |
| Mn2–O16 | 1.987 | 1 | 0.601 | 0.97 | 1.01 |
| Mn2–O12 | 1.994 | 1 | 0.591 | 0.98 | 1.02 |
| Mn2–O7 | 2.005 | 1 | 0.575 | 0.98 | 1.02 |
| Mn1–O5 | 2.009 | 1 | 0.568 | 0.98 | 1.02 |
| Mn1–O10 | 2.010 | 1 | 0.566 | 0.98 | 1.03 |
| Mn1–O20 | 2.014 | 1 | 0.560 | 0.99 | 1.03 |
| Mn1–O17 | 2.019 | 1 | 0.553 | 0.99 | 1.03 |
| Mn2–O15 | 2.041 | 1 | 0.518 | 1.00 | 1.04 |
| Al1–O13 | 1.720 | 1 | 0.736 | 0.74 | 0.98 |
| Al5–O8 | 1.730 | 1 | 0.727 | 0.74 | 0.99 |
| Al4–O13 | 1.734 | 1 | 0.710 | 0.75 | 0.99 |
| Al1–O8 | 1.738 | 1 | 0.706 | 0.75 | 0.99 |
| Al5–O4 | 1.767 | 1 | 0.650 | 0.74 | 1.02 |
| Al5–O3 | 1.772 | 1 | 0.647 | 0.74 | 1.03 |
| Al5–O19 | 1.779 | 1 | 0.635 | 0.75 | 1.03 |
| Al4–O1 | 1.785 | 1 | 0.632 | 0.75 | 1.04 |
| Al4–O11 | 1.788 | 1 | 0.629 | 0.75 | 1.04 |
| Al1–O18 | 1.792 | 1 | 0.613 | 0.75 | 1.04 |
| Al1–O14 | 1.794 | 1 | 0.615 | 0.75 | 1.04 |
| Al4–O6 | 1.805 | 1 | 0.600 | 0.76 | 1.05 |
| Al3–O16 | 1.891 | 1 | 0.483 | 0.79 | 1.10 |
| Al3–O12 | 1.895 | 1 | 0.478 | 0.80 | 1.10 |
| Al6–O2 | 1.896 | 1 | 0.481 | 0.80 | 1.10 |
| Al3–O5 | 1.899 | 1 | 0.466 | 0.80 | 1.10 |
| Al2–O2 | 1.903 | 1 | 0.472 | 0.78 | 1.12 |
| Al6–O17 | 1.903 | 1 | 0.466 | 0.78 | 1.12 |
| Al3–O10 | 1.907 | 1 | 0.458 | 0.78 | 1.13 |
| Al2–O17 | 1.909 | 1 | 0.459 | 0.78 | 1.13 |
| Al2–O6 | 1.922 | 1 | 0.442 | 0.79 | 1.13 |
| Al3–O20 | 1.926 | 1 | 0.434 | 0.79 | 1.14 |
| Al3–O7 | 1.927 | 1 | 0.442 | 0.79 | 1.14 |
| Al2–O16 | 1.928 | 1 | 0.440 | 0.79 | 1.14 |
| Al6–O12 | 1.929 | 1 | 0.438 | 0.79 | 1.14 |
| Al6–O6 | 1.929 | 1 | 0.434 | 0.79 | 1.14 |
| Al2–O1 | 1.945 | 1 | 0.417 | 0.80 | 1.15 |
| Al2–O7 | 1.946 | 1 | 0.421 | 0.80 | 1.15 |
| Al6–O11 | 1.947 | 1 | 0.415 | 0.80 | 1.15 |
| Al6–O7 | 1.950 | 1 | 0.417 | 0.80 | 1.15 |
| Ca1–O18 | 2.337 | 1 | 0.287 | 1.17 | 1.17 |
| Ca1–O4 | 2.348 | 1 | 0.274 | 1.17 | 1.17 |
| Ca2–O6 | 2.421 | 1 | 0.235 | 1.19 | 1.23 |
| Ca2–O13 | 2.423 | 1 | 0.227 | 1.19 | 1.24 |
| Ca1–O3 | 2.444 | 1 | 0.216 | 1.22 | 1.22 |
| Ca2–O14 | 2.507 | 1 | 0.188 | 1.23 | 1.28 |
| Ca1–O14 | 2.540 | 1 | 0.179 | 1.24 | 1.30 |
| Ca1–O19 | 2.595 | 1 | 0.150 | 1.27 | 1.32 |
| Ca1–O8 | 2.597 | 1 | 0.150 | 1.27 | 1.32 |
| Ca2–O1 | 2.667 | 1 | 0.129 | 1.31 | 1.36 |
| Ca2–O18 | 2.681 | 1 | 0.127 | 1.31 | 1.37 |
| Ca2–O11 | 2.700 | 1 | 0.119 | 1.32 | 1.38 |
| Ca1–Hg | 3.037 | 1 | 0.134 | 1.34 | 1.70 |
| Ca2–Hg | 3.342 | 1 | 0.061 | 1.47 | 1.87 |
| Ca2–Hg | 3.375 | 1 | 0.059 | 1.49 | 1.89 |
| Ca2–Hg | 3.445 | 1 | 0.050 | 1.52 | 1.93 |
| Ca1–Fe3 | 3.302 | 1 | 0.063 | 1.49 | 1.82 |

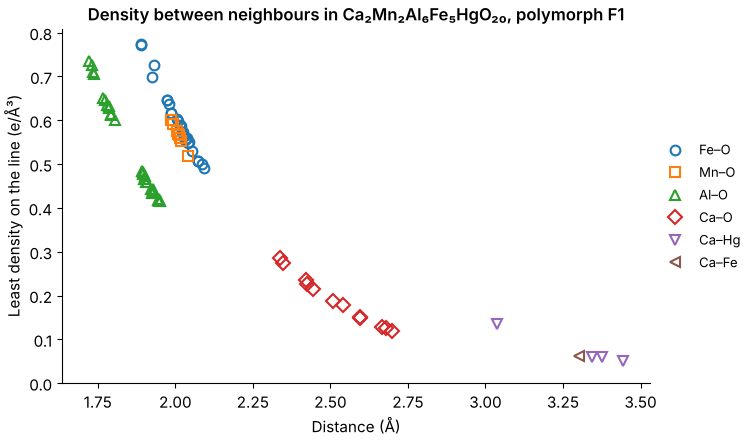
The least electron density on the straight line between each pair of neighbours, against their distance.

This is the density in e/Å³ along the densest contact of each pair of elements, against the share of the way from the first atom to the second.

| Share | Fe–O, 1.89 Å | Mn–O, 1.99 Å | Al–O, 1.72 Å | Ca–O, 2.34 Å | Ca–Hg, 3.04 Å | Ca–Fe, 3.30 Å |
| --- | --- | --- | --- | --- | --- | --- |
| 0.15 | 27.9 | 22.1 | 28.4 | 7.34 | 5.3 | 4.74 |
| 0.20 | 18 | 14.4 | 12.4 | 5.1 | 3.05 | 2.37 |
| 0.25 | 9.62 | 7.75 | 5.13 | 3.35 | 1.39 | 0.955 |
| 0.30 | 4.72 | 3.8 | 2.19 | 1.89 | 0.588 | 0.363 |
| 0.35 | 2.34 | 1.88 | 1.11 | 0.996 | 0.263 | 0.147 |
| 0.40 | 1.28 | 1.01 | 0.771 | 0.538 | 0.153 | 0.0772 |
| 0.45 | 0.869 | 0.674 | 0.754 | 0.337 | 0.136 | 0.0627 |
| 0.50 | 0.773 | 0.601 | 0.9 | 0.287 | 0.168 | 0.0722 |
| 0.55 | 0.871 | 0.694 | 1.18 | 0.336 | 0.242 | 0.0993 |
| 0.60 | 1.15 | 0.94 | 1.6 | 0.477 | 0.382 | 0.152 |
| 0.65 | 1.62 | 1.38 | 2.22 | 0.75 | 0.663 | 0.252 |
| 0.70 | 2.36 | 2.09 | 3.1 | 1.25 | 1.28 | 0.476 |
| 0.75 | 3.46 | 3.18 | 4.29 | 2.11 | 2.82 | 1.06 |
| 0.80 | 4.94 | 4.74 | 5.78 | 3.52 | 6.92 | 2.89 |
| 0.85 | 6.83 | 6.71 | 7.85 | 5.57 | 17 | 9.01 |

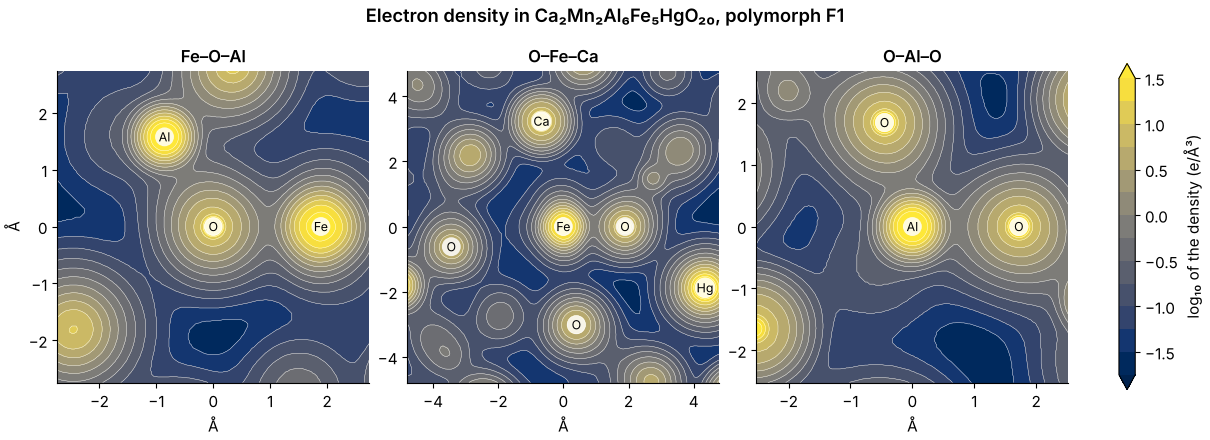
The density of all electrons in planes through Fe–O–Al, O–Fe–Ca and O–Al–O, with contours a quarter of a decade apart. Atoms within 0.35 Å of a plane are labelled.

The electron localisation function, ELF, is near 1 where electrons pair, 0.5 in a uniform gas, and near 0 between closed shells. It was found from the smooth valence orbitals, as the mean of the two spins', on a grid of 36×36×90 points, so it is only qualitative near a nucleus, and means nothing inside the cores. These are its values along the same lines.

| Share | Fe–O | Mn–O | Al–O | Ca–O | Ca–Hg | Ca–Fe |
| --- | --- | --- | --- | --- | --- | --- |
| 0.25 | 0.67 | 0.70 | 0.21 | 0.86 | 0.82 | 0.80 |
| 0.30 | 0.57 | 0.60 | 0.40 | 0.83 | 0.60 | 0.53 |
| 0.35 | 0.39 | 0.39 | 0.58 | 0.68 | 0.20 | 0.14 |
| 0.40 | 0.22 | 0.19 | 0.71 | 0.34 | 0.06 | 0.04 |
| 0.45 | 0.15 | 0.11 | 0.78 | 0.11 | 0.09 | 0.05 |
| 0.50 | 0.23 | 0.20 | 0.83 | 0.09 | 0.28 | 0.22 |
| 0.55 | 0.44 | 0.42 | 0.85 | 0.24 | 0.46 | 0.45 |
| 0.60 | 0.67 | 0.66 | 0.87 | 0.55 | 0.46 | 0.52 |
| 0.65 | 0.80 | 0.81 | 0.87 | 0.76 | 0.43 | 0.55 |
| 0.70 | 0.83 | 0.86 | 0.85 | 0.84 | 0.44 | 0.56 |
| 0.75 | 0.81 | 0.84 | 0.80 | 0.85 | 0.50 | 0.56 |

| Pair | Mean ELF where the density is least |
| --- | --- |
| Fe–O | 0.22 |
| Mn–O | 0.16 |
| Al–O | 0.71 |
| Ca–O | 0.06 |
| Ca–Hg | 0.04 |
| Ca–Fe | 0.05 |

Only the outer shell of Al counts in this ELF, which raises it beside that element even where a bond is ionic. A high value there doesn't show covalent bonding.

Its maxima above 0.6 that lie over 0.45 Å from every nucleus mark bonding pairs, lone pairs, or the closed outer shell of an anion or a cation. One this close to a heavy atom can lie inside its core. In a void with almost no density the function is unreliable. Those over 0.5 Å beyond the nearest atom's covalent radius aren't listed. This is the highest beside each site.

| Nearest site | ELF | Fractional position | Distance (Å) | Next nearest | Its distance (Å) |
| --- | --- | --- | --- | --- | --- |
| Ca2 | 0.87 | 0.139 0.583 0.956 | 0.59 | O6 | 2.13 |
| O10 | 0.87 | 0.556 0.278 0.533 | 0.62 | Al3 | 1.29 |
| O5 | 0.87 | 0.250 0.972 0.533 | 0.63 | Al3 | 1.28 |
| O20 | 0.87 | 0.250 0.278 0.533 | 0.61 | Al3 | 1.32 |
| Ca1 | 0.87 | 0.667 0.722 0.233 | 0.60 | O19 | 1.99 |
| O12 | 0.87 | 0.194 0.139 0.644 | 0.67 | Al3 | 1.23 |
| O13 | 0.87 | 0.833 0.139 0.033 | 0.69 | Al1 | 1.04 |
| O17 | 0.87 | 0.944 0.528 0.711 | 0.63 | Al2 | 1.29 |
| O6 | 0.87 | 0.861 0.194 0.833 | 0.66 | Al4 | 1.16 |
| O4 | 0.87 | 0.861 0.500 0.333 | 0.64 | Al5 | 1.14 |
| O16 | 0.87 | 0.472 0.139 0.644 | 0.71 | Al3 | 1.19 |
| O7 | 0.87 | 0.472 0.417 0.644 | 0.70 | Al3 | 1.23 |
| O8 | 0.87 | 0.833 0.250 0.144 | 0.67 | Al1 | 1.07 |
| O1 | 0.87 | 0.861 0.694 0.811 | 0.61 | Al2 | 1.33 |
| O11 | 0.86 | 0.389 0.694 0.811 | 0.63 | Al6 | 1.34 |
| O19 | 0.86 | 0.861 0.167 0.311 | 0.64 | Al5 | 1.15 |
| O3 | 0.86 | 0.167 0.500 0.322 | 0.69 | Al5 | 1.09 |
| O2 | 0.86 | 0.556 0.389 0.811 | 0.69 | Al2 | 1.24 |
| O14 | 0.86 | 0.556 0.917 0.100 | 0.62 | Al1 | 1.19 |
| O18 | 0.86 | 0.917 0.972 0.111 | 0.64 | Al1 | 1.18 |
| O15 | 0.85 | 0.667 0.861 0.522 | 0.54 | Mn2 | 1.56 |
| O9 | 0.85 | 0.194 0.028 0.344 | 0.60 | Fe2 | 1.50 |
| Mn2 | 0.72 | 0.750 0.944 0.611 | 0.47 | O15 | 1.78 |
| Mn1 | 0.72 | 0.111 0.556 0.544 | 0.46 | O20 | 1.79 |
| Fe3 | 0.67 | 0.306 0.056 0.189 | 0.50 | O18 | 1.98 |
| Hg | 0.61 | 0.417 0.306 0.967 | 0.50 | O2 | 2.02 |

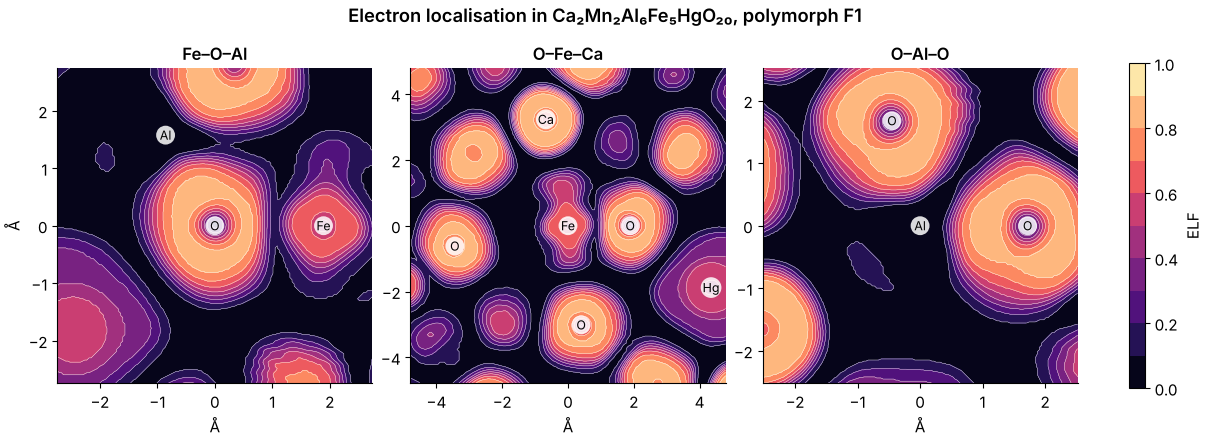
The electron localisation function of the valence electrons in planes through Fe–O–Al, O–Fe–Ca and O–Al–O. Atoms within 0.35 Å of a plane are labelled, and values inside their cores mean nothing. Any specks or ragged edges where the density is low are numerical noise.

VASP averages an electron's electrostatic energy in the smooth density over a small sphere round each nucleus. Between atoms of one element, a lower energy tends to bind the core electrons more tightly. It isn't a core level, which also feels exchange and correlation, and the true shape of the atom's own shells inside its sphere. So calculated core levels can split by more or less. These are VASP's values in eV, with the atoms in order of atomic number.

```
 average (electrostatic) potential at core
       1-117.5217       2-117.0791       3-118.1007       4-118.0519       5-117.8212
       6-117.4159       7-117.3025       8-117.1642       9-118.4570      10-117.7977
      11-117.5138      12-117.2624      13-117.2202      14-117.4858      15-118.1880
      16-117.2391      17-117.5334      18-117.5536      19-118.0451      20-117.8833
      21 -75.2255      22 -75.7436      23 -75.6613      24 -75.5364      25 -75.7464
      26 -75.7491      27 -97.0160      28 -97.5559      29 -91.7546      30 -91.4761
      31 -92.1282      32 -92.5216      33 -90.0287      34 -92.5092      35 -92.6121
      36 -93.7679
```

| Site | Energy at the core (eV) | Below the element's mean (eV) | Madelung potential of the Bader charges (V) | Of the nominal charges (V) |
| --- | --- | --- | --- | --- |
| Ca1 | -97.016 | -0.27 | -14.48 | -19.51 |
| Ca2 | -97.556 | +0.27 | -16.81 | -10.77 |
| Mn1 | -91.755 | +0.14 | -18.12 | -36.79 |
| Mn2 | -91.476 | -0.14 | -18.63 | -33.30 |
| Al1 | -75.225 | -0.38 | -29.85 | -30.60 |
| Al2 | -75.744 | +0.13 | -30.31 | -34.26 |
| Al3 | -75.661 | +0.05 | -29.59 | -41.74 |
| Al4 | -75.536 | -0.07 | -30.74 | -30.30 |
| Al5 | -75.746 | +0.14 | -28.27 | -43.25 |
| Al6 | -75.749 | +0.14 | -30.34 | -34.33 |
| Fe1 | -92.128 | +0.17 | -23.50 | -23.71 |
| Fe2 | -92.522 | +0.56 | -21.63 | -37.44 |
| Fe3 | -90.029 | -1.93 | -15.58 | -23.29 |
| Fe4 | -92.509 | +0.55 | -21.53 | -37.22 |
| Fe5 | -92.612 | +0.65 | -21.45 | -37.26 |
| Hg | -93.768 | 0.00 | -1.98 | -6.37 |
| O1 | -117.522 | -0.11 | +18.97 | +29.21 |
| O2 | -117.079 | -0.55 | +17.10 | +28.40 |
| O3 | -118.101 | +0.47 | +20.03 | +15.16 |
| O4 | -118.052 | +0.42 | +20.04 | +14.75 |
| O5 | -117.821 | +0.19 | +18.29 | +15.90 |
| O6 | -117.416 | -0.22 | +20.70 | +30.37 |
| O7 | -117.302 | -0.33 | +20.85 | +26.66 |
| O8 | -117.164 | -0.47 | +21.53 | +26.94 |
| O9 | -118.457 | +0.83 | +17.25 | +13.01 |
| O10 | -117.798 | +0.17 | +18.24 | +15.94 |
| O11 | -117.514 | -0.12 | +18.91 | +29.14 |
| O12 | -117.262 | -0.37 | +19.19 | +24.97 |
| O13 | -117.220 | -0.41 | +19.96 | +34.76 |
| O14 | -117.486 | -0.15 | +17.89 | +29.53 |
| O15 | -118.188 | +0.56 | +16.52 | +14.01 |
| O16 | -117.239 | -0.39 | +19.18 | +25.00 |
| O17 | -117.533 | -0.10 | +19.19 | +26.13 |
| O18 | -117.554 | -0.08 | +18.11 | +28.97 |
| O19 | -118.045 | +0.41 | +19.76 | +14.70 |
| O20 | -117.883 | +0.25 | +18.38 | +16.09 |

The Madelung potentials are Ewald sums over point charges at the other nuclei. A higher one binds electrons more tightly, but it leaves out the atom's own charge and the shapes of its neighbours, so it need not follow small shifts. Their energy, E = ½ Σ qV, is -18.28 eV per atom with the Bader charges and -30.06 with the nominal ones.

## Elastic constants of Ca2Mn2Al6Fe5HgO20, polymorph F1

The elastic tensor says how hard the crystal is to deform in each way, and so whether it is mechanically stable, how stiff a polycrystal or a film of it would be, and how fast sound travels in it. It is found here by straining the cell a little, relaxing the atoms and reading the stress.

This polymorph has several orderings, and the values are for one of them: F1-2, 36 atoms in P1, standing for 95% of the weight at 300 K.

### The set-up

The calculations are in VASP, with the projector augmented-wave method, plane waves up to 600 eV and r²SCAN+rVV10 with a Hubbard U of 2.9 eV on Fe's d shell (fitted to half of HSE06's gap) and 2.9 eV on Mn's d shell (fitted to half of HSE06's gap). The cell has 36 atoms, and its k-mesh is 4×4×2, centred on Γ. There is no spin–orbit coupling. Every distorted cell keeps that mesh and the same Fourier grids, of which the finer is 120×120×288, so that the errors of the grids cancel between cells. VASP calculates one fixed geometry at a time, which is called a point, and a quasi-Newton optimiser outside it moves the atoms between points, with a first guess at the curvatures that it corrects as it goes. The U comes from a separate calculation on this compound, and is held fixed as the cell is strained. No error bar here covers its uncertainty. The spins are in the lowest collinear order that fits this cell. A larger cell may hold a lower one. The cell's moment is 6.00 μB, and the moments within the atoms' spheres are 4.01, 4.01 μB on Mn and -3.96, -3.95, 3.33, -3.94, -3.94 μB on Fe.

The U and these settings move the minimum a little, so the cell was relaxed again, from where an earlier relaxation had ended, and then the atoms alone. The points' volumes were 413.48, 414.00, 415.34, 414.33, 414.62, 414.44, 414.44, 414.44, 414.44, 414.44, 414.44, 414.44, 414.44, 414.44, 414.44, 414.44, 414.44, 414.44, 414.44, 414.44, 414.44, 414.44, 414.44, 414.44, 414.44 and 414.44 Å³. A soft crystal's stress depends strongly on where its atoms sit, so the limit on forces is 3 meV/Å, or 6 after eight points. A relaxation that never meets its limits ends by calculating its best geometry again. VASP's input for the last of these points was:

```
ENCUT = 600
PREC = Normal
LASPH = True
GGA_COMPAT = False
LMAXMIX = 6
LREAL = False
ISIF = 2
ALGO = Normal
EDIFF = 1.8e-06
NELM = 100
NELMIN = 14
NBANDS = 179
ISMEAR = 0
SIGMA = 0.03
NGXF = 120
NGYF = 120
NGZF = 288
NGX = 36
NGY = 36
NGZ = 90
AMIX = 0.2
AMIX_MAG = 0.6
BMIX_MAG = 0.3
AMIN = 0.03
ISPIN = 2
MAGMOM = 0.0 0.0 0.0 0.0 0.0 0.0 0.0 0.0 0.0 0.0 0.0 0.0 0.0 0.0 0.0 0.0 0.0 0.0 0.0 0.0 0.0 0.0 0.0 0.0 0.0 0.0 0.0 0.0 4.297 4.263 -4.127 -4.104 3.57 -4.115 -4.097 0.0
LDAU = True
LDAUTYPE = 2
LDAUL = -1 -1 -1 2 2 -1
LDAUU = 0.0 0.0 0.0 2.9 2.9 0.0
LDAUJ = 0 0 0 0 0 0
METAGGA = R2SCAN
LUSE_VDW = True
IVDW_NL = 2
BPARAM = 11.95
CPARAM = 0.0093
```

The run was last resumed at point 20, which starts the electrons afresh. There they settled in these cycles, whose columns are the step, the energy in eV, its change, the change of the band energy, the number of evaluations, and the residuals of the orbitals and of the density:

```
DAV:   1     0.935571496180E+04    0.93557E+04   -0.12011E+05 18288   0.322E+03
DAV:   2     0.240111744765E+04   -0.69546E+04   -0.65277E+04 17320   0.129E+03
DAV:   3     0.215521221617E+03   -0.21856E+04   -0.20636E+04 26212   0.101E+03
DAV:   4    -0.330028855645E+03   -0.54555E+03   -0.48832E+03 28292   0.611E+02
DAV:   5    -0.500217778233E+03   -0.17019E+03   -0.15963E+03 28448   0.426E+02
DAV:   6    -0.556823913196E+03   -0.56606E+02   -0.54899E+02 28752   0.244E+02    0.771E+01
DAV:   7    -0.422015188180E+03    0.13481E+03   -0.35287E+02 28760   0.240E+02    0.346E+01
DAV:   8    -0.417267338424E+03    0.47478E+01   -0.10404E+02 28800   0.133E+02    0.228E+01
DAV:   9    -0.416336124292E+03    0.93121E+00   -0.54130E+01 28792   0.981E+01    0.177E+01
DAV:  10    -0.417678601015E+03   -0.13425E+01   -0.16515E+01 26040   0.746E+01    0.127E+01
DAV:  11    -0.418357244487E+03   -0.67864E+00   -0.71438E+00 27784   0.229E+01    0.738E+00
DAV:  12    -0.418462024909E+03   -0.10478E+00   -0.20304E+00 27728   0.206E+01    0.308E+00
DAV:  13    -0.418497067897E+03   -0.35043E-01   -0.56390E-01 28552   0.721E+00    0.245E+00
DAV:  14    -0.418508991553E+03   -0.11924E-01   -0.12380E-01 28344   0.377E+00    0.217E+00
DAV:  15    -0.418507581584E+03    0.14100E-02   -0.63372E-02 26072   0.380E+00    0.957E-01
DAV:  16    -0.418506803842E+03    0.77774E-03   -0.29925E-02 28336   0.238E+00    0.539E-01
DAV:  17    -0.418506795302E+03    0.85391E-05   -0.92874E-03 28488   0.122E+00    0.210E-01
DAV:  18    -0.418506850110E+03   -0.54808E-04   -0.40209E-03 26928   0.647E-01    0.138E-01
DAV:  19    -0.418506919318E+03   -0.69207E-04   -0.18151E-03 28568   0.464E-01    0.707E-02
DAV:  20    -0.418506934978E+03   -0.15660E-04   -0.47158E-04 25928   0.242E-01    0.528E-02
DAV:  21    -0.418506970177E+03   -0.35199E-04   -0.41236E-04 27800   0.140E-01    0.310E-02
DAV:  22    -0.418506978495E+03   -0.83177E-05   -0.14816E-04 24960   0.112E-01    0.244E-02
DAV:  23    -0.418507004401E+03   -0.25906E-04   -0.10477E-04 18912   0.718E-02    0.197E-02
DAV:  24    -0.418507024743E+03   -0.20342E-04   -0.20774E-04 18008   0.835E-02    0.173E-02
DAV:  25    -0.418507053953E+03   -0.29209E-04   -0.11494E-04 17552   0.626E-02    0.147E-02
DAV:  26    -0.418507070425E+03   -0.16472E-04   -0.33213E-04 17168   0.970E-02    0.139E-02
DAV:  27    -0.418507091672E+03   -0.21247E-04   -0.19947E-04 19800   0.728E-02    0.896E-03
DAV:  28    -0.418507099754E+03   -0.80817E-05   -0.67826E-05 16032   0.471E-02    0.709E-03
DAV:  29    -0.418507104643E+03   -0.48890E-05   -0.12782E-04 14680   0.568E-02    0.513E-03
DAV:  30    -0.418507106818E+03   -0.21754E-05   -0.90134E-05 15544   0.475E-02    0.381E-03
DAV:  31    -0.418507109459E+03   -0.26403E-05   -0.17622E-05 18624   0.252E-02    0.322E-03
DAV:  32    -0.418507109832E+03   -0.37364E-06   -0.17222E-06 12512   0.164E-02
```

For each point the next listing has VASP's last cycle, its energy in eV and its stress, and then the largest force. The stress is in kbar, in the order xx, yy, zz, xy, yz, zx, and is positive in compression. Below, stresses are multiplied by −0.1, to be in GPa and positive in tension, and are put in the order xx, yy, zz, yz, xz, xy.

```
point 1
DAV:  31    -0.418457788379E+03   -0.12072E-05   -0.14339E-05 17080   0.229E-02
   1 F= -.41845779E+03 E0= -.41845779E+03  d E =-.981072E-18  mag=    -6.0000
  in kB      -3.52730    -7.90135   -13.71994    -0.98476     2.28959    -0.83970
  largest force 424.9 meV/Å
point 2
DAV:  15    -0.418504702946E+03   -0.26076E-06   -0.12041E-05 16192   0.379E-02
   1 F= -.41850470E+03 E0= -.41850470E+03  d E =-.151347E-18  mag=    -6.0000
  in kB      -9.09164    -9.45936    -8.93204     0.36529     0.33087     0.21278
  largest force 93.8 meV/Å
point 3
DAV:  14    -0.418503072531E+03    0.13659E-05   -0.32534E-06 11440   0.286E-02
   1 F= -.41850307E+03 E0= -.41850307E+03  d E =-.397520E-67  mag=    -6.0000
  in kB     -15.53396   -15.47565   -14.70027    -0.24199    -0.19753    -0.13596
  largest force 132.5 meV/Å
point 4
DAV:  12    -0.418506364260E+03    0.15346E-05   -0.19787E-06 11776   0.322E-02
   1 F= -.41850636E+03 E0= -.41850636E+03  d E =-.995200E-43  mag=    -6.0000
  in kB     -11.19313   -10.86210   -10.77866    -0.18160    -0.25867    -0.12364
  largest force 35.2 meV/Å
point 5
DAV:  12    -0.418506695170E+03   -0.25622E-06   -0.36350E-06 11800   0.269E-02
   1 F= -.41850670E+03 E0= -.41850670E+03  d E =-.228303E-33  mag=    -6.0000
  in kB     -12.07421   -12.21734   -12.40763     0.01922     0.07197     0.04314
  largest force 39.5 meV/Å
point 6
DAV:  12    -0.418507107218E+03   -0.20266E-06   -0.14556E-06 10304   0.216E-02
   1 F= -.41850711E+03 E0= -.41850711E+03  d E =-.504173E-29  mag=    -6.0000
  in kB     -11.38927   -11.40188   -11.39985     0.01952     0.03836    -0.00387
  largest force 13.6 meV/Å
point 7
DAV:   5    -0.418507107743E+03   -0.18413E-06   -0.81190E-07  8960   0.143E-02
   1 F= -.41850711E+03 E0= -.41850711E+03  d E =-.160463E-27  mag=    -6.0000
  in kB     -11.33693   -11.34954   -11.34999     0.02099     0.03817     0.00152
  largest force 9.8 meV/Å
point 8
DAV:  11    -0.418507004588E+03    0.65585E-07   -0.37467E-06 12040   0.293E-02
   1 F= -.41850700E+03 E0= -.41850700E+03  d E =-.475982E-25  mag=    -6.0000
  in kB     -11.37954   -11.32297   -11.62761    -0.05932     0.04921    -0.27582
  largest force 24.4 meV/Å
point 9
DAV:  10    -0.418507132471E+03    0.89133E-06   -0.62982E-06 13776   0.326E-02
   1 F= -.41850713E+03 E0= -.41850713E+03  d E =-.706698E-23  mag=    -6.0000
  in kB     -11.35772   -11.29385   -11.43254     0.02047     0.01806    -0.04530
  largest force 20.4 meV/Å
point 10
DAV:   9    -0.418507106983E+03    0.64223E-06   -0.29649E-06 12864   0.260E-02
   1 F= -.41850711E+03 E0= -.41850711E+03  d E =-.158293E-21  mag=    -6.0000
  in kB     -11.39415   -11.36771   -11.55930     0.03220     0.04906    -0.13029
  largest force 5.3 meV/Å
point 11
DAV:  14    -0.418507105060E+03    0.18306E-07   -0.83907E-07  8640   0.132E-02
   1 F= -.41850711E+03 E0= -.41850711E+03  d E =-.106549E-19  mag=    -6.0000
  in kB     -11.41803   -11.31085   -11.57103     0.02279    -0.03729    -0.10210
  largest force 10.2 meV/Å
point 12
DAV:  14    -0.418507124343E+03   -0.42332E-07   -0.66196E-07  8544   0.125E-02
   1 F= -.41850712E+03 E0= -.41850712E+03  d E =-.732817E-19  mag=    -6.0000
  in kB     -11.38245   -11.33847   -11.56839     0.05804     0.04865    -0.07197
  largest force 9.3 meV/Å
point 13
DAV:  14    -0.418507115411E+03   -0.35659E-07   -0.52940E-07  8640   0.118E-02
   1 F= -.41850712E+03 E0= -.41850712E+03  d E =-.158309E-18  mag=    -6.0000
  in kB     -11.40661   -11.33097   -11.48789     0.01246    -0.00150    -0.12374
  largest force 12.0 meV/Å
point 14
DAV:  14    -0.418507110129E+03   -0.17630E-07   -0.38267E-07  8744   0.930E-03
   1 F= -.41850711E+03 E0= -.41850711E+03  d E =-.364781E-18  mag=    -6.0000
  in kB     -11.40501   -11.34719   -11.62824     0.04179    -0.00133    -0.04553
  largest force 8.6 meV/Å
point 15
DAV:  14    -0.418507122718E+03    0.56876E-07   -0.39990E-07  8568   0.992E-03
   1 F= -.41850712E+03 E0= -.41850712E+03  d E =-.264874E-18  mag=    -6.0000
  in kB     -11.37267   -11.28778   -11.51075     0.07156    -0.00376    -0.08518
  largest force 8.0 meV/Å
point 16
DAV:  14    -0.418507125139E+03   -0.95191E-07   -0.59400E-07  8560   0.118E-02
   1 F= -.41850713E+03 E0= -.41850713E+03  d E =-.320203E-18  mag=    -6.0000
  in kB     -11.38477   -11.32817   -11.53237     0.02623     0.03030    -0.05434
  largest force 8.7 meV/Å
point 17
DAV:  14    -0.418507107867E+03   -0.55006E-07   -0.51868E-07  8760   0.111E-02
   1 F= -.41850711E+03 E0= -.41850711E+03  d E =-.553436E-18  mag=    -6.0000
  in kB     -11.42037   -11.34378   -11.60816     0.07862    -0.02184    -0.04720
  largest force 9.6 meV/Å
point 18
DAV:  14    -0.418507128419E+03   -0.17797E-07   -0.42269E-07  8632   0.956E-03
   1 F= -.41850713E+03 E0= -.41850713E+03  d E =-.404646E-18  mag=    -6.0000
  in kB     -11.40600   -11.34957   -11.54850     0.03661     0.00944    -0.08791
  largest force 7.1 meV/Å
point 19
DAV:  14    -0.418507124664E+03   -0.11081E-07   -0.50828E-07  8600   0.115E-02
   1 F= -.41850712E+03 E0= -.41850712E+03  d E =-.363966E-18  mag=    -6.0000
  in kB     -11.37273   -11.26247   -11.51120     0.07307     0.00679    -0.02057
  largest force 6.8 meV/Å
point 20
DAV:  32    -0.418507109832E+03   -0.37364E-06   -0.17222E-06 12512   0.164E-02
   1 F= -.41850711E+03 E0= -.41850711E+03  d E =-.170962E-24  mag=    -6.0000
  in kB     -11.41304   -11.39293   -11.60547     0.02917     0.04491    -0.12245
  largest force 3.7 meV/Å
point 21
DAV:  14    -0.418507073851E+03    0.98298E-08   -0.26880E-06 10416   0.177E-02
   1 F= -.41850707E+03 E0= -.41850707E+03  d E =-.267130E-67  mag=    -6.0000
  in kB     -11.38387   -11.31175   -11.43717     0.10349    -0.05275     0.02596
  largest force 12.4 meV/Å
point 22
DAV:  14    -0.418507127866E+03   -0.11256E-06   -0.10777E-06  9552   0.153E-02
   1 F= -.41850713E+03 E0= -.41850713E+03  d E =-.115793E-45  mag=    -6.0000
  in kB     -11.37648   -11.32858   -11.55245     0.04676     0.04192    -0.04349
  largest force 8.8 meV/Å
point 23
DAV:  14    -0.418507118114E+03   -0.38584E-07   -0.65885E-07  8656   0.130E-02
   1 F= -.41850712E+03 E0= -.41850712E+03  d E =-.269559E-34  mag=    -6.0000
  in kB     -11.42332   -11.36978   -11.52842     0.08445    -0.01993    -0.00761
  largest force 9.3 meV/Å
point 24
DAV:  14    -0.418507123362E+03   -0.61045E-08   -0.77300E-07  8704   0.143E-02
   1 F= -.41850712E+03 E0= -.41850712E+03  d E =-.485118E-28  mag=    -6.0000
  in kB     -11.35021   -11.32166   -11.49176     0.08656     0.03035     0.05086
  largest force 10.3 meV/Å
point 25
DAV:  14    -0.418507106769E+03   -0.10640E-06   -0.88162E-07  9280   0.132E-02
   1 F= -.41850711E+03 E0= -.41850711E+03  d E =-.120769E-24  mag=    -6.0000
  in kB     -11.36375   -11.33752   -11.53372     0.03706     0.04940    -0.12682
  largest force 10.2 meV/Å
point 26
DAV:  14    -0.418507107182E+03   -0.15541E-07   -0.16203E-07  8368   0.640E-03
   1 F= -.41850711E+03 E0= -.41850711E+03  d E =-.306098E-22  mag=    -6.0000
  in kB     -11.38360   -11.35788   -11.55349     0.03718     0.04716    -0.12497
  largest force 5.0 meV/Å
```

The last point's cell, and its atoms' positions in Å and forces in eV/Å, follow. The atoms are in the order 20 O, 6 Al, 2 Ca, 2 Mn, 5 Fe and 1 Hg.

```
  volume of cell :      414.44
      direct lattice vectors                 reciprocal lattice vectors
     5.806620100 -0.006533600 -0.006500000     0.172348053  0.097342076  0.019027078
    -2.872936800  5.085142900  0.007710000     0.000262949  0.196743556  0.037138755
    -0.053169500 -2.650691300 14.042485000     0.000079632 -0.000062964  0.071200883

 POSITION                                       TOTAL-FORCE (eV/Angst)
 -----------------------------------------------------------------------------------
      2.98599      1.84498     11.79121        -0.002094     -0.000236     -0.000380
      1.52464     -0.51290     11.61662        -0.002048     -0.000049      0.000102
      0.12003      1.99953      4.62085         0.003872      0.000000      0.003077
      3.01120      2.00516      4.81753        -0.000428     -0.002788      0.000451
     -1.34722      3.07482      7.05027         0.001740     -0.000882      0.001059
      4.43216     -0.57892     11.58853        -0.002434      0.000412     -0.000162
      1.53380      0.92410      9.51359        -0.002437     -0.000135     -0.000104
      4.02806      1.34554      2.49755         0.003187      0.001938      0.000290
      1.52932     -0.52584      4.63079         0.000837     -0.000763      0.002245
      2.80210      0.19651      7.03973        -0.000782      0.000413     -0.002033
      0.09400      1.85054     11.79080        -0.001906      0.000137      0.000476
      0.23793     -1.24229      9.46117        -0.002287      0.000024     -0.000505
      4.42044     -1.78175     13.86944         0.000884      0.000873     -0.000452
      0.17709      3.94058      1.53720         0.001637      0.001469      0.000096
      1.51886      2.86150      6.83736         0.000222     -0.003842     -0.001250
      2.80852     -1.24880      9.47129        -0.001470     -0.000280      0.000329
     -1.37222      1.09007      9.74339        -0.001744      0.000198     -0.000287
      2.93543      4.18765      1.70574         0.002206     -0.000503      0.000193
      4.44359     -0.55916      4.63984         0.000255      0.000173     -0.000463
      0.24557      0.21924      7.04610         0.002175      0.001858     -0.002197
      4.35074      0.07485      1.34936         0.000515     -0.000060      0.000053
      2.96604      0.26562     10.66624         0.000279      0.000171     -0.000060
      1.53304     -0.53867      8.28348         0.000067      0.000192     -0.000610
      4.41544     -2.27728     12.20631        -0.000145      0.000119      0.000160
      4.42367      1.15714      4.17050        -0.000112     -0.000290     -0.000080
      0.09330      0.27047     10.66552        -0.000008      0.000171      0.000138
      1.78396      2.56394      2.87813         0.000279      0.001747      0.000443
     -1.38086      0.64048     13.68685        -0.000110      0.000846      0.000531
     -1.38545      1.17686      7.73836         0.000185     -0.001260     -0.002138
      1.54715      2.83794      8.84533        -0.002734     -0.000608      0.000509
     -1.35902      2.83013     10.73323        -0.001366     -0.000205      0.000161
      2.99688      3.71888      5.82800         0.000853     -0.000606     -0.000943
     -1.26659      4.34499      2.72657         0.002718      0.001110     -0.001046
      1.52384      1.15305      5.83246         0.001775     -0.001643     -0.000168
      0.09238      3.70823      5.77635         0.000246     -0.000568      0.000099
      1.54918      1.60722      0.01697        -0.001825      0.002866      0.002466
 -----------------------------------------------------------------------------------
    total drift:                               -0.013520      0.008151      0.000034
```

This is the unstrained structure of polymorph F1. Reduced by its symmetry, with the conventional cell in Å and degrees and one atom of each site, it is:

```
P1; a 5.807, b 5.841, c 14.291, α 99.1, β 90.3, γ 119.5
Ca 0.612 0.612 0.205
Ca 0.085 0.634 0.974
Mn 0.023 0.519 0.551
Mn 0.711 0.887 0.630
Al 0.783 0.066 0.096
Al 0.740 0.449 0.760
Al 0.369 0.202 0.590
Al 0.772 0.006 0.870
Al 0.954 0.384 0.297
Al 0.245 0.449 0.759
Fe 0.245 0.955 0.764
Fe 0.989 0.949 0.415
Fe 0.257 0.956 0.194
Fe 0.486 0.444 0.415
Fe 0.487 0.944 0.411
Hg 0.424 0.317 0.001
O 0.919 0.802 0.840
O 0.434 0.331 0.827
O 0.303 0.565 0.329
O 0.806 0.574 0.343
O 0.201 0.866 0.502
O 0.928 0.318 0.826
O 0.535 0.536 0.677
O 0.873 0.359 0.178
O 0.300 0.069 0.330
O 0.636 0.301 0.501
O 0.421 0.802 0.839
O 0.100 0.107 0.674
O 0.852 0.166 0.988
O 0.443 0.832 0.109
O 0.670 0.817 0.487
O 0.543 0.107 0.675
O 0.055 0.576 0.694
O 0.946 0.888 0.121
O 0.800 0.063 0.331
O 0.198 0.305 0.502
Ca has 6 O at 2.31–2.73 Å; Mn has 4 O at 2.00–2.03 Å; Al has 4 or 6 O at 1.72–1.96 Å; Fe has 3 or 6 O at 1.90–2.07 Å; Hg has 2 O at 2.50–2.98 Å.
```

Tensors and directions refer to the frame that has x along a and y in the plane of a and b. In it the conventional cell's vectors, in Å, are:

```
a = 5.8066 -0.0065 -0.0065
b = -2.8729 5.0851 0.0077
c = -0.0532 -2.6507 14.0425
```

### The strained cells

Hooke's law in Voigt's notation is σ = C ε, where the indices 1 to 6 stand for xx, yy, zz, yz, xz and xy, and a shear is the engineering strain, twice the tensor's entry. The symmetry of this cell leaves 21 independent constants. Each strain gives six stresses, and 6 strains fix them all. Each is taken with both signs, and half the difference of the two stresses is used, which cancels the stress at rest and the term of second order. In each run the first point has the atoms carried along by the strain, and the later ones relax them at a fixed cell. The last geometry is calculated again, from its own orbitals, since the stress settles later than the energy. The forces' change between such repeats is their noise, and can take them a little over the limit.

Strain 1 is ε₁ = 1%.

```
point 1
DAV:  32    -0.418464146173E+03   -0.59600E-06   -0.97434E-06 16024   0.223E-02
   1 F= -.41846415E+03 E0= -.41846415E+03  d E =-.181922E-93  mag=    -6.0000
  in kB     -42.79998   -21.44494   -19.96884     0.08329    -1.19623    -0.37813
  largest force 163.2 meV/Å
point 2
DAV:  13    -0.418470348771E+03    0.90707E-06   -0.14283E-05 17216   0.405E-02
   1 F= -.41847035E+03 E0= -.41847035E+03  d E =-.740938E-49  mag=    -6.0000
  in kB     -35.94177   -21.77372   -18.36005     0.08267    -0.77619    -0.54588
  largest force 141.4 meV/Å
point 3
DAV:  23    -0.418332390476E+03    0.27483E-06   -0.21353E-06 11848   0.195E-02
   1 F= -.41833239E+03 E0= -.41833239E+03  d E =-.806035E-31  mag=    -6.0000
  in kB     -26.06108   -16.00491   -15.19907    -0.43596     0.29960    -0.25533
  largest force 1110.3 meV/Å
point 4
DAV:  22    -0.418472172542E+03   -0.15169E-05   -0.15280E-05 13576   0.241E-02
   1 F= -.41847217E+03 E0= -.41847217E+03  d E =-.505994E-18  mag=    -6.0000
  in kB     -36.46692   -21.02452   -18.72464    -0.17292    -0.82540    -0.38782
  largest force 50.1 meV/Å
point 5
DAV:  14    -0.418472366741E+03    0.19347E-06   -0.15715E-06 10616   0.171E-02
   1 F= -.41847237E+03 E0= -.41847237E+03  d E =-.441714E-15  mag=    -6.0000
  in kB     -36.74307   -21.04494   -18.64036     0.00933    -0.77506    -0.43885
  largest force 36.2 meV/Å
point 6
DAV:  14    -0.418472672750E+03    0.11205E-06   -0.12851E-06  9840   0.155E-02
   1 F= -.41847267E+03 E0= -.41847267E+03  d E =-.229483E-13  mag=    -6.0000
  in kB     -36.45368   -21.17220   -18.65848    -0.00863    -0.66351    -0.39514
  largest force 6.5 meV/Å
point 7
DAV:  14    -0.418472674513E+03   -0.94733E-08   -0.96039E-07  8720   0.149E-02
   1 F= -.41847267E+03 E0= -.41847267E+03  d E =-.852929E-13  mag=    -6.0000
  in kB     -36.51896   -21.13722   -18.61587    -0.09061    -0.82018    -0.48005
  largest force 10.2 meV/Å
point 8
DAV:  14    -0.418472688808E+03   -0.72527E-07   -0.52995E-07  8616   0.113E-02
   1 F= -.41847269E+03 E0= -.41847269E+03  d E =-.839982E-34  mag=    -6.0000
  in kB     -36.51612   -21.16010   -18.70265    -0.04028    -0.72331    -0.44332
  largest force 8.0 meV/Å
point 9
DAV:  14    -0.418472686539E+03    0.11816E-07   -0.33501E-07  8192   0.930E-03
   1 F= -.41847269E+03 E0= -.41847269E+03  d E =-.499855E-33  mag=    -6.0000
  in kB     -36.50559   -21.17823   -18.65263    -0.07538    -0.72618    -0.43135
  largest force 9.1 meV/Å
point 10
DAV:  14    -0.418472685725E+03   -0.16917E-07   -0.48479E-07  8544   0.112E-02
   1 F= -.41847269E+03 E0= -.41847269E+03  d E =-.268691E-32  mag=    -6.0000
  in kB     -36.52306   -21.15587   -18.66930    -0.04299    -0.77467    -0.47779
  largest force 8.3 meV/Å
point 11
DAV:  14    -0.418472688239E+03   -0.82124E-07   -0.48079E-07  8584   0.107E-02
   1 F= -.41847269E+03 E0= -.41847269E+03  d E =-.148372E-31  mag=    -6.0000
  in kB     -36.48488   -21.13884   -18.68822    -0.07268    -0.75222    -0.43331
  largest force 11.8 meV/Å
point 12
DAV:  32    -0.418472675675E+03   -0.31664E-06   -0.23994E-06 12416   0.173E-02
   1 F= -.41847268E+03 E0= -.41847268E+03  d E =-.342044E-13  mag=    -6.0000
  in kB     -36.51216   -21.23832   -18.73469    -0.01057    -0.67866    -0.39276
  largest force 7.3 meV/Å
point 13
DAV:  14    -0.418472680789E+03   -0.10029E-06   -0.12444E-06 10000   0.127E-02
   1 F= -.41847268E+03 E0= -.41847268E+03  d E =-.150201E-66  mag=    -6.0000
  in kB     -36.50374   -21.20645   -18.75114    -0.01701    -0.76600    -0.37417
  largest force 8.4 meV/Å
point 14
DAV:  14    -0.418472665085E+03   -0.78770E-07   -0.11738E-06  9400   0.148E-02
   1 F= -.41847267E+03 E0= -.41847267E+03  d E =-.822044E-55  mag=    -6.0000
  in kB     -36.50960   -21.18272   -18.78557    -0.08265    -0.67555    -0.46299
  largest force 12.1 meV/Å
point 15
DAV:  14    -0.418472618719E+03    0.39989E-07   -0.88409E-07  9624   0.138E-02
   1 F= -.41847262E+03 E0= -.41847262E+03  d E =-.267447E-46  mag=    -6.0000
  in kB     -36.51604   -21.19372   -18.59056    -0.03640    -0.71522    -0.46847
  largest force 18.2 meV/Å
point 16
DAV:  14    -0.418472661575E+03   -0.48334E-07   -0.62218E-07  9672   0.126E-02
   1 F= -.41847266E+03 E0= -.41847266E+03  d E =-.109631E-37  mag=    -6.0000
  in kB     -36.46195   -21.20384   -18.68473     0.00068    -0.71117    -0.26777
  largest force 7.9 meV/Å
point 17
DAV:  14    -0.418472651144E+03    0.84307E-07   -0.87319E-07  9416   0.137E-02
   1 F= -.41847265E+03 E0= -.41847265E+03  d E =-.227123E-30  mag=    -6.0000
  in kB     -36.44966   -21.18533   -18.76076    -0.04597    -0.72157    -0.46972
  largest force 8.7 meV/Å
point 18
DAV:  14    -0.418472689016E+03    0.18896E-07   -0.66870E-07  8704   0.131E-02
   1 F= -.41847269E+03 E0= -.41847269E+03  d E =-.290837E-23  mag=    -6.0000
  in kB     -36.51833   -21.19079   -18.70409    -0.02236    -0.71946    -0.36640
  largest force 10.5 meV/Å
point 19
DAV:  14    -0.418472690353E+03   -0.10168E-06   -0.71950E-07  8696   0.123E-02
   1 F= -.41847269E+03 E0= -.41847269E+03  d E =-.128219E-17  mag=    -6.0000
  in kB     -36.44924   -21.21655   -18.66061    -0.06426    -0.70124    -0.43368
  largest force 9.3 meV/Å
point 20
DAV:  14    -0.418472672701E+03   -0.15389E-06   -0.73883E-07  9280   0.127E-02
   1 F= -.41847267E+03 E0= -.41847267E+03  d E =-.138026E-13  mag=    -6.0000
  in kB     -36.48706   -21.20422   -18.68347    -0.01346    -0.67192    -0.39680
  largest force 15.0 meV/Å
point 21
DAV:  14    -0.418472673281E+03   -0.17586E-07   -0.15422E-07  8128   0.635E-03
   1 F= -.41847267E+03 E0= -.41847267E+03  d E =-.154349E-32  mag=    -6.0000
  in kB     -36.47868   -21.19812   -18.67789    -0.00994    -0.67425    -0.39583
  largest force 7.0 meV/Å
```

The last point's cell, positions and forces are:

```
  volume of cell :      418.59
      direct lattice vectors                 reciprocal lattice vectors
     5.864686300 -0.006533600 -0.006500000     0.170641637  0.097342077  0.019027078
    -2.901666200  5.085142900  0.007710000     0.000260346  0.196743556  0.037138755
    -0.053701200 -2.650691300 14.042485000     0.000078844 -0.000062964  0.071200883

 POSITION                                       TOTAL-FORCE (eV/Angst)
 -----------------------------------------------------------------------------------
      3.01204      1.83988     11.78288         0.000088      0.001137     -0.000482
      1.53830     -0.51926     11.60995         0.001110      0.000760      0.000092
      0.11755      2.00155      4.62835        -0.003087     -0.000141     -0.000188
      3.04010      2.00636      4.82009         0.000956     -0.001427     -0.003482
     -1.36028      3.07654      7.04521        -0.000762      0.000350      0.000401
      4.47608     -0.58870     11.58088         0.000466      0.000449     -0.000243
      1.54825      0.92311      9.51215         0.000591     -0.000049     -0.000060
      4.07747      1.35808      2.50017         0.006863      0.001562     -0.000364
      1.54590     -0.52502      4.63373        -0.001705     -0.004521     -0.000889
      2.82278      0.20225      7.04154         0.000428     -0.001168      0.001961
      0.09671      1.84457     11.78414         0.000911      0.000735     -0.000466
      0.24577     -1.24728      9.45628         0.001433      0.000626      0.000645
      4.46081     -1.79225     13.86650         0.000481      0.000266      0.000272
      0.18025      3.95103      1.54934         0.000560      0.002935      0.001895
      1.53493      2.87078      6.83545        -0.000487      0.000818      0.001179
      2.82976     -1.25360      9.46757         0.000402      0.000824      0.000123
     -1.38653      1.08138      9.73927         0.000873      0.001263      0.000838
      2.95541      4.19801      1.72416        -0.000591     -0.003139      0.000008
      4.48824     -0.55022      4.65223        -0.001423      0.000143     -0.001197
      0.25532      0.22440      7.04724        -0.001481     -0.000646      0.001972
      4.39343      0.07895      1.35729         0.001474     -0.000072     -0.000008
      2.99303      0.25961     10.66127        -0.000170      0.000199     -0.000450
      1.54831     -0.53871      8.28168         0.000002     -0.000141      0.000214
      4.45897     -2.29004     12.20104        -0.000090     -0.001006     -0.001146
      4.46770      1.16747      4.17609         0.000043      0.000894      0.001827
      0.09536      0.26389     10.65850         0.000266      0.000117     -0.000158
      1.80199      2.57363      2.88852        -0.006853     -0.001099     -0.000965
     -1.37845      0.62525     13.67998        -0.000192      0.001481     -0.000201
     -1.39902      1.16994      7.72767         0.001262      0.002232      0.000451
      1.56167      2.84588      8.85058        -0.002316     -0.002490      0.000953
     -1.37343      2.82243     10.72894         0.001360      0.001031     -0.000047
      3.02788      3.72286      5.83038        -0.001329     -0.001190     -0.000911
     -1.28500      4.34395      2.72357         0.001215      0.002338     -0.001662
      1.53904      1.15755      5.83358        -0.002261     -0.002819      0.000570
      0.09335      3.71322      5.77903        -0.000766     -0.001431      0.001062
      1.56941      1.60688      0.01740         0.002731      0.001181     -0.001544
 -----------------------------------------------------------------------------------
    total drift:                               -0.007356     -0.010790     -0.003356
```

Strain 1 reversed is ε₁ = −1%.

```
point 1
DAV:  31    -0.418464240365E+03   -0.15722E-05   -0.13565E-05 17592   0.234E-02
   1 F= -.41846424E+03 E0= -.41846424E+03  d E =-.730097E-31  mag=    -6.0000
  in kB      21.96636    -0.71374    -2.58888    -0.00970     1.13496     0.16584
  largest force 180.7 meV/Å
point 2
DAV:  14    -0.418460419511E+03    0.17073E-05   -0.11594E-05 15160   0.407E-02
   1 F= -.41846042E+03 E0= -.41846042E+03  d E =-.939922-101  mag=    -6.0000
  in kB      13.41782    -1.85432    -5.38825     0.06561     0.79981     0.45037
  largest force 302.2 meV/Å
point 3
DAV:  14    -0.418471053692E+03   -0.52993E-06   -0.57261E-06 13608   0.311E-02
   1 F= -.41847105E+03 E0= -.41847105E+03  d E =-.668907E-81  mag=    -6.0000
  in kB      17.04792    -0.78337    -2.51543    -0.03043     1.17985     0.04275
  largest force 75.7 meV/Å
point 4
DAV:  11    -0.418473042013E+03    0.99633E-06   -0.85948E-06 15336   0.373E-02
   1 F= -.41847304E+03 E0= -.41847304E+03  d E =-.128463E-68  mag=    -6.0000
  in kB      15.03448    -1.00895    -3.55797     0.01685     0.88518     0.21532
  largest force 28.4 meV/Å
point 5
DAV:  14    -0.418467859373E+03    0.32466E-06   -0.18718E-06 11032   0.231E-02
   1 F= -.41846786E+03 E0= -.41846786E+03  d E =-.962126E-56  mag=    -6.0000
  in kB      14.22646    -1.45187    -4.47555     0.19118     0.84169     0.57428
  largest force 195.6 meV/Å
point 6
DAV:  14    -0.418473161206E+03   -0.34823E-07   -0.14627E-06 10296   0.216E-02
   1 F= -.41847316E+03 E0= -.41847316E+03  d E =-.354664E-46  mag=    -6.0000
  in kB      14.90467    -1.02034    -4.01995     0.08802     0.85261     0.32465
  largest force 10.8 meV/Å
point 7
DAV:  14    -0.418473087981E+03    0.63192E-07   -0.87724E-07  9656   0.148E-02
   1 F= -.41847309E+03 E0= -.41847309E+03  d E =-.473451E-39  mag=    -6.0000
  in kB      14.87014    -0.96751    -3.99337     0.10823     0.74836     0.58074
  largest force 21.3 meV/Å
point 8
DAV:  14    -0.418473206655E+03   -0.15607E-06   -0.97914E-07  9560   0.157E-02
   1 F= -.41847321E+03 E0= -.41847321E+03  d E =-.208740E-34  mag=    -6.0000
  in kB      14.85762    -1.02332    -3.82385     0.05594     0.75412     0.33805
  largest force 13.3 meV/Å
point 9
DAV:  14    -0.418473186191E+03    0.67856E-07   -0.87822E-07  9432   0.133E-02
   1 F= -.41847319E+03 E0= -.41847319E+03  d E =-.200923E-32  mag=    -6.0000
  in kB      14.89913    -0.98769    -3.87796     0.05769     0.81775     0.47374
  largest force 13.6 meV/Å
point 10
DAV:  14    -0.418473220180E+03    0.17768E-06   -0.11600E-06  9200   0.155E-02
   1 F= -.41847322E+03 E0= -.41847322E+03  d E =-.855191E-32  mag=    -6.0000
  in kB      14.83730    -0.92996    -3.85162     0.08383     0.69721     0.40659
  largest force 13.1 meV/Å
point 11
DAV:  14    -0.418473208707E+03   -0.23659E-06   -0.84209E-07  8832   0.148E-02
   1 F= -.41847321E+03 E0= -.41847321E+03  d E =-.290909E-31  mag=    -6.0000
  in kB      14.85374    -1.04273    -3.83961     0.03141     0.80304     0.38336
  largest force 13.2 meV/Å
point 12
DAV:  14    -0.418473222444E+03    0.93249E-07   -0.71770E-07  8744   0.137E-02
   1 F= -.41847322E+03 E0= -.41847322E+03  d E =-.581168E-31  mag=    -6.0000
  in kB      14.85421    -0.96669    -3.80763     0.07051     0.73444     0.44262
  largest force 13.0 meV/Å
point 13
DAV:  14    -0.418473228743E+03   -0.44187E-07   -0.62625E-07  8704   0.122E-02
   1 F= -.41847323E+03 E0= -.41847323E+03  d E =-.679834E-31  mag=    -6.0000
  in kB      14.81100    -0.98820    -3.89653     0.06051     0.76000     0.38903
  largest force 13.1 meV/Å
point 14
DAV:  32    -0.418473163565E+03   -0.60956E-06   -0.21627E-06 12552   0.182E-02
   1 F= -.41847316E+03 E0= -.41847316E+03  d E =-.108108E-17  mag=    -6.0000
  in kB      14.90866    -1.01900    -4.03875     0.07719     0.84433     0.32596
  largest force 10.9 meV/Å
point 15
DAV:  14    -0.418470597750E+03   -0.18534E-06   -0.27321E-06 11152   0.198E-02
   1 F= -.41847060E+03 E0= -.41847060E+03  d E =-.117946-104  mag=    -6.0000
  in kB      14.28787    -1.62802    -4.70111    -0.00045     0.78293     0.48160
  largest force 132.8 meV/Å
point 16
DAV:  14    -0.418473200905E+03   -0.10309E-06   -0.18509E-06 10280   0.193E-02
   1 F= -.41847320E+03 E0= -.41847320E+03  d E =-.212849E-76  mag=    -6.0000
  in kB      14.80269    -1.04964    -3.89683     0.04144     0.78447     0.33050
  largest force 15.9 meV/Å
point 17
DAV:  14    -0.418473164487E+03   -0.19115E-06   -0.94946E-07  9488   0.151E-02
   1 F= -.41847316E+03 E0= -.41847316E+03  d E =-.492190E-63  mag=    -6.0000
  in kB      14.81717    -1.02290    -3.58962     0.00479     0.70113     0.38552
  largest force 19.1 meV/Å
point 18
DAV:  14    -0.418473120820E+03    0.47803E-07   -0.10086E-06  9520   0.143E-02
   1 F= -.41847312E+03 E0= -.41847312E+03  d E =-.287154E-52  mag=    -6.0000
  in kB      14.94997    -0.91905    -3.71640     0.07112     0.75240     0.28945
  largest force 31.4 meV/Å
point 19
DAV:  14    -0.418472584921E+03   -0.72570E-07   -0.11979E-06 10072   0.164E-02
   1 F= -.41847258E+03 E0= -.41847258E+03  d E =-.305514E-42  mag=    -6.0000
  in kB      14.84389    -0.98662    -4.25368     0.11088     0.81482     0.55388
  largest force 60.4 meV/Å
point 20
DAV:  14    -0.418473161010E+03    0.74804E-07   -0.11198E-06  9808   0.142E-02
   1 F= -.41847316E+03 E0= -.41847316E+03  d E =-.225520E-37  mag=    -6.0000
  in kB      14.89619    -1.02245    -4.02044     0.08596     0.85059     0.32310
  largest force 10.2 meV/Å
point 21
DAV:  14    -0.418473161225E+03    0.81200E-08   -0.15747E-07  8304   0.697E-03
   1 F= -.41847316E+03 E0= -.41847316E+03  d E =-.294434E-34  mag=    -6.0000
  in kB      14.92447    -0.99562    -3.99711     0.08565     0.84798     0.32446
  largest force 10.4 meV/Å
```

The last point's cell, positions and forces are:

```
  volume of cell :      410.30
      direct lattice vectors                 reciprocal lattice vectors
     5.748553900 -0.006533600 -0.006500000     0.174088943  0.097342075  0.019027077
    -2.844207400  5.085142900  0.007710000     0.000265605  0.196743556  0.037138755
    -0.052637800 -2.650691300 14.042485000     0.000080437 -0.000062964  0.071200883

 POSITION                                       TOTAL-FORCE (eV/Angst)
 -----------------------------------------------------------------------------------
      2.95510      1.84821     11.79833         0.002338     -0.001213     -0.003991
      1.50609     -0.50890     11.62357        -0.002222     -0.000097     -0.002422
      0.12537      1.99829      4.61355         0.002113      0.005500      0.003161
      2.98511      2.00464      4.81556         0.000926     -0.004955     -0.001431
     -1.33357      3.07297      7.05527         0.007792     -0.003040      0.004238
      4.38383     -0.57074     11.59605        -0.001687      0.000107     -0.003104
      1.51508      0.92344      9.51535        -0.001172      0.003288     -0.004030
      3.98139      1.33519      2.49488        -0.000164      0.001156      0.003800
      1.51453     -0.52516      4.62834         0.007793     -0.004019     -0.003591
      2.78172      0.19050      7.03828         0.001928     -0.005193      0.000039
      0.08708      1.85442     11.79987        -0.004080     -0.000719     -0.004055
      0.22625     -1.23813      9.46489        -0.001249     -0.000303     -0.003132
      4.38220     -1.77066     13.87217         0.000815     -0.001344     -0.000265
      0.17846      3.93172      1.52516         0.001719     -0.000811      0.000837
      1.50484      2.85158      6.83876        -0.008848      0.002151      0.005058
      2.78412     -1.24547      9.47558        -0.001341      0.000113     -0.001742
     -1.36160      1.09768      9.74717        -0.000972      0.001707     -0.003837
      2.91986      4.18148      1.68918        -0.000356     -0.001938      0.004761
      4.40086     -0.56750      4.62648        -0.006592      0.003349      0.000280
      0.23657      0.21444      7.04270        -0.000651      0.002936      0.009967
      4.31179      0.07276      1.34191        -0.000414      0.005572     -0.002559
      2.93463      0.27018     10.67164         0.000570      0.000660      0.001039
      1.51588     -0.53951      8.28486         0.000922      0.000221      0.001986
      4.36832     -2.26588     12.21187         0.000196      0.004813      0.003404
      4.38243      1.14798      4.16480        -0.000456     -0.005129     -0.005073
      0.08728      0.27534     10.67217        -0.000174      0.000608      0.000644
      1.76984      2.55871      2.86895         0.003166     -0.000025     -0.000149
     -1.37931      0.65509     13.69207         0.000551      0.001129     -0.000611
     -1.37098      1.18310      7.74791        -0.001045     -0.001083      0.003832
      1.52941      2.82788      8.83973        -0.002429     -0.000640      0.000359
     -1.34871      2.83622     10.73701        -0.002876      0.001143      0.001660
      2.96744      3.71539      5.82511        -0.000390     -0.002272     -0.002757
     -1.24267      4.34894      2.72975         0.007292      0.002887     -0.001014
      1.51122      1.14865      5.83108         0.001790     -0.003964     -0.002107
      0.09314      3.70325      5.77373        -0.001833     -0.003425     -0.000277
      1.52985      1.60826      0.01892        -0.000961      0.002830      0.001082
 -----------------------------------------------------------------------------------
    total drift:                                0.005227      0.004721     -0.003198
```

Strain 2 is ε₂ = 1%.

```
point 1
DAV:  32    -0.418465692172E+03   -0.77266E-06   -0.15398E-06 11792   0.165E-02
   1 F= -.41846569E+03 E0= -.41846569E+03  d E =-.456078E-88  mag=    -6.0000
  in kB     -21.47555   -41.61108   -20.48408     0.15186     1.31651    -0.01749
  largest force 203.7 meV/Å
point 2
DAV:  13    -0.418473913626E+03   -0.17129E-05   -0.16422E-05 18240   0.355E-02
   1 F= -.41847391E+03 E0= -.41847391E+03  d E =-.637859E-65  mag=    -6.0000
  in kB     -21.27790   -34.94763   -18.94663     0.33231     1.20719    -0.08106
  largest force 18.7 meV/Å
point 3
DAV:  12    -0.418474067611E+03   -0.22128E-06   -0.36008E-06 11776   0.241E-02
   1 F= -.41847407E+03 E0= -.41847407E+03  d E =-.168811E-52  mag=    -6.0000
  in kB     -20.95063   -35.25402   -19.16663     0.23553     1.55068    -0.13312
  largest force 11.8 meV/Å
point 4
DAV:  11    -0.418474207442E+03   -0.95359E-07   -0.37387E-06 12256   0.282E-02
   1 F= -.41847421E+03 E0= -.41847421E+03  d E =-.499230E-46  mag=    -6.0000
  in kB     -21.11642   -35.38910   -19.39757     0.26707     1.26812    -0.07009
  largest force 11.5 meV/Å
point 5
DAV:  14    -0.418474143221E+03    0.33469E-07   -0.74088E-07  9792   0.147E-02
   1 F= -.41847414E+03 E0= -.41847414E+03  d E =-.170342E-42  mag=    -6.0000
  in kB     -21.05708   -35.34153   -19.33824     0.34352     1.31893    -0.13723
  largest force 16.7 meV/Å
point 6
DAV:  14    -0.418474162074E+03   -0.12256E-06   -0.10550E-06  9760   0.164E-02
   1 F= -.41847416E+03 E0= -.41847416E+03  d E =-.189718E-40  mag=    -6.0000
  in kB     -21.06529   -35.29695   -19.30675     0.22927     1.43869    -0.04368
  largest force 11.9 meV/Å
point 7
DAV:  14    -0.418474218820E+03   -0.20715E-07   -0.10636E-06  9144   0.161E-02
   1 F= -.41847422E+03 E0= -.41847422E+03  d E =-.763937E-38  mag=    -6.0000
  in kB     -21.13366   -35.30969   -19.33371     0.27622     1.28766    -0.14538
  largest force 10.4 meV/Å
point 8
DAV:  14    -0.418474199281E+03   -0.16327E-07   -0.65136E-07  8696   0.126E-02
   1 F= -.41847420E+03 E0= -.41847420E+03  d E =-.101291E-35  mag=    -6.0000
  in kB     -21.07986   -35.29659   -19.37908     0.30812     1.32422    -0.01964
  largest force 10.2 meV/Å
point 9
DAV:  14    -0.418474200018E+03   -0.69384E-07   -0.82145E-07  9176   0.147E-02
   1 F= -.41847420E+03 E0= -.41847420E+03  d E =-.794131E-34  mag=    -6.0000
  in kB     -21.09646   -35.33193   -19.33070     0.20738     1.36362    -0.16372
  largest force 9.8 meV/Å
point 10
DAV:  14    -0.418474219109E+03   -0.13293E-07   -0.92094E-07  8872   0.153E-02
   1 F= -.41847422E+03 E0= -.41847422E+03  d E =-.309627E-31  mag=    -6.0000
  in kB     -21.13328   -35.26413   -19.27056     0.29765     1.27396    -0.06636
  largest force 10.7 meV/Å
point 11
DAV:  14    -0.418474203215E+03   -0.92223E-07   -0.60689E-07  8672   0.114E-02
   1 F= -.41847420E+03 E0= -.41847420E+03  d E =-.134698E-28  mag=    -6.0000
  in kB     -21.11004   -35.30004   -19.46390     0.27697     1.31354    -0.11619
  largest force 5.2 meV/Å
point 12
DAV:  14    -0.418474203685E+03   -0.19609E-07   -0.12851E-07  7768   0.603E-03
   1 F= -.41847420E+03 E0= -.41847420E+03  d E =-.119361E-25  mag=    -6.0000
  in kB     -21.11769   -35.31195   -19.47409     0.27515     1.31048    -0.11398
  largest force 5.9 meV/Å
```

The last point's cell, positions and forces are:

```
  volume of cell :      418.59
      direct lattice vectors                 reciprocal lattice vectors
     5.806620100 -0.006598900 -0.006500000     0.172348053  0.096378293  0.019027078
    -2.872936800  5.135994300  0.007710000     0.000262948  0.194795600  0.037138755
    -0.053169500 -2.677198200 14.042485000     0.000079632 -0.000062340  0.071200883

 POSITION                                       TOTAL-FORCE (eV/Angst)
 -----------------------------------------------------------------------------------
      2.98093      1.87625     11.77806        -0.001040      0.000990     -0.000093
      1.52393     -0.51153     11.61126        -0.000962      0.000856     -0.000724
      0.11907      2.01386      4.62694         0.001391     -0.001034      0.000407
      3.01302      2.02425      4.82184        -0.000395     -0.001014      0.000512
     -1.34732      3.10782      7.05572         0.000071     -0.000758     -0.000079
      4.43146     -0.57367     11.59378        -0.000831      0.001153      0.000212
      1.53329      0.92929      9.50481        -0.001237     -0.000027     -0.000609
      4.02707      1.33524      2.50251         0.001027      0.000189      0.001269
      1.53049     -0.53503      4.63602         0.000385     -0.001344      0.001525
      2.80447      0.19008      7.03613         0.000058     -0.001166     -0.000461
      0.09799      1.88186     11.77736        -0.000576      0.001032     -0.000072
      0.23418     -1.24659      9.46108        -0.001026      0.000560     -0.000063
      4.41898     -1.80566     13.86938         0.000704      0.000561      0.000078
      0.17604      3.98357      1.53560        -0.000078      0.002260     -0.000389
      1.51883      2.87845      6.83732         0.000973     -0.001694     -0.000576
      2.81150     -1.25287      9.47129        -0.000659      0.000400      0.000403
     -1.37273      1.10843      9.74243        -0.000997      0.001032     -0.000178
      2.93657      4.22499      1.70511         0.000842      0.001175      0.000209
      4.44346     -0.56267      4.64902         0.000801     -0.001555      0.000056
      0.24426      0.21307      7.04240         0.000386     -0.001318     -0.001465
      4.35194      0.06821      1.34836         0.000227     -0.000526     -0.000186
      2.96537      0.27620     10.66299         0.000048      0.000097      0.000087
      1.53297     -0.54415      8.28278         0.000128      0.000008     -0.000323
      4.41492     -2.28725     12.19983        -0.000445      0.000424     -0.000006
      4.42302      1.16081      4.17829         0.000037     -0.000013      0.000455
      0.09291      0.28095     10.66202         0.000018      0.000226      0.000125
      1.78752      2.59683      2.88030        -0.000262      0.000082      0.000084
     -1.38000      0.63318     13.69593         0.000120      0.001768     -0.000118
     -1.38493      1.19224      7.73047         0.000563     -0.001822     -0.000108
      1.54656      2.85991      8.85352        -0.001774      0.000188     -0.000642
     -1.35943      2.86757     10.72878        -0.001193      0.001169     -0.000348
      2.99651      3.75087      5.83143         0.000769     -0.002581      0.000993
     -1.26487      4.39954      2.72858         0.000802     -0.001196      0.000206
      1.52484      1.15907      5.83517         0.001232     -0.002188     -0.000267
      0.09298      3.73956      5.78002         0.000397     -0.001752      0.000791
      1.54719      1.61793      0.01611         0.000496      0.005820     -0.000706
 -----------------------------------------------------------------------------------
    total drift:                               -0.003529     -0.000715      0.001258
```

Strain 2 reversed is ε₂ = −1%.

```
point 1
DAV:  32    -0.418466353514E+03   -0.56809E-06   -0.18469E-06 12192   0.179E-02
   1 F= -.41846635E+03 E0= -.41846635E+03  d E =-.751792E-19  mag=    -6.0000
  in kB      -0.72064    20.65463    -2.08338    -0.08271    -1.01734    -0.23729
  largest force 213.9 meV/Å
point 2
DAV:  16    -0.418461713257E+03   -0.15570E-05   -0.73341E-06 13232   0.303E-02
   1 F= -.41846171E+03 E0= -.41846171E+03  d E =-.454132E-99  mag=    -6.0000
  in kB      -1.62688    11.65548    -4.44445    -0.40984    -1.32277    -0.02468
  largest force 317.2 meV/Å
point 3
DAV:  14    -0.418473429222E+03    0.14065E-05   -0.76272E-06 12144   0.341E-02
   1 F= -.41847343E+03 E0= -.41847343E+03  d E =-.193804E-73  mag=    -6.0000
  in kB      -0.67110    13.74037    -2.59595    -0.19300    -1.70250     0.02944
  largest force 117.1 meV/Å
point 4
DAV:  11    -0.418473528706E+03   -0.16328E-05   -0.77756E-06 14376   0.326E-02
   1 F= -.41847353E+03 E0= -.41847353E+03  d E =-.267367E-54  mag=    -6.0000
  in kB      -1.12394    13.27854    -3.42218    -0.33961    -1.51394    -0.04842
  largest force 107.0 meV/Å
point 5
DAV:  14    -0.418466329893E+03   -0.70123E-06   -0.45877E-06 11800   0.268E-02
   1 F= -.41846633E+03 E0= -.41846633E+03  d E =-.475834E-43  mag=    -6.0000
  in kB      -1.30651    13.40293    -3.60912    -0.10289    -1.10497     0.22279
  largest force 238.5 meV/Å
point 6
DAV:  14    -0.418475186338E+03    0.71562E-06   -0.23024E-06 11224   0.244E-02
   1 F= -.41847519E+03 E0= -.41847519E+03  d E =-.110495E-41  mag=    -6.0000
  in kB      -0.80248    13.66930    -3.10828    -0.14992    -1.31956     0.00415
  largest force 23.5 meV/Å
point 7
DAV:  14    -0.418475010678E+03   -0.50042E-06   -0.49809E-06 10912   0.214E-02
   1 F= -.41847501E+03 E0= -.41847501E+03  d E =-.667506E-38  mag=    -6.0000
  in kB      -0.85186    13.53859    -3.34545    -0.12710    -1.28547     0.29671
  largest force 30.1 meV/Å
point 8
DAV:  14    -0.418475273390E+03    0.18880E-06   -0.28250E-06 10392   0.207E-02
   1 F= -.41847527E+03 E0= -.41847527E+03  d E =-.402195E-35  mag=    -6.0000
  in kB      -0.97211    13.52444    -3.24461    -0.20449    -1.46581     0.02620
  largest force 8.9 meV/Å
point 9
DAV:  14    -0.418475244710E+03    0.10055E-06   -0.14327E-06  9432   0.154E-02
   1 F= -.41847524E+03 E0= -.41847524E+03  d E =-.713175E-34  mag=    -6.0000
  in kB      -0.97060    13.49027    -3.36811    -0.13509    -1.32320     0.20000
  largest force 11.6 meV/Å
point 10
DAV:  14    -0.418475304252E+03    0.35718E-07   -0.98764E-07  8792   0.146E-02
   1 F= -.41847530E+03 E0= -.41847530E+03  d E =-.502550E-33  mag=    -6.0000
  in kB      -0.94675    13.52965    -3.28172    -0.19322    -1.38032     0.08513
  largest force 6.8 meV/Å
point 11
DAV:  14    -0.418475281823E+03   -0.48531E-08   -0.71874E-07  8688   0.130E-02
   1 F= -.41847528E+03 E0= -.41847528E+03  d E =-.984092E-32  mag=    -6.0000
  in kB      -0.98785    13.53456    -3.34543    -0.11988    -1.40170     0.22029
  largest force 12.3 meV/Å
point 12
DAV:  14    -0.418475281691E+03   -0.87901E-07   -0.10326E-06  8856   0.146E-02
   1 F= -.41847528E+03 E0= -.41847528E+03  d E =-.104339E-31  mag=    -6.0000
  in kB      -0.91755    13.47710    -3.29976    -0.17706    -1.29591     0.10555
  largest force 9.4 meV/Å
point 13
DAV:  14    -0.418475301926E+03   -0.59590E-08   -0.72009E-07  8616   0.140E-02
   1 F= -.41847530E+03 E0= -.41847530E+03  d E =-.942543E-31  mag=    -6.0000
  in kB      -0.98085    13.52281    -3.31945    -0.18181    -1.39126     0.12932
  largest force 9.7 meV/Å
point 14
DAV:  32    -0.418475307113E+03   -0.80832E-06   -0.27286E-06 12648   0.191E-02
   1 F= -.41847531E+03 E0= -.41847531E+03  d E =-.833810E-23  mag=    -6.0000
  in kB      -0.95953    13.51263    -3.32198    -0.20501    -1.37522     0.08797
  largest force 2.1 meV/Å
point 15
DAV:  14    -0.418475305448E+03    0.34604E-07   -0.17208E-07  9680   0.599E-03
   1 F= -.41847531E+03 E0= -.41847531E+03  d E =-.154703E-85  mag=    -6.0000
  in kB      -0.94040    13.53591    -3.28101    -0.19601    -1.37456     0.08622
  largest force 1.6 meV/Å
```

The last point's cell, positions and forces are:

```
  volume of cell :      410.30
      direct lattice vectors                 reciprocal lattice vectors
     5.806620100 -0.006468300 -0.006500000     0.172348054  0.098325329  0.019027078
    -2.872936800  5.034291500  0.007710000     0.000262950  0.198730864  0.037138755
    -0.053169500 -2.624184400 14.042485000     0.000079632 -0.000063600  0.071200883

 POSITION                                       TOTAL-FORCE (eV/Angst)
 -----------------------------------------------------------------------------------
      2.98784      1.81458     11.80263         0.000095      0.000435     -0.000179
      1.52149     -0.51360     11.62235         0.000032     -0.000226      0.000408
      0.12303      1.98430      4.61557         0.000339     -0.000251     -0.000051
      3.01079      1.98449      4.81301        -0.000097     -0.000426     -0.000051
     -1.34716      3.04158      7.04428         0.000334     -0.000564      0.000906
      4.42913     -0.58390     11.58329        -0.000308      0.000139      0.000413
      1.53102      0.91836      9.52268        -0.000130      0.000125     -0.000319
      4.03499      1.35766      2.49193         0.000689     -0.000058      0.000026
      1.52900     -0.51764      4.62549         0.000315     -0.000226      0.000098
      2.79919      0.20260      7.04381        -0.000198     -0.000071     -0.000086
      0.08666      1.82029     11.80480        -0.000070      0.000314      0.000075
      0.23889     -1.23858      9.46046        -0.000049      0.000185      0.000323
      4.42469     -1.75776     13.86913        -0.000152     -0.000173     -0.000246
      0.18357      3.89854      1.53932        -0.000046     -0.000118     -0.000052
      1.51964      2.84480      6.83737         0.000237     -0.000895      0.000179
      2.80249     -1.24555      9.47151         0.000202      0.000206      0.000229
     -1.37462      1.07086      9.74366         0.000072      0.000310      0.000235
      2.93971      4.15127      1.70621         0.000399     -0.000185     -0.000318
      4.44419     -0.55642      4.62949        -0.000172      0.000502     -0.000420
      0.24700      0.22589      7.04908         0.000432      0.000322     -0.000098
      4.35473      0.08239      1.35042         0.000031     -0.000009     -0.000070
      2.96350      0.25502     10.66945         0.000074      0.000091      0.000077
      1.53116     -0.53363      8.28425         0.000043     -0.000272     -0.000023
      4.41341     -2.26728     12.21261         0.000053      0.000206      0.000269
      4.42645      1.15336      4.16252         0.000113     -0.000234     -0.000161
      0.09025      0.25972     10.66868         0.000146     -0.000078      0.000192
      1.78335      2.53293      2.87658        -0.001328      0.000102      0.000079
     -1.38152      0.64653     13.68024         0.000118      0.000587      0.000046
     -1.38629      1.16077      7.74544        -0.000046     -0.000852     -0.000266
      1.54486      2.81533      8.83754         0.000164      0.000975     -0.000325
     -1.36155      2.79272     10.73806         0.000242      0.000580      0.000238
      2.99761      3.68721      5.82392        -0.000112      0.000194      0.000091
     -1.26235      4.29196      2.72481        -0.000575     -0.000343     -0.001504
      1.52408      1.14677      5.83009        -0.000212     -0.000066      0.000337
      0.09202      3.67640      5.77311         0.000104     -0.000744     -0.000115
      1.55174      1.59613      0.01886        -0.000737      0.000515      0.000066
 -----------------------------------------------------------------------------------
    total drift:                               -0.009908      0.012992      0.004727
```

Strain 3 is ε₃ = 1%.

```
point 1
DAV:  32    -0.418461206664E+03   -0.44859E-06   -0.19648E-06 12456   0.178E-02
   1 F= -.41846121E+03 E0= -.41846121E+03  d E =-.131294E-18  mag=    -6.0000
  in kB     -19.82825   -20.28124   -45.62949     0.24073    -0.16263    -0.28120
  largest force 244.7 meV/Å
point 2
DAV:  13    -0.418473145770E+03    0.42104E-06   -0.16886E-05 20304   0.465E-02
   1 F= -.41847315E+03 E0= -.41847315E+03  d E =-.259819-106  mag=    -6.0000
  in kB     -18.12232   -18.78609   -34.91473    -0.40159    -0.21887    -0.69709
  largest force 47.7 meV/Å
point 3
DAV:  12    -0.418473769603E+03    0.53005E-07   -0.45305E-06 12720   0.267E-02
   1 F= -.41847377E+03 E0= -.41847377E+03  d E =-.344033E-89  mag=    -6.0000
  in kB     -18.41202   -18.93643   -35.60015    -0.45821    -0.07065    -0.68494
  largest force 28.0 meV/Å
point 4
DAV:  11    -0.418473920887E+03    0.17436E-05   -0.28347E-06 11216   0.277E-02
   1 F= -.41847392E+03 E0= -.41847392E+03  d E =-.457842E-70  mag=    -6.0000
  in kB     -18.42692   -19.11410   -36.14512    -0.35822    -0.16199    -0.64222
  largest force 14.3 meV/Å
point 5
DAV:  14    -0.418473985000E+03   -0.73742E-07   -0.10271E-06  9224   0.165E-02
   1 F= -.41847399E+03 E0= -.41847399E+03  d E =-.139376E-45  mag=    -6.0000
  in kB     -18.37619   -19.17659   -36.06451    -0.38121    -0.00101    -0.64135
  largest force 9.0 meV/Å
point 6
DAV:  14    -0.418474009046E+03   -0.10397E-07   -0.73561E-07  8776   0.134E-02
   1 F= -.41847401E+03 E0= -.41847401E+03  d E =-.252243E-34  mag=    -6.0000
  in kB     -18.48199   -19.01633   -35.94095    -0.40472    -0.14185    -0.69209
  largest force 10.2 meV/Å
point 7
DAV:  14    -0.418473994206E+03   -0.10495E-06   -0.53672E-07  8872   0.113E-02
   1 F= -.41847399E+03 E0= -.41847399E+03  d E =-.719657E-31  mag=    -6.0000
  in kB     -18.40068   -19.11287   -36.03842    -0.35143    -0.09986    -0.60167
  largest force 12.3 meV/Å
point 8
DAV:  14    -0.418474008895E+03   -0.65404E-07   -0.46324E-07  8912   0.103E-02
   1 F= -.41847401E+03 E0= -.41847401E+03  d E =-.836846E-28  mag=    -6.0000
  in kB     -18.39917   -19.12872   -35.96099    -0.40948    -0.04956    -0.71735
  largest force 9.6 meV/Å
point 9
DAV:  14    -0.418473997197E+03    0.26826E-07   -0.69874E-07  8808   0.127E-02
   1 F= -.41847400E+03 E0= -.41847400E+03  d E =-.686400E-25  mag=    -6.0000
  in kB     -18.43133   -19.04200   -35.90552    -0.36950    -0.10824    -0.58765
  largest force 11.3 meV/Å
point 10
DAV:  14    -0.418474004306E+03   -0.46493E-07   -0.69069E-07  8728   0.123E-02
   1 F= -.41847400E+03 E0= -.41847400E+03  d E =-.403419E-22  mag=    -6.0000
  in kB     -18.44324   -19.08476   -36.02994    -0.37203    -0.12004    -0.66553
  largest force 10.6 meV/Å
point 11
DAV:  14    -0.418474002219E+03   -0.11036E-06   -0.64484E-07  8848   0.118E-02
   1 F= -.41847400E+03 E0= -.41847400E+03  d E =-.109015E-19  mag=    -6.0000
  in kB     -18.42982   -19.12029   -35.96567    -0.39902    -0.08873    -0.61708
  largest force 8.9 meV/Å
point 12
DAV:  14    -0.418474000471E+03   -0.19339E-07   -0.75393E-07  9128   0.128E-02
   1 F= -.41847400E+03 E0= -.41847400E+03  d E =-.125337E-18  mag=    -6.0000
  in kB     -18.38601   -19.04217   -35.92952    -0.36077    -0.07747    -0.62565
  largest force 10.3 meV/Å
point 13
DAV:  14    -0.418474008908E+03   -0.61162E-07   -0.67449E-07  8752   0.120E-02
   1 F= -.41847401E+03 E0= -.41847401E+03  d E =-.122771E-17  mag=    -6.0000
  in kB     -18.43091   -19.07844   -35.96203    -0.39165    -0.13738    -0.64422
  largest force 12.8 meV/Å
point 14
DAV:  14    -0.418474003854E+03   -0.31789E-07   -0.50154E-07  8664   0.108E-02
   1 F= -.41847400E+03 E0= -.41847400E+03  d E =-.900104E-17  mag=    -6.0000
  in kB     -18.42316   -19.08054   -35.99228    -0.35681    -0.08785    -0.62486
  largest force 10.5 meV/Å
point 15
DAV:  32    -0.418474005555E+03   -0.15571E-05   -0.51878E-06 13416   0.218E-02
   1 F= -.41847401E+03 E0= -.41847401E+03  d E =-.226410E-31  mag=    -6.0000
  in kB     -18.42603   -19.12309   -35.99277    -0.40795    -0.08516    -0.61583
  largest force 2.5 meV/Å
point 16
DAV:  14    -0.418474003557E+03    0.12682E-07   -0.15511E-07  9760   0.599E-03
   1 F= -.41847400E+03 E0= -.41847400E+03  d E =-.120077E-78  mag=    -6.0000
  in kB     -18.41480   -19.10658   -35.95897    -0.39829    -0.08434    -0.61762
  largest force 2.4 meV/Å
```

The last point's cell, positions and forces are:

```
  volume of cell :      418.59
      direct lattice vectors                 reciprocal lattice vectors
     5.806620100 -0.006533600 -0.006565000     0.172348053  0.097342076  0.018838691
    -2.872936800  5.085142900  0.007787100     0.000262949  0.196743556  0.036771045
    -0.053169500 -2.650691300 14.182909800     0.000079632 -0.000062964  0.070495924

 POSITION                                       TOTAL-FORCE (eV/Angst)
 -----------------------------------------------------------------------------------
      2.98424      1.84543     11.89542         0.000809      0.001011      0.000510
      1.52286     -0.51612     11.71165         0.001276      0.000203      0.000688
      0.11827      1.99443      4.67783        -0.000005     -0.000363      0.000463
      3.00786      2.00093      4.86922        -0.001219      0.000106     -0.000172
     -1.34874      3.06889      7.12400        -0.000711      0.000367     -0.000650
      4.43154     -0.58143     11.70158         0.000623      0.000610      0.000931
      1.53183      0.92176      9.60256         0.000662      0.000418     -0.000108
      4.02687      1.34598      2.53760         0.000966     -0.000225     -0.000564
      1.53008     -0.53509      4.68651        -0.000387      0.001361     -0.000256
      2.80075      0.19226      7.11152         0.000173      0.000300     -0.000666
      0.09318      1.84949     11.89965         0.000428      0.000793     -0.000442
      0.23550     -1.24544      9.54926        -0.000272     -0.000108      0.000094
      4.42015     -1.79349     14.00551        -0.002241     -0.000192      0.000864
      0.17084      3.95683      1.55830        -0.000252     -0.000268      0.000252
      1.51904      2.85436      6.90288        -0.000233     -0.000601     -0.000721
      2.80818     -1.25158      9.56028         0.000941      0.000289      0.000101
     -1.37303      1.08511      9.84075         0.000278      0.000593      0.000140
      2.93250      4.21056      1.75427        -0.000140     -0.000029     -0.001505
      4.44150     -0.56187      4.70000        -0.000873     -0.001818     -0.000102
      0.24536      0.21391      7.11666        -0.000239      0.000027     -0.001154
      4.34973      0.08974      1.36773         0.000249     -0.000387     -0.000206
      2.96401      0.26282     10.76423         0.000029     -0.000237      0.000471
      1.53175     -0.54205      8.36402        -0.000158     -0.000205     -0.000023
      4.41521     -2.27824     12.32994         0.000387      0.000301      0.000215
      4.42115      1.15303      4.21634         0.000063      0.000083      0.000231
      0.09302      0.26680     10.76103        -0.000187     -0.000564      0.000168
      1.78402      2.57939      2.92294        -0.000635     -0.001019      0.000481
     -1.35465      0.65591     13.79122        -0.000235     -0.000799     -0.000135
     -1.38543      1.16985      7.82480        -0.000073      0.000768      0.000186
      1.54536      2.83431      8.91951         0.000862      0.000003      0.000155
     -1.36051      2.82870     10.82874         0.000042      0.000338      0.000793
      2.99733      3.71289      5.89156        -0.000656     -0.000383      0.000420
     -1.26386      4.34620      2.76840         0.000369     -0.001843     -0.000384
      1.52327      1.14610      5.89248         0.000282      0.000611      0.000447
      0.09080      3.70276      5.84195        -0.000118     -0.000495      0.000017
      1.56300      1.64124      0.00904         0.000190      0.001353     -0.000538
 -----------------------------------------------------------------------------------
    total drift:                               -0.003512      0.016422     -0.016972
```

Strain 3 reversed is ε₃ = −1%.

```
point 1
DAV:  32    -0.418461558057E+03   -0.90207E-06   -0.21904E-06 12240   0.187E-02
   1 F= -.41846156E+03 E0= -.41846156E+03  d E =-.199397E-24  mag=    -6.0000
  in kB      -2.38482    -1.83830    24.28580    -0.20373     0.29607     0.07369
  largest force 273.3 meV/Å
point 2
DAV:  16    -0.418461410502E+03   -0.36514E-06   -0.35013E-06 12040   0.307E-02
   1 F= -.41846141E+03 E0= -.41846141E+03  d E =-.260491E-60  mag=    -6.0000
  in kB      -4.89330    -4.10924    12.26296     0.51403     0.35355     0.67193
  largest force 315.3 meV/Å
point 3
DAV:  14    -0.418470711671E+03    0.85316E-06   -0.52441E-06 13320   0.305E-02
   1 F= -.41847071E+03 E0= -.41847071E+03  d E =-.339713E-53  mag=    -6.0000
  in kB      -2.30712    -2.09866    17.71434     0.14824     0.44021    -0.05857
  largest force 82.1 meV/Å
point 4
DAV:  11    -0.418474040256E+03    0.50459E-06   -0.48509E-06 14424   0.363E-02
   1 F= -.41847404E+03 E0= -.41847404E+03  d E =-.741075E-44  mag=    -6.0000
  in kB      -3.27111    -2.89709    14.81335     0.26196     0.43310     0.20238
  largest force 34.3 meV/Å
point 5
DAV:  14    -0.418471593446E+03    0.58152E-06   -0.25942E-06 10792   0.213E-02
   1 F= -.41847159E+03 E0= -.41847159E+03  d E =-.295776E-38  mag=    -6.0000
  in kB      -3.84234    -2.76702    13.66271     0.49050     0.30465     0.55395
  largest force 143.2 meV/Å
point 6
DAV:  14    -0.418474389367E+03   -0.31934E-06   -0.13476E-06 10216   0.198E-02
   1 F= -.41847439E+03 E0= -.41847439E+03  d E =-.155165E-32  mag=    -6.0000
  in kB      -3.50377    -2.89619    14.52794     0.33833     0.36978     0.29351
  largest force 23.7 meV/Å
point 7
DAV:  14    -0.418474434609E+03    0.43060E-06   -0.98644E-07  9616   0.179E-02
   1 F= -.41847443E+03 E0= -.41847443E+03  d E =-.143750E-29  mag=    -6.0000
  in kB      -3.67406    -2.84203    13.95511     0.38161     0.32692     0.40913
  largest force 30.1 meV/Å
point 8
DAV:  14    -0.418474429694E+03   -0.25831E-06   -0.70586E-07  9200   0.127E-02
   1 F= -.41847443E+03 E0= -.41847443E+03  d E =-.676680E-27  mag=    -6.0000
  in kB      -3.64833    -2.93657    13.96017     0.32258     0.32028     0.32027
  largest force 24.6 meV/Å
point 9
DAV:  14    -0.418474167465E+03   -0.24675E-06   -0.12646E-06  9920   0.172E-02
   1 F= -.41847417E+03 E0= -.41847417E+03  d E =-.124961E-25  mag=    -6.0000
  in kB      -3.42824    -2.95700    14.36621     0.41822     0.50226     0.45809
  largest force 49.0 meV/Å
point 10
DAV:  14    -0.418474538367E+03    0.20547E-06   -0.10052E-06  9488   0.155E-02
   1 F= -.41847454E+03 E0= -.41847454E+03  d E =-.133152E-24  mag=    -6.0000
  in kB      -3.54911    -2.86927    14.10417     0.35308     0.35085     0.38095
  largest force 9.0 meV/Å
point 11
DAV:  14    -0.418474437284E+03   -0.16836E-06   -0.10203E-06  9160   0.161E-02
   1 F= -.41847444E+03 E0= -.41847444E+03  d E =-.299576E-24  mag=    -6.0000
  in kB      -3.52769    -2.96907    14.22770     0.39047     0.47890     0.48620
  largest force 18.2 meV/Å
point 12
DAV:  14    -0.418474531190E+03    0.51179E-07   -0.72058E-07  8688   0.142E-02
   1 F= -.41847453E+03 E0= -.41847453E+03  d E =-.119919E-23  mag=    -6.0000
  in kB      -3.55779    -2.94230    14.07576     0.38519     0.41774     0.44243
  largest force 6.3 meV/Å
point 13
DAV:  14    -0.418474517262E+03    0.19500E-07   -0.49852E-07  8600   0.113E-02
   1 F= -.41847452E+03 E0= -.41847452E+03  d E =-.227148E-23  mag=    -6.0000
  in kB      -3.56504    -2.98347    14.02464     0.35258     0.42128     0.46302
  largest force 8.6 meV/Å
point 14
DAV:  14    -0.418474517520E+03   -0.65826E-07   -0.59795E-07  8624   0.120E-02
   1 F= -.41847452E+03 E0= -.41847452E+03  d E =-.263269E-23  mag=    -6.0000
  in kB      -3.54168    -2.90895    14.11883     0.41748     0.43374     0.49475
  largest force 14.0 meV/Å
point 15
DAV:  14    -0.418474522334E+03   -0.36409E-07   -0.67523E-07  8632   0.139E-02
   1 F= -.41847452E+03 E0= -.41847452E+03  d E =-.488168E-23  mag=    -6.0000
  in kB      -3.50609    -2.92616    14.06272     0.34753     0.46610     0.44272
  largest force 11.0 meV/Å
point 16
DAV:  14    -0.418474512437E+03   -0.23196E-07   -0.14263E-06  8912   0.171E-02
   1 F= -.41847451E+03 E0= -.41847451E+03  d E =-.747624E-23  mag=    -6.0000
  in kB      -3.59080    -2.94108    14.00711     0.38376     0.34093     0.48672
  largest force 10.1 meV/Å
point 17
DAV:  32    -0.418474533361E+03   -0.81232E-06   -0.48057E-06 13520   0.217E-02
   1 F= -.41847453E+03 E0= -.41847453E+03  d E =-.135208E-21  mag=    -6.0000
  in kB      -3.58901    -2.97553    14.01965     0.37719     0.42526     0.44730
  largest force 4.1 meV/Å
point 18
DAV:  14    -0.418474532411E+03    0.20918E-07   -0.20993E-07  9760   0.599E-03
   1 F= -.41847453E+03 E0= -.41847453E+03  d E =-.159477-105  mag=    -6.0000
  in kB      -3.56049    -2.94160    14.06973     0.38527     0.42388     0.44535
  largest force 4.1 meV/Å
```

The last point's cell, positions and forces are:

```
  volume of cell :      410.30
      direct lattice vectors                 reciprocal lattice vectors
     5.806620100 -0.006533600 -0.006435000     0.172348053  0.097342076  0.019219270
    -2.872936800  5.085142900  0.007632900     0.000262949  0.196743556  0.037513894
    -0.053169500 -2.650691300 13.902060200     0.000079632 -0.000062964  0.071920084

 POSITION                                       TOTAL-FORCE (eV/Angst)
 -----------------------------------------------------------------------------------
      2.98388      1.84188     11.68511         0.000486     -0.000032      0.000877
      1.52134     -0.51215     11.52043         0.000227      0.000211      0.000550
      0.12435      2.00429      4.56438         0.002120     -0.002603      0.002284
      3.01685      2.00744      4.76890        -0.002480     -0.001167      0.001326
     -1.34489      3.07902      6.97664        -0.000137     -0.000056     -0.000075
      4.42836     -0.57914     11.47349         0.000108      0.000152      0.000069
      1.53148      0.92414      9.42446         0.000552      0.001059      0.000717
      4.02767      1.34945      2.45875        -0.000345      0.000352     -0.000657
      1.53016     -0.51763      4.57596         0.000801      0.001936      0.000488
      2.80304      0.19856      6.96928        -0.000202      0.000885     -0.002432
      0.09052      1.84893     11.68514         0.000320      0.000546     -0.000046
      0.23700     -1.24148      9.37142         0.000015     -0.000073      0.000597
      4.42705     -1.76935     13.73284         0.001335      0.000396     -0.000301
      0.18729      3.92847      1.51416        -0.000171     -0.000915     -0.000871
      1.51960      2.86758      6.77214        -0.000781     -0.002016     -0.001397
      2.80516     -1.24861      9.38260         0.000167      0.000069      0.000811
     -1.37469      1.09293      9.64523         0.000405      0.001070      0.000041
      2.94028      4.17360      1.66593         0.000036     -0.000303     -0.000705
      4.44704     -0.55622      4.57926        -0.001249     -0.001127     -0.000902
      0.24585      0.22317      6.97502         0.000939      0.002133     -0.001718
      4.35467      0.06496      1.33245        -0.000016     -0.000142     -0.000086
      2.96384      0.26619     10.56760        -0.000001     -0.000131      0.000367
      1.53226     -0.53762      8.20215         0.000009     -0.000049      0.000107
      4.41304     -2.27849     12.08284        -0.000101     -0.000069      0.000036
      4.42850      1.16201      4.12481         0.000241     -0.000266     -0.000060
      0.08974      0.27137     10.56820        -0.000115     -0.000088      0.000305
      1.78930      2.55617      2.83736        -0.000466     -0.000526      0.000591
     -1.39897      0.62778     13.57371        -0.000015     -0.000192     -0.000092
     -1.38570      1.18191      7.64974        -0.000019      0.001977     -0.000717
      1.54534      2.83924      8.77197        -0.000413     -0.000582      0.000823
     -1.36129      2.82931     10.63615         0.000477      0.000586      0.000548
      2.99752      3.72375      5.76369        -0.000755      0.001368     -0.001355
     -1.26263      4.35413      2.68319         0.000188      0.001897     -0.000601
      1.52563      1.15853      5.77314         0.000326     -0.000348      0.000004
      0.09506      3.71247      5.71069        -0.000374     -0.000979     -0.001006
      1.53934      1.57780      0.02710        -0.001114     -0.002975      0.002481
 -----------------------------------------------------------------------------------
    total drift:                               -0.010096      0.005479     -0.003416
```

Strain 4 is ε₄ = 1.5%.

```
point 1
DAV:  32    -0.418479313549E+03   -0.79199E-06   -0.16904E-06 12080   0.166E-02
   1 F= -.41847931E+03 E0= -.41847931E+03  d E =-.694622E-17  mag=    -6.0000
  in kB     -13.00091    -9.26651   -11.52153     0.14004   -14.25919     0.27657
  largest force 326.1 meV/Å
point 2
DAV:  19    -0.418493094402E+03   -0.99432E-06   -0.55086E-06 12944   0.189E-02
   1 F= -.41849309E+03 E0= -.41849309E+03  d E =-.649096E-76  mag=    -6.0000
  in kB     -12.78322    -9.63615   -11.93281    -0.20672    -6.09787     0.07665
  largest force 64.5 meV/Å
point 3
DAV:  11    -0.418494131341E+03   -0.30019E-06   -0.83711E-06 15512   0.322E-02
   1 F= -.41849413E+03 E0= -.41849413E+03  d E =-.149916E-57  mag=    -6.0000
  in kB     -12.97899    -8.80038   -11.96267    -0.27893    -6.56419     0.03481
  largest force 65.1 meV/Å
point 4
DAV:  11    -0.418494494140E+03   -0.15993E-06   -0.79374E-06 15800   0.320E-02
   1 F= -.41849449E+03 E0= -.41849449E+03  d E =-.248965E-45  mag=    -6.0000
  in kB     -12.79302    -9.20071   -12.06183    -0.28013    -6.73606    -0.19342
  largest force 21.2 meV/Å
point 5
DAV:  14    -0.418494543535E+03   -0.11627E-06   -0.24687E-06 10760   0.180E-02
   1 F= -.41849454E+03 E0= -.41849454E+03  d E =-.419853E-38  mag=    -6.0000
  in kB     -12.46409    -9.43689   -11.58273    -0.32325    -6.58046    -0.16445
  largest force 49.0 meV/Å
point 6
DAV:  14    -0.418494744812E+03   -0.17272E-06   -0.16386E-06  9952   0.156E-02
   1 F= -.41849474E+03 E0= -.41849474E+03  d E =-.548629E-33  mag=    -6.0000
  in kB     -12.48518    -9.38326   -11.82744    -0.33957    -6.22877    -0.04572
  largest force 12.7 meV/Å
point 7
DAV:  14    -0.418494762600E+03    0.16393E-06   -0.82630E-07  9472   0.146E-02
   1 F= -.41849476E+03 E0= -.41849476E+03  d E =-.150013E-28  mag=    -6.0000
  in kB     -12.51200    -9.20812   -11.81069    -0.37661    -6.31755    -0.25201
  largest force 22.9 meV/Å
point 8
DAV:  14    -0.418494815737E+03   -0.72760E-08   -0.82453E-07  8848   0.136E-02
   1 F= -.41849482E+03 E0= -.41849482E+03  d E =-.219639E-26  mag=    -6.0000
  in kB     -12.44851    -9.33138   -11.73043    -0.36064    -6.31924    -0.18041
  largest force 20.6 meV/Å
point 9
DAV:  14    -0.418494816791E+03   -0.61460E-07   -0.54770E-07  8584   0.110E-02
   1 F= -.41849482E+03 E0= -.41849482E+03  d E =-.293391E-25  mag=    -6.0000
  in kB     -12.45281    -9.29085   -11.77729    -0.39099    -6.28759    -0.21422
  largest force 9.4 meV/Å
point 10
DAV:  14    -0.418494818946E+03   -0.12435E-06   -0.63132E-07  8616   0.118E-02
   1 F= -.41849482E+03 E0= -.41849482E+03  d E =-.366951E-24  mag=    -6.0000
  in kB     -12.46187    -9.38521   -11.78476    -0.37481    -6.24903    -0.26506
  largest force 8.5 meV/Å
point 11
DAV:  14    -0.418494822024E+03    0.22766E-07   -0.62073E-07  8576   0.120E-02
   1 F= -.41849482E+03 E0= -.41849482E+03  d E =-.410198E-23  mag=    -6.0000
  in kB     -12.42044    -9.29114   -11.75211    -0.35588    -6.26921    -0.15271
  largest force 10.8 meV/Å
point 12
DAV:  14    -0.418494825051E+03   -0.11089E-07   -0.56621E-07  8456   0.116E-02
   1 F= -.41849483E+03 E0= -.41849483E+03  d E =-.604805E-23  mag=    -6.0000
  in kB     -12.42247    -9.32238   -11.69778    -0.43162    -6.25584    -0.26469
  largest force 11.9 meV/Å
point 13
DAV:  14    -0.418494807422E+03   -0.90149E-07   -0.60960E-07  8976   0.124E-02
   1 F= -.41849481E+03 E0= -.41849481E+03  d E =-.175110E-22  mag=    -6.0000
  in kB     -12.45790    -9.34800   -11.81841    -0.32673    -6.25817    -0.21498
  largest force 11.9 meV/Å
point 14
DAV:  14    -0.418494816732E+03   -0.12247E-06   -0.60995E-07  8952   0.120E-02
   1 F= -.41849482E+03 E0= -.41849482E+03  d E =-.328095E-22  mag=    -6.0000
  in kB     -12.43481    -9.38573   -11.81464    -0.39434    -6.23203    -0.18946
  largest force 9.8 meV/Å
point 15
DAV:  14    -0.418494826887E+03    0.82480E-07   -0.59719E-07  8640   0.120E-02
   1 F= -.41849483E+03 E0= -.41849483E+03  d E =-.295961E-22  mag=    -6.0000
  in kB     -12.40177    -9.24615   -11.64631    -0.37866    -6.25369    -0.24050
  largest force 11.9 meV/Å
point 16
DAV:  14    -0.418494817507E+03   -0.10528E-06   -0.50629E-07  8664   0.106E-02
   1 F= -.41849482E+03 E0= -.41849482E+03  d E =-.864705E-22  mag=    -6.0000
  in kB     -12.45101    -9.37767   -11.84979    -0.36843    -6.25206    -0.21391
  largest force 11.3 meV/Å
point 17
DAV:  32    -0.418494821947E+03   -0.16716E-05   -0.99250E-06 16232   0.212E-02
   1 F= -.41849482E+03 E0= -.41849482E+03  d E =-.297114-107  mag=    -6.0000
  in kB     -12.42542    -9.35138   -11.77028    -0.37808    -6.24853    -0.26400
  largest force 3.2 meV/Å
point 18
DAV:  14    -0.418494820441E+03    0.30705E-08   -0.17111E-07  9720   0.552E-03
   1 F= -.41849482E+03 E0= -.41849482E+03  d E =-.169120E-59  mag=    -6.0000
  in kB     -12.43841    -9.36196   -11.76870    -0.37073    -6.24607    -0.26537
  largest force 3.8 meV/Å
```

The last point's cell, positions and forces are:

```
  volume of cell :      414.42
      direct lattice vectors                 reciprocal lattice vectors
     5.806620100 -0.006582300 -0.006549000     0.172348052  0.097204840  0.018298042
    -2.872936800  5.085200700  0.045848600     0.000262947  0.196476067  0.035665185
    -0.053169500 -2.545372700 14.022604800     0.000079632 -0.000597004  0.071205361

 POSITION                                       TOTAL-FORCE (eV/Angst)
 -----------------------------------------------------------------------------------
      2.98377      1.90886     11.81024        -0.000227      0.000084      0.000339
      1.52526     -0.45265     11.61036         0.000200      0.000662      0.001048
      0.11591      2.05957      4.63416         0.001485      0.000892      0.000709
      3.01570      2.06595      4.82458        -0.002136      0.002581      0.001721
     -1.34654      3.13321      7.07842        -0.001499      0.000646     -0.002475
      4.43333     -0.50967     11.57777        -0.000576     -0.000204      0.001094
      1.53383      0.99040      9.51573        -0.000195      0.000615      0.000521
      4.03185      1.37628      2.49692         0.001549     -0.000440     -0.001088
      1.53138     -0.46164      4.62652        -0.001461      0.000058      0.002515
      2.80503      0.25089      7.03833        -0.000390      0.000584     -0.000395
      0.09657      1.91304     11.81057        -0.000291      0.000424      0.000084
      0.23616     -1.17341      9.45388        -0.001076      0.000263      0.000130
      4.41444     -1.69150     13.84958         0.001028     -0.001196      0.000106
      0.17372      3.95597      1.58321         0.000706     -0.001617      0.000016
      1.52128      2.90894      6.85723         0.001782      0.000332     -0.002568
      2.81107     -1.17993      9.46418         0.000162      0.000249      0.000339
     -1.37185      1.16670      9.75029        -0.000596     -0.000547      0.000115
      2.92995      4.20614      1.75370         0.000534     -0.000861      0.000015
      4.44336     -0.50095      4.64355         0.000798     -0.002125      0.003057
      0.24502      0.27326      7.04370         0.000130     -0.000623     -0.002437
      4.34640      0.08947      1.36257        -0.000012      0.000397     -0.000135
      2.96614      0.33305     10.66638        -0.000277     -0.000351      0.000057
      1.53301     -0.47653      8.27792        -0.000121     -0.000451     -0.000313
      4.41549     -2.20800     12.19184         0.000112     -0.000252     -0.000042
      4.42411      1.21211      4.17450        -0.000306      0.000989      0.000462
      0.09412      0.33724     10.66473        -0.000051     -0.000314      0.000153
      1.77327      2.57849      2.89000        -0.001424     -0.000520     -0.000510
     -1.37060      0.72360     13.68528        -0.000087     -0.000591     -0.000287
     -1.38403      1.22923      7.74355         0.000758      0.000802     -0.000105
      1.54750      2.90880      8.86489        -0.001306     -0.000111     -0.000320
     -1.35832      2.89600     10.75529         0.000734      0.000642      0.000353
      2.99868      3.77394      5.85257        -0.000421      0.000451      0.000019
     -1.27173      4.36835      2.76519         0.001767     -0.001562     -0.000729
      1.52558      1.20941      5.83850        -0.000125      0.001102     -0.000128
      0.09316      3.76356      5.80490         0.000569      0.000165     -0.000412
      1.55098      1.61621      0.03130         0.000260     -0.000174     -0.000908
 -----------------------------------------------------------------------------------
    total drift:                               -0.013414     -0.006142      0.003140
```

Strain 4 reversed is ε₄ = −1.5%.

```
point 1
DAV:  32    -0.418478435857E+03   -0.41266E-06   -0.17398E-06 11944   0.174E-02
   1 F= -.41847844E+03 E0= -.41847844E+03  d E =-.227313E-16  mag=    -6.0000
  in kB      -9.48968   -12.74353   -10.81192    -0.09784    14.45904    -0.53646
  largest force 331.9 meV/Å
point 2
DAV:  20    -0.418493833078E+03   -0.44441E-06   -0.18962E-06 11400   0.179E-02
   1 F= -.41849383E+03 E0= -.41849383E+03  d E =-.240925E-99  mag=    -6.0000
  in kB     -10.20701   -13.30736   -10.99252     0.46529     5.99976     0.09763
  largest force 21.0 meV/Å
point 3
DAV:  10    -0.418494006298E+03    0.16552E-05   -0.12622E-05 16288   0.376E-02
   1 F= -.41849401E+03 E0= -.41849401E+03  d E =-.711192E-99  mag=    -6.0000
  in kB     -10.21888   -13.40730   -11.08305     0.45272     6.44475     0.05104
  largest force 17.5 meV/Å
point 4
DAV:  11    -0.418493983610E+03    0.18578E-06   -0.54227E-06 13384   0.286E-02
   1 F= -.41849398E+03 E0= -.41849398E+03  d E =-.335967E-95  mag=    -6.0000
  in kB     -10.23816   -13.28933   -10.95649     0.41371     6.47025     0.27679
  largest force 23.7 meV/Å
point 5
DAV:  14    -0.418493920675E+03    0.51834E-07   -0.75533E-07 10104   0.143E-02
   1 F= -.41849392E+03 E0= -.41849392E+03  d E =-.481352E-85  mag=    -6.0000
  in kB     -10.21266   -13.28297   -11.05050     0.56193     6.33286     0.02703
  largest force 21.4 meV/Å
point 6
DAV:  14    -0.418493990706E+03   -0.21199E-06   -0.76635E-07  9976   0.132E-02
   1 F= -.41849399E+03 E0= -.41849399E+03  d E =-.215937E-69  mag=    -6.0000
  in kB     -10.31531   -13.38395   -11.25410     0.43671     6.35957     0.01939
  largest force 15.0 meV/Å
point 7
DAV:  14    -0.418494030183E+03    0.31825E-07   -0.83399E-07  9784   0.146E-02
   1 F= -.41849403E+03 E0= -.41849403E+03  d E =-.436571E-46  mag=    -6.0000
  in kB     -10.19258   -13.34791   -10.94653     0.48910     6.42709     0.17751
  largest force 10.9 meV/Å
point 8
DAV:  14    -0.418494065068E+03    0.43910E-07   -0.83300E-07  9480   0.143E-02
   1 F= -.41849407E+03 E0= -.41849407E+03  d E =-.294068E-32  mag=    -6.0000
  in kB     -10.21871   -13.26961   -11.03657     0.44146     6.40867    -0.01339
  largest force 12.4 meV/Å
point 9
DAV:  14    -0.418494056901E+03   -0.12590E-06   -0.78900E-07  9048   0.144E-02
   1 F= -.41849406E+03 E0= -.41849406E+03  d E =-.281503E-29  mag=    -6.0000
  in kB     -10.27823   -13.42737   -11.17748     0.48299     6.43014     0.15566
  largest force 8.6 meV/Å
point 10
DAV:  14    -0.418494060866E+03    0.11394E-07   -0.81353E-07  8800   0.148E-02
   1 F= -.41849406E+03 E0= -.41849406E+03  d E =-.117141E-26  mag=    -6.0000
  in kB     -10.22088   -13.30735   -10.94691     0.46133     6.38746     0.06429
  largest force 14.1 meV/Å
point 11
DAV:  14    -0.418494083555E+03   -0.55014E-07   -0.67932E-07  8600   0.131E-02
   1 F= -.41849408E+03 E0= -.41849408E+03  d E =-.991170E-24  mag=    -6.0000
  in kB     -10.24234   -13.36076   -11.07276     0.45550     6.45841     0.09149
  largest force 15.3 meV/Å
point 12
DAV:  14    -0.418494073001E+03   -0.88723E-07   -0.63421E-07  8568   0.105E-02
   1 F= -.41849407E+03 E0= -.41849407E+03  d E =-.406853E-21  mag=    -6.0000
  in kB     -10.25585   -13.34040   -11.06616     0.49741     6.38252     0.11382
  largest force 9.0 meV/Å
point 13
DAV:  14    -0.418494065140E+03   -0.51885E-07   -0.57159E-07  8712   0.119E-02
   1 F= -.41849407E+03 E0= -.41849407E+03  d E =-.262443E-19  mag=    -6.0000
  in kB     -10.22197   -13.41695   -10.99269     0.41886     6.43527     0.05554
  largest force 9.6 meV/Å
point 14
DAV:  14    -0.418494084119E+03    0.75110E-07   -0.48899E-07  8656   0.101E-02
   1 F= -.41849408E+03 E0= -.41849408E+03  d E =-.113680E-18  mag=    -6.0000
  in kB     -10.20174   -13.28145   -11.01099     0.46742     6.43360     0.08562
  largest force 8.0 meV/Å
point 15
DAV:  14    -0.418494064590E+03   -0.11114E-06   -0.54788E-07  8712   0.108E-02
   1 F= -.41849406E+03 E0= -.41849406E+03  d E =-.331633E-18  mag=    -6.0000
  in kB     -10.27887   -13.40799   -11.13180     0.47479     6.40764     0.10407
  largest force 10.3 meV/Å
point 16
DAV:  32    -0.418494086762E+03   -0.53128E-06   -0.18344E-06 12192   0.174E-02
   1 F= -.41849409E+03 E0= -.41849409E+03  d E =-.199954E-13  mag=    -6.0000
  in kB     -10.24643   -13.33175   -11.07918     0.45791     6.43253     0.08834
  largest force 5.0 meV/Å
point 17
DAV:  14    -0.418494084967E+03    0.19187E-07   -0.13521E-07  9768   0.528E-03
   1 F= -.41849408E+03 E0= -.41849408E+03  d E =-.505071E-22  mag=    -6.0000
  in kB     -10.20961   -13.29049   -11.02343     0.46935     6.43310     0.08696
  largest force 4.8 meV/Å
```

The last point's cell, positions and forces are:

```
  volume of cell :      414.42
      direct lattice vectors                 reciprocal lattice vectors
     5.806620100 -0.006484900 -0.006451000     0.172348054  0.097490263  0.019758254
    -2.872936800  5.085085100 -0.030428600     0.000262951  0.197033180  0.038616504
    -0.053169500 -2.756009900 14.062365200     0.000079632  0.000471070  0.071204416

 POSITION                                       TOTAL-FORCE (eV/Angst)
 -----------------------------------------------------------------------------------
      2.98570      1.78230     11.77130         0.000178      0.000046     -0.000057
      1.52118     -0.57251     11.62272         0.000131     -0.000154      0.000288
      0.12659      1.93713      4.60833        -0.001125     -0.000248     -0.001610
      3.00742      1.94164      4.81046         0.002280     -0.002368     -0.002212
     -1.34757      3.01407      7.02259         0.001717     -0.000460      0.002568
      4.42830     -0.64713     11.59862        -0.000051      0.000009      0.000170
      1.53127      0.85774      9.51108         0.000024     -0.000164      0.000307
      4.02803      1.31873      2.49833         0.001803      0.000909     -0.001130
      1.52845     -0.59330      4.63573         0.000736     -0.000787     -0.003279
      2.79944      0.13920      7.04117         0.001355     -0.001388      0.001801
      0.08920      1.78921     11.77164         0.000036      0.000185      0.000054
      0.23740     -1.31099      9.46799         0.000148     -0.000146      0.000589
      4.42753     -1.86993     13.88944         0.000309      0.000467     -0.000446
      0.18244      3.92952      1.49083         0.000587      0.000207      0.000197
      1.51754      2.81043      6.81759        -0.002158      0.001402      0.002737
      2.80401     -1.31763      9.47883        -0.000012     -0.000083      0.000463
     -1.37476      1.01421      9.73591         0.000182      0.000168      0.000876
      2.94315      4.17316      1.66050         0.000287      0.000413     -0.000826
      4.44443     -0.61770      4.63722        -0.002261      0.000795     -0.003802
      0.24643      0.16331      7.04744        -0.000786      0.000755      0.004691
      4.35761      0.06371      1.33677         0.000074     -0.000011     -0.000105
      2.96348      0.19901     10.66580         0.000057     -0.000114      0.000026
      1.53177     -0.60197      8.28875         0.000240      0.000009      0.000611
      4.41344     -2.34513     12.22120         0.000101     -0.000041      0.000027
      4.42514      1.10155      4.16657        -0.000236     -0.000196     -0.000418
      0.09007      0.20413     10.66562        -0.000060     -0.000057      0.000092
      1.79820      2.54837      2.86492        -0.000290      0.000173     -0.000683
     -1.39069      0.56048     13.68755         0.000165      0.000362     -0.000498
     -1.38683      1.12196      7.73217        -0.000258      0.000056      0.001919
      1.54464      2.76686      8.82576        -0.000069     -0.000485      0.001132
     -1.36161      2.76472     10.71081         0.000926     -0.000857      0.000310
      2.99547      3.66112      5.80317        -0.000832      0.001121     -0.000859
     -1.25794      4.32252      2.68927        -0.000232     -0.000954     -0.001005
      1.52395      1.09297      5.82632        -0.000996      0.000379      0.000195
      0.09258      3.64883      5.74847        -0.000462      0.000550     -0.000282
      1.54749      1.60375      0.00210        -0.001507      0.000505     -0.001842
 -----------------------------------------------------------------------------------
    total drift:                                0.000762      0.004670     -0.000586
```

Strain 5 is ε₅ = 1.5%.

```
point 1
DAV:  32    -0.418480251675E+03   -0.24513E-06   -0.24647E-06 12224   0.167E-02
   1 F= -.41848025E+03 E0= -.41848025E+03  d E =-.137194E-13  mag=    -6.0000
  in kB     -11.43144   -11.04731   -11.47978    -1.59679     0.37901   -13.41860
  largest force 206.4 meV/Å
point 2
DAV:  15    -0.418494990803E+03    0.90535E-07   -0.57900E-06 15056   0.266E-02
   1 F= -.41849499E+03 E0= -.41849499E+03  d E =-.454820E-81  mag=    -6.0000
  in kB     -11.68179   -11.34990   -12.00175    -1.17001    -0.19025    -3.23248
  largest force 68.2 meV/Å
point 3
DAV:  13    -0.418493810274E+03   -0.64823E-06   -0.97736E-06 16368   0.324E-02
   1 F= -.41849381E+03 E0= -.41849381E+03  d E =-.967862E-78  mag=    -6.0000
  in kB     -12.16272   -11.31585   -12.94195    -0.44187    -0.15511    -3.43083
  largest force 91.7 meV/Å
point 4
DAV:  13    -0.418497097994E+03    0.70901E-06   -0.50163E-06 14720   0.248E-02
   1 F= -.41849710E+03 E0= -.41849710E+03  d E =-.124470E-53  mag=    -6.0000
  in kB     -11.88365   -11.22649   -12.20057    -1.05826    -0.07493    -4.01574
  largest force 12.5 meV/Å
point 5
DAV:  14    -0.418497522811E+03    0.26609E-06   -0.90908E-07 10984   0.163E-02
   1 F= -.41849752E+03 E0= -.41849752E+03  d E =-.136912E-52  mag=    -6.0000
  in kB     -11.74814   -11.32276   -12.14176    -0.98291     0.01825    -4.72558
  largest force 13.9 meV/Å
point 6
DAV:  14    -0.418497655827E+03    0.83979E-07   -0.87213E-07  9536   0.143E-02
   1 F= -.41849766E+03 E0= -.41849766E+03  d E =-.355345E-52  mag=    -6.0000
  in kB     -11.82847   -11.27946   -12.20754    -1.04050    -0.05594    -4.50689
  largest force 7.4 meV/Å
point 7
DAV:  14    -0.418497617678E+03   -0.16429E-07   -0.82399E-07  9024   0.136E-02
   1 F= -.41849762E+03 E0= -.41849762E+03  d E =-.182376E-51  mag=    -6.0000
  in kB     -11.88401   -11.33019   -12.21882    -1.06500    -0.07957    -4.69589
  largest force 12.9 meV/Å
point 8
DAV:  14    -0.418497643832E+03   -0.75765E-07   -0.80933E-07  8640   0.145E-02
   1 F= -.41849764E+03 E0= -.41849764E+03  d E =-.121103E-50  mag=    -6.0000
  in kB     -11.83037   -11.35891   -12.26724    -1.02836     0.00695    -4.58867
  largest force 9.1 meV/Å
point 9
DAV:  14    -0.418497604218E+03   -0.24425E-07   -0.12100E-06  9512   0.174E-02
   1 F= -.41849760E+03 E0= -.41849760E+03  d E =-.692266E-50  mag=    -6.0000
  in kB     -11.83818   -11.30757   -12.11518    -1.06346    -0.09824    -4.48996
  largest force 13.7 meV/Å
point 10
DAV:  14    -0.418497644285E+03   -0.69842E-07   -0.97453E-07  9224   0.161E-02
   1 F= -.41849764E+03 E0= -.41849764E+03  d E =-.324924E-48  mag=    -6.0000
  in kB     -11.92232   -11.35481   -12.24452    -1.08639    -0.06480    -4.64697
  largest force 9.6 meV/Å
point 11
DAV:  14    -0.418497637939E+03   -0.76718E-07   -0.69500E-07  8568   0.131E-02
   1 F= -.41849764E+03 E0= -.41849764E+03  d E =-.191440E-46  mag=    -6.0000
  in kB     -11.89706   -11.34442   -12.25196    -1.02919    -0.09170    -4.53245
  largest force 7.0 meV/Å
point 12
DAV:  14    -0.418497631394E+03   -0.41458E-07   -0.82268E-07  9048   0.141E-02
   1 F= -.41849763E+03 E0= -.41849763E+03  d E =-.214126E-44  mag=    -6.0000
  in kB     -11.79680   -11.31674   -12.12043    -1.13427    -0.02888    -4.57697
  largest force 14.1 meV/Å
point 13
DAV:  14    -0.418497646517E+03    0.59787E-07   -0.62542E-07  9184   0.120E-02
   1 F= -.41849765E+03 E0= -.41849765E+03  d E =-.102651E-41  mag=    -6.0000
  in kB     -11.87204   -11.30129   -12.16829    -1.04716    -0.06966    -4.58904
  largest force 9.8 meV/Å
point 14
DAV:  14    -0.418497632631E+03   -0.13189E-06   -0.67804E-07  8616   0.129E-02
   1 F= -.41849763E+03 E0= -.41849763E+03  d E =-.170281E-38  mag=    -6.0000
  in kB     -11.88734   -11.36232   -12.28498    -1.08034    -0.07820    -4.56896
  largest force 12.0 meV/Å
point 15
DAV:  32    -0.418497640713E+03   -0.79349E-06   -0.33181E-06 12856   0.205E-02
   1 F= -.41849764E+03 E0= -.41849764E+03  d E =-.227536E-16  mag=    -6.0000
  in kB     -11.90311   -11.35584   -12.28689    -1.03387    -0.08699    -4.53218
  largest force 2.5 meV/Å
point 16
DAV:  14    -0.418497638977E+03    0.60834E-07   -0.19172E-07  9840   0.587E-03
   1 F= -.41849764E+03 E0= -.41849764E+03  d E =-.446958E-72  mag=    -6.0000
  in kB     -11.86955   -11.31744   -12.23084    -1.02373    -0.08575    -4.53423
  largest force 2.6 meV/Å
```

The last point's cell, positions and forces are:

```
  volume of cell :      414.42
      direct lattice vectors                 reciprocal lattice vectors
     5.806571300 -0.006533600  0.037049700     0.172215039  0.097342077  0.017735466
    -2.872879000  5.085142900 -0.013837000    -0.000015593  0.196743556  0.037138872
     0.052149100 -2.650691300 14.042086200    -0.000454401 -0.000062965  0.071204291

 POSITION                                       TOTAL-FORCE (eV/Angst)
 -----------------------------------------------------------------------------------
      3.03185      1.84519     11.79835         0.000157     -0.000710      0.000342
      1.56172     -0.51089     11.62976         0.000166     -0.000898     -0.000651
      0.17990      1.99513      4.62246         0.000391      0.000974      0.000256
      3.06946      2.00550      4.84004        -0.000590      0.001342      0.000437
     -1.29546      3.07322      7.04017        -0.000304      0.000789     -0.001123
      4.47133     -0.57496     11.62281        -0.000212     -0.000692      0.000117
      1.58659      0.92484      9.52435        -0.000231     -0.000364      0.000749
      4.09454      1.34694      2.52874         0.000202     -0.000630     -0.000107
      1.59048     -0.52779      4.64138        -0.000512      0.001098      0.000886
      2.85632      0.19612      7.05619        -0.000159      0.001091     -0.000280
      0.14126      1.85619     11.80396        -0.000123     -0.000655      0.000091
      0.29060     -1.24348      9.46579        -0.000127     -0.000856      0.000075
      4.53765     -1.78030     13.90012         0.000564     -0.000909      0.000787
      0.22822      3.93804      1.54974        -0.000595     -0.000590      0.000083
      1.56708      2.85988      6.84891        -0.000118      0.000772     -0.000838
      2.86161     -1.24491      9.49115        -0.000067     -0.000851     -0.000052
     -1.31189      1.09192      9.73286         0.000314     -0.000871     -0.000143
      2.98936      4.18484      1.70522        -0.000004     -0.000371     -0.000327
      4.50829     -0.56132      4.67063         0.000141     -0.000125      0.001093
      0.29915      0.21566      7.05117         0.000457      0.000781     -0.000564
      4.39764      0.07247      1.38014        -0.000058     -0.000164     -0.000266
      3.01410      0.26835     10.69099         0.000138     -0.000182      0.000022
      1.58716     -0.53934      8.29585        -0.000050      0.000008      0.000125
      4.46930     -2.27383     12.23803        -0.000662      0.000067     -0.000029
      4.48461      1.15592      4.20273        -0.000160      0.000004      0.000114
      0.14146      0.27171     10.66549        -0.000091     -0.000028      0.000288
      1.84157      2.56368      2.89437        -0.000498     -0.000639     -0.000145
     -1.27707      0.64180     13.68439        -0.000249     -0.000139     -0.000280
     -1.33567      1.17503      7.72853        -0.000205      0.002593      0.000429
      1.60333      2.83911      8.85757         0.000230     -0.002034      0.000839
     -1.30827      2.83148     10.72446        -0.000170      0.000168      0.000018
      3.05325      3.71693      5.85332         0.000098      0.000086     -0.000116
     -1.22639      4.34632      2.71530         0.000444      0.000371     -0.001559
      1.57938      1.15087      5.84494        -0.000003      0.000720      0.000271
      0.14906      3.70580      5.77384        -0.000109      0.000546     -0.000063
      1.55148      1.60824      0.03399         0.001996      0.000299     -0.000477
 -----------------------------------------------------------------------------------
    total drift:                                0.016886      0.003903     -0.001428
```

Strain 5 reversed is ε₅ = −1.5%.

```
point 1
DAV:  32    -0.418481211028E+03   -0.10002E-05   -0.95301E-06 15864   0.212E-02
   1 F= -.41848121E+03 E0= -.41848121E+03  d E =-.942311E-33  mag=    -6.0000
  in kB     -10.60375   -11.37852   -10.95066     1.63857    -0.42781    13.18847
  largest force 208.2 meV/Å
point 2
DAV:  15    -0.418491916439E+03    0.75161E-08   -0.72203E-06 14096   0.264E-02
   1 F= -.41849192E+03 E0= -.41849192E+03  d E =-.448320E-76  mag=    -6.0000
  in kB     -11.02193   -11.05663   -11.07675     1.22529    -0.26642     2.74377
  largest force 129.8 meV/Å
point 3
DAV:  14    -0.418490878137E+03   -0.16288E-05   -0.14522E-05 14232   0.336E-02
   1 F= -.41849088E+03 E0= -.41849088E+03  d E =-.130035E-48  mag=    -6.0000
  in kB     -10.36204   -10.87317    -9.74530     0.86745     0.51192     2.55374
  largest force 136.7 meV/Å
point 4
DAV:  13    -0.418496465554E+03   -0.13476E-06   -0.10176E-05 15712   0.346E-02
   1 F= -.41849647E+03 E0= -.41849647E+03  d E =-.142586E-37  mag=    -6.0000
  in kB     -11.00696   -10.82587   -11.03983     1.14887     0.08291     3.97074
  largest force 27.5 meV/Å
point 5
DAV:  14    -0.418496611965E+03   -0.23821E-07   -0.25836E-06 12160   0.202E-02
   1 F= -.41849661E+03 E0= -.41849661E+03  d E =-.124677E-30  mag=    -6.0000
  in kB     -10.70380   -11.15805   -10.38024     1.08563     0.23644     5.12269
  largest force 40.7 meV/Å
point 6
DAV:  14    -0.418496921311E+03   -0.47298E-06   -0.13096E-06 11144   0.177E-02
   1 F= -.41849692E+03 E0= -.41849692E+03  d E =-.191613E-28  mag=    -6.0000
  in kB     -10.77328   -11.10856   -10.64430     1.07818     0.28105     4.64736
  largest force 33.0 meV/Å
point 7
DAV:  14    -0.418497025309E+03   -0.15883E-06   -0.13950E-06 11064   0.169E-02
   1 F= -.41849703E+03 E0= -.41849703E+03  d E =-.950345E-28  mag=    -6.0000
  in kB     -10.88098   -11.28879   -11.15399     1.22457     0.25070     4.25006
  largest force 37.5 meV/Å
point 8
DAV:  14    -0.418497634399E+03    0.20234E-06   -0.14482E-06 10208   0.168E-02
   1 F= -.41849763E+03 E0= -.41849763E+03  d E =-.226238E-27  mag=    -6.0000
  in kB     -10.62994   -10.96888   -10.46473     1.18495     0.21508     4.61334
  largest force 26.4 meV/Å
point 9
DAV:  14    -0.418497711686E+03   -0.21348E-06   -0.96772E-07  9344   0.141E-02
   1 F= -.41849771E+03 E0= -.41849771E+03  d E =-.292718E-27  mag=    -6.0000
  in kB     -10.78298   -11.18956   -10.76370     1.13569     0.28896     4.50052
  largest force 10.1 meV/Å
point 10
DAV:  14    -0.418497627856E+03    0.14673E-06   -0.14835E-06  9664   0.179E-02
   1 F= -.41849763E+03 E0= -.41849763E+03  d E =-.248879E-26  mag=    -6.0000
  in kB     -10.83478   -11.15306   -10.80748     1.22500     0.13754     4.52857
  largest force 20.3 meV/Å
point 11
DAV:  14    -0.418497744405E+03    0.49840E-08   -0.12629E-06  9168   0.129E-02
   1 F= -.41849774E+03 E0= -.41849774E+03  d E =-.312431E-26  mag=    -6.0000
  in kB     -10.69931   -11.07806   -10.65942     1.18468     0.25133     4.56654
  largest force 10.3 meV/Å
point 12
DAV:  14    -0.418497737569E+03   -0.47708E-07   -0.59474E-07  8656   0.116E-02
   1 F= -.41849774E+03 E0= -.41849774E+03  d E =-.351657E-26  mag=    -6.0000
  in kB     -10.75055   -11.06189   -10.56889     1.17322     0.17890     4.49286
  largest force 11.3 meV/Å
point 13
DAV:  14    -0.418497695862E+03   -0.14056E-06   -0.88557E-07  8744   0.135E-02
   1 F= -.41849770E+03 E0= -.41849770E+03  d E =-.113791E-25  mag=    -6.0000
  in kB     -10.83399   -11.13992   -10.75326     1.21738     0.19686     4.64258
  largest force 14.8 meV/Å
point 14
DAV:  32    -0.418497714609E+03   -0.98805E-06   -0.78165E-06 15024   0.228E-02
   1 F= -.41849771E+03 E0= -.41849771E+03  d E =-.961391E-28  mag=    -6.0000
  in kB     -10.71800   -11.13003   -10.72162     1.13147     0.28052     4.50388
  largest force 5.6 meV/Å
point 15
DAV:  14    -0.418497713411E+03   -0.10856E-07   -0.14434E-07  9744   0.548E-03
   1 F= -.41849771E+03 E0= -.41849771E+03  d E =-.873363-100  mag=    -6.0000
  in kB     -10.72315   -11.13188   -10.70774     1.13759     0.28325     4.50269
  largest force 5.4 meV/Å
```

The last point's cell, positions and forces are:

```
  volume of cell :      414.42
      direct lattice vectors                 reciprocal lattice vectors
     5.806668800 -0.006533600 -0.050049700     0.172500461  0.097342076  0.020320831
    -2.872994600  5.085142900  0.029257000     0.000541521  0.196743556  0.037142817
    -0.158488100 -2.650691300 14.042883800     0.000613674 -0.000062963  0.071205486

 POSITION                                       TOTAL-FORCE (eV/Angst)
 -----------------------------------------------------------------------------------
      2.93525      1.84535     11.78068        -0.000434      0.000341      0.000506
      1.48320     -0.51559     11.60327         0.001329      0.000744      0.003093
      0.06200      2.00289      4.62090         0.003046     -0.001345      0.001028
      2.95371      2.00185      4.79464        -0.003866      0.001075      0.002752
     -1.39896      3.07454      7.06066        -0.001338     -0.000124     -0.000734
      4.38859     -0.58253     11.55443        -0.000667      0.000318      0.001126
      1.47698      0.92193      9.50190        -0.000206      0.000253      0.001112
      3.96955      1.35014      2.46527         0.000179      0.000220     -0.002335
      1.46892     -0.52633      4.62102        -0.000545      0.000803      0.003314
      2.74767      0.19472      7.02399        -0.002020      0.001284     -0.003378
      0.04379      1.84474     11.77815        -0.000613      0.000146      0.001169
      0.18187     -1.24211      9.45591        -0.000619      0.000494      0.001567
      4.30568     -1.78205     13.83745        -0.000881      0.000426      0.002796
      0.13268      3.94789      1.52715        -0.000005     -0.001177     -0.000864
      1.47125      2.86112      6.82614         0.001082     -0.003625     -0.003913
      2.75231     -1.25358      9.45195         0.000280      0.000079      0.001606
     -1.43567      1.08734      9.75341        -0.000267      0.000556      0.001411
      2.88656      4.19516      1.70992         0.000944      0.001491     -0.001113
      4.37914     -0.55800      4.60744         0.000883     -0.002192      0.001022
      0.19140      0.22093      7.04003         0.001446      0.000021     -0.005108
      4.31003      0.08176      1.31893         0.000195      0.000360      0.000155
      2.91383      0.26261     10.64099         0.000399      0.000215     -0.000213
      1.47651     -0.53961      8.27084        -0.000575     -0.000326     -0.001631
      4.35847     -2.28005     12.17489         0.001496      0.000251     -0.000693
      4.36507      1.15820      4.13788        -0.000597     -0.000635      0.001077
      0.04153      0.26781     10.66440        -0.000688      0.000178      0.000257
      1.72824      2.56877      2.86269         0.002386      0.001377      0.001594
     -1.48139      0.63686     13.68871         0.001278     -0.000095     -0.002195
     -1.43521      1.17692      7.74760        -0.000979     -0.005036      0.000525
      1.48768      2.83533      8.83371         0.000706      0.005052     -0.001176
     -1.41191      2.82767     10.74168        -0.002381     -0.000667      0.000223
      2.94067      3.71830      5.80201         0.000858     -0.000502     -0.000039
     -1.29993      4.34714      2.73855        -0.000073      0.001632     -0.000804
      1.46922      1.15301      5.82025         0.000940     -0.001246     -0.000450
      0.03647      3.70896      5.77950         0.000580     -0.001710      0.000269
      1.54776      1.61229      0.00066        -0.001271      0.001364     -0.001955
 -----------------------------------------------------------------------------------
    total drift:                               -0.000322      0.006227     -0.001068
```

Strain 6 is ε₆ = 1.5%.

```
point 1
DAV:  32    -0.418475900053E+03   -0.81262E-06   -0.23015E-06 12440   0.187E-02
   1 F= -.41847590E+03 E0= -.41847590E+03  d E =-.880437E-22  mag=    -6.0000
  in kB     -11.02501   -10.82788   -11.10021   -16.04114     0.10869    -1.74369
  largest force 213.8 meV/Å
point 2
DAV:  13    -0.418487159747E+03    0.13983E-05   -0.70813E-06 14880   0.314E-02
   1 F= -.41848716E+03 E0= -.41848716E+03  d E =-.205197E-12  mag=    -6.0000
  in kB     -11.20748   -10.85289   -12.20366    -8.86638    -0.35862    -0.87235
  largest force 55.2 meV/Å
point 3
DAV:  12    -0.418487454248E+03   -0.15613E-06   -0.59006E-06 13272   0.298E-02
   1 F= -.41848745E+03 E0= -.41848745E+03  d E =-.511264E-96  mag=    -6.0000
  in kB     -11.79508   -10.90240   -12.44119    -9.63019    -0.34330    -1.18240
  largest force 45.4 meV/Å
point 4
DAV:  12    -0.418487958716E+03    0.69370E-06   -0.26961E-06 11688   0.232E-02
   1 F= -.41848796E+03 E0= -.41848796E+03  d E =-.495075E-83  mag=    -6.0000
  in kB     -11.42452   -10.78848   -11.75507   -10.10764    -0.37182    -1.29040
  largest force 14.0 meV/Å
point 5
DAV:  14    -0.418488135661E+03    0.30966E-07   -0.17839E-06 10152   0.181E-02
   1 F= -.41848814E+03 E0= -.41848814E+03  d E =-.115605E-65  mag=    -6.0000
  in kB     -11.42925   -10.84043   -11.93934    -9.84625    -0.28061    -1.02783
  largest force 13.4 meV/Å
point 6
DAV:  14    -0.418488151072E+03   -0.88519E-07   -0.93785E-07  9192   0.131E-02
   1 F= -.41848815E+03 E0= -.41848815E+03  d E =-.608125E-44  mag=    -6.0000
  in kB     -11.59113   -10.87617   -12.12155    -9.78671    -0.37823    -1.14857
  largest force 13.6 meV/Å
point 7
DAV:  14    -0.418488199387E+03    0.70555E-07   -0.68103E-07  8712   0.132E-02
   1 F= -.41848820E+03 E0= -.41848820E+03  d E =-.417926E-26  mag=    -6.0000
  in kB     -11.54596   -10.81217   -12.08012    -9.71809    -0.34925    -1.12261
  largest force 8.7 meV/Å
point 8
DAV:  14    -0.418488191316E+03   -0.36969E-07   -0.64796E-07  8576   0.127E-02
   1 F= -.41848819E+03 E0= -.41848819E+03  d E =-.133102E-19  mag=    -6.0000
  in kB     -11.43798   -10.77772   -11.91877    -9.82635    -0.33781    -1.17822
  largest force 12.0 meV/Å
point 9
DAV:  14    -0.418488161567E+03   -0.15280E-07   -0.91476E-07  8904   0.132E-02
   1 F= -.41848816E+03 E0= -.41848816E+03  d E =-.677114E-19  mag=    -6.0000
  in kB     -11.54433   -10.81987   -12.04587    -9.81666    -0.41061    -1.02221
  largest force 8.9 meV/Å
point 10
DAV:  14    -0.418488159436E+03   -0.87377E-07   -0.79980E-07  9328   0.132E-02
   1 F= -.41848816E+03 E0= -.41848816E+03  d E =-.110415E-18  mag=    -6.0000
  in kB     -11.61324   -10.88370   -12.26570    -9.71659    -0.35832    -1.16978
  largest force 10.2 meV/Å
point 11
DAV:  14    -0.418488187512E+03   -0.10288E-07   -0.82341E-07  9352   0.107E-02
   1 F= -.41848819E+03 E0= -.41848819E+03  d E =-.139572E-18  mag=    -6.0000
  in kB     -11.50073   -10.80164   -11.91999    -9.79723    -0.36223    -1.14672
  largest force 13.0 meV/Å
point 12
DAV:  14    -0.418488190286E+03   -0.91779E-07   -0.77479E-07  9088   0.114E-02
   1 F= -.41848819E+03 E0= -.41848819E+03  d E =-.160320E-18  mag=    -6.0000
  in kB     -11.48415   -10.74012   -12.02599    -9.80202    -0.38083    -1.11165
  largest force 10.7 meV/Å
point 13
DAV:  14    -0.418488166334E+03   -0.14822E-06   -0.86060E-07  8888   0.135E-02
   1 F= -.41848817E+03 E0= -.41848817E+03  d E =-.357969E-18  mag=    -6.0000
  in kB     -11.55438   -10.90914   -12.18423    -9.74441    -0.36148    -1.09760
  largest force 11.6 meV/Å
point 14
DAV:  32    -0.418488201291E+03   -0.74266E-06   -0.21376E-06 12304   0.191E-02
   1 F= -.41848820E+03 E0= -.41848820E+03  d E =-.106693E-99  mag=    -6.0000
  in kB     -11.56180   -10.83563   -12.11834    -9.72325    -0.35463    -1.12255
  largest force 3.6 meV/Å
point 15
DAV:  14    -0.418488200068E+03    0.16604E-07   -0.14870E-07  9816   0.538E-03
   1 F= -.41848820E+03 E0= -.41848820E+03  d E =-.235980E-83  mag=    -6.0000
  in kB     -11.52830   -10.79812   -12.06623    -9.71174    -0.35148    -1.12407
  largest force 3.5 meV/Å
```

The last point's cell, positions and forces are:

```
  volume of cell :      414.42
      direct lattice vectors                 reciprocal lattice vectors
     5.806571100  0.037016100 -0.006500000     0.171627641  0.096054867  0.019027078
    -2.834798200  5.063595900  0.007710000    -0.001212697  0.196752649  0.037138755
    -0.073049700 -2.651090100 14.042485000     0.000080109 -0.000063565  0.071200883

 POSITION                                       TOTAL-FORCE (eV/Angst)
 -----------------------------------------------------------------------------------
      2.98510      1.86775     11.78978         0.000284      0.000864      0.000675
      1.51308     -0.49968     11.61750        -0.000170      0.000086     -0.000487
      0.14720      1.99833      4.61705        -0.000813      0.000713     -0.001132
      3.03883      2.02050      4.82545         0.001880      0.000073     -0.001679
     -1.30260      3.06270      7.05103        -0.001633      0.000139     -0.000012
      4.42138     -0.54252     11.58878         0.000168      0.000265     -0.000054
      1.52602      0.93633      9.51288         0.000779     -0.000008     -0.000309
      4.05365      1.38314      2.49897         0.000270     -0.000104      0.000312
      1.53345     -0.51831      4.63080         0.000259     -0.000942     -0.001152
      2.81222      0.20805      7.04593         0.000171     -0.000600      0.001115
      0.09429      1.85533     11.79136        -0.000559     -0.000673      0.000179
      0.22662     -1.23124      9.45385         0.000307     -0.000773      0.000711
      4.37074     -1.74506     13.86771         0.001563     -0.000429     -0.000044
      0.21348      3.95432      1.54917        -0.000728     -0.001713     -0.000365
      1.56103      2.87027      6.83847        -0.001018      0.001883      0.001139
      2.79793     -1.23383      9.47914        -0.000207      0.000019     -0.000000
     -1.38149      1.08230      9.74294         0.000379      0.000333      0.000326
      2.97313      4.19674      1.68481         0.000004      0.002333     -0.001361
      4.45313     -0.53079      4.63585        -0.000274      0.000154     -0.000303
      0.25513      0.22599      7.03754        -0.001424     -0.001636      0.002743
      4.34700      0.10908      1.34749         0.000218     -0.000073      0.001046
      2.95667      0.28807     10.66720        -0.000015      0.000029      0.000110
      1.53260     -0.52747      8.28367         0.000135      0.000039     -0.000168
      4.37508     -2.24078     12.20502         0.001647      0.000373     -0.000044
      4.45311      1.18748      4.17049        -0.002276     -0.000171     -0.000322
      0.08399      0.27519     10.66546        -0.000151      0.000102     -0.000558
      1.81968      2.58017      2.87939         0.001272      0.000303      0.000948
     -1.39527      0.63418     13.69151         0.000256      0.000481      0.000335
     -1.38025      1.16491      7.73774        -0.000297     -0.000939     -0.000275
      1.58021      2.84972      8.84673        -0.000068      0.000496      0.000708
     -1.35065      2.82197     10.73383        -0.000262     -0.000270     -0.000826
      3.03938      3.73708      5.83105         0.000249      0.000287     -0.000111
     -1.24064      4.33461      2.72653        -0.002262     -0.001328     -0.000233
      1.54477      1.16139      5.83245        -0.000416      0.000962     -0.000268
      0.13530      3.70639      5.77462         0.000513      0.000033     -0.000043
      1.53936      1.61715      0.02047         0.002218     -0.000310     -0.000601
 -----------------------------------------------------------------------------------
    total drift:                                0.006120     -0.001386      0.002369
```

Strain 6 reversed is ε₆ = −1.5%.

```
point 1
DAV:  32    -0.418475077398E+03   -0.94340E-06   -0.24578E-06 12560   0.186E-02
   1 F= -.41847508E+03 E0= -.41847508E+03  d E =-.143334E-12  mag=    -6.0000
  in kB     -11.17090   -11.18528   -11.78271    16.14948    -0.13765     1.49618
  largest force 215.8 meV/Å
point 2
DAV:  12    -0.418486684414E+03   -0.37744E-06   -0.13784E-05 17480   0.351E-02
   1 F= -.41848668E+03 E0= -.41848668E+03  d E =-.118100E-84  mag=    -6.0000
  in kB     -11.41009   -11.62022   -10.99414     9.36331     0.52722     1.13259
  largest force 22.3 meV/Å
point 3
DAV:  11    -0.418486963641E+03    0.15978E-05   -0.10707E-05 18888   0.340E-02
   1 F= -.41848696E+03 E0= -.41848696E+03  d E =-.343025E-73  mag=    -6.0000
  in kB     -11.30433   -11.33861   -10.67770     9.91429     0.45765     1.11423
  largest force 20.8 meV/Å
point 4
DAV:  10    -0.418487067186E+03    0.59496E-06   -0.74238E-06 15376   0.364E-02
   1 F= -.41848707E+03 E0= -.41848707E+03  d E =-.266794E-66  mag=    -6.0000
  in kB     -11.49590   -11.52849   -10.98070    10.00330     0.45911     1.22430
  largest force 20.9 meV/Å
point 5
DAV:  14    -0.418487048177E+03    0.42121E-07   -0.10984E-06  9552   0.161E-02
   1 F= -.41848705E+03 E0= -.41848705E+03  d E =-.785448E-61  mag=    -6.0000
  in kB     -11.51565   -11.50004   -10.96856     9.97964     0.41503     0.98242
  largest force 9.0 meV/Å
point 6
DAV:  14    -0.418487055931E+03   -0.20249E-07   -0.94246E-07  9640   0.133E-02
   1 F= -.41848706E+03 E0= -.41848706E+03  d E =-.669088E-56  mag=    -6.0000
  in kB     -11.31986   -11.41457   -10.80967     9.98311     0.49155     1.18825
  largest force 13.8 meV/Å
point 7
DAV:  14    -0.418487105080E+03   -0.61475E-07   -0.75370E-07  9128   0.141E-02
   1 F= -.41848711E+03 E0= -.41848711E+03  d E =-.134392E-49  mag=    -6.0000
  in kB     -11.40773   -11.43947   -10.90007     9.94836     0.45627     1.13060
  largest force 8.1 meV/Å
point 8
DAV:  14    -0.418487065171E+03   -0.11313E-06   -0.68916E-07  8664   0.129E-02
   1 F= -.41848707E+03 E0= -.41848707E+03  d E =-.292733E-43  mag=    -6.0000
  in kB     -11.48874   -11.54081   -11.00234    10.01914     0.44074     1.20964
  largest force 12.2 meV/Å
point 9
DAV:  14    -0.418487083382E+03   -0.10914E-09   -0.13693E-06  8928   0.141E-02
   1 F= -.41848708E+03 E0= -.41848708E+03  d E =-.720418E-37  mag=    -6.0000
  in kB     -11.38917   -11.47529   -10.91438     9.97174     0.52420     1.07728
  largest force 10.5 meV/Å
point 10
DAV:  14    -0.418487079949E+03    0.75168E-07   -0.10242E-06  9392   0.163E-02
   1 F= -.41848708E+03 E0= -.41848708E+03  d E =-.156028E-30  mag=    -6.0000
  in kB     -11.36461   -11.39220   -10.72654     9.91589     0.42893     1.13302
  largest force 16.6 meV/Å
point 11
DAV:  14    -0.418487043489E+03   -0.13878E-06   -0.10786E-06  9304   0.114E-02
   1 F= -.41848704E+03 E0= -.41848704E+03  d E =-.131800E-24  mag=    -6.0000
  in kB     -11.49595   -11.52994   -11.03938     9.99090     0.45799     1.20277
  largest force 19.7 meV/Å
point 12
DAV:  14    -0.418487105147E+03    0.56221E-07   -0.62036E-07  8736   0.974E-03
   1 F= -.41848711E+03 E0= -.41848711E+03  d E =-.110810E-20  mag=    -6.0000
  in kB     -11.45605   -11.50048   -10.88996     9.94033     0.46337     1.10343
  largest force 7.6 meV/Å
point 13
DAV:  14    -0.418487101534E+03    0.30836E-07   -0.58451E-07  8632   0.113E-02
   1 F= -.41848710E+03 E0= -.41848710E+03  d E =-.404230E-19  mag=    -6.0000
  in kB     -11.41567   -11.41200   -10.88350     9.96502     0.44803     1.17141
  largest force 8.9 meV/Å
point 14
DAV:  14    -0.418487094142E+03   -0.14083E-06   -0.72342E-07  8744   0.133E-02
   1 F= -.41848709E+03 E0= -.41848709E+03  d E =-.589373E-19  mag=    -6.0000
  in kB     -11.46635   -11.52167   -10.94838     9.96176     0.43926     1.17902
  largest force 8.7 meV/Å
point 15
DAV:  14    -0.418487100375E+03   -0.49797E-07   -0.52731E-07  8608   0.115E-02
   1 F= -.41848710E+03 E0= -.41848710E+03  d E =-.474022E-19  mag=    -6.0000
  in kB     -11.45515   -11.45809   -10.93177     9.95515     0.45262     1.13498
  largest force 7.4 meV/Å
point 16
DAV:  32    -0.418487102920E+03   -0.12146E-05   -0.54140E-06 13672   0.223E-02
   1 F= -.41848710E+03 E0= -.41848710E+03  d E =-.360253E-32  mag=    -6.0000
  in kB     -11.48708   -11.49816   -10.98484     9.94800     0.44846     1.13695
  largest force 4.2 meV/Å
point 17
DAV:  14    -0.418487101419E+03    0.40302E-07   -0.21728E-07  9824   0.632E-03
   1 F= -.41848710E+03 E0= -.41848710E+03  d E =-.241825-107  mag=    -6.0000
  in kB     -11.48609   -11.49234   -10.96692     9.95519     0.44882     1.13583
  largest force 4.6 meV/Å
```

The last point's cell, positions and forces are:

```
  volume of cell :      414.42
      direct lattice vectors                 reciprocal lattice vectors
     5.806669100 -0.050083300 -0.006500000     0.173087856  0.098640237  0.019027078
    -2.911075400  5.106689900  0.007710000     0.001738625  0.196756598  0.037138755
    -0.033289300 -2.650292500 14.042485000     0.000079164 -0.000062370  0.071200883

 POSITION                                       TOTAL-FORCE (eV/Angst)
 -----------------------------------------------------------------------------------
      2.98019      1.82165     11.79135         0.000363     -0.000051      0.000598
      1.52935     -0.52692     11.61564         0.000266     -0.000415      0.000353
      0.09747      1.99932      4.62630         0.000634      0.000243      0.000075
      2.98725      1.98682      4.80950        -0.001354      0.002090      0.001636
     -1.38917      3.08516      7.05030        -0.001600     -0.000121     -0.002194
      4.43651     -0.61541     11.58758         0.000532     -0.000430      0.000044
      1.53595      0.91103      9.51402         0.000320     -0.000269      0.000096
      4.01097      1.31153      2.49601         0.000187      0.000198     -0.000368
      1.52913     -0.53569      4.63132        -0.001822     -0.001476      0.001591
      2.79398      0.18256      7.03465        -0.001248      0.000768     -0.000854
      0.08778      1.84526     11.79208         0.000238     -0.000489     -0.000076
      0.24407     -1.25319      9.46685         0.000243     -0.000783      0.000848
      4.47096     -1.81606     13.87041        -0.001507      0.000295     -0.000057
      0.14635      3.93165      1.52597         0.000768     -0.000921      0.000807
      1.48041      2.84978      6.83672         0.000894      0.000513     -0.001565
      2.81468     -1.26457      9.46456         0.000358     -0.000391     -0.000186
     -1.36832      1.09817      9.74333         0.000584     -0.000045      0.000232
      2.90302      4.18210      1.72760         0.000284      0.001617     -0.001539
      4.43725     -0.58924      4.64242         0.003404      0.000198      0.003028
      0.23784      0.21124      7.05258        -0.001306     -0.002580     -0.001436
      4.36025      0.04430      1.35117         0.000654      0.000266     -0.000432
      2.96931      0.24298     10.66534        -0.000034      0.000074     -0.000129
      1.53129     -0.55105      8.28306        -0.000148     -0.000097     -0.000339
      4.45021     -2.31322     12.20743         0.000583      0.000053      0.000171
      4.39920      1.12596      4.17052        -0.000260     -0.000102      0.000084
      0.09681      0.26519     10.66489         0.000102     -0.000056     -0.000179
      1.75083      2.55236      2.87825        -0.000146      0.000752     -0.000102
     -1.36709      0.64899     13.68032         0.000376      0.000199     -0.000008
     -1.38851      1.18723      7.73808        -0.000210     -0.000865     -0.000124
      1.50947      2.82435      8.84466        -0.000445      0.001046     -0.000429
     -1.37325      2.83783     10.73229         0.000275      0.000255      0.000391
      2.95787      3.69769      5.82423         0.000480      0.000187      0.000634
     -1.28620      4.35950      2.72639        -0.000433      0.001475     -0.000161
      1.50733      1.14191      5.83236        -0.001348     -0.000771     -0.000108
      0.05351      3.70792      5.77925        -0.000344      0.000289     -0.000509
      1.55660      1.60214      0.01525         0.000660     -0.000656      0.000210
 -----------------------------------------------------------------------------------
    total drift:                                0.005517      0.000854     -0.001805
```

### From the stresses to their changes

With a finite basis, VASP's normal stresses carry an offset, which its energies don't, and which falls as one over the volume. It can be read from any strain that changes the volume, provided that both its cells settled and stayed in the same state. Between the two signs, Simpson's rule gives the work per volume as (σ₊ + 4σ₀ + σ₋)·ε/3, and the excess of that over the rise in energy per volume, divided by the change in relative volume, is the offset.

| strain | work (MPa) | rise in energy (MPa) | change in relative volume | offset (GPa) |
| --- | --- | --- | --- | --- |
| 1 | 22.36 | 0.19 | 0.020 | 1.109 |
| 2 | 22.40 | 0.43 | 0.020 | 1.099 |
| 3 | 22.70 | 0.20 | 0.020 | 1.125 |

Their median, 1.109 GPa, times the unstrained volume over the cell's own, is taken off every normal stress from here on. The values span 0.026 GPa. That leaves the unstrained cell with a stress of 0.030 0.027 0.047 -0.005 0.012 -0.004 GPa.

Strain 1. Less the offset, the relaxed stress is 2.550 1.022 0.770 0.067 0.040 0.001 GPa, and the opposite strain's -2.612 -1.020 -0.720 -0.085 -0.032 -0.009. Half their difference is 2.581 1.021 0.745 0.076 0.036 0.005 GPa. From the first points, with the atoms clamped, it is 3.249 1.048 0.880 0.117 0.027 -0.005 GPa. The atoms relaxed away from where the strain put them. Taking half the difference between the two signs, the root mean square and the largest shift of each element are, in mÅ: O 10.9 and 22.5; Al 9.4 and 13.3; Ca 17.6 and 21.5; Mn 11.3 and 12.1; Fe 6.8 and 9.4; Hg 4.4 and 4.4.

Strain 2. Less the offset, the relaxed stress is 1.014 2.433 0.850 -0.131 0.011 -0.028 GPa, and the opposite strain's -1.026 -2.474 -0.792 0.137 -0.009 0.020. Half their difference is 1.020 2.453 0.821 -0.134 0.010 -0.024 GPa. From the first points, with the atoms clamped, it is 1.049 3.124 0.931 -0.117 -0.011 -0.012 GPa. The atoms relaxed away from where the strain put them. Taking half the difference between the two signs, the root mean square and the largest shift of each element are, in mÅ: O 11.3 and 25.5; Al 9.5 and 14.3; Ca 11.8 and 15.3; Mn 9.3 and 10.1; Fe 8.2 and 10.6; Hg 5.8 and 5.8.

Strain 3. Less the offset, the relaxed stress is 0.744 0.813 2.498 0.008 0.062 0.040 GPa, and the opposite strain's -0.764 -0.826 -2.527 -0.042 -0.045 -0.039. Half their difference is 0.754 0.819 2.513 0.025 0.053 0.039 GPa. From the first points, with the atoms clamped, it is 0.883 0.933 3.507 0.023 0.018 -0.022 GPa. The atoms relaxed away from where the strain put them. Taking half the difference between the two signs, the root mean square and the largest shift of each element are, in mÅ: O 12.8 and 33.0; Al 8.4 and 13.3; Ca 30.1 and 38.5; Mn 13.4 and 14.9; Fe 10.6 and 15.9; Hg 35.1 and 35.1.

Strain 4. Less the offset, the relaxed stress is 0.135 -0.173 0.068 0.625 0.027 0.037 GPa, and the opposite strain's -0.088 0.220 -0.006 -0.643 -0.009 -0.047. Half their difference is 0.111 -0.196 0.037 0.634 0.018 0.042 GPa. From the first points, with the atoms clamped, it is 0.176 -0.174 0.035 1.436 -0.041 -0.012 GPa. The atoms relaxed away from where the strain put them. Taking half the difference between the two signs, the root mean square and the largest shift of each element are, in mÅ: O 18.6 and 31.1; Al 16.8 and 24.5; Ca 20.3 and 24.1; Mn 5.4 and 5.6; Fe 13.4 and 15.0; Hg 6.8 and 6.8.

Strain 5. Less the offset, the relaxed stress is 0.078 0.023 0.114 0.009 0.453 0.102 GPa, and the opposite strain's -0.036 0.004 -0.038 -0.028 -0.450 -0.114. Half their difference is 0.057 0.009 0.076 0.018 0.452 0.108 GPa. From the first points, with the atoms clamped, it is 0.041 -0.017 0.026 -0.040 1.330 0.162 GPa. The atoms relaxed away from where the strain put them. Taking half the difference between the two signs, the root mean square and the largest shift of each element are, in mÅ: O 29.4 and 48.0; Al 29.3 and 36.3; Ca 25.7 and 35.3; Mn 8.5 and 8.7; Fe 17.8 and 28.8; Hg 5.7 and 5.7.

Strain 6. Less the offset, the relaxed stress is 0.044 -0.029 0.098 0.035 0.112 0.971 GPa, and the opposite strain's 0.040 0.040 -0.012 -0.045 -0.114 -0.996. Half their difference is 0.002 -0.035 0.055 0.040 0.113 0.983 GPa. From the first points, with the atoms clamped, it is -0.007 -0.018 -0.034 -0.012 0.162 1.610 GPa. The atoms relaxed away from where the strain put them. Taking half the difference between the two signs, the root mean square and the largest shift of each element are, in mÅ: O 15.7 and 36.8; Al 13.0 and 20.8; Ca 17.7 and 19.9; Mn 10.6 and 14.2; Fe 11.6 and 13.6; Hg 21.2 and 21.2.

### Checks

The energies give a second estimate of each strain's stiffness, ε·Cε/|ε|², which owes nothing to the stresses. It can be much noisier, since the number of plane waves changes in steps with the cell, and so is only a check against gross errors. The sag is the work done on a cell, by the trapezoid rule, less its rise in energy, as a mean over the two signs. It is near zero if the response is linear, and large if the atoms or electrons fell into another state.

| strain | stiffness from the stresses (GPa) | from the energies (GPa) | mean sag (meV/atom) | largest shift of an atom (mÅ) | largest stress that the fit misses (GPa) |
| --- | --- | --- | --- | --- | --- |
| 1 | 258.1 | 264.3 | -0.022 | 23.3 | 0.004 |
| 2 | 245.3 | 250.1 | -0.017 | 27.1 | 0.003 |
| 3 | 251.3 | 253.9 | -0.010 | 44.5 | 0.004 |
| 4 | 42.3 | 43.5 | -0.010 | 32.8 | 0.002 |
| 5 | 30.1 | 32.4 | -0.018 | 50.1 | 0.002 |
| 6 | 65.6 | 66.9 | -0.011 | 37.2 | 0.002 |

To test the k-mesh, strain 1's relaxed cells were calculated again on a 5×5×2 mesh, without relaxing further. Less the offset, the stress came out, in GPa, as:

```
strain 1          2.5514 1.0240 0.7728 0.0676 0.0398 0.0002
strain 1 reversed -2.6155 -1.0220 -0.7228 -0.0845 -0.0330 -0.0089
```

Divided by the strain's smallest component, 1%, the change in half their difference moves a constant by at most 0.26 GPa.

To test the strain's size, strain 6 was repeated at half of it.

For ε₆ = 0.75%, the points were:

```
point 1
DAV:  32    -0.418499103034E+03   -0.94385E-06   -0.21263E-06 12144   0.186E-02
   1 F= -.41849910E+03 E0= -.41849910E+03  d E =-.129134E-20  mag=    -6.0000
  in kB     -11.29872   -11.20764   -11.38772    -8.01214     0.08553    -0.93074
  largest force 107.1 meV/Å
point 2
DAV:  12    -0.418502071895E+03   -0.77387E-07   -0.39457E-06 12656   0.272E-02
   1 F= -.41850207E+03 E0= -.41850207E+03  d E =-.390005E-94  mag=    -6.0000
  in kB     -11.40425   -11.13316   -11.86553    -4.47043    -0.25018    -0.44406
  largest force 21.7 meV/Å
point 3
DAV:  10    -0.418502041453E+03   -0.35152E-06   -0.10450E-05 17432   0.348E-02
   1 F= -.41850204E+03 E0= -.41850204E+03  d E =-.578938E-77  mag=    -6.0000
  in kB     -11.65840   -11.16033   -12.07571    -4.61733    -0.20309    -0.52307
  largest force 29.8 meV/Å
point 4
DAV:  11    -0.418502208358E+03    0.85438E-06   -0.28493E-06 11024   0.273E-02
   1 F= -.41850221E+03 E0= -.41850221E+03  d E =-.103742E-61  mag=    -6.0000
  in kB     -11.53938   -11.07641   -11.70798    -4.88951    -0.27893    -0.62164
  largest force 10.7 meV/Å
point 5
DAV:  14    -0.418502181284E+03   -0.98487E-07   -0.16276E-06  9616   0.182E-02
   1 F= -.41850218E+03 E0= -.41850218E+03  d E =-.113337E-46  mag=    -6.0000
  in kB     -11.32126   -11.12429   -11.78519    -4.74509    -0.09796    -0.44484
  largest force 15.7 meV/Å
point 6
DAV:  14    -0.418502217404E+03   -0.19693E-06   -0.82470E-07  9136   0.140E-02
   1 F= -.41850222E+03 E0= -.41850222E+03  d E =-.142432E-35  mag=    -6.0000
  in kB     -11.53684   -11.19197   -11.90098    -4.81615    -0.20702    -0.52224
  largest force 11.7 meV/Å
point 7
DAV:  14    -0.418502200485E+03    0.24214E-07   -0.79717E-07  9424   0.139E-02
   1 F= -.41850220E+03 E0= -.41850220E+03  d E =-.104620E-28  mag=    -6.0000
  in kB     -11.51064   -11.04963   -11.86221    -4.75719    -0.23375    -0.60624
  largest force 16.7 meV/Å
point 8
DAV:  14    -0.418502217796E+03    0.24447E-07   -0.76331E-07  9208   0.132E-02
   1 F= -.41850222E+03 E0= -.41850222E+03  d E =-.360169E-24  mag=    -6.0000
  in kB     -11.39129   -11.08458   -11.73494    -4.80802    -0.16344    -0.48242
  largest force 14.0 meV/Å
point 9
DAV:  14    -0.418502227333E+03   -0.93700E-07   -0.73082E-07  8816   0.122E-02
   1 F= -.41850223E+03 E0= -.41850223E+03  d E =-.131696E-21  mag=    -6.0000
  in kB     -11.46627   -11.15011   -11.86402    -4.82803    -0.16928    -0.60337
  largest force 10.1 meV/Å
point 10
DAV:  14    -0.418502174198E+03   -0.57858E-07   -0.99157E-07  9160   0.147E-02
   1 F= -.41850217E+03 E0= -.41850217E+03  d E =-.503110E-20  mag=    -6.0000
  in kB     -11.63770   -11.14775   -11.94820    -4.71226    -0.27585    -0.46584
  largest force 13.2 meV/Å
point 11
DAV:  14    -0.418502237385E+03    0.51674E-07   -0.94378E-07  8808   0.130E-02
   1 F= -.41850224E+03 E0= -.41850224E+03  d E =-.340486E-19  mag=    -6.0000
  in kB     -11.45035   -11.07222   -11.77088    -4.82596    -0.19769    -0.55912
  largest force 10.3 meV/Å
point 12
DAV:  14    -0.418502234876E+03   -0.63483E-07   -0.48518E-07  8256   0.102E-02
   1 F= -.41850223E+03 E0= -.41850223E+03  d E =-.127499E-18  mag=    -6.0000
  in kB     -11.50126   -11.09746   -11.82829    -4.78652    -0.22847    -0.49544
  largest force 9.2 meV/Å
point 13
DAV:  14    -0.418502221975E+03   -0.12546E-06   -0.38275E-07  8656   0.998E-03
   1 F= -.41850222E+03 E0= -.41850222E+03  d E =-.324354E-18  mag=    -6.0000
  in kB     -11.51337   -11.14361   -11.86622    -4.76057    -0.23436    -0.50434
  largest force 8.8 meV/Å
point 14
DAV:  14    -0.418502232944E+03   -0.20249E-07   -0.56497E-07  8720   0.114E-02
   1 F= -.41850223E+03 E0= -.41850223E+03  d E =-.381978E-18  mag=    -6.0000
  in kB     -11.46791   -11.07465   -11.77373    -4.83885    -0.20086    -0.54912
  largest force 7.0 meV/Å
point 15
DAV:  14    -0.418502239951E+03   -0.21879E-07   -0.56300E-07  8640   0.122E-02
   1 F= -.41850224E+03 E0= -.41850224E+03  d E =-.475702E-18  mag=    -6.0000
  in kB     -11.48310   -11.10931   -11.77189    -4.80935    -0.21338    -0.54827
  largest force 10.7 meV/Å
point 16
DAV:  14    -0.418502222409E+03   -0.69595E-07   -0.51531E-07  8664   0.989E-03
   1 F= -.41850222E+03 E0= -.41850222E+03  d E =-.793111E-18  mag=    -6.0000
  in kB     -11.49095   -11.12394   -11.88600    -4.78353    -0.22706    -0.47626
  largest force 8.9 meV/Å
point 17
DAV:  14    -0.418502239385E+03    0.25895E-07   -0.36033E-07  8584   0.925E-03
   1 F= -.41850224E+03 E0= -.41850224E+03  d E =-.557595E-18  mag=    -6.0000
  in kB     -11.48451   -11.09972   -11.76886    -4.83393    -0.20530    -0.55897
  largest force 5.8 meV/Å
point 18
DAV:  31    -0.418502240852E+03   -0.10690E-05   -0.12585E-05 17560   0.254E-02
   1 F= -.41850224E+03 E0= -.41850224E+03  d E =-.514667E-19  mag=    -6.0000
  in kB     -11.47398   -11.09703   -11.78754    -4.83478    -0.20571    -0.55784
  largest force 2.6 meV/Å
point 19
DAV:  14    -0.418502240042E+03    0.13242E-07   -0.22087E-07  9856   0.641E-03
   1 F= -.41850224E+03 E0= -.41850224E+03  d E =-.101502E-85  mag=    -6.0000
  in kB     -11.49548   -11.11182   -11.78709    -4.82926    -0.20525    -0.55882
  largest force 2.5 meV/Å
```

For ε₆ = −0.75%, the points were:

```
point 1
DAV:  32    -0.418498615751E+03   -0.68082E-06   -0.22074E-06 12456   0.187E-02
   1 F= -.41849862E+03 E0= -.41849862E+03  d E =-.377749E-21  mag=    -6.0000
  in kB     -11.35303   -11.36956   -11.72186     8.08346    -0.03118     0.68788
  largest force 107.1 meV/Å
point 2
DAV:  11    -0.418501526991E+03    0.98688E-06   -0.79335E-06 15792   0.351E-02
   1 F= -.41850153E+03 E0= -.41850153E+03  d E =-.524346E-16  mag=    -6.0000
  in kB     -11.32901   -11.49666   -11.19442     4.75578     0.24213     0.57442
  largest force 12.3 meV/Å
point 3
DAV:  10    -0.418501447677E+03   -0.14258E-05   -0.99653E-06 17360   0.343E-02
   1 F= -.41850145E+03 E0= -.41850145E+03  d E =-.861083E-95  mag=    -6.0000
  in kB     -11.53363   -11.46253   -11.31490     4.92832     0.21183     0.58199
  largest force 19.0 meV/Å
point 4
DAV:  10    -0.418501567773E+03   -0.51376E-07   -0.83474E-06 16632   0.264E-02
   1 F= -.41850157E+03 E0= -.41850157E+03  d E =-.173382E-76  mag=    -6.0000
  in kB     -11.31732   -11.44042   -11.16339     5.08482     0.25793     0.63908
  largest force 13.1 meV/Å
point 5
DAV:  14    -0.418501550465E+03    0.15469E-07   -0.10600E-06  9800   0.156E-02
   1 F= -.41850155E+03 E0= -.41850155E+03  d E =-.182131E-56  mag=    -6.0000
  in kB     -11.44159   -11.47489   -11.20535     4.89743     0.18088     0.52481
  largest force 11.0 meV/Å
point 6
DAV:  14    -0.418501595747E+03   -0.18466E-07   -0.99743E-07  9568   0.146E-02
   1 F= -.41850160E+03 E0= -.41850160E+03  d E =-.719766E-40  mag=    -6.0000
  in kB     -11.44545   -11.46732   -11.28774     4.97965     0.25885     0.55296
  largest force 9.6 meV/Å
point 7
DAV:  14    -0.418501587959E+03    0.51572E-07   -0.11190E-06  9040   0.148E-02
   1 F= -.41850159E+03 E0= -.41850159E+03  d E =-.199796E-30  mag=    -6.0000
  in kB     -11.40741   -11.44623   -11.16116     5.00981     0.17242     0.63288
  largest force 9.3 meV/Å
point 8
DAV:  14    -0.418501581778E+03   -0.40214E-07   -0.10103E-06  9288   0.159E-02
   1 F= -.41850158E+03 E0= -.41850158E+03  d E =-.367242E-29  mag=    -6.0000
  in kB     -11.37519   -11.45036   -11.23833     4.90611     0.25589     0.53035
  largest force 10.0 meV/Å
point 9
DAV:  14    -0.418501603216E+03   -0.18081E-07   -0.75537E-07  9200   0.143E-02
   1 F= -.41850160E+03 E0= -.41850160E+03  d E =-.663831E-28  mag=    -6.0000
  in kB     -11.48239   -11.49090   -11.28512     5.00183     0.19844     0.56693
  largest force 10.2 meV/Å
point 10
DAV:  14    -0.418501607260E+03   -0.50190E-07   -0.60300E-07  8664   0.115E-02
   1 F= -.41850161E+03 E0= -.41850161E+03  d E =-.565187E-27  mag=    -6.0000
  in kB     -11.42196   -11.49549   -11.24051     4.95768     0.23966     0.58698
  largest force 10.3 meV/Å
point 11
DAV:  14    -0.418501609128E+03    0.20242E-07   -0.40229E-07  8576   0.101E-02
   1 F= -.41850161E+03 E0= -.41850161E+03  d E =-.945439E-26  mag=    -6.0000
  in kB     -11.41623   -11.42167   -11.24056     4.97093     0.20652     0.54331
  largest force 9.2 meV/Å
point 12
DAV:  14    -0.418501596158E+03   -0.12488E-06   -0.58904E-07  8768   0.118E-02
   1 F= -.41850160E+03 E0= -.41850160E+03  d E =-.110383E-24  mag=    -6.0000
  in kB     -11.46038   -11.50448   -11.29955     5.00150     0.20474     0.59023
  largest force 7.3 meV/Å
point 13
DAV:  14    -0.418501605843E+03   -0.18270E-07   -0.53519E-07  8592   0.109E-02
   1 F= -.41850161E+03 E0= -.41850161E+03  d E =-.694830E-24  mag=    -6.0000
  in kB     -11.41417   -11.45276   -11.24380     4.98194     0.22328     0.57682
  largest force 7.2 meV/Å
point 14
DAV:  32    -0.418501608339E+03   -0.50425E-06   -0.17873E-06 12168   0.172E-02
   1 F= -.41850161E+03 E0= -.41850161E+03  d E =-.341050E-98  mag=    -6.0000
  in kB     -11.44778   -11.49372   -11.30198     4.97383     0.21946     0.58010
  largest force 2.6 meV/Å
point 15
DAV:  14    -0.418501606743E+03    0.19667E-07   -0.16531E-07  9888   0.545E-03
   1 F= -.41850161E+03 E0= -.41850161E+03  d E =-.342964E-71  mag=    -6.0000
  in kB     -11.43559   -11.47691   -11.26897     4.98381     0.22016     0.57817
  largest force 2.9 meV/Å
```

Less the offset, the relaxed stress is 0.041 0.002 0.070 0.021 0.056 0.483 GPa, and the opposite strain's 0.035 0.039 0.018 -0.022 -0.058 -0.498. Half their difference is 0.003 -0.018 0.026 0.021 0.057 0.491 GPa. Doubled, that is 0.006 -0.037 0.052 0.043 0.114 0.981 GPa, against the whole strain's 0.002 -0.035 0.055 0.040 0.113 0.983. The difference has a part of 0.0004 GPa that is common to the three normal stresses, and at most 0.0042 GPa besides. The first is read as noise in the pressure, which any strain would have, and over a normal strain of 1% it is 0.04 GPa in a constant. The second holds noise as well as any curvature, and over the whole strain's smallest component, 1.5%, it is 0.28 GPa.

### The tensor

A least-squares fit of a tensor with the crystal's symmetry to all these stresses has 15 to spare. It leaves at most 0.43 GPa unexplained in a constant, and a standard deviation of 0.23 GPa. With the atoms relaxed it is, in GPa:

```
   258.1    102.1     74.9      7.5      3.8      0.2
   102.1    245.3     82.0    -13.2      0.7     -2.3
    74.9     82.0    251.3      2.5      5.2      3.7
     7.5    -13.2      2.5     42.3      1.2      2.7
     3.8      0.7      5.2      1.2     30.1      7.4
     0.2     -2.3      3.7      2.7      7.4     65.6
```

With the atoms clamped it is:

```
   324.9    104.8     88.2     11.7      2.7     -0.5
   104.8    312.4     93.2    -11.6     -1.1     -1.2
    88.2     93.2    350.7      2.3      1.8     -2.3
    11.7    -11.6      2.3     95.7     -2.7     -0.8
     2.7     -1.1      1.8     -2.7     88.7     10.8
    -0.5     -1.2     -2.3     -0.8     10.8    107.3
```

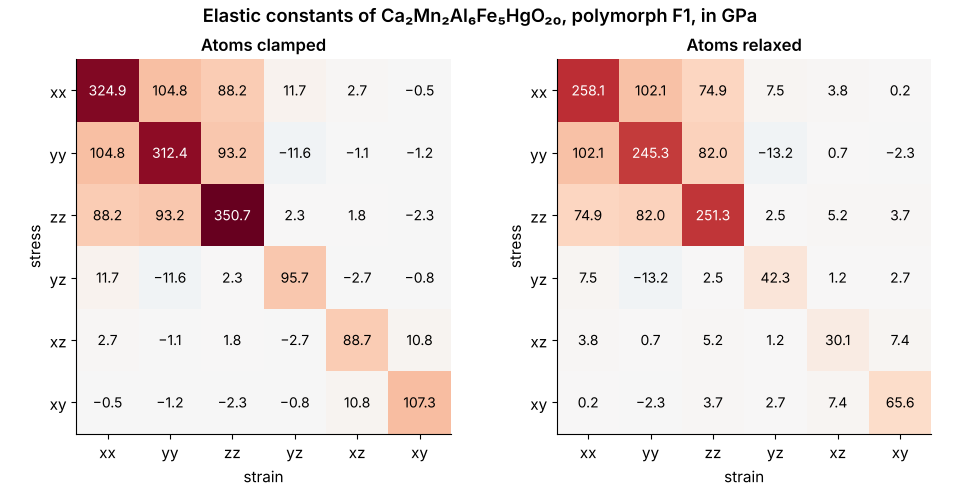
The elastic constants of polymorph F1 in GPa, with the atoms carried along by the strain (left) and after they relax (right). The atoms' own relaxation lowers the six diagonal constants by 21 to 66%.

The error bar of a constant is taken as the root of the summed squares of the fit's scatter, the change with the mesh and the change with the size of the strain, which is √(0.23² + 0.26² + 0.28²) = 0.45 GPa. A constant with an index of 1, 2 or 3 also has the noise in the pressure, which makes √(0.45² + 0.04²) = 0.45 GPa. It covers those alone, as far as the runs here test them. It leaves out the cutoff, the Fourier grids, the limit on forces, the stress left in the unstrained cell, the functional's error and the effect of temperature.

A crystal is mechanically stable if every strain costs energy, which needs all six eigenvalues to be positive in Kelvin's form, where each shear's row and column is multiplied by √2. They are 57.0, 77.5, 132.2, 156.1, 182.8 and 425.0 GPa. It is mechanically stable, since the tensor's least eigenvalue is 57.0 GPa, for a strain in the proportions ε₅ = 1, ε₆ = −0.19. This tests uniform strains only. The atoms relax within each strained cell's own size and symmetry, so an unstable vibration need not show.

In 2 of the 15 cells the relaxation stopped above the limit on forces, at up to 10 meV/Å.

### A polycrystal's moduli

The compliance is the tensor's inverse. In 1/TPa it is:

```
    4.88    -1.82    -0.84    -1.38    -0.38     0.07
   -1.82     5.36    -1.23     2.05     0.19     0.16
   -0.84    -1.23     4.65    -0.48    -0.59    -0.22
   -1.38     2.05    -0.48    24.65    -0.57    -0.86
   -0.38     0.19    -0.59    -0.57    34.29    -3.79
    0.07     0.16    -0.22    -0.86    -3.79    15.73
```

Voigt's bound gives every grain the same strain. With A = C₁₁ + C₂₂ + C₃₃ = 754.7, B = C₁₂ + C₁₃ + C₂₃ = 259.0 and D = C₄₄ + C₅₅ + C₆₆ = 137.9 GPa, the bulk modulus is (A + 2B)/9 = 141.4 GPa and the shear modulus (A − B + 3D)/15 = 60.6 GPa. Reuss's bound gives every grain the same stress. The same sums of the compliance are A′ = 14.89, B′ = -3.90 and D′ = 74.67 per TPa, so the bulk modulus is 1/(A′ + 2B′) = 140.8 GPa and the shear modulus 15/(4A′ − 4B′ + 3D′) = 50.1 GPa.

Hill's means of the two bounds are K = 141.1 GPa and G = 55.4 GPa. Young's modulus is then 9KG/(3K + G) = 146.9 GPa, and Poisson's ratio (3K − 2G)/(6K + 2G) = 0.326. The universal index of anisotropy comes from the ratios of the bounds, as 5 × 60.636/50.138 + 141.416/140.781 − 6 = 1.05, where an isotropic solid has 0.

Pugh's ratio K/G is 2.55. The larger it is, the more easily the crystal shears for its resistance to compression.

### How it depends on direction

Written with four indices, C_ijkl is the entry of Voigt's matrix, and S_ijkl is that of the compliance above, halved for each of its two pairs of indices that is a shear. Along a unit vector n, Young's modulus is 1/(S_ijkl n_i n_j n_k n_l), and the linear compressibility, by which a pressure shortens that direction, is S_ijkk n_i n_j. The shear modulus and Poisson's ratio also depend on a second direction at right angles, so the table has their ranges. The squares of the three sound speeds are the eigenvalues of C_ijkl n_j n_l over the density. The directions are those of the conventional cell.

| direction | Young's modulus (GPa) | linear compressibility (1/TPa) | shear modulus (GPa) | Poisson's ratio | sound speeds (km/s) |
| --- | --- | --- | --- | --- | --- |
| [1 0 0] | 204.7 | 2.22 | 28.5 to 66.7 | 0.10 to 0.45 | 2.49, 3.81, 7.48 |
| [0 1 0] | 183.0 | 2.28 | 35.6 to 72.2 | 0.06 to 0.52 | 2.81, 3.97, 7.28 |
| [0 0 1] | 191.3 | 2.54 | 28.5 to 47.0 | 0.12 to 0.40 | 2.49, 3.35, 7.29 |
| [1 1 0] | 175.3 | 2.28 | 35.9 to 76.9 | 0.12 to 0.48 | 2.82, 4.09, 7.19 |
| [1 −1 0] | 189.6 | 2.24 | 30.9 to 70.2 | 0.15 to 0.43 | 2.64, 3.99, 7.34 |
| [1 0 1] | 129.5 | 2.22 | 42.1 to 51.0 | 0.25 to 0.46 | 3.39, 3.52, 7.02 |
| [1 0 −1] | 119.1 | 2.76 | 41.8 to 48.6 | 0.24 to 0.44 | 3.27, 3.44, 6.87 |
| [0 1 1] | 168.0 | 2.74 | 33.3 to 41.9 | 0.14 to 0.40 | 2.77, 3.15, 7.19 |
| [0 1 −1] | 136.2 | 2.31 | 32.5 to 75.3 | 0.13 to 0.56 | 2.84, 4.14, 6.93 |
| [1 1 1] | 185.8 | 2.44 | 32.4 to 43.3 | 0.09 to 0.45 | 2.74, 3.24, 7.30 |
| [1 1 −1] | 131.8 | 2.55 | 32.4 to 72.0 | 0.13 to 0.53 | 2.81, 4.06, 6.87 |
| [1 −1 1] | 102.4 | 2.10 | 49.9 to 81.8 | 0.23 to 0.55 | 3.63, 4.27, 6.61 |
| [1 −1 −1] | 105.3 | 2.84 | 39.5 to 71.2 | 0.10 to 0.61 | 2.99, 4.12, 6.61 |

Over all directions, given as Cartesian unit vectors, Young's modulus runs from 86.9 GPa along (0.69, 0.24, -0.68) to 216.5 GPa along (0.03, 0.04, 1.00), and the linear compressibility runs from 1.96 per TPa along (0.82, -0.16, 0.55) to 2.84 per TPa along (-0.53, 0.15, 0.84). The shear modulus runs from 28.5 to 89.7 GPa, and Poisson's ratio from 0.03 to 0.71.

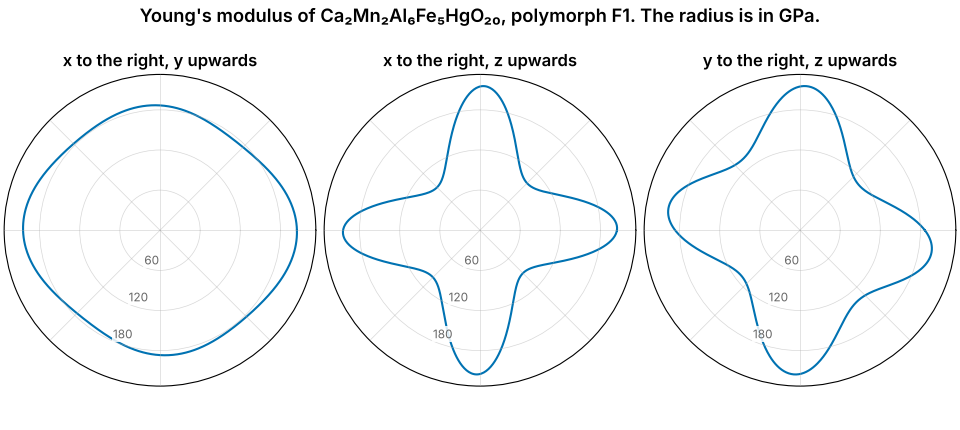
Young's modulus of polymorph F1 along each direction in the three Cartesian planes. An isotropic solid would give three equal circles. Over all directions, in these planes or not, it runs from 86.9 to 216.5 GPa.

### Sound and the Debye temperature

With the standard atomic masses, the cell's 1151.72 u in 414.44 Å³ make a density ρ of 4.615 g/cm³. In a polycrystal the longitudinal speed is √((K + 4G/3)/ρ) = 6.825 km/s and the transverse √(G/ρ) = 3.464 km/s. With these as v_l and v_t, Debye's mean speed is v = [(2/v_t³ + 1/v_l³)/3]^(−1/3) = 3.883 km/s. Averaging the single crystal's own 1/v³ over directions gives 3.831 km/s instead. With 36 atoms in the cell, Debye's wave number is k_D = (6π² N/V)^(1/3) = 1.7262 per Å, and the Debye temperature is ħ k_D v/k_B = 512 K. It governs the lattice's heat capacity at low temperatures, and ignores the optical branches.

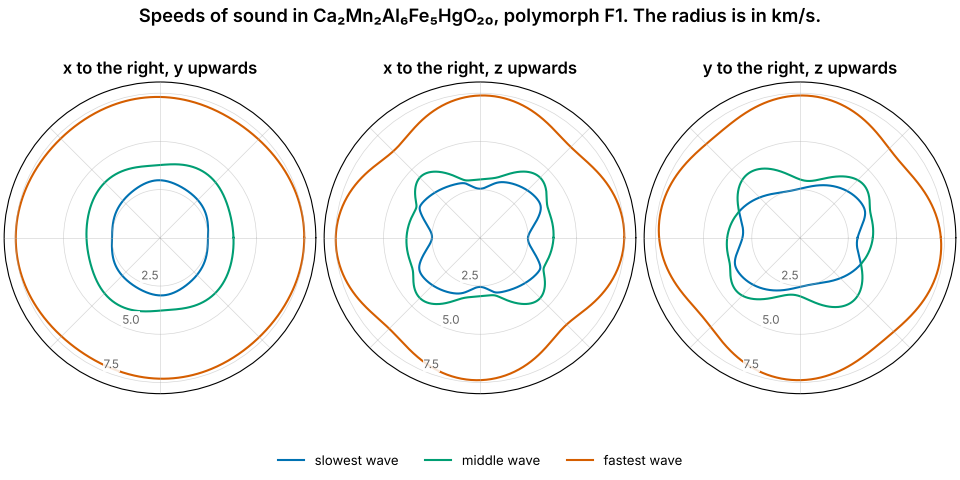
The phase speeds of the three sound waves of polymorph F1 along each direction in the three Cartesian planes. In these planes the slowest falls to 2.49 km/s, and the fastest reaches 7.48 km/s.

For error bars, the working above was repeated on 1,000 tensors. In each, every independent constant was shifted by a Gaussian draw with a standard deviation of 0.45 GPa. The noise in the pressure, 0.04 GPa, was drawn once for all the constants whose indices are both at most 3, and separately for each that has one such index. Half the range that holds the middle 68% of the results gives K = 141.1 ± 0.2 GPa, G = 55.4 ± 0.2 GPa, a Young's modulus of 146.9 ± 0.5 GPa, a Poisson's ratio of 0.326 ± 0.001, a longitudinal speed of 6.82 ± 0.01 km/s, a transverse speed of 3.46 ± 0.01 km/s and a Debye temperature of 512 ± 1 K. These leave out the uncertainty of Hill's mean itself, which the bounds put within ±0.3 GPa for K and ±5.2 GPa for G.

### Films

A film that is held to a substrate has an equal strain e in its plane and no stress on its faces. Its energy per volume is M e², where M is the plane's biaxial modulus, and its strain along the normal is proportional to e. The tensor gives these for the low-index planes:

| plane | biaxial modulus (GPa) | normal strain over e | energy at a misfit of 2% (meV/atom) |
| --- | --- | --- | --- |
| (1 0 0) | 254.3 | -0.75 | 7.3 |
| (0 1 0) | 226.4 | -0.93 | 6.5 |
| (0 0 1) | 304.0 | -0.63 | 8.7 |
| (1 1 0) | 233.2 | -0.87 | 6.7 |
| (1 0 1) | 222.8 | -0.91 | 6.4 |
| (1 0 −1) | 204.4 | -1.04 | 5.9 |
| (1 −1 0) | 262.6 | -0.74 | 7.5 |
| (0 1 1) | 190.9 | -1.12 | 5.5 |
| (0 1 −1) | 265.7 | -0.72 | 7.6 |
| (1 1 1) | 212.8 | -0.98 | 6.1 |
| (1 1 −1) | 244.5 | -0.81 | 7.0 |
| (1 −1 1) | 200.8 | -0.99 | 5.8 |
| (1 −1 −1) | 222.5 | -0.99 | 6.4 |

### How far to trust it

These are the constants of a perfect crystal at 0 K without vibrations. Warming usually softens a crystal, and pores soften a polycrystal much more. No error bar here covers the functional's own error. The cell has no centre of inversion, so a strain may polarise it. These constants are at zero electric field, and the sound speeds leave out the stiffening that such a polarisation would bring.

## Ideal strength of Ca2Mn2Al6Fe5HgO20, polymorph F1

The ideal strength is the highest stress that a perfect crystal bears before it gives way. A real one fails at its flaws far sooner, but the ideal strength sets the limit, and shows which bonds go first and whether shear or tension is the easier way to fail.

This polymorph has several orderings, and the values are for one of them: F1-2, 36 atoms in P1, standing for 95% of the weight at 300 K.

The settings and the unstrained structure are those of the elastic constants: VASP with plane waves up to 600 eV and r²SCAN+rVV10 with a Hubbard U of 2.9 eV on Fe's d shell (fitted to half of HSE06's gap) and 2.9 eV on Mn's d shell (fitted to half of HSE06's gap), in a cell of 36 atoms with a 4×4×2 k-mesh. There is no spin–orbit coupling. The spins are in the lowest collinear order that fits this cell. A larger cell may hold a lower one. A load is applied in steps, each to the last one's relaxed cell. One strain is imposed, and the other five and the atoms relax until those stresses match the unstrained cell's, to forces under 10 meV/Å, or 20 after eight points. A relaxation starts from a guess in the open learned potential PET-OMat, where that stays near the start. That guess could break a bond too soon, so where the stress falls by over 3% straight after its highest, the step is done again without it. A load ends once its stress has fallen by about 2% from its highest, or after twelve steps, or at a step that doesn't settle. So only the first peak is found, which may be a slip or a change of structure rather than a fracture. The first pull is across the most widely spaced planes. The shear slides the most widely spaced planes along their shortest repeat, in one sense only. The cell keeps whatever symmetry the load leaves it, so a weaker way of failing that breaks that symmetry, or needs a larger cell, would be missed. The numbers of k-points and of points in the Fourier grids stay as they were, so along a stretch the k-mesh gets finer and the grids coarser.

For each point the listings have VASP's last cycle, its energy in eV and its stress, and then the largest force. The stress is in kbar, in the order xx, yy, zz, xy, yz, zx, and is positive in compression. In the tables it is multiplied by −0.1 and resolved on the load. It is the true stress, and the strain is the engineering one. Normal stresses first have the finite basis's offset taken off, which is 1.109 GPa, with tension positive, times the unstrained volume over the cell's own. The unstrained cell keeps a stress of 0.030 0.027 0.047 -0.005 0.012 -0.004 GPa, with tension positive and in the order xx, yy, zz, yz, xz, xy. Indices are the conventional cell's, and Cartesian directions refer to the frame that has x along a and y in the plane of a and b. The unstrained cell's last point was:

```
DAV:  14    -0.418507107182E+03   -0.15541E-07   -0.16203E-07  8368   0.640E-03
   1 F= -.41850711E+03 E0= -.41850711E+03  d E =-.306098E-22  mag=    -6.0000
  in kB     -11.38360   -11.35788   -11.55349     0.03718     0.04716    -0.12497
```

Gaps are followed on the k-mesh alone, whose points are in the calculated cell's reciprocal vectors, so the true one may be smaller.

The levels, in eV, are:

```
on the mesh  k = 0.5000 0.2500 0.5000  spin 2  highest filled 5.7892  lowest empty 9.0937
on the mesh  k = 0.0000 0.0000 0.5000  spin 1  highest filled 5.6989  lowest empty 6.9639
```

The gap is 6.9639 − 5.7892 = 1.1747 eV.

### The pull across (0 0 1)

In Cartesian axes the pull is along (0.00, 0.00, 1.00). Each step adds a strain of 4% to the last cell.

Step 1:

```
point 1
DAV:  32    -0.418054359551E+03   -0.13268E-06   -0.66165E-06 14888   0.199E-02
   1 F= -.41805436E+03 E0= -.41805436E+03  d E =-.268877E-16  mag=    -6.0000
  in kB     -12.94082   -11.53227   -84.07323     0.18433     1.24168     0.97477
  largest force 231.1 meV/Å
point 2
DAV:  21    -0.418082322439E+03   -0.12372E-05   -0.14652E-05 16592   0.233E-02
   1 F= -.41808232E+03 E0= -.41808232E+03  d E =-.803332E-51  mag=    -6.0000
  in kB     -10.60149   -10.70169   -86.01046     0.10390     0.71640     0.47258
  largest force 148.6 meV/Å
point 3
DAV:  20    -0.418092655899E+03   -0.34221E-06   -0.11776E-06 10776   0.138E-02
   1 F= -.41809266E+03 E0= -.41809266E+03  d E =-.127046E-30  mag=    -6.0000
  in kB     -10.59327   -10.73302   -87.11103     0.42330     0.40547     0.15650
  largest force 64.0 meV/Å
point 4
DAV:  13    -0.418096054915E+03    0.82095E-06   -0.85645E-06 16200   0.330E-02
   1 F= -.41809605E+03 E0= -.41809605E+03  d E =-.201410E-26  mag=    -6.0000
  in kB     -11.33037   -11.23740   -87.60608     0.02952     0.00483    -0.55881
  largest force 26.9 meV/Å
point 5
DAV:  12    -0.418095978548E+03   -0.73991E-06   -0.14261E-05 19736   0.409E-02
   1 F= -.41809598E+03 E0= -.41809598E+03  d E =-.164825E-21  mag=    -6.0000
  in kB     -11.22122   -11.24203   -88.65871     0.17697    -0.00039    -0.49904
  largest force 18.3 meV/Å
point 6
DAV:  10    -0.418096498948E+03   -0.69898E-06   -0.80070E-06 15656   0.353E-02
   1 F= -.41809650E+03 E0= -.41809650E+03  d E =-.117622E-19  mag=    -6.0000
  in kB     -11.15241   -11.12962   -88.09504     0.04305     0.04079    -0.51775
  largest force 10.5 meV/Å
point 7
DAV:   9    -0.418096262638E+03    0.45319E-06   -0.16108E-05 18864   0.446E-02
   1 F= -.41809626E+03 E0= -.41809626E+03  d E =-.331576E-17  mag=    -6.0000
  in kB     -11.13873   -11.05359   -88.20694    -0.00822     0.18074    -0.49986
  largest force 14.4 meV/Å
point 8
DAV:  10    -0.418096451405E+03    0.24005E-06   -0.34255E-06 12224   0.270E-02
   1 F= -.41809645E+03 E0= -.41809645E+03  d E =-.288316E-15  mag=    -6.0000
  in kB     -11.12753   -11.08224   -88.17428     0.04081     0.14275    -0.45659
  largest force 26.1 meV/Å
point 9
DAV:   8    -0.418096412001E+03   -0.74996E-06   -0.13751E-05 19312   0.455E-02
   1 F= -.41809641E+03 E0= -.41809641E+03  d E =-.241081E-13  mag=    -6.0000
  in kB     -11.02378   -11.01106   -88.19746     0.06761     0.26119    -0.40839
  largest force 13.4 meV/Å
```

The last point's cell, positions and forces are:

```
  volume of cell :      424.23
      direct lattice vectors                 reciprocal lattice vectors
     5.769747635 -0.016636889 -0.041170481     0.173739224  0.098547670  0.019235933
    -2.863568135  5.042765812  0.029179118     0.000826263  0.198567345  0.035554300
    -0.133987599 -2.613821752 14.601056716     0.000488240 -0.000118948  0.068471380

 POSITION                                       TOTAL-FORCE (eV/Angst)
 -----------------------------------------------------------------------------------
      2.94291      1.81463     12.21472        -0.001008      0.003039      0.001878
      1.49072     -0.52687     11.98564        -0.000222      0.006335      0.005401
      0.05036      1.97653      4.83875         0.004111      0.001658     -0.002961
      2.92108      1.97819      5.01406        -0.004399     -0.000191     -0.000041
     -1.40156      3.03077      7.35403        -0.000508      0.003023     -0.002139
      4.38486     -0.60366     12.00126         0.001424     -0.000001      0.004495
      1.48494      0.90989      9.86433        -0.000830      0.001499      0.006774
      3.88146      1.34816      2.63250         0.001969      0.002188     -0.006153
      1.46425     -0.53883      4.84674         0.002746      0.004067      0.000979
      2.73229      0.18714      7.31490         0.000528      0.003465      0.000047
      0.05980      1.81529     12.22223         0.002196      0.000384      0.006020
      0.19357     -1.24902      9.80767         0.000125      0.001628      0.005772
      4.31630     -1.82120     14.38751         0.000916     -0.007083     -0.006655
      0.08391      3.95955      1.59912         0.003644      0.000457     -0.003748
      1.45172      2.82065      7.09405         0.001473      0.003892     -0.001210
      2.75720     -1.25792      9.80366        -0.000314      0.000931      0.006191
     -1.40308      1.06033     10.13940        -0.000995     -0.001282      0.005032
      2.82412      4.27904      1.97263        -0.004115      0.006638     -0.004842
      4.34346     -0.56527      4.84597        -0.003110     -0.003548     -0.001441
      0.19047      0.20981      7.33359         0.001520      0.002797     -0.002237
      4.25931      0.13953      1.40580         0.006920     -0.006750      0.004071
      2.91290      0.24044     11.03494        -0.001308      0.001448     -0.006641
      1.47837     -0.54577      8.59108         0.000291      0.004719     -0.006850
      4.36536     -2.27842     12.67859        -0.001642      0.000487      0.003007
      4.31881      1.13507      4.31689        -0.001719      0.000088      0.007588
      0.06552      0.24797     11.04127         0.000232      0.001729     -0.006323
      1.71000      2.60189      3.06072         0.002511      0.000577      0.008307
     -1.30808      0.71580     14.04717         0.001070      0.004365      0.001856
     -1.42264      1.15046      8.10062        -0.000003     -0.004771     -0.008106
      1.48395      2.79748      9.11836        -0.002640     -0.007239     -0.001423
     -1.39083      2.79679     11.12099         0.001428     -0.002119     -0.013209
      2.91632      3.67290      6.06347        -0.000336     -0.007102      0.002013
     -1.28463      4.32753      2.90949        -0.004464      0.006237      0.001649
      1.45511      1.12765      6.06547        -0.004030     -0.012275      0.002234
      0.02061      3.66421      6.03660        -0.003016     -0.011190      0.003662
      1.48265     -0.88342     14.58330         0.001557      0.001898     -0.002994
 -----------------------------------------------------------------------------------
    total drift:                               -0.027230     -0.008822      0.016013
```

The levels, in eV, are:

```
on the mesh  k = 0.0000 0.0000 0.0000  spin 1  highest filled 5.4967  lowest empty 6.7554
on the mesh  k = 0.0000 0.0000 0.5000  spin 1  highest filled 5.4967  lowest empty 6.7552
```

The gap is 6.7552 − 5.4967 = 1.2585 eV.

Step 2:

```
point 1
DAV:  33    -0.416864537062E+03   -0.28427E-07   -0.33887E-06 13440   0.203E-02
   1 F= -.41686454E+03 E0= -.41686454E+03  d E =-.120347E-39  mag=    -6.0000
  in kB      -9.83724    -9.29057  -148.40030    -0.05423     0.21204    -2.32645
  largest force 194.1 meV/Å
point 2
DAV:  21    -0.416903495664E+03   -0.73997E-06   -0.49855E-06 13088   0.195E-02
   1 F= -.41690350E+03 E0= -.41690350E+03  d E =-.739572E-12  mag=    -6.0000
  in kB     -11.88969   -10.28318  -144.67638     0.03905    -0.06884    -1.41819
  largest force 105.5 meV/Å
point 3
DAV:  21    -0.416921653880E+03   -0.77530E-06   -0.63748E-06 13040   0.182E-02
   1 F= -.41692165E+03 E0= -.41692165E+03  d E =-.471214E-64  mag=    -6.0000
  in kB     -11.99061   -10.55845  -143.72991    -0.24766     0.92230    -1.11750
  largest force 140.9 meV/Å
point 4
DAV:  16    -0.416936188956E+03   -0.93998E-06   -0.13633E-05 14928   0.332E-02
   1 F= -.41693619E+03 E0= -.41693619E+03  d E =-.470499E-51  mag=    -6.0000
  in kB     -11.57512   -10.54334  -144.43262     0.32796     0.56987     1.71959
  largest force 105.6 meV/Å
point 5
DAV:  15    -0.416942919546E+03    0.22152E-06   -0.60544E-06 13096   0.290E-02
   1 F= -.41694292E+03 E0= -.41694292E+03  d E =-.766341E-45  mag=    -6.0000
  in kB     -10.84043   -10.80319  -147.81517    -0.00264    -0.07357     1.41573
  largest force 84.0 meV/Å
point 6
DAV:  12    -0.416944248301E+03    0.40860E-06   -0.17376E-05 19624   0.461E-02
   1 F= -.41694425E+03 E0= -.41694425E+03  d E =-.254811E-39  mag=    -6.0000
  in kB     -10.49801   -11.21160  -149.37236    -0.29973    -0.07099     0.98975
  largest force 74.2 meV/Å
point 7
DAV:  13    -0.416945950412E+03   -0.14583E-05   -0.68098E-06 14424   0.290E-02
   1 F= -.41694595E+03 E0= -.41694595E+03  d E =-.166431E-42  mag=    -6.0000
  in kB     -11.04839   -10.79515  -149.66269    -0.04393     0.02109     1.45934
  largest force 32.7 meV/Å
point 8
DAV:  11    -0.416945998253E+03   -0.96996E-07   -0.89973E-06 16408   0.346E-02
   1 F= -.41694600E+03 E0= -.41694600E+03  d E =-.550971E-38  mag=    -6.0000
  in kB     -10.70732   -10.75976  -149.14774    -0.02075     0.12310     1.40543
  largest force 25.7 meV/Å
point 9
DAV:  11    -0.416946125548E+03    0.16816E-06   -0.61656E-06 14280   0.292E-02
   1 F= -.41694613E+03 E0= -.41694613E+03  d E =-.611495E-40  mag=    -6.0000
  in kB     -10.86874   -10.81809  -149.57392    -0.00537     0.02594     1.45576
  largest force 10.4 meV/Å
```

The last point's cell, positions and forces are:

```
  volume of cell :      435.62
      direct lattice vectors                 reciprocal lattice vectors
     5.736673808 -0.013742479 -0.050730620     0.174717354  0.099051087  0.018435821
    -2.844989342  5.008823564  0.050965595     0.000775077  0.199746675  0.033536974
    -0.157091946 -2.546263800 15.169212431     0.000581706 -0.000339852  0.065871978

 POSITION                                       TOTAL-FORCE (eV/Angst)
 -----------------------------------------------------------------------------------
      2.91278      1.82646     12.64127        -0.001967     -0.000017     -0.000405
      1.46402     -0.50767     12.35029        -0.001641      0.001246     -0.000450
      0.03504      1.99096      5.08840         0.001953     -0.002721     -0.000479
      2.89574      1.99057      5.24915         0.002079     -0.000877      0.000616
     -1.40528      3.02311      7.67309         0.000734     -0.000010      0.000702
      4.34058     -0.59016     12.43732        -0.001644     -0.000400     -0.000994
      1.45706      0.92948     10.21655        -0.000442      0.000367     -0.000159
      3.82960      1.37564      2.79513         0.002210     -0.004214      0.003936
      1.44573     -0.51264      5.10047         0.001562     -0.000164     -0.000337
      2.70609      0.20817      7.61282         0.000532      0.000002      0.000639
      0.04285      1.82514     12.63451        -0.001852      0.000933     -0.000915
      0.16603     -1.22521     10.15075        -0.000434      0.000546     -0.000385
      4.23722     -1.91418     14.93291        -0.001177      0.000559     -0.001550
      0.13048      3.94419      1.84550        -0.004551      0.006574     -0.005939
      1.43706      2.81893      7.37486         0.000896     -0.000548      0.000847
      2.72804     -1.23579     10.14431        -0.000580      0.000454      0.000354
     -1.41700      1.05915     10.52996        -0.001033      0.001023     -0.000046
      2.82627      4.38126      2.20970        -0.003240     -0.002933     -0.000729
      4.30460     -0.53229      5.08314         0.002498     -0.000577      0.000515
      0.17405      0.22962      7.63064         0.000723     -0.000153      0.000435
      4.23539      0.18359      1.51105        -0.004333     -0.000388      0.000775
      2.87133      0.25063     11.40270         0.000003      0.000882      0.000263
      1.45264     -0.52150      8.90048        -0.000297      0.000097     -0.000612
      1.47266      2.75496     13.21387        -0.001636      0.001329      0.002383
      4.28007      1.15672      4.49889         0.000574     -0.000813      0.000709
      0.05305      0.25826     11.41024        -0.001079      0.000728     -0.000262
      1.69787      2.68648      3.29532         0.006044     -0.003178      0.003389
     -1.31844      0.84132     14.33906        -0.001980      0.001109      0.002054
     -1.42578      1.15227      8.44950         0.002650     -0.000165     -0.001178
      1.45697      2.79719      9.41267        -0.003807      0.002104      0.000132
     -1.40052      2.80268     11.49235        -0.005464      0.000097      0.000193
      2.89423      3.66936      6.33669         0.007106     -0.001414      0.001268
     -1.24583      4.34401      3.13212         0.005914     -0.000793     -0.002136
      1.43666      1.13915      6.32169         0.004444     -0.001363      0.001638
      0.00856      3.66062      6.31592         0.006205     -0.000807     -0.000210
      1.61264      1.80224      0.00370        -0.008967      0.003486     -0.004065
 -----------------------------------------------------------------------------------
    total drift:                                0.006886      0.003977      0.031108
```

The levels, in eV, are:

```
on the mesh  k = 0.5000 0.0000 0.5000  spin 2  highest filled 5.3926  lowest empty 8.0385
on the mesh  k = 0.0000 0.0000 0.5000  spin 1  highest filled 5.2006  lowest empty 6.4997
```

The gap is 6.4997 − 5.3926 = 1.1071 eV.

Step 3:

```
point 1
DAV:  32    -0.415178425000E+03   -0.86975E-06   -0.14218E-05 13152   0.384E-02
   1 F= -.41517843E+03 E0= -.41517843E+03  d E =-.297905E-17  mag=    -6.0000
  in kB      -8.44098    -8.07081  -198.95139    -0.07224    -0.45359     1.02708
  largest force 110.3 meV/Å
point 2
DAV:  19    -0.415187035471E+03   -0.69880E-06   -0.61872E-06 13528   0.194E-02
   1 F= -.41518704E+03 E0= -.41518704E+03  d E =-.272125E-16  mag=    -6.0000
  in kB     -10.74704   -10.85738  -199.60906     0.07164     0.09067    -0.21114
  largest force 39.1 meV/Å
point 3
DAV:  12    -0.415187713647E+03   -0.11190E-05   -0.84975E-06 15328   0.311E-02
   1 F= -.41518771E+03 E0= -.41518771E+03  d E =-.443663E-11  mag=    -6.0000
  in kB     -10.63912   -10.59065  -199.10421     0.29281     0.53596    -0.34698
  largest force 38.9 meV/Å
point 4
DAV:  10    -0.415188022822E+03    0.13614E-05   -0.14313E-05 18944   0.415E-02
   1 F= -.41518802E+03 E0= -.41518802E+03  d E =-.691099E-12  mag=    -6.0000
  in kB     -10.37345   -10.30113  -199.01284     0.21615     0.58104    -0.38453
  largest force 22.4 meV/Å
point 5
DAV:  11    -0.415188288962E+03   -0.67185E-06   -0.26627E-06 12048   0.267E-02
   1 F= -.41518829E+03 E0= -.41518829E+03  d E =-.221600E-12  mag=    -6.0000
  in kB     -10.28582   -10.22493  -199.34048    -0.03710     0.54153    -0.51393
  largest force 14.7 meV/Å
point 6
DAV:  10    -0.415188345441E+03    0.88487E-06   -0.95350E-06 16320   0.349E-02
   1 F= -.41518835E+03 E0= -.41518835E+03  d E =-.102072E-11  mag=    -6.0000
  in kB     -10.43525   -10.39017  -199.60337    -0.09250     0.54535    -0.61041
  largest force 15.0 meV/Å
point 7
DAV:   9    -0.415188451446E+03    0.16340E-05   -0.12274E-05 18288   0.484E-02
   1 F= -.41518845E+03 E0= -.41518845E+03  d E =-.254724E-11  mag=    -6.0000
  in kB     -10.55144   -10.49595  -199.66535     0.02713     0.53638    -0.58295
  largest force 13.6 meV/Å
point 8
DAV:   8    -0.415188475166E+03   -0.19047E-06   -0.14801E-05 19328   0.388E-02
   1 F= -.41518848E+03 E0= -.41518848E+03  d E =-.286016E-11  mag=    -6.0000
  in kB     -10.55958   -10.51066  -199.62984     0.04918     0.52305    -0.56885
  largest force 7.6 meV/Å
```

The last point's cell, positions and forces are:

```
  volume of cell :      449.13
      direct lattice vectors                 reciprocal lattice vectors
     5.709287758 -0.009125738  0.013359698     0.175274770  0.099317679  0.015887213
    -2.827021114  4.987337028  0.010998668     0.000244275  0.200574339  0.032616969
     0.023747659 -2.565923702 15.778678144    -0.000148574 -0.000223904  0.063340478

 POSITION                                       TOTAL-FORCE (eV/Angst)
 -----------------------------------------------------------------------------------
      2.95957      1.82909     13.04927        -0.001068      0.000108     -0.001175
      1.52238     -0.50871     12.73447         0.001073      0.001028      0.000786
      0.15408      1.95937      5.35097         0.000310     -0.001234      0.000489
      3.00690      1.96525      5.54520         0.000633     -0.001280      0.000944
     -1.29476      2.98735      7.97168        -0.000140     -0.000043      0.000113
      4.37781     -0.59831     12.95414        -0.001131      0.000112      0.000458
      1.53635      0.91938     10.58380        -0.000511     -0.000160     -0.000414
      3.92012      1.33449      3.03978         0.003399     -0.000259      0.000803
      1.55781     -0.53164      5.39725         0.000967     -0.000804      0.000086
      2.79879      0.19400      7.95362         0.000336     -0.001147     -0.000032
      0.11450      1.83619     13.04727        -0.001245      0.000283     -0.000733
      0.24676     -1.23694     10.50973        -0.000502      0.000165     -0.000459
      4.38073     -2.15751     15.57953         0.000726     -0.000514      0.000613
      0.32170      3.85996      2.17181         0.000437     -0.000987      0.002679
      1.53379      2.78979      7.67856        -0.000196     -0.001236      0.000166
      2.80825     -1.24233     10.52567        -0.000037      0.000012     -0.000943
     -1.31952      1.02782     10.90442        -0.000278      0.000439     -0.000499
      2.97698      4.41156      2.37524         0.001969     -0.002708     -0.004112
      4.41315     -0.54512      5.39918         0.000808     -0.000878      0.000212
      0.27331      0.21086      7.94905        -0.000444     -0.001040     -0.000290
      4.31759      0.14083      1.69327        -0.000027     -0.000258     -0.000872
      2.92705      0.24095     11.80569        -0.000008     -0.000406      0.000730
      1.53945     -0.53190      9.24310        -0.000025     -0.000508      0.000014
      1.54023      2.72454     13.73330        -0.000228     -0.000100      0.001143
      4.38099      1.13369      4.76485        -0.000247     -0.000317     -0.000271
      0.13447      0.24509     11.79176        -0.000377     -0.000419      0.000829
      1.83745      2.70995      3.57647         0.000824      0.000530     -0.001213
     -1.32186      0.97487     14.62679        -0.004566     -0.001011      0.001928
     -1.32371      1.12562      8.77962        -0.000394      0.002258      0.000081
      1.55007      2.77030      9.73193         0.001017     -0.001027      0.000889
     -1.30863      2.79170     11.82909         0.001863     -0.003330      0.000446
      3.00056      3.63614      6.65538        -0.002083      0.004264     -0.000404
     -1.12115      4.32293      3.33748         0.003326     -0.003422     -0.002490
      1.54293      1.11452      6.61735        -0.002367      0.003474      0.000974
      0.12506      3.62502      6.58891        -0.002294      0.002799     -0.000758
      1.48564      1.84298      0.10250         0.000481      0.007617      0.000281
 -----------------------------------------------------------------------------------
    total drift:                                0.016233      0.012166      0.029612
```

The levels, in eV, are:

```
on the mesh  k = 0.5000 0.0000 0.5000  spin 2  highest filled 5.2018  lowest empty 7.5088
on the mesh  k = 0.0000 0.0000 0.5000  spin 1  highest filled 4.8670  lowest empty 6.1728
```

The gap is 6.1728 − 5.2018 = 0.9710 eV.

Step 4:

```
point 1
DAV:  32    -0.412494428224E+03   -0.15536E-05   -0.10130E-05 14984   0.242E-02
   1 F= -.41249443E+03 E0= -.41249443E+03  d E =-.154406E-22  mag=    -6.0000
  in kB     -35.65759   -33.67978  -295.93905     0.93195     2.28062    -1.43536
  largest force 887.7 meV/Å
point 2
DAV:  19    -0.412747775239E+03   -0.16436E-05   -0.57058E-06 12600   0.227E-02
   1 F= -.41274778E+03 E0= -.41274778E+03  d E =-.400735E-89  mag=    -6.0000
  in kB     -12.46312   -12.16369  -261.13425    -0.38416     0.91513    -0.04285
  largest force 167.3 meV/Å
point 3
DAV:  26    -0.412799938434E+03   -0.20707E-07   -0.78905E-06 13672   0.209E-02
   1 F= -.41279994E+03 E0= -.41279994E+03  d E =-.157561E-87  mag=    -6.0000
  in kB      -8.87790    -8.74142  -235.80096    -0.59962    -0.80972    -2.37362
  largest force 311.3 meV/Å
point 4
DAV:  21    -0.412831479243E+03   -0.17654E-05   -0.17519E-05 14424   0.262E-02
   1 F= -.41283148E+03 E0= -.41283148E+03  d E =-.614011E-94  mag=    -6.0000
  in kB      -8.45122    -8.90774  -227.83500     0.03753     0.80677    -0.26308
  largest force 377.4 meV/Å
point 5
DAV:  24    -0.412853885692E+03   -0.11732E-05   -0.64965E-06 14016   0.207E-02
   1 F= -.41285389E+03 E0= -.41285389E+03  d E =-.130899E-29  mag=    -6.0000
  in kB      -5.89743    -7.19971  -217.21648    -0.99063    -0.67910    -1.04785
  largest force 352.3 meV/Å
point 6
DAV:  23    -0.412993413686E+03   -0.98487E-06   -0.12513E-05 15256   0.245E-02
   1 F= -.41299341E+03 E0= -.41299341E+03  d E =-.568730E-15  mag=    -6.0000
  in kB      -8.09199    -8.94957  -190.77707    -0.37445     0.15323    -1.63974
  largest force 481.3 meV/Å
point 7
DAV:  24    -0.413173319170E+03   -0.54326E-06   -0.10946E-05 15472   0.220E-02
   1 F= -.41317332E+03 E0= -.41317332E+03  d E =-.473348E-19  mag=    -6.0000
  in kB     -10.13753    -9.68183  -158.48235     0.67625     1.70898    -1.18191
  largest force 844.8 meV/Å
point 8
DAV:  23    -0.413327554866E+03    0.10181E-05   -0.10675E-05 14264   0.238E-02
   1 F= -.41332755E+03 E0= -.41332755E+03  d E =-.216446E-24  mag=    -6.0000
  in kB     -11.39453   -11.45475  -137.83294     1.24135     0.35330    -0.60113
  largest force 572.9 meV/Å
point 9
DAV:  22    -0.413519815578E+03   -0.13278E-05   -0.85815E-06 11656   0.205E-02
   1 F= -.41351982E+03 E0= -.41351982E+03  d E =-.130633E-23  mag=    -6.0000
  in kB      -9.58521    -9.90452  -108.82036     0.75732     1.64874    -0.59004
  largest force 703.0 meV/Å
point 10
DAV:  33    -0.413519815641E+03   -0.31448E-06   -0.80295E-06 14832   0.198E-02
   1 F= -.41351982E+03 E0= -.41351982E+03  d E =-.330923E-76  mag=    -6.0000
  in kB      -9.51968    -9.85405  -108.76746     0.77851     1.65153    -0.60318
  largest force 702.2 meV/Å
point 11
DAV:  22    -0.413732904907E+03   -0.10809E-05   -0.38344E-06 11624   0.191E-02
   1 F= -.41373290E+03 E0= -.41373290E+03  d E =-.324734E-22  mag=    -6.0000
  in kB      -6.86629    -6.08315   -94.54332     0.37125    -0.56269    -0.58545
  largest force 216.3 meV/Å
point 12
DAV:  24    -0.413856955181E+03    0.84870E-06   -0.48968E-06 13408   0.185E-02
   1 F= -.41385696E+03 E0= -.41385696E+03  d E =-.118396E-12  mag=    -6.0000
  in kB      -8.49212    -6.72450   -65.52465    -0.03378    -0.85679    -0.55460
  largest force 164.8 meV/Å
point 13
DAV:  23    -0.413873664182E+03   -0.20644E-06   -0.82338E-06 14352   0.206E-02
   1 F= -.41387366E+03 E0= -.41387366E+03  d E =-.468379E-17  mag=    -6.0000
  in kB      -9.44732   -11.41270   -44.32622    -0.04144     0.59285    -0.16088
  largest force 405.2 meV/Å
point 14
DAV:  22    -0.413879108609E+03    0.10520E-05   -0.40598E-06 13072   0.209E-02
   1 F= -.41387911E+03 E0= -.41387911E+03  d E =-.196158E-84  mag=    -6.0000
  in kB     -11.63181    -8.86227   -31.23423     1.14222    -0.20524    -0.83662
  largest force 448.5 meV/Å
point 15
DAV:  24    -0.413900088383E+03   -0.47649E-06   -0.37632E-06 10680   0.172E-02
   1 F= -.41390009E+03 E0= -.41390009E+03  d E =-.164611E-96  mag=    -6.0000
  in kB      -9.49899    -9.80376   -45.08923    -0.33897     0.33989    -0.26433
  largest force 123.9 meV/Å
point 16
DAV:  19    -0.413906992162E+03   -0.10480E-05   -0.14984E-05 17096   0.235E-02
   1 F= -.41390699E+03 E0= -.41390699E+03  d E =-.108576E-86  mag=    -6.0000
  in kB     -10.04973    -9.20479   -43.29628     0.28830    -0.02589    -0.17623
  largest force 90.4 meV/Å
point 17
DAV:  31    -0.413906992551E+03   -0.16496E-05   -0.17324E-05 16000   0.268E-02
   1 F= -.41390699E+03 E0= -.41390699E+03  d E =-.225706E-39  mag=    -6.0000
  in kB      -9.98891    -9.14477   -43.23849     0.29710    -0.01897    -0.17966
  largest force 91.0 meV/Å
point 18
DAV:  19    -0.413909560417E+03   -0.37773E-06   -0.70591E-06 13944   0.193E-02
   1 F= -.41390956E+03 E0= -.41390956E+03  d E =-.971968E-14  mag=    -6.0000
  in kB      -9.85640   -10.00251   -42.49948     0.13484     0.13101    -0.34872
  largest force 43.9 meV/Å
point 19
DAV:  15    -0.413912372296E+03   -0.13485E-05   -0.43960E-06 12544   0.214E-02
   1 F= -.41391237E+03 E0= -.41391237E+03  d E =-.248920E-19  mag=    -6.0000
  in kB      -9.39542   -10.14315   -41.72972    -0.21996     0.11155    -0.44118
  largest force 50.4 meV/Å
point 20
DAV:  13    -0.413914012562E+03   -0.13614E-05   -0.93906E-06 15320   0.314E-02
   1 F= -.41391401E+03 E0= -.41391401E+03  d E =-.129844E-12  mag=    -6.0000
  in kB      -9.87216   -10.09662   -41.61501    -0.06223     0.04294    -0.23205
  largest force 25.9 meV/Å
```

The last point's cell, positions and forces are:

```
  volume of cell :      481.17
      direct lattice vectors                 reciprocal lattice vectors
     5.810974159 -0.008796459 -0.020367190     0.172287724  0.097880372  0.014656561
    -2.877734233  5.048722825  0.111036547     0.000397621  0.197679215  0.028068967
    -0.072126250 -2.324122930 16.368948367     0.000211673 -0.001219142  0.060919114

 POSITION                                       TOTAL-FORCE (eV/Angst)
 -----------------------------------------------------------------------------------
      2.96829      1.90266     13.16260         0.004037     -0.003322     -0.001807
      1.50973     -0.41924     12.91247         0.001560      0.000785      0.000224
      0.10204      2.22946      5.86107        -0.000663     -0.001630      0.000658
      2.97857      2.23021      6.04989        -0.004496      0.003623      0.001758
     -1.37126      3.23462      8.34599        -0.001487     -0.000335     -0.004793
      4.42604     -0.53537     12.80346         0.000601      0.001233      0.001754
      1.51543      1.05651     10.80527         0.000882      0.000513      0.000703
      3.98036      1.63918      3.69057        -0.005967      0.000768     -0.004856
      1.51234     -0.28756      5.86035         0.001587      0.004453     -0.002362
      2.78669      0.39658      8.29452        -0.001790      0.001736     -0.004747
      0.08550      1.90667     13.15906        -0.000185     -0.002836     -0.003028
      0.23010     -1.10099     10.69792         0.000342     -0.001200      0.000891
      4.36957     -1.55888     15.24172         0.001297      0.023304     -0.011187
      0.26073      4.02590      3.01605        -0.008148      0.005543      0.009615
      1.50344      3.04052      8.14108        -0.000039     -0.001004     -0.004455
      2.78048     -1.10949     10.70807         0.002281     -0.000791      0.000467
     -1.39437      1.22208     11.07576         0.001867     -0.001201     -0.001850
      2.92938      4.50629      3.13836         0.010408     -0.011731      0.010341
      4.41653     -0.30287      5.85339         0.000011     -0.003209     -0.001562
      0.22209      0.41855      8.30077         0.001269     -0.001466     -0.005882
      4.30977      0.20973      2.82047        -0.014172      0.007649     -0.000498
      2.93874      0.36148     11.95896         0.001088      0.000487     -0.000640
      1.51506     -0.38066      9.55078        -0.000054      0.000664     -0.000581
      1.52648      2.86336     13.73026         0.003855      0.002431      0.006476
      4.40237      1.40844      5.42173         0.000127      0.000428      0.006011
      0.09034      0.36709     11.95201        -0.000806      0.000565      0.000370
      1.76320      2.64342      4.12247         0.002325      0.003822      0.005764
     -1.32725      0.62578     14.75805         0.001514     -0.021118      0.005703
     -1.40300      1.34503      9.07984        -0.000509      0.002491      0.000096
      1.52485      2.97755     10.18681         0.000343      0.000107      0.000738
     -1.38109      2.92097     12.14559         0.004347     -0.002282      0.002409
     -2.83714      3.92327      7.15669        -0.002602      0.000111      0.001580
     -1.25964      4.39857      4.07461        -0.000229     -0.005469     -0.000562
      1.50371      1.35950      7.11355        -0.001525     -0.001065      0.005488
      0.07205      3.90619      7.10711         0.000347     -0.002109      0.002877
      1.64372     -0.66312     16.00153         0.002584      0.000055     -0.015114
 -----------------------------------------------------------------------------------
    total drift:                               -0.003028      0.012689     -0.008558
```

The levels, in eV, are:

```
on the mesh  k = 0.0000 0.0000 0.0000  spin 1  highest filled 4.4271  lowest empty 5.3561
```

The gap is 5.3561 − 4.4271 = 0.9290 eV.

The table follows the longest of each kind of bond that the unstrained crystal has, which are the contacts within 1.2 times an atom's nearest distance and under 1 Å longer than the sum of the covalent radii, or else under 1.1 times that sum, counting only a cation's distances to anions. Together, the steps are:

| strain (%) | stress (GPa) | energy (meV/atom) | volume (Å³/atom) | space group | gap on the mesh (eV) | cell's moment (μB) | largest atom's moment (μB) | longest Al–O (Å) | longest Ca–O (Å) | longest Fe–O (Å) | longest Hg–O (Å) | longest Mn–O (Å) |
| --- | --- | --- | --- | --- | --- | --- | --- | --- | --- | --- | --- | --- |
| 0.00 | 0.047 | 0.00 | 11.512 | P1 | 1.175 | 6.00 | 4.01 | 1.957 | 2.734 | 2.068 | 2.979 | 2.027 |
| 3.99 | 7.737 | 11.41 | 11.784 | P1 | 1.258 | 6.00 | 4.02 | 1.967 | 3.266 | 2.071 | 3.081 | 2.041 |
| 8.10 | 13.902 | 43.36 | 12.100 | P1 | 1.107 | 6.00 | 4.04 | 2.005 | 3.691 | 2.096 | 3.179 | 2.083 |
| 12.41 | 18.940 | 92.18 | 12.476 | P1 | 0.971 | 6.00 | 4.04 | 2.041 | 3.879 | 2.108 | 3.191 | 2.127 |
| 16.92 | 3.207 | 127.59 | 13.366 | P1 | 0.929 | 6.00 | 4.00 | 3.989 | 5.277 | 2.108 | 3.294 | 2.047 |

In the relaxed steps the other five stresses stay within 0.174 GPa of the unstrained cell's. The first step's rise in stress over its strain is 192.8 GPa, where the elastic tensor, calculated separately, gives 214.9 for a very small one. The work of a step is the mean of stress times volume at its two ends, times its logarithmic strain, summed over the components. Up to step 3 that comes to 91.8 meV per atom, against a rise in energy of 92.2.

The highest stress is 18.94 GPa, at step 3, so the peak lies at a strain between 8.1 and 16.9%. If the curve bends downwards, no step rises by more than the one before it, so the peak is at most 2 × 18.940 − 13.902 = 23.98 GPa. The strength is then 18.94 to 23.98 GPa. At step 4 the bond that has stretched most in proportion, which need not be the longest, is Al–O, from 1.72 Å at rest to 3.99.

### The shear on (0 0 1) along [1 0 0]

In Cartesian axes the plane's normal is (0.00, 0.00, 1.00), and the side that it faces slides along (1.00, 0.00, 0.00). Each step adds a strain of 5.3% to the last cell.

Step 1:

```
point 1
DAV:  32    -0.418179787248E+03   -0.37604E-06   -0.20912E-06 12352   0.181E-02
   1 F= -.41817979E+03 E0= -.41817979E+03  d E =-.215712E-74  mag=    -6.0000
  in kB     -10.48341    -9.32080    -8.42117    -5.61800     0.92671   -47.34185
  largest force 748.6 meV/Å
point 2
DAV:  22    -0.418393044876E+03   -0.58149E-06   -0.34592E-06 12968   0.200E-02
   1 F= -.41839304E+03 E0= -.41839304E+03  d E =-.235777E-48  mag=    -6.0000
  in kB     -11.11657   -12.43944   -11.00378     0.41507    -0.47307   -16.02952
  largest force 93.5 meV/Å
point 3
DAV:  14    -0.418396231258E+03   -0.16758E-05   -0.10626E-05 14736   0.326E-02
   1 F= -.41839623E+03 E0= -.41839623E+03  d E =-.307605E-42  mag=    -6.0000
  in kB      -8.32339    -8.80922    -9.79130     0.43584     0.19443   -15.47492
  largest force 83.7 meV/Å
point 4
DAV:  13    -0.418395778069E+03    0.11200E-05   -0.47206E-06 12256   0.331E-02
   1 F= -.41839578E+03 E0= -.41839578E+03  d E =-.113233E-36  mag=    -6.0000
  in kB     -14.72183   -14.64411   -15.23430    -0.30178     0.40676   -15.72197
  largest force 99.9 meV/Å
point 5
DAV:  12    -0.418398496029E+03    0.13754E-05   -0.34771E-06 12744   0.369E-02
   1 F= -.41839850E+03 E0= -.41839850E+03  d E =-.342417E-37  mag=    -6.0000
  in kB     -10.04941   -10.44447   -11.14667     0.45879     0.28022   -15.15924
  largest force 35.8 meV/Å
point 6
DAV:  10    -0.418399513165E+03   -0.69146E-06   -0.68969E-06 15688   0.337E-02
   1 F= -.41839951E+03 E0= -.41839951E+03  d E =-.552257E-36  mag=    -6.0000
  in kB     -11.13608   -11.13735   -11.54625     0.22247     0.23841   -14.98810
  largest force 21.6 meV/Å
point 7
DAV:  11    -0.418399557573E+03    0.44231E-06   -0.51736E-06 13608   0.326E-02
   1 F= -.41839956E+03 E0= -.41839956E+03  d E =-.293873E-35  mag=    -6.0000
  in kB     -11.51909   -11.75164   -11.73723     0.07915     0.16944   -15.16326
  largest force 34.0 meV/Å
point 8
DAV:  10    -0.418399632274E+03    0.11832E-05   -0.10319E-05 17024   0.379E-02
   1 F= -.41839963E+03 E0= -.41839963E+03  d E =-.370191E-34  mag=    -6.0000
  in kB     -11.46796   -11.39347   -11.62935     0.04710     0.09117   -15.08159
  largest force 16.0 meV/Å
point 9
DAV:   9    -0.418399452577E+03    0.13665E-05   -0.31829E-06 12912   0.294E-02
   1 F= -.41839945E+03 E0= -.41839945E+03  d E =-.374354E-33  mag=    -6.0000
  in kB     -11.77731   -11.57943   -11.63169    -0.20813    -0.09051   -15.20155
  largest force 42.0 meV/Å
point 10
DAV:   9    -0.418399542926E+03    0.16337E-05   -0.12772E-05 18992   0.446E-02
   1 F= -.41839954E+03 E0= -.41839954E+03  d E =-.273444E-33  mag=    -6.0000
  in kB     -11.72373   -11.62869   -11.51582    -0.14232    -0.10023   -15.26838
  largest force 27.1 meV/Å
point 11
DAV:   9    -0.418399605620E+03    0.27892E-06   -0.14328E-05 19008   0.422E-02
   1 F= -.41839961E+03 E0= -.41839961E+03  d E =-.116041E-33  mag=    -6.0000
  in kB     -11.29390   -11.27050   -11.51802     0.12041     0.17143   -15.07294
  largest force 13.7 meV/Å
```

The last point's cell, positions and forces are:

```
  volume of cell :      414.08
      direct lattice vectors                 reciprocal lattice vectors
     5.803369633 -0.022811177 -0.006510759     0.172708651  0.097703080  0.009740339
    -2.885560811  5.099398977  0.013790839     0.000813694  0.196462027  0.036959461
     0.702886403 -2.639910535 14.017256371     0.000079419 -0.000147907  0.071308799

 POSITION                                       TOTAL-FORCE (eV/Angst)
 -----------------------------------------------------------------------------------
      3.45152      1.84653     11.71527         0.003658     -0.001269     -0.002633
      1.96926     -0.50771     11.60820         0.003988      0.001754     -0.002639
      0.44386      2.00227      4.61856        -0.003227      0.002390      0.001102
      3.33509      2.01953      4.80312         0.002974      0.001949     -0.003597
     -0.99080      3.09024      7.04101         0.000391      0.003248      0.000366
      4.88298     -0.57338     11.58231         0.002346      0.004922     -0.004480
      1.97603      0.92560      9.49512         0.002850      0.000305      0.002428
      4.32672      1.34741      2.48676         0.001475      0.000757     -0.001458
      1.86915     -0.51746      4.62041        -0.001359     -0.001700     -0.002587
      3.17809      0.20300      7.00934         0.003791     -0.000010      0.003000
      0.57780      1.87625     11.81687         0.000132     -0.003019      0.001388
      0.67983     -1.24572      9.45745         0.005764      0.003013      0.002758
      5.21209     -1.79422     13.83199         0.001399     -0.002001      0.011942
      0.38882      3.93330      1.59275        -0.001871      0.001129      0.003427
      1.85816      2.86836      6.83053        -0.003624      0.006793     -0.000810
      3.25246     -1.23674      9.44902         0.001567      0.000979      0.001344
     -0.89513      1.10550      9.72915         0.005180     -0.001027      0.000761
      3.15124      4.18239      1.64181        -0.004340     -0.004810     -0.003299
      4.79202     -0.56210      4.62147        -0.002165     -0.000538      0.001417
      0.61928      0.21626      7.04865        -0.000507     -0.000297      0.004600
      4.55146      0.05433      1.34183        -0.003536     -0.001576     -0.000588
      3.42207      0.27067     10.65838         0.004775     -0.001316      0.002359
      1.94575     -0.53804      8.27150         0.001210     -0.001149      0.001807
      4.94187     -2.27493     12.18434        -0.003132     -0.003574     -0.006031
      4.73789      1.15686      4.15685        -0.001995      0.003522     -0.001447
      0.55119      0.27766     10.64605        -0.000115     -0.001243      0.002163
      2.04282      2.56302      2.88083        -0.005882     -0.001773      0.001140
     -0.61685      0.62381     13.69935         0.002240      0.000041      0.000010
     -1.00440      1.19047      7.72939         0.004012     -0.008263      0.001378
      1.96883      2.84267      8.83955        -0.003775      0.010278     -0.008255
     -0.89921      2.84626     10.72757         0.002604      0.004135     -0.001520
      3.33607      3.72501      5.82942        -0.000619     -0.002733     -0.000335
     -1.06918      4.36336      2.72648        -0.010986     -0.001020      0.001141
      1.86811      1.15920      5.82873        -0.003257     -0.001170     -0.005085
      0.43353      3.72019      5.75967         0.000771     -0.004893      0.003849
      1.57475      1.61340      0.03123        -0.000737     -0.001836     -0.003617
 -----------------------------------------------------------------------------------
    total drift:                               -0.016821      0.003404     -0.001819
```

The levels, in eV, are:

```
on the mesh  k = 0.5000 0.2500 0.5000  spin 2  highest filled 5.7695  lowest empty 9.0448
on the mesh  k = 0.0000 0.0000 0.5000  spin 1  highest filled 5.7245  lowest empty 6.9582
```

The gap is 6.9582 − 5.7695 = 1.1887 eV.

Step 2:

```
point 1
DAV:  31    -0.417864433891E+03   -0.11593E-05   -0.14467E-05 17968   0.258E-02
   1 F= -.41786443E+03 E0= -.41786443E+03  d E =-.958731E-23  mag=    -6.0000
  in kB      -8.91641    -8.45908    -9.88682    -5.28313     1.03551   -62.73996
  largest force 777.9 meV/Å
point 2
DAV:  23    -0.418067274054E+03   -0.64354E-06   -0.12456E-05 14072   0.212E-02
   1 F= -.41806727E+03 E0= -.41806727E+03  d E =-.171353E-93  mag=    -6.0000
  in kB     -15.90884   -16.93182   -15.68160     0.14239     0.28296   -32.78175
  largest force 189.1 meV/Å
point 3
DAV:  16    -0.418011319997E+03    0.14284E-05   -0.45214E-06 13224   0.333E-02
   1 F= -.41801132E+03 E0= -.41801132E+03  d E =-.308763E-85  mag=    -6.0000
  in kB       4.53282     6.71300     5.04449     1.24336    -0.42549   -26.69775
  largest force 580.4 meV/Å
point 4
DAV:  15    -0.418081009830E+03   -0.97985E-06   -0.87050E-06 14384   0.390E-02
   1 F= -.41808101E+03 E0= -.41808101E+03  d E =-.239424E-73  mag=    -6.0000
  in kB     -11.72217   -11.77421   -12.00396     0.25642     0.16426   -32.45314
  largest force 33.2 meV/Å
point 5
DAV:  12    -0.418085175436E+03   -0.61646E-06   -0.17536E-05 17552   0.371E-02
   1 F= -.41808518E+03 E0= -.41808518E+03  d E =-.189485E-67  mag=    -6.0000
  in kB     -11.78141   -11.09795   -11.55425    -0.15954     0.15437   -30.97395
  largest force 56.0 meV/Å
point 6
DAV:  12    -0.418086195433E+03    0.76936E-07   -0.61473E-06 13248   0.288E-02
   1 F= -.41808620E+03 E0= -.41808620E+03  d E =-.804943E-61  mag=    -6.0000
  in kB     -11.78733   -11.53568   -11.83146    -0.03421     0.05743   -30.13599
  largest force 30.2 meV/Å
point 7
DAV:  12    -0.418086500262E+03    0.73585E-06   -0.14112E-06 10832   0.191E-02
   1 F= -.41808650E+03 E0= -.41808650E+03  d E =-.281048E-59  mag=    -6.0000
  in kB     -11.43629   -11.31165   -11.43515    -0.08157     0.06592   -29.78434
  largest force 14.6 meV/Å
point 8
DAV:  10    -0.418086665853E+03   -0.25574E-06   -0.11959E-05 17312   0.317E-02
   1 F= -.41808667E+03 E0= -.41808667E+03  d E =-.322681E-62  mag=    -6.0000
  in kB     -11.35259   -11.24894   -11.30084    -0.04151     0.14867   -29.73760
  largest force 32.0 meV/Å
point 9
DAV:   9    -0.418086579370E+03    0.11110E-05   -0.14515E-05 16880   0.382E-02
   1 F= -.41808658E+03 E0= -.41808658E+03  d E =-.188718E-59  mag=    -6.0000
  in kB     -11.49513   -11.37990   -11.50144    -0.00377     0.09070   -29.85960
  largest force 13.5 meV/Å
```

The last point's cell, positions and forces are:

```
  volume of cell :      413.83
      direct lattice vectors                 reciprocal lattice vectors
     5.802085858 -0.032862449 -0.006571460     0.172905533  0.097720258  0.000216537
    -2.893334580  5.119378261  0.030451432     0.001150057  0.195769629  0.036409376
     1.454822802 -2.605089950 13.961358777     0.000078876 -0.000381002  0.071546955

 POSITION                                       TOTAL-FORCE (eV/Angst)
 -----------------------------------------------------------------------------------
      3.90177      1.88606     11.61153         0.000538     -0.000076      0.000009
      2.42055     -0.47391     11.58731        -0.000181     -0.000192     -0.001787
      0.75850      2.02507      4.61950         0.000045      0.000876      0.000615
      3.65656      2.05874      4.76613         0.001240      0.001486     -0.000546
     -0.63118      3.12711      7.02830        -0.000989      0.001680     -0.000994
      5.34706     -0.53789     11.57215         0.001356     -0.000578      0.000079
      2.42207      0.94977      9.45255         0.000802     -0.001042      0.001341
      4.66239      1.37385      2.44562         0.001482      0.002059      0.001031
      2.20453     -0.48876      4.60053        -0.000336     -0.000010      0.000101
      3.55786      0.22761      6.96262         0.001316     -0.000648      0.002939
      1.06613      1.93055     11.81439         0.000501     -0.000903     -0.000390
      1.12420     -1.22393      9.43794         0.000724     -0.000674      0.000699
      5.93333     -1.81909     13.76446         0.000506      0.001337     -0.006702
      0.62036      3.94143      1.71873        -0.000778      0.000395     -0.005005
      2.20413      2.89625      6.81441         0.000948      0.003505      0.001126
      3.70200     -1.20180      9.41400        -0.000065     -0.000727      0.000776
     -0.41848      1.14332      9.70133         0.000058     -0.000950      0.001686
      3.36241      4.18376      1.58431         0.001070      0.000430     -0.001551
      5.13722     -0.54273      4.58558        -0.000422     -0.000199      0.000918
      0.99245      0.22812      7.03535        -0.000079     -0.002003      0.002650
      4.75009      0.03747      1.33086         0.002037     -0.001360      0.003291
      3.88225      0.30148     10.63033         0.000345     -0.001059     -0.000371
      2.36153     -0.51769      8.24186         0.000098     -0.000297     -0.000829
      5.45669     -2.24779     12.14107         0.000545      0.000383      0.002223
      5.05175      1.18056      4.12443         0.000256      0.001075     -0.001023
      1.01308      0.30792     10.60394         0.000115     -0.000507      0.000395
      2.27546      2.58268      2.88093        -0.000018      0.004206      0.000331
      0.20563      0.56094     13.68508        -0.000444     -0.000581     -0.000146
     -0.62200      1.21940      7.70825         0.002531      0.001405      0.000488
      2.40192      2.87709      8.82399         0.000500     -0.004252     -0.002644
     -0.43419      2.88968     10.71710        -0.000457     -0.004093     -0.000855
     -2.12151      3.78875      5.82997         0.001882     -0.000154     -0.002615
     -0.89134      4.39268      2.73815        -0.005109     -0.003724     -0.000413
      2.21355      1.18470      5.81323         0.000917      0.003122     -0.001732
      0.77807      3.75547      5.73836         0.000798      0.004288      0.000520
      1.61506      1.63081      0.04905        -0.011733     -0.002218      0.006384
 -----------------------------------------------------------------------------------
    total drift:                                0.004421     -0.012202      0.009180
```

The levels, in eV, are:

```
on the mesh  k = 0.0000 0.0000 0.5000  spin 1  highest filled 5.7368  lowest empty 6.9472
```

The gap is 6.9472 − 5.7368 = 1.2104 eV.

Step 3:

```
point 1
DAV:  31    -0.417341506269E+03   -0.97156E-06   -0.16225E-05 17384   0.237E-02
   1 F= -.41734151E+03 E0= -.41734151E+03  d E =-.200913E-18  mag=    -6.0000
  in kB      -8.25958    -7.84715   -10.82657    -4.91876     0.80103   -78.58962
  largest force 793.8 meV/Å
point 2
DAV:  21    -0.417550917884E+03   -0.83614E-06   -0.68644E-06 15200   0.232E-02
   1 F= -.41755092E+03 E0= -.41755092E+03  d E =-.142660-104  mag=    -6.0000
  in kB     -16.62148   -15.11778   -14.85260     0.00489     0.51544   -48.88173
  largest force 168.1 meV/Å
point 3
DAV:  22    -0.417554821068E+03   -0.35267E-06   -0.14099E-06 10984   0.150E-02
   1 F= -.41755482E+03 E0= -.41755482E+03  d E =-.969159E-90  mag=    -6.0000
  in kB      -4.18885    -3.91930    -4.55399     0.25596    -0.15204   -43.56133
  largest force 276.3 meV/Å
point 4
DAV:  21    -0.417573993509E+03   -0.12660E-05   -0.10220E-05 14464   0.229E-02
   1 F= -.41757399E+03 E0= -.41757399E+03  d E =-.715226E-90  mag=    -6.0000
  in kB     -12.61234   -13.05650   -13.11590     0.13695     0.07855   -44.22837
  largest force 75.3 meV/Å
point 5
DAV:  13    -0.417573075577E+03    0.17884E-05   -0.86607E-06 15360   0.358E-02
   1 F= -.41757308E+03 E0= -.41757308E+03  d E =-.458532-102  mag=    -6.0000
  in kB     -13.42753   -12.68446   -12.39865    -0.45934     0.52420   -44.14482
  largest force 193.5 meV/Å
point 6
DAV:  13    -0.417576815819E+03   -0.59365E-06   -0.58962E-06 13912   0.271E-02
   1 F= -.41757682E+03 E0= -.41757682E+03  d E =-.162668E-94  mag=    -6.0000
  in kB     -10.83552   -10.46041   -10.30955     0.17855    -0.04144   -43.94669
  largest force 49.3 meV/Å
point 7
DAV:  18    -0.417576772114E+03   -0.16457E-05   -0.17292E-05 13136   0.221E-02
   1 F= -.41757677E+03 E0= -.41757677E+03  d E =-.149938E-95  mag=    -6.0000
  in kB     -11.67857   -11.84530   -11.96788    -0.31814     0.09803   -44.00626
  largest force 47.6 meV/Å
point 8
DAV:  17    -0.417577695024E+03   -0.14542E-05   -0.14583E-05 15272   0.215E-02
   1 F= -.41757770E+03 E0= -.41757770E+03  d E =-.135322E-95  mag=    -6.0000
  in kB     -11.52959   -11.38392   -11.53700    -0.00335     0.25434   -44.14406
  largest force 33.6 meV/Å
point 9
DAV:  11    -0.417577912759E+03   -0.11210E-05   -0.66522E-06 14952   0.333E-02
   1 F= -.41757791E+03 E0= -.41757791E+03  d E =-.649062E-97  mag=    -6.0000
  in kB     -11.62160   -11.35498   -11.36544     0.05304    -0.06223   -44.16620
  largest force 20.3 meV/Å
point 10
DAV:  10    -0.417577786166E+03    0.71720E-06   -0.83853E-06 15472   0.308E-02
   1 F= -.41757779E+03 E0= -.41757779E+03  d E =-.230151E-95  mag=    -6.0000
  in kB     -11.50293   -11.40042   -11.49954    -0.01221     0.07712   -44.16241
  largest force 16.2 meV/Å
```

The last point's cell, positions and forces are:

```
  volume of cell :      412.82
      direct lattice vectors                 reciprocal lattice vectors
     5.796011347 -0.030977515 -0.006657497     0.173042160  0.097388576 -0.009393052
    -2.887326377  5.134967031  0.048752618     0.001083416  0.195012294  0.035823174
     2.196439983 -2.563261615 13.887319911     0.000079152 -0.000637920  0.071877871

 POSITION                                       TOTAL-FORCE (eV/Angst)
 -----------------------------------------------------------------------------------
      4.35358      1.92529     11.53018         0.001287     -0.000879      0.002072
      2.85972     -0.42979     11.55883         0.001963     -0.002362      0.001924
      1.08632      2.04864      4.60457        -0.003714      0.004020     -0.004067
      3.99473      2.10435      4.73520         0.002245      0.005927      0.001682
     -0.25413      3.16454      7.00685        -0.001613      0.002301     -0.002140
      5.81324     -0.50000     11.54685        -0.000195     -0.001967     -0.000936
      2.86633      0.97796      9.39863         0.001046     -0.000402      0.000048
      4.96110      1.41125      2.39354        -0.004777     -0.004954      0.000516
      2.53830     -0.45202      4.56974        -0.002946      0.003004      0.000168
      3.94019      0.25466      6.90688         0.001280      0.000275      0.001564
      1.55350      1.99518     11.78257         0.001181     -0.001323      0.000866
      1.56482     -1.20116      9.40401        -0.000922      0.000910     -0.001476
      6.57240     -1.84434     13.70428        -0.005482      0.001175     -0.007822
      0.89710      3.95607      1.89457        -0.000370     -0.010612      0.001273
      2.56003      2.93140      6.78820         0.002596      0.003819      0.001029
      4.14403     -1.16472      9.37512         0.000221      0.000810      0.001511
      0.04400      1.17999      9.66351        -0.002078      0.000859      0.001179
     -2.20856      4.25285      1.52369         0.000455     -0.000086     -0.001193
      5.48876     -0.51129      4.53523         0.002537      0.000417      0.001814
      1.36972      0.24517      7.01428        -0.001432     -0.000321     -0.000240
      4.93098      0.03856      1.31293         0.003320      0.000246      0.004584
      4.33318      0.33658     10.59174        -0.001129      0.000323      0.000008
      2.77875     -0.49598      8.19753        -0.001238     -0.000023     -0.002170
      5.95098     -2.21315     12.10103         0.001504     -0.001651      0.000756
     -0.42223      1.24759      4.08181        -0.001221     -0.000077     -0.000088
      1.46869      0.33712     10.53784         0.000948     -0.001536     -0.001156
      2.56148      2.62016      2.88410         0.005103     -0.004005      0.000921
      0.97932      0.50380     13.57411        -0.001799     -0.000107      0.001386
     -0.23810      1.24967      7.67496        -0.000089      0.004790     -0.001294
      2.84076      2.91544      8.79533         0.001103      0.001974     -0.000502
      0.03542      2.93254     10.70135        -0.001669     -0.000592      0.000532
     -1.75861      3.82948      5.81854         0.000936      0.005003     -0.000943
     -0.69079      4.43300      2.73673         0.000422      0.002342     -0.001445
      2.56507      1.21609      5.78798         0.001542      0.004200      0.001367
      1.13508      3.79518      5.69778         0.000685      0.004591     -0.001414
      1.62317      1.69915      0.10207         0.000298     -0.016089      0.001685
 -----------------------------------------------------------------------------------
    total drift:                                0.011644     -0.009532      0.003758
```

The levels, in eV, are:

```
on the mesh  k = 0.0000 0.0000 0.5000  spin 1  highest filled 5.7407  lowest empty 6.9622
```

The gap is 6.9622 − 5.7407 = 1.2215 eV.

Step 4:

```
point 1
DAV:  31    -0.416855634631E+03   -0.12454E-05   -0.12415E-05 16632   0.228E-02
   1 F= -.41685563E+03 E0= -.41685563E+03  d E =-.108853E-12  mag=    -6.0000
  in kB     -13.76918   -13.74389   -11.67643     0.20398     0.33245   -58.70734
  largest force 128.7 meV/Å
point 2
DAV:  19    -0.416860555432E+03   -0.68564E-06   -0.83894E-06 12432   0.189E-02
   1 F= -.41686056E+03 E0= -.41686056E+03  d E =-.103612E-16  mag=    -6.0000
  in kB     -11.10979   -10.76408   -10.73883    -0.02184     0.04513   -61.95230
  largest force 55.3 meV/Å
point 3
DAV:  12    -0.416861998620E+03    0.21639E-06   -0.31548E-06 12336   0.247E-02
   1 F= -.41686200E+03 E0= -.41686200E+03  d E =-.321731E-14  mag=    -6.0000
  in kB     -11.51232   -11.32967   -11.42414     0.11733     0.02254   -61.15831
  largest force 14.6 meV/Å
point 4
DAV:   9    -0.416862031657E+03    0.99427E-06   -0.64980E-06 15024   0.313E-02
   1 F= -.41686203E+03 E0= -.41686203E+03  d E =-.874711E-12  mag=    -6.0000
  in kB     -11.67982   -11.54371   -11.57933     0.11343     0.09922   -61.13132
  largest force 7.3 meV/Å
```

The last point's cell, positions and forces are:

```
  volume of cell :      410.53
      direct lattice vectors                 reciprocal lattice vectors
     5.775245322 -0.032430952 -0.006708448     0.173676315  0.097157768 -0.019019673
    -2.875976911  5.153598862  0.064306510     0.001131784  0.194229395  0.035371169
     2.927427692 -2.530808644 13.803451549     0.000079134 -0.000857643  0.072271620

 POSITION                                       TOTAL-FORCE (eV/Angst)
 -----------------------------------------------------------------------------------
      4.81607      1.96626     11.46659        -0.001868      0.003288     -0.004285
      3.31652     -0.37664     11.52264        -0.001067     -0.000999     -0.000089
      1.39672      2.05669      4.56615         0.001536     -0.000197      0.000873
      4.31478      2.14199      4.71165        -0.001637     -0.000004      0.000680
      0.11218      3.19564      6.97890        -0.000353      0.000061     -0.000701
      6.29308     -0.45936     11.51386        -0.000369     -0.001375     -0.000713
      3.31987      1.00817      9.33502        -0.000565     -0.001093      0.001125
      5.14258      1.40646      2.35187         0.000589      0.000645     -0.000957
      2.85221     -0.42439      4.52989        -0.002545     -0.000663      0.002699
      4.30922      0.26918      6.83586        -0.000870      0.000569      0.000992
      2.05468      2.07189     11.74032         0.000140      0.000447     -0.000255
      2.01386     -1.17938      9.36935        -0.001250     -0.000097     -0.000803
      7.19818     -1.86637     13.65464         0.001718      0.001888     -0.000158
      1.13189      3.93641      2.00443        -0.000336     -0.001067     -0.002597
      2.89104      2.95490      6.75462         0.001946     -0.000236     -0.000810
      4.59108     -1.12474      9.32948        -0.001152      0.000542      0.000847
      0.51631      1.22469      9.61947        -0.002031     -0.000467      0.001725
     -2.00255      4.29735      1.47117        -0.000061      0.000280      0.000795
      5.81476     -0.50086      4.46883         0.000241     -0.001080      0.000541
      1.73356      0.25183      6.99021         0.000768      0.000296     -0.001757
      5.05494      0.01905      1.28195         0.001360      0.000126     -0.000374
      4.79199      0.37716     10.54946         0.000246      0.000108      0.000921
      3.19641     -0.48074      8.14692        -0.000039      0.000122     -0.002155
      6.44907     -2.17023     12.06893        -0.000349     -0.000537      0.000197
     -0.11631      1.26442      4.02504        -0.000668      0.000214      0.001199
      1.93352      0.36734     10.46423        -0.000237      0.000102      0.000814
      2.86441      2.63751      2.87745         0.003388      0.000392     -0.000041
      1.74698      0.46641     13.44206        -0.001791     -0.002425      0.001190
      0.13829      1.27613      7.63984         0.004213      0.000222     -0.000727
      3.28078      2.95458      8.75383        -0.005339     -0.001422      0.001716
      0.52757      2.97990     10.68503        -0.004888     -0.005253      0.001336
     -1.40656      3.86415      5.80284         0.003285      0.001092     -0.001383
     -0.48986      4.47557      2.72241         0.004396     -0.000162     -0.003161
      2.89660      1.23507      5.75549         0.004057      0.001615      0.000436
      1.47140      3.82047      5.63984         0.003344      0.003224     -0.001976
      1.62657      1.77460      0.17513        -0.003813      0.001842      0.004854
 -----------------------------------------------------------------------------------
    total drift:                                0.009215     -0.006859      0.005962
```

The levels, in eV, are:

```
on the mesh  k = 0.0000 0.0000 0.5000  spin 1  highest filled 5.7945  lowest empty 7.0014
```

The gap is 7.0014 − 5.7945 = 1.2069 eV.

Step 5:

```
point 1
DAV:  31    -0.415890440105E+03   -0.52713E-06   -0.59477E-06 14624   0.234E-02
   1 F= -.41589044E+03 E0= -.41589044E+03  d E =-.435493E-22  mag=    -6.0000
  in kB     -13.30864   -13.19449   -11.58277     0.55542     0.50680   -80.25010
  largest force 103.4 meV/Å
point 2
DAV:  12    -0.415894055402E+03    0.43219E-07   -0.12421E-05 15920   0.378E-02
   1 F= -.41589406E+03 E0= -.41589406E+03  d E =-.453025E-11  mag=    -6.0000
  in kB     -11.31612   -11.16906   -11.24651     0.14625     0.43627   -81.52362
  largest force 28.4 meV/Å
point 3
DAV:  11    -0.415894190715E+03    0.14728E-06   -0.56383E-06 14392   0.319E-02
   1 F= -.41589419E+03 E0= -.41589419E+03  d E =-.440822E-80  mag=    -6.0000
  in kB     -11.61240   -11.47427   -11.57697     0.12538     0.11321   -81.26952
  largest force 18.9 meV/Å
point 4
DAV:   9    -0.415894382099E+03    0.10980E-05   -0.17195E-05 20600   0.448E-02
   1 F= -.41589438E+03 E0= -.41589438E+03  d E =-.468032E-72  mag=    -6.0000
  in kB     -11.80797   -11.65598   -11.66650     0.13853     0.18347   -81.12560
  largest force 12.1 meV/Å
point 5
DAV:   9    -0.415894415192E+03    0.76032E-06   -0.11720E-06 10392   0.215E-02
   1 F= -.41589442E+03 E0= -.41589442E+03  d E =-.584904E-67  mag=    -6.0000
  in kB     -11.69096   -11.54386   -11.55741     0.14233     0.16427   -81.17300
  largest force 7.5 meV/Å
```

The last point's cell, positions and forces are:

```
  volume of cell :      407.96
      direct lattice vectors                 reciprocal lattice vectors
     5.740780639 -0.040711449 -0.006787070     0.174847707  0.097218738 -0.028817510
    -2.863021577  5.174969915  0.087144579     0.001412667  0.193437037  0.034582208
     3.645721292 -2.483402222 13.742088851     0.000077397 -0.001178653  0.072535607

 POSITION                                       TOTAL-FORCE (eV/Angst)
 -----------------------------------------------------------------------------------
      5.29943      2.01398     11.44528        -0.000029     -0.003515      0.004640
      3.81403     -0.32193     11.48272         0.000851      0.002344      0.001261
      1.67312      2.06534      4.54807         0.000177      0.000123     -0.000740
      4.59514      2.18914      4.69298         0.001603     -0.000136     -0.001325
      0.46096      3.23024      6.97192         0.000595     -0.000522      0.000822
      6.79256     -0.41173     11.49413        -0.000412      0.001617      0.000924
      3.79343      1.05037      9.28291         0.000700      0.000652     -0.000035
      5.26550      1.38195      2.33461        -0.000925     -0.001871     -0.000243
      3.14564     -0.39155      4.50420        -0.000324      0.002201     -0.003045
      4.66590      0.28785      6.76642        -0.000178     -0.000490      0.000614
      2.57823      2.16137     11.73043         0.000178     -0.000589     -0.000644
      2.48126     -1.15042      9.35251        -0.000657      0.002053      0.000218
      7.82955     -1.85290     13.63442        -0.000445     -0.001214     -0.000656
      1.29339      3.91543      2.07913        -0.001222     -0.003607     -0.003152
      3.19819      2.97823      6.73888        -0.000049      0.000129      0.000732
      5.05629     -1.07266      9.28301         0.000311      0.001586      0.000388
      1.01541      1.28456      9.59565        -0.000245      0.001273      0.000490
     -1.84502      4.33959      1.44965        -0.000160     -0.001675     -0.000577
      6.10977     -0.49745      4.39662         0.000306      0.000533     -0.000595
      2.08408      0.25766      6.98361         0.000314      0.000161      0.001059
      5.12565     -0.00423      1.25954        -0.000084      0.000833      0.002108
      5.27284      0.42797     10.52452         0.000036      0.000735     -0.000423
      3.62026     -0.46118      8.10839         0.000170      0.000205     -0.000486
      6.96645     -2.11549     12.06699        -0.000043     -0.000281     -0.000956
      0.15518      1.28355      3.98361         0.000093      0.000866     -0.000532
      2.42379      0.40156     10.41379         0.000198     -0.000420     -0.000698
      3.10938      2.64310      2.87065         0.002761      0.002357      0.002106
      2.43860      0.48684     13.35097         0.000177     -0.000816     -0.000503
      6.25158      1.26594      7.62716        -0.001379     -0.003336     -0.001348
      3.73159      3.00410      8.71886        -0.003634      0.000394      0.001560
      1.05151      3.03531     10.68391        -0.002124      0.001996      0.000772
     -1.06910      3.90553      5.80429         0.000183     -0.001180      0.000229
     -0.33389      4.52090      2.73762         0.004622      0.005137     -0.002911
      3.20367      1.25665      5.73738         0.000295     -0.001937     -0.000251
      1.78472      3.84721      5.59983        -0.002058     -0.003006      0.000910
      1.59757      1.85661      0.24961         0.000398     -0.000598      0.000286
 -----------------------------------------------------------------------------------
    total drift:                               -0.004454     -0.000450      0.007876
```

The levels, in eV, are:

```
on the mesh  k = 0.0000 0.0000 0.5000  spin 1  highest filled 5.8860  lowest empty 7.0294
```

The gap is 7.0294 − 5.8860 = 1.1434 eV.

Step 6:

```
point 1
DAV:  31    -0.414670148480E+03   -0.14302E-05   -0.99966E-06 16184   0.227E-02
   1 F= -.41467015E+03 E0= -.41467015E+03  d E =-.542188E-24  mag=    -6.0000
  in kB     -11.90144   -12.42590   -13.56233    -0.38220     0.61746   -97.21294
  largest force 126.7 meV/Å
point 2
DAV:  22    -0.414668007008E+03   -0.61973E-06   -0.33140E-06 12376   0.207E-02
   1 F= -.41466801E+03 E0= -.41466801E+03  d E =-.120339E-75  mag=    -6.0000
  in kB     -10.63618   -11.49161   -11.89567     0.12804     0.83733   -98.71972
  largest force 133.4 meV/Å
point 3
DAV:  19    -0.414675930061E+03   -0.16552E-05   -0.10479E-05 13400   0.241E-02
   1 F= -.41467593E+03 E0= -.41467593E+03  d E =-.511136E-67  mag=    -6.0000
  in kB     -11.39977   -11.30610   -11.34843    -0.06338     0.24156   -98.21365
  largest force 58.2 meV/Å
point 4
DAV:  12    -0.414677280291E+03   -0.58911E-06   -0.17661E-05 18344   0.406E-02
   1 F= -.41467728E+03 E0= -.41467728E+03  d E =-.828730E-70  mag=    -6.0000
  in kB     -11.73257   -11.60653   -11.87236     0.03232     0.48076   -98.21016
  largest force 27.8 meV/Å
point 5
DAV:  12    -0.414676839514E+03   -0.10378E-05   -0.71127E-06 13552   0.391E-02
   1 F= -.41467684E+03 E0= -.41467684E+03  d E =-.987234E-67  mag=    -6.0000
  in kB     -11.95115   -11.68441   -11.60493    -0.23259     0.12468   -98.20620
  largest force 47.8 meV/Å
point 6
DAV:  11    -0.414677441980E+03   -0.77250E-06   -0.13506E-05 16488   0.442E-02
   1 F= -.41467744E+03 E0= -.41467744E+03  d E =-.531889E-67  mag=    -6.0000
  in kB     -11.66518   -11.49897   -11.51591     0.07812     0.27674   -98.06188
  largest force 30.5 meV/Å
point 7
DAV:  12    -0.414677359862E+03    0.93140E-06   -0.16730E-06 11232   0.229E-02
   1 F= -.41467736E+03 E0= -.41467736E+03  d E =-.124608E-65  mag=    -6.0000
  in kB     -11.76910   -11.48839   -11.30962     0.01434     0.12621   -98.06952
  largest force 26.1 meV/Å
point 8
DAV:  11    -0.414677516053E+03   -0.65834E-06   -0.34379E-06 12552   0.294E-02
   1 F= -.41467752E+03 E0= -.41467752E+03  d E =-.764061E-62  mag=    -6.0000
  in kB     -11.77422   -11.57528   -11.68140     0.03218     0.29475   -98.08093
  largest force 13.3 meV/Å
point 9
DAV:  10    -0.414677852073E+03   -0.25555E-06   -0.30659E-06 12016   0.252E-02
   1 F= -.41467785E+03 E0= -.41467785E+03  d E =-.101621E-59  mag=    -6.0000
  in kB     -11.81112   -11.59626   -11.65337     0.00651     0.21683   -98.09378
  largest force 15.2 meV/Å
```

The last point's cell, positions and forces are:

```
  volume of cell :      405.35
      direct lattice vectors                 reciprocal lattice vectors
     5.687367686 -0.052279303 -0.007010287     0.176675531  0.097400379 -0.038987823
    -2.842337346  5.206906737  0.127814988     0.001807747  0.192227786  0.033063999
     4.343294133 -2.396446841 13.695018756     0.000073566 -0.001744195  0.072690708

 POSITION                                       TOTAL-FORCE (eV/Angst)
 -----------------------------------------------------------------------------------
      5.78398      2.09696     11.46659         0.004307      0.001099     -0.000321
      4.31216     -0.23717     11.44017         0.004275      0.001593      0.001057
      1.92603      2.09922      4.55869        -0.000314      0.001343     -0.000352
      4.84373      2.27623      4.67433        -0.002527     -0.001764     -0.000559
      0.81293      3.29010      6.98670        -0.005584      0.004314      0.004949
      7.28451     -0.33050     11.48064         0.003512      0.000415      0.001080
      4.27406      1.11893      9.23720         0.004176      0.003079      0.001408
      5.33835      1.34234      2.34219        -0.001288      0.000008     -0.001013
      3.43559     -0.32969      4.50090        -0.001457      0.000443     -0.000674
      5.02240      0.32587      6.69493        -0.000253      0.001750     -0.003036
      3.10486      2.32285     11.77921         0.000332     -0.001599     -0.000326
      2.95552     -1.10684      9.33433         0.002514      0.001610      0.002537
      8.43721     -1.77996     13.63664         0.000262      0.000417      0.001743
      1.35911      3.91079      2.16792        -0.001655      0.004590     -0.002812
      3.49643      3.02612      6.74417        -0.001195      0.001100     -0.002210
      5.52554     -0.99148      9.23987         0.002540      0.002437      0.001246
      1.53160      1.38452      9.59318         0.002897      0.002245      0.000175
     -1.74698      4.37283      1.45146        -0.001064     -0.000528     -0.002192
      6.40001     -0.47529      4.29869        -0.001916     -0.000576      0.000736
      2.43227      0.28044      6.99416        -0.000529     -0.001743     -0.001865
      5.13034     -0.03712      1.25963         0.004174      0.001183      0.000345
      5.75498      0.51804     10.52164        -0.003247     -0.000635     -0.000237
      4.05529     -0.42903      8.07172        -0.001001      0.000076     -0.000168
      7.48509     -2.02197     12.08814         0.000134      0.001475     -0.000895
      0.40395      1.32930      3.95515         0.003098      0.001008     -0.001262
      2.91776      0.43524     10.35725        -0.000868     -0.002082     -0.001900
      3.29396      2.62108      2.84935        -0.003703     -0.003251     -0.001679
      3.06889      0.58535     13.28710        -0.002643      0.000997      0.002049
      6.57835      1.31002      7.64665         0.000169     -0.001256      0.001656
      4.17572      3.08001      8.69822         0.011883      0.009154     -0.002773
      1.60205      3.12438     10.71643        -0.000601      0.005991     -0.004299
     -0.72179      3.97501      5.83549        -0.000607     -0.003769      0.002656
     -0.25937      4.58019      2.81779        -0.008978     -0.006265      0.007944
      3.49992      1.30288      5.73688         0.002595     -0.009635     -0.002355
      2.09546      3.90059      5.56954        -0.002426      0.000009      0.000845
      1.53427      1.94918      0.32551        -0.005012     -0.013234      0.000503
 -----------------------------------------------------------------------------------
    total drift:                                0.002444     -0.010118     -0.002828
```

The levels, in eV, are:

```
on the mesh  k = 0.0000 0.0000 0.5000  spin 1  highest filled 5.9793  lowest empty 7.0106
```

The gap is 7.0106 − 5.9793 = 1.0313 eV.

Step 7:

```
point 1
DAV:  31    -0.413011861246E+03   -0.50377E-06   -0.93137E-06 16304   0.219E-02
   1 F= -.41301186E+03 E0= -.41301186E+03  d E =-.130485E-21  mag=    -6.0000
  in kB     -10.70308    -5.46513    -1.27443    -2.55565     0.77480  -148.61268
  largest force 785.2 meV/Å
point 2
DAV:  22    -0.413273556086E+03   -0.17882E-05   -0.13593E-05 13040   0.250E-02
   1 F= -.41327356E+03 E0= -.41327356E+03  d E =-.120915E-10  mag=    -6.0000
  in kB      -9.74653   -11.42116   -10.87321    -1.37546     1.39694  -111.52023
  largest force 246.0 meV/Å
point 3
DAV:  21    -0.413270875008E+03   -0.14792E-05   -0.74871E-06 15064   0.248E-02
   1 F= -.41327088E+03 E0= -.41327088E+03  d E =-.597023E-98  mag=    -6.0000
  in kB     -12.65530   -12.18943   -12.59046    -0.63787     0.45931  -109.50069
  largest force 224.8 meV/Å
point 4
DAV:  22    -0.413287171991E+03   -0.13409E-05   -0.12000E-05 15560   0.206E-02
   1 F= -.41328717E+03 E0= -.41328717E+03  d E =-.143408E-77  mag=    -6.0000
  in kB     -12.76739   -11.20383   -12.34418     0.34296     1.45950  -111.46917
  largest force 101.1 meV/Å
point 5
DAV:  13    -0.413290974988E+03    0.37191E-06   -0.17871E-05 19608   0.437E-02
   1 F= -.41329097E+03 E0= -.41329097E+03  d E =-.465794E-66  mag=    -6.0000
  in kB     -11.79300   -11.32109   -11.12321    -0.75630     0.52852  -110.20000
  largest force 65.1 meV/Å
point 6
DAV:  12    -0.413293688995E+03   -0.82742E-07   -0.17250E-05 18288   0.450E-02
   1 F= -.41329369E+03 E0= -.41329369E+03  d E =-.162233E-59  mag=    -6.0000
  in kB     -12.00042   -12.03755   -11.68924    -0.69486     0.28028  -109.60136
  largest force 36.5 meV/Å
point 7
DAV:  15    -0.413294435474E+03   -0.17973E-05   -0.11905E-05 11920   0.249E-02
   1 F= -.41329444E+03 E0= -.41329444E+03  d E =-.738442E-57  mag=    -6.0000
  in kB     -11.68030   -11.70674   -11.76411    -0.54767     0.44682  -109.74458
  largest force 46.3 meV/Å
point 8
DAV:  19    -0.413295796696E+03   -0.20664E-06   -0.23925E-06 11904   0.179E-02
   1 F= -.41329580E+03 E0= -.41329580E+03  d E =-.314504E-57  mag=    -6.0000
  in kB     -11.81815   -11.64542   -11.96824    -0.54226     0.61752  -109.33925
  largest force 34.5 meV/Å
point 9
DAV:  22    -0.413302065776E+03   -0.13418E-05   -0.13256E-06 10888   0.162E-02
   1 F= -.41330207E+03 E0= -.41330207E+03  d E =-.833851E-61  mag=    -6.0000
  in kB     -10.71434   -12.25813   -12.57903    -1.07984     0.67819  -107.82077
  largest force 90.0 meV/Å
point 10
DAV:  21    -0.413320298400E+03   -0.91450E-06   -0.52237E-06 13528   0.212E-02
   1 F= -.41332030E+03 E0= -.41332030E+03  d E =-.944832E-66  mag=    -6.0000
  in kB      -9.44687   -13.04704   -13.06682    -2.05595     0.52557  -105.83056
  largest force 180.4 meV/Å
point 11
DAV:  21    -0.413358658155E+03   -0.51631E-06   -0.33632E-06 12520   0.204E-02
   1 F= -.41335866E+03 E0= -.41335866E+03  d E =-.419696E-76  mag=    -6.0000
  in kB      -9.92527   -12.56800   -11.62423    -2.59284     0.33639  -103.81952
  largest force 206.8 meV/Å
point 12
DAV:  21    -0.413391354094E+03   -0.41237E-06   -0.27536E-06 12136   0.214E-02
   1 F= -.41339135E+03 E0= -.41339135E+03  d E =-.949333E-16  mag=    -6.0000
  in kB     -12.59724   -10.94332    -8.29911    -2.22885     1.20741  -101.59798
  largest force 379.3 meV/Å
point 13
DAV:  20    -0.413419222701E+03   -0.17334E-05   -0.14400E-05 17504   0.269E-02
   1 F= -.41341922E+03 E0= -.41341922E+03  d E =-.772141E-14  mag=    -6.0000
  in kB     -12.89049   -11.05922    -7.17242    -2.28464    -0.87708  -100.38366
  largest force 565.3 meV/Å
point 14
DAV:  30    -0.413419222203E+03   -0.17396E-05   -0.98647E-06 12160   0.226E-02
   1 F= -.41341922E+03 E0= -.41341922E+03  d E =-.335812E-49  mag=    -6.0000
  in kB     -12.94683   -11.10418    -7.21188    -2.26990    -0.88386  -100.37045
  largest force 564.5 meV/Å
point 15
DAV:  20    -0.413567524474E+03   -0.10310E-05   -0.92918E-06 12496   0.253E-02
   1 F= -.41356752E+03 E0= -.41356752E+03  d E =-.152642E-27  mag=    -6.0000
  in kB      -9.44484   -13.41835   -11.59227    -0.11037     3.49219  -100.49335
  largest force 323.8 meV/Å
point 16
DAV:  20    -0.413624930972E+03   -0.74465E-06   -0.51745E-06 12672   0.224E-02
   1 F= -.41362493E+03 E0= -.41362493E+03  d E =-.638309E-18  mag=    -6.0000
  in kB      -8.72980   -11.14911   -12.85018     0.62753     2.66638   -99.50941
  largest force 681.3 meV/Å
point 17
DAV:  24    -0.413696961216E+03   -0.30352E-06   -0.36457E-06 12448   0.167E-02
   1 F= -.41369696E+03 E0= -.41369696E+03  d E =-.356518E-25  mag=    -6.0000
  in kB     -11.27030   -12.90177   -13.08892     0.05008     3.38771  -102.10246
  largest force 212.1 meV/Å
point 18
DAV:  21    -0.413726162708E+03   -0.11233E-05   -0.10754E-05 13664   0.220E-02
   1 F= -.41372616E+03 E0= -.41372616E+03  d E =-.155990E-22  mag=    -6.0000
  in kB     -12.24997   -12.80712   -12.78974    -0.29146     0.91238   -99.90139
  largest force 166.0 meV/Å
point 19
DAV:  21    -0.413712860577E+03   -0.67439E-06   -0.54884E-06 13856   0.227E-02
   1 F= -.41371286E+03 E0= -.41371286E+03  d E =-.193423E-22  mag=    -6.0000
  in kB     -10.39427   -11.37089    -9.62595    -1.26517     1.52373   -99.14506
  largest force 514.8 meV/Å
point 20
DAV:  21    -0.413726161310E+03   -0.75785E-06   -0.36286E-06 12752   0.212E-02
   1 F= -.41372616E+03 E0= -.41372616E+03  d E =-.506488E-18  mag=    -6.0000
  in kB     -12.23596   -12.81033   -12.81967    -0.28769     0.91084   -99.90404
  largest force 166.7 meV/Å
```

The last point's cell, positions and forces are:

```
  volume of cell :      399.89
      direct lattice vectors                 reciprocal lattice vectors
     5.808787136 -0.116243728 -0.009182937     0.174140022  0.103447867 -0.052580761
    -2.956274209  5.133214123  0.308371235     0.003954098  0.195492258  0.026545199
     5.208573569 -1.931641281 13.449728192     0.000028238 -0.004411556  0.073706425

 POSITION                                       TOTAL-FORCE (eV/Angst)
 -----------------------------------------------------------------------------------
      6.50837      2.21937     11.46394         0.017770     -0.006376      0.041540
      5.03171     -0.04986     11.35877        -0.013528     -0.003816     -0.015674
      2.32530      2.62355      4.52066         0.029821      0.062723     -0.039605
      5.22686      2.71953      4.48965        -0.025245      0.083580     -0.060131
      1.33388      3.67671      7.00182        -0.011743     -0.007671      0.006663
      8.06702     -0.18485     11.36701        -0.008369      0.020526     -0.023533
      4.95596      1.42526      9.20093        -0.008074      0.014325      0.007755
      5.47296      1.00294      2.25098        -0.106368     -0.033010     -0.100872
      4.05710      0.18931      4.50788        -0.000411      0.026229      0.006037
      5.66219      0.77781      6.63674        -0.009057      0.001601      0.003624
      3.76276      2.40379     11.68891         0.003169     -0.028270     -0.064669
      3.64929     -0.78011      9.23022        -0.013127     -0.006822      0.014743
      3.88703      0.19527      0.06289         0.055680      0.001316      0.076085
      0.79190      3.59698      2.48587         0.001620     -0.059809     -0.010551
      4.08258      3.44836      6.74017        -0.015785     -0.013868     -0.012144
      6.24041     -0.68387      9.10587        -0.025168      0.006873     -0.021735
      2.14985      1.65949      9.54761        -0.002924      0.005011     -0.008636
      3.48060      3.66000      1.57459         0.017000      0.028302     -0.008189
      1.25715      0.24967      4.15979        -0.075799      0.100315     -0.109483
      3.01739      0.69235      6.96779        -0.010169      0.003736      0.014226
      1.98563      4.64206      1.67135        -0.067498     -0.034484     -0.036461
      6.48504      0.71377     10.43205         0.026312     -0.009935     -0.001021
      4.73491     -0.06646      7.97771         0.012812     -0.020040     -0.004699
      5.30084      3.24053     12.18835        -0.033404      0.021123      0.027453
      0.73255      2.04655      3.61017         0.034579     -0.109831      0.100535
      3.60015      0.75496     10.31671        -0.008011     -0.005741      0.017325
      3.49531      1.66092      2.87736         0.028415      0.043950      0.010271
      3.70228      0.67093     13.21418        -0.012105      0.010494      0.030336
      1.45978      1.75181      7.60496         0.029545     -0.031599      0.008793
      4.83522      3.40262      8.68864         0.000323      0.028135     -0.000102
      2.18059      3.32680     10.70880         0.010956     -0.003199      0.001806
      2.73153     -0.70328      5.57328         0.033972     -0.012286      0.043629
     -1.00130      4.29783      2.95334         0.078970     -0.026534      0.072192
      4.13432      1.73523      5.79594         0.057605     -0.029251      0.016277
      2.62975      4.28500      5.52968        -0.001197      0.026794     -0.007272
      1.40129      1.65879      0.37471         0.009435     -0.042493      0.025488
 -----------------------------------------------------------------------------------
    total drift:                                0.002769     -0.000349      0.006882
```

The levels, in eV, are:

```
on the mesh  k = 0.0000 0.0000 0.5000  spin 1  highest filled 6.0513  lowest empty 7.3161
```

The gap is 7.3161 − 6.0513 = 1.2648 eV.

The table follows the longest of each kind of bond that the unstrained crystal has, which are the contacts within 1.2 times an atom's nearest distance and under 1 Å longer than the sum of the covalent radii, or else under 1.1 times that sum, counting only a cation's distances to anions. Together, the steps are:

| strain (%) | stress (GPa) | energy (meV/atom) | volume (Å³/atom) | space group | gap on the mesh (eV) | cell's moment (μB) | largest atom's moment (μB) | longest Al–O (Å) | longest Ca–O (Å) | longest Fe–O (Å) | longest Hg–O (Å) | longest Mn–O (Å) |
| --- | --- | --- | --- | --- | --- | --- | --- | --- | --- | --- | --- | --- |
| 0.00 | 0.012 | 0.00 | 11.512 | P1 | 1.175 | 6.00 | 4.01 | 1.957 | 2.734 | 2.068 | 2.979 | 2.027 |
| 5.33 | 1.507 | 2.99 | 11.502 | P1 | 1.189 | 6.00 | 4.01 | 1.982 | 2.911 | 2.076 | 2.971 | 2.026 |
| 10.65 | 2.986 | 11.68 | 11.495 | P1 | 1.210 | 6.00 | 4.02 | 2.025 | 3.248 | 2.092 | 3.058 | 2.027 |
| 15.94 | 4.416 | 25.81 | 11.467 | P1 | 1.222 | 6.00 | 4.03 | 2.075 | 3.482 | 2.099 | 3.200 | 2.031 |
| 21.15 | 6.113 | 45.70 | 11.404 | P1 | 1.207 | 6.00 | 4.03 | 2.133 | 3.681 | 2.118 | 3.327 | 2.039 |
| 26.25 | 8.117 | 72.57 | 11.332 | P1 | 1.143 | 6.00 | 4.03 | 2.203 | 3.789 | 2.140 | 3.388 | 2.052 |
| 31.19 | 9.809 | 106.37 | 11.260 | P1 | 1.031 | 6.00 | 4.02 | 2.371 | 3.817 | 2.178 | 3.401 | 2.073 |
| 37.16 | 9.990 | 132.80 | 11.108 | P1 | 1.265 | 6.00 | 4.03 | 2.151 | 3.985 | 2.990 | 3.599 | 2.089 |

At step 7 the atoms were still moving when the relaxation stopped, with a force of 167 meV/Å, so that row is no relaxed state. In the relaxed steps the other five stresses stay within 0.013 GPa of the unstrained cell's. The first step's rise in stress over its strain is 28.0 GPa, where the elastic tensor, calculated separately, gives 29.2 for a very small one. The work of a step is the mean of stress times volume at its two ends, times its logarithmic strain, summed over the components. Up to step 6 that comes to 106.1 meV per atom, against a rise in energy of 106.4.

The stress was at its highest in the last relaxed step, and the next step did not settle, so that stress, 9.81 GPa at a strain of 31.2%, is only a lower bound on this path's strength. By the last relaxed step a new bond has formed, Ca–O, from 3.75 Å at rest to 2.37, so the structure is rearranging and not only stretching. A contact that was no bond at rest counts as a new one once it comes from beyond 1.25 to within 1.15 times its atom's nearest distance at rest, or from beyond 1.5 to within 1.2, if it is then under 1 Å longer than the sum of the covalent radii.

### All the loads

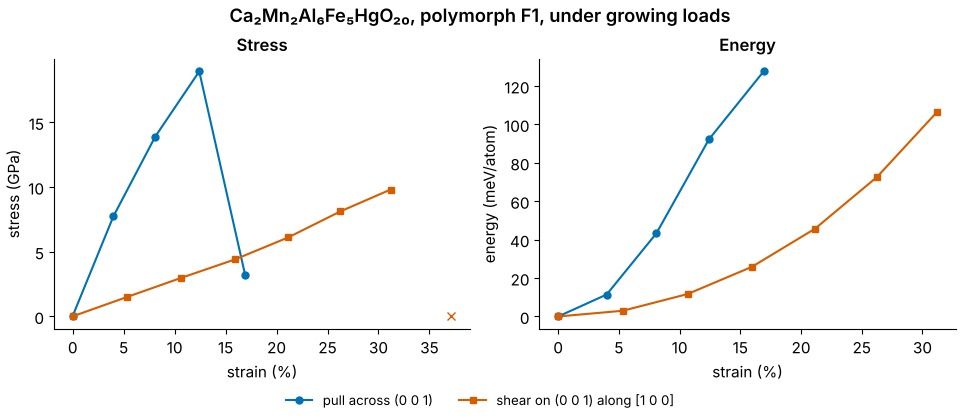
The stress (left) and the energy (right) of polymorph F1 along each load, with the other strains and the atoms relaxed at every step. A curve's peak, which lies near its highest point, is its ideal strength. A curve that ends without a peak gives only a lower bound on its strength. A cross at zero stress marks the strain of a further step, which isn't drawn since its atoms didn't settle.

In the pull across (0 0 1), step 4 stopped short of the limits, with a force of 26 meV/Å. In the shear on (0 0 1) along [1 0 0], the atoms were still moving when the last step stopped, with a force of 167 meV/Å. By then one Ca–O contact had come from 3.56 Å at rest to a bond's 2.27, so the structure may have been changing into another. These strengths are for a perfect crystal at 0 K, with its symmetry kept, and along these loads alone. The weakest direction may be another, and vibrations and flaws would lower them all. Their ranges come from the steps' size alone, and leave out the k-mesh and the functional's error.

## Vibrations at the zone centre, in DFT: polymorph F1 of Ca2Mn2Al6Fe5HgO20

Polymorph F1 of Ca2Mn2Al6Fe5HgO20 has several orderings, and each that is calculated stands for those nearest to it. At 300 K, ordering F1-2 (P1) stands for 95% of the polymorph. Orderings that stand for the other 5% weren't taken further.

### The relaxed cell

A calculation with spin can converge on a state that isn't the lowest. With a U, here 4.05 eV on Fe and 3.64 eV on Mn, several fillings of a partly filled shell can each be self-consistent too. So a single point in r²SCAN+rVV10+U came before the relaxation, on a coarse k-mesh and with scf.lower_state_search set to standard. At that setting our DFT code can try other magnetic orders of the same cell and keep a lower one. It doesn't always try any, and no setting proves that a state is the lowest.

That run ended at an energy of -62332.5056 eV, with a net moment of 6.00 μB in its cell. It left the order that it started from, going from parallel moments on 2 Mn and 5 Fe to opposed moments (4 Fe up, 2 Mn and 1 Fe down). The relaxed cell has a net moment of 6.00 μB, with opposed moments (4 Fe up, 2 Mn and 1 Fe down). The table has each atom that was given a starting moment or ended either run with at least 0.3 μB. These moments needn't add up to the cell's.

| Atom | Start (μB) | After the single point (μB) | Relaxed (μB) |
|---|---:|---:|---:|
| O1 | 0.04 | 0.08 | 0.08 |
| O2 | 0.04 | 0.12 | 0.12 |
| O3 | 0.04 | 0.15 | 0.15 |
| O4 | 0.04 | 0.16 | 0.16 |
| O5 | 0.04 | 0.17 | 0.17 |
| O6 | 0.04 | 0.00 | 0.00 |
| O7 | 0.04 | -0.02 | -0.02 |
| O8 | 0.04 | 0.01 | 0.01 |
| O9 | 0.04 | 0.20 | 0.20 |
| O10 | 0.04 | 0.17 | 0.17 |
| O11 | 0.04 | 0.08 | 0.08 |
| O12 | 0.04 | 0.06 | 0.06 |
| O13 | 0.04 | 0.00 | 0.00 |
| O14 | 0.04 | -0.06 | -0.06 |
| O15 | 0.04 | 0.29 | 0.28 |
| O16 | 0.04 | 0.06 | 0.06 |
| O17 | 0.04 | 0.06 | 0.06 |
| O18 | 0.04 | -0.07 | -0.07 |
| O19 | 0.04 | 0.16 | 0.16 |
| O20 | 0.04 | 0.17 | 0.17 |
| Mn1 | 4.28 | -4.02 | -4.03 |
| Mn2 | 4.28 | -3.99 | -4.02 |
| Fe1 | 4.00 | 3.97 | 4.00 |
| Fe2 | 4.00 | 4.00 | 4.01 |
| Fe3 | 4.00 | -3.28 | -3.31 |
| Fe4 | 4.00 | 3.99 | 4.01 |
| Fe5 | 4.00 | 3.99 | 4.00 |

Frequencies are curvatures of the energy at its minimum, and a low one moves a lot with a small error in the structure. So the cell and the atoms were relaxed again with the settings that give the forces: r²SCAN+rVV10 with a Hubbard U of 4.05 eV on Fe and 3.64 eV on Mn in our DFT code, with projector-augmented waves up to 500 eV and a mesh of 6×6×2 k-points through Γ. All the runs here are without spin–orbit coupling. Our DFT code's steps follow, between which the energy can also shift slightly as the basis follows the cell. The aim was forces under 0.004 eV/Å and stresses under 0.01 GPa.

| Step | Energy above the lowest (meV/atom) | Largest force component (eV/Å) | Pressure (GPa) |
| --- | --- | --- | --- |
| 1 | 2.241 | 0.5243 | 1.262 |
| 2 | 0.435 | 0.2566 | 0.208 |
| 3 | 0.091 | 0.0833 | -0.113 |
| 4 | 0.045 | 0.0807 | 0.076 |
| 5 | 0.002 | 0.0156 | -0.007 |
| 6 | 0.000 | 0.0040 | 0.003 |

The volume went from 11.485 to 11.575 Å³ per atom. The total energy at rest is -1731.4604 eV per atom, which compares only with runs of the same build and settings and the same U. The space group is P1 and the point group 1. The gap on this mesh is 1.63 eV. The primitive cell that it returned, averaged over that symmetry, has these vectors, as rows in Å. They fix the Cartesian axes x, y and z of every tensor below:

```
 5.8188  -0.0066  -0.0079
-2.8790   5.0987   0.0051
-0.0566  -2.6669  14.0540
```

| Atom | Fractional coordinates in the primitive cell | Moment (μB) |
| --- | --- | --- |
| O1 | 0.91858 0.80281 0.84004 | 0.08 |
| O2 | 0.43471 0.33319 0.82782 | 0.12 |
| O3 | 0.30214 0.56344 0.32796 | 0.15 |
| O4 | 0.80572 0.57349 0.34297 | 0.16 |
| O5 | 0.20164 0.86733 0.50184 | 0.17 |
| O6 | 0.92809 0.31829 0.82575 | 0.00 |
| O7 | 0.53529 0.53608 0.67773 | -0.02 |
| O8 | 0.86699 0.35410 0.17823 | 0.01 |
| O9 | 0.30005 0.06843 0.33028 | 0.20 |
| O10 | 0.63479 0.29995 0.50137 | 0.17 |
| O11 | 0.42151 0.80316 0.83983 | 0.08 |
| O12 | 0.10125 0.10880 0.67409 | 0.06 |
| O13 | 0.85413 0.16785 0.98811 | 0.00 |
| O14 | 0.44420 0.82857 0.10747 | -0.06 |
| O15 | 0.66967 0.81633 0.48613 | 0.28 |
| O16 | 0.54272 0.10864 0.67510 | 0.06 |
| O17 | 0.05510 0.57675 0.69435 | 0.06 |
| O18 | 0.94577 0.88702 0.12048 | -0.07 |
| O19 | 0.79885 0.06212 0.33035 | 0.16 |
| O20 | 0.19797 0.30436 0.50165 | 0.17 |
| Al1 | 0.78277 0.06455 0.09568 | 0.00 |
| Al2 | 0.74023 0.45044 0.76005 | 0.00 |
| Al3 | 0.36958 0.20295 0.59024 | 0.00 |
| Al4 | 0.77216 0.00778 0.86988 | 0.00 |
| Al5 | 0.95309 0.38211 0.29712 | 0.00 |
| Al6 | 0.24577 0.45049 0.75971 | 0.00 |
| Ca1 | 0.61494 0.61468 0.20463 | 0.00 |
| Ca2 | 0.08557 0.63473 0.97415 | 0.00 |
| Mn1 | 0.02293 0.51876 0.55112 | -4.03 |
| Mn2 | 0.71118 0.88813 0.63036 | -4.02 |
| Fe1 | 0.24612 0.95664 0.76447 | 4.00 |
| Fe2 | 0.98906 0.94834 0.41500 | 4.01 |
| Fe3 | 0.25947 0.95565 0.19293 | -3.31 |
| Fe4 | 0.48536 0.44308 0.41509 | 4.01 |
| Fe5 | 0.48584 0.94325 0.41093 | 4.00 |
| Hg1 | 0.42224 0.31438 0.00152 | 0.00 |

The spins are collinear and not all parallel, with 6.0 μB in the cell: opposed moments (4 Fe up, 2 Mn and 1 Fe down), reached from a parallel start; the lowest order of the magnetic calculations needs a larger cell.

The U is the same as in the magnetic calculations, where it is calculated by linear response. A U belongs to its program's projectors, so this one is our DFT code's alone.

The tensors are averaged over the crystal's symmetry without its spins, which this order may break slightly.

### Displaced cells and force constants

Each atom that symmetry doesn't relate to an earlier one was moved by 0.015 Å, in as many directions as its site's symmetry needs, and in both senses unless symmetry turns one into the other. That takes 216 cells, where there would be 216 without symmetry. Our DFT code returned these energies in eV (at zero smearing) and forces along x, y and z in eV/Å, with the shifts in Å:

```
at rest; energy -62332.573679
O1 0.00055 0.00010 0.00001
O2 -0.00025 -0.00107 -0.00307
O3 0.00075 0.00085 0.00059
O4 -0.00051 0.00019 0.00047
O5 -0.00039 -0.00083 0.00210
O6 -0.00037 -0.00019 -0.00203
O7 0.00038 0.00034 -0.00129
O8 -0.00026 -0.00180 -0.00285
O9 0.00029 -0.00032 0.00272
O10 0.00060 0.00092 0.00205
O11 -0.00007 0.00156 0.00103
O12 -0.00099 0.00113 -0.00054
O13 0.00189 -0.00125 -0.00229
O14 0.00154 -0.00067 -0.00098
O15 0.00062 -0.00062 0.00108
O16 0.00019 0.00179 -0.00086
O17 0.00035 -0.00091 0.00096
O18 -0.00057 0.00019 0.00246
O19 0.00001 -0.00037 0.00054
O20 0.00025 0.00009 0.00208
Al1 -0.00206 -0.00237 0.00129
Al2 0.00049 -0.00162 0.00029
Al3 -0.00057 -0.00213 -0.00397
Al4 0.00141 0.00204 0.00237
Al5 0.00117 -0.00056 0.00048
Al6 0.00092 -0.00098 0.00119
Ca1 0.00080 0.00251 -0.00168
Ca2 -0.00292 0.00010 0.00308
Mn1 -0.00041 0.00062 -0.00170
Mn2 0.00011 0.00020 -0.00038
Fe1 -0.00117 0.00133 0.00275
Fe2 -0.00100 0.00047 -0.00237
Fe3 -0.00103 -0.00017 -0.00013
Fe4 -0.00049 0.00041 -0.00206
Fe5 0.00052 -0.00031 -0.00199
Hg1 0.00028 0.00136 0.00070

O1 moved by 0.01500 -0.00002 -0.00002; energy -62332.571723
O1 -0.26019 0.06265 0.07745
O2 0.00881 0.02726 0.00196
O3 0.00055 0.00075 -0.00033
O4 -0.00032 0.00007 -0.00054
O5 -0.00061 -0.00026 0.00084
O6 0.01019 -0.02678 0.00016
O7 0.00594 0.00821 0.01277
O8 0.00002 -0.00192 -0.00528
O9 0.00028 -0.00033 0.00152
O10 -0.00037 0.00124 0.00129
O11 0.05723 0.00075 0.00505
O12 -0.00299 0.00333 -0.00068
O13 0.00689 -0.01164 -0.01283
O14 0.00245 0.00045 -0.00147
O15 0.00068 -0.00080 0.00084
O16 0.00388 0.00624 -0.00415
O17 0.01464 -0.01172 -0.02276
O18 -0.00131 0.00119 0.00121
O19 0.00001 -0.00009 -0.00034
O20 0.00140 0.00013 0.00189
Al1 -0.00267 -0.00498 0.00720
Al2 0.02516 -0.00850 -0.00746
Al3 0.00148 -0.00667 -0.00442
Al4 0.11278 -0.05599 -0.02811
Al5 0.00132 -0.00058 0.00208
Al6 -0.00696 -0.00198 -0.00455
Ca1 0.00065 0.00246 -0.00071
Ca2 -0.00137 0.00442 -0.00133
Mn1 -0.00014 0.00027 0.00201
Mn2 -0.00159 0.00423 -0.00369
Fe1 0.02532 0.00685 -0.01657
Fe2 -0.00056 0.00047 -0.00125
Fe3 -0.00088 -0.00009 0.00100
Fe4 -0.00040 0.00010 -0.00119
Fe5 0.00011 -0.00022 -0.00071
Hg1 0.00063 0.00150 0.00110

O1 moved by -0.01500 0.00002 0.00002; energy -62332.571674
O1 0.26768 -0.07171 -0.07875
O2 -0.00919 -0.02933 -0.00809
O3 0.00095 0.00095 0.00152
O4 -0.00071 0.00031 0.00148
O5 -0.00018 -0.00140 0.00335
O6 -0.01097 0.02639 -0.00422
O7 -0.00508 -0.00756 -0.01541
O8 -0.00055 -0.00168 -0.00041
O9 0.00029 -0.00030 0.00393
O10 0.00157 0.00059 0.00282
O11 -0.05756 0.00237 -0.00302
O12 0.00095 -0.00108 -0.00036
O13 -0.00307 0.00922 0.00830
O14 0.00063 -0.00179 -0.00048
O15 0.00056 -0.00045 0.00132
O16 -0.00344 -0.00260 0.00239
O17 -0.01405 0.00973 0.02429
O18 0.00017 -0.00082 0.00370
O19 0.00001 -0.00065 0.00142
O20 -0.00090 0.00005 0.00227
Al1 -0.00147 0.00024 -0.00463
Al2 -0.02413 0.00521 0.00800
Al3 -0.00258 0.00238 -0.00356
Al4 -0.11901 0.06756 0.03621
Al5 0.00101 -0.00055 -0.00112
Al6 0.00880 0.00019 0.00705
Ca1 0.00096 0.00257 -0.00265
Ca2 -0.00420 -0.00434 0.00770
Mn1 -0.00068 0.00096 -0.00542
Mn2 0.00177 -0.00381 0.00295
Fe1 -0.02522 -0.00237 0.02012
Fe2 -0.00144 0.00047 -0.00350
Fe3 -0.00116 -0.00026 -0.00127
Fe4 -0.00057 0.00071 -0.00293
Fe5 0.00093 -0.00040 -0.00327
Hg1 -0.00006 0.00123 0.00030

O1 moved by -0.00738 0.01306 0.00001; energy -62332.571591
O1 0.19463 -0.21108 -0.08760
O2 0.01851 0.02020 -0.00326
O3 0.00092 0.00094 0.00132
O4 -0.00069 0.00032 0.00131
O5 -0.00013 -0.00148 0.00262
O6 -0.02901 0.04909 -0.00254
O7 0.00298 -0.00138 -0.00056
O8 -0.00039 -0.00178 -0.00030
O9 0.00026 -0.00030 0.00359
O10 0.00107 0.00118 0.00284
O11 -0.02769 -0.00414 -0.00014
O12 0.00124 0.00656 -0.00648
O13 -0.00755 0.00777 0.01186
O14 -0.00020 -0.00170 -0.00106
O15 0.00055 -0.00067 0.00098
O16 -0.00023 0.00350 0.00011
O17 -0.01661 0.00311 0.02453
O18 0.00058 -0.00042 0.00286
O19 0.00003 -0.00058 0.00126
O20 -0.00029 0.00088 0.00263
Al1 -0.00205 0.00154 -0.00434
Al2 -0.01134 0.02060 0.00699
Al3 -0.00253 -0.00308 -0.00324
Al4 -0.12097 0.09795 0.04024
Al5 0.00101 -0.00048 -0.00090
Al6 0.00435 -0.00472 0.00428
Ca1 0.00101 0.00233 -0.00287
Ca2 0.00117 -0.00272 0.01242
Mn1 -0.00085 0.00087 -0.00557
Mn2 0.00236 0.00070 0.00228
Fe1 -0.00719 0.01590 0.00521
Fe2 -0.00134 0.00021 -0.00311
Fe3 -0.00106 -0.00016 -0.00074
Fe4 -0.00050 0.00087 -0.00297
Fe5 0.00084 -0.00058 -0.00287
Hg1 -0.00087 0.00077 0.00123

O1 moved by 0.00738 -0.01306 -0.00001; energy -62332.571638
O1 -0.18141 0.20865 0.08606
O2 -0.01907 -0.02237 -0.00296
O3 0.00058 0.00077 -0.00012
O4 -0.00034 0.00006 -0.00035
O5 -0.00065 -0.00018 0.00158
O6 0.02842 -0.04968 -0.00167
O7 -0.00208 0.00215 -0.00185
O8 -0.00015 -0.00183 -0.00535
O9 0.00031 -0.00034 0.00188
O10 0.00013 0.00065 0.00130
O11 0.02751 0.00726 0.00218
O12 -0.00313 -0.00429 0.00529
O13 0.01120 -0.01030 -0.01620
O14 0.00331 0.00036 -0.00086
O15 0.00069 -0.00058 0.00119
O16 0.00053 0.00000 -0.00182
O17 0.01734 -0.00473 -0.02299
O18 -0.00172 0.00078 0.00207
O19 -0.00002 -0.00016 -0.00017
O20 0.00080 -0.00069 0.00155
Al1 -0.00209 -0.00625 0.00687
Al2 0.01227 -0.02750 -0.00902
Al3 0.00139 -0.00122 -0.00476
Al4 0.11183 -0.08690 -0.03160
Al5 0.00132 -0.00065 0.00183
Al6 -0.00273 0.00260 -0.00167
Ca1 0.00060 0.00270 -0.00050
Ca2 -0.00681 0.00260 -0.00615
Mn1 0.00003 0.00037 0.00215
Mn2 -0.00213 -0.00026 -0.00299
Fe1 0.00463 -0.01340 0.00047
Fe2 -0.00066 0.00072 -0.00166
Fe3 -0.00099 -0.00019 0.00045
Fe4 -0.00047 -0.00005 -0.00117
Fe5 0.00020 -0.00005 -0.00114
Hg1 0.00143 0.00196 0.00017

O1 moved by -0.00006 -0.00280 0.01474; energy -62332.572699
O1 0.06393 -0.01646 -0.13551
O2 -0.00479 -0.01210 -0.02110
O3 0.00174 0.00133 0.00626
O4 -0.00154 0.00079 0.00613
O5 -0.00059 -0.00130 0.00703
O6 0.00456 -0.00594 -0.01961
O7 0.00999 0.00914 0.01030
O8 -0.00023 -0.00107 0.00521
O9 0.00022 -0.00014 0.01031
O10 0.00081 0.00134 0.00736
O11 -0.00444 0.00378 -0.01925
O12 -0.00272 -0.00609 0.00535
O13 -0.01078 0.00994 0.00639
O14 0.00093 0.00026 0.00556
O15 0.00074 -0.00077 0.00601
O16 -0.00193 0.00061 -0.00080
O17 -0.02347 0.01237 0.02040
O18 0.00073 0.00015 0.01080
O19 0.00003 -0.00164 0.00643
O20 -0.00003 0.00049 0.00890
Al1 -0.00026 -0.00092 -0.01005
Al2 0.00188 0.00095 0.04634
Al3 0.00226 -0.00502 -0.01471
Al4 -0.00906 0.00674 0.04906
Al5 0.00065 -0.00054 -0.00808
Al6 0.00095 -0.00234 0.02233
Ca1 0.00125 0.00358 -0.01063
Ca2 -0.01231 0.00378 0.00496
Mn1 -0.00109 0.00127 -0.00990
Mn2 -0.00277 0.00294 -0.00642
Fe1 -0.01206 -0.00535 0.04320
Fe2 -0.00144 -0.00015 -0.00954
Fe3 -0.00161 -0.00088 -0.00903
Fe4 -0.00015 0.00112 -0.00928
Fe5 0.00082 -0.00045 -0.00912
Hg1 -0.00013 0.00064 0.00474

O1 moved by 0.00006 0.00280 -0.01474; energy -62332.572689
O1 -0.06609 0.01748 0.13782
O2 0.00438 0.01016 0.01498
O3 -0.00024 0.00038 -0.00506
O4 0.00051 -0.00041 -0.00518
O5 -0.00018 -0.00036 -0.00282
O6 -0.00529 0.00557 0.01555
O7 -0.00941 -0.00862 -0.01302
O8 -0.00030 -0.00253 -0.01090
O9 0.00036 -0.00049 -0.00485
O10 0.00040 0.00049 -0.00322
O11 0.00443 -0.00068 0.02128
O12 0.00077 0.00856 -0.00658
O13 0.01437 -0.01227 -0.01097
O14 0.00216 -0.00159 -0.00750
O15 0.00050 -0.00048 -0.00383
O16 0.00232 0.00298 -0.00087
O17 0.02467 -0.01453 -0.01878
O18 -0.00187 0.00023 -0.00582
O19 -0.00002 0.00090 -0.00533
O20 0.00052 -0.00030 -0.00474
Al1 -0.00384 -0.00385 0.01261
Al2 -0.00084 -0.00562 -0.04656
Al3 -0.00344 0.00077 0.00673
Al4 0.01249 -0.00301 -0.04458
Al5 0.00168 -0.00058 0.00902
Al6 0.00087 0.00037 -0.02020
Ca1 0.00036 0.00146 0.00726
Ca2 0.00671 -0.00376 0.00172
Mn1 0.00028 -0.00004 0.00649
Mn2 0.00304 -0.00256 0.00564
Fe1 0.01167 0.00915 -0.03876
Fe2 -0.00056 0.00109 0.00477
Fe3 -0.00046 0.00053 0.00874
Fe4 -0.00082 -0.00030 0.00515
Fe5 0.00022 -0.00018 0.00511
Hg1 0.00070 0.00207 -0.00327

O2 moved by 0.01500 -0.00002 -0.00002; energy -62332.572275
O1 0.00957 0.02679 0.00044
O2 -0.18693 -0.00245 -0.00058
O3 0.00069 0.00084 0.00061
O4 -0.00050 0.00016 0.00032
O5 -0.00207 -0.00082 0.00206
O6 0.05736 -0.00015 -0.00224
O7 -0.00873 0.00048 -0.00160
O8 -0.00096 -0.00166 -0.00331
O9 0.00030 -0.00031 0.00270
O10 0.00038 0.00170 0.00116
O11 0.00847 -0.02551 0.00050
O12 0.00727 0.01093 0.02729
O13 -0.00049 -0.00129 -0.00222
O14 0.00115 0.00057 -0.00085
O15 0.00120 -0.00062 0.00101
O16 0.00864 -0.00846 -0.02966
O17 0.00460 -0.00084 0.00092
O18 -0.00097 -0.00084 0.00261
O19 -0.00002 -0.00034 0.00046
O20 0.00000 -0.00072 0.00287
Al1 -0.00085 -0.00259 0.00119
Al2 0.04774 0.00951 -0.01988
Al3 0.00780 -0.00214 -0.00379
Al4 -0.00172 0.00220 0.00228
Al5 0.00111 -0.00056 0.00065
Al6 0.04657 -0.01086 0.01992
Ca1 0.00016 0.00268 -0.00142
Ca2 -0.00753 0.00003 0.00289
Mn1 -0.00043 0.00059 -0.00167
Mn2 -0.00691 0.00019 -0.00028
Fe1 0.01380 0.00212 0.00319
Fe2 -0.00099 0.00024 -0.00277
Fe3 -0.00111 -0.00022 -0.00018
Fe4 -0.00011 0.00039 -0.00200
Fe5 0.00051 -0.00007 -0.00154
Hg1 0.00305 0.00101 0.00091

O2 moved by -0.01500 0.00002 0.00002; energy -62332.572282
O1 -0.00842 -0.02647 -0.00049
O2 0.18649 -0.00627 0.00152
O3 0.00081 0.00086 0.00058
O4 -0.00053 0.00022 0.00062
O5 0.00129 -0.00084 0.00210
O6 -0.05812 -0.00021 -0.00196
O7 0.00949 -0.00007 -0.00062
O8 0.00041 -0.00194 -0.00236
O9 0.00028 -0.00032 0.00274
O10 0.00082 0.00014 0.00295
O11 -0.00866 0.02873 0.00150
O12 -0.00909 -0.00876 -0.02871
O13 0.00426 -0.00128 -0.00222
O14 0.00193 -0.00191 -0.00106
O15 0.00004 -0.00064 0.00115
O16 -0.00842 0.01195 0.02758
O17 -0.00390 -0.00078 0.00093
O18 -0.00015 0.00121 0.00236
O19 0.00004 -0.00041 0.00062
O20 0.00050 0.00091 0.00128
Al1 -0.00327 -0.00212 0.00128
Al2 -0.04213 -0.01003 0.01719
Al3 -0.00893 -0.00218 -0.00418
Al4 0.00453 0.00226 0.00237
Al5 0.00122 -0.00057 0.00031
Al6 -0.04942 0.01171 -0.02091
Ca1 0.00146 0.00237 -0.00192
Ca2 0.00168 0.00004 0.00302
Mn1 -0.00039 0.00065 -0.00170
Mn2 0.00714 0.00026 -0.00043
Fe1 -0.01613 0.00135 0.00284
Fe2 -0.00100 0.00070 -0.00197
Fe3 -0.00094 -0.00015 -0.00010
Fe4 -0.00086 0.00042 -0.00212
Fe5 0.00053 -0.00056 -0.00243
Hg1 -0.00249 0.00176 0.00027

O2 moved by -0.00738 0.01306 0.00001; energy -62332.572072
O1 0.02079 0.02212 -0.00327
O2 0.09586 -0.19097 -0.00417
O3 0.00083 0.00084 0.00065
O4 -0.00059 0.00023 0.00060
O5 0.00041 -0.00109 0.00328
O6 -0.02878 -0.00351 -0.00352
O7 0.00520 0.01678 -0.03994
O8 -0.00021 -0.00165 -0.00231
O9 0.00028 -0.00031 0.00295
O10 0.00192 -0.00055 0.00186
O11 -0.02948 0.05165 -0.00174
O12 0.00301 -0.00842 -0.00140
O13 0.00304 -0.00101 -0.00120
O14 0.00262 -0.00255 -0.00020
O15 0.00034 0.00000 0.00092
O16 -0.01218 0.00214 0.02600
O17 -0.00167 0.00763 0.00196
O18 -0.00088 -0.00019 0.00329
O19 0.00004 -0.00050 0.00056
O20 -0.00085 -0.00058 0.00108
Al1 -0.00267 -0.00223 -0.00024
Al2 -0.02248 0.01673 0.00751
Al3 -0.00463 0.00707 -0.00256
Al4 0.00284 -0.00340 0.00137
Al5 0.00117 -0.00066 0.00017
Al6 -0.02582 0.02950 -0.01357
Ca1 0.00126 0.00284 -0.00110
Ca2 -0.00063 0.00070 0.00031
Mn1 -0.00044 0.00067 -0.00275
Mn2 0.00350 -0.00741 0.00056
Fe1 -0.00829 0.06289 0.03938
Fe2 -0.00139 0.00087 -0.00253
Fe3 -0.00104 -0.00023 -0.00078
Fe4 -0.00067 0.00033 -0.00159
Fe5 0.00092 -0.00015 -0.00255
Hg1 -0.00124 0.00244 -0.00700

O2 moved by 0.00738 -0.01306 -0.00001; energy -62332.572097
O1 -0.01969 -0.02209 0.00336
O2 -0.09060 0.19196 0.00502
O3 0.00066 0.00086 0.00051
O4 -0.00044 0.00014 0.00031
O5 -0.00120 -0.00057 0.00089
O6 0.02801 0.00316 -0.00051
O7 -0.00426 -0.01624 0.03711
O8 -0.00034 -0.00195 -0.00341
O9 0.00030 -0.00032 0.00246
O10 -0.00072 0.00238 0.00221
O11 0.02907 -0.04810 0.00390
O12 -0.00488 0.01093 0.00057
O13 0.00077 -0.00147 -0.00329
O14 0.00044 0.00123 -0.00173
O15 0.00090 -0.00125 0.00122
O16 0.01261 0.00174 -0.02801
O17 0.00236 -0.00962 -0.00015
O18 -0.00023 0.00058 0.00164
O19 -0.00002 -0.00023 0.00049
O20 0.00135 0.00075 0.00305
Al1 -0.00146 -0.00250 0.00276
Al2 0.02334 -0.01992 -0.00690
Al3 0.00354 -0.01135 -0.00539
Al4 -0.00027 0.00730 0.00330
Al5 0.00116 -0.00047 0.00083
Al6 0.02278 -0.02923 0.01249
Ca1 0.00035 0.00221 -0.00221
Ca2 -0.00510 -0.00047 0.00574
Mn1 -0.00038 0.00056 -0.00057
Mn2 -0.00330 0.00781 -0.00129
Fe1 0.00535 -0.06603 -0.03710
Fe2 -0.00060 0.00007 -0.00219
Fe3 -0.00101 -0.00014 0.00055
Fe4 -0.00030 0.00048 -0.00249
Fe5 0.00012 -0.00047 -0.00140
Hg1 0.00176 0.00031 0.00826

O2 moved by -0.00006 -0.00280 0.01474; energy -62332.571917
O1 0.00011 -0.00502 -0.01692
O2 -0.00115 0.03290 -0.22954
O3 0.00190 0.00177 0.00928
O4 -0.00157 0.00085 0.00900
O5 -0.00040 -0.00086 0.00987
O6 -0.00067 0.00242 -0.01746
O7 0.00004 -0.03417 0.04403
O8 0.00243 -0.00197 0.00590
O9 0.00015 -0.00068 0.01404
O10 0.00026 0.00133 0.01038
O11 0.00023 -0.00359 -0.01600
O12 0.01899 0.01523 0.02584
O13 0.00193 -0.00245 -0.01106
O14 0.00209 -0.00085 0.00147
O15 0.00077 -0.00094 0.00991
O16 -0.02026 0.01628 0.02608
O17 0.00033 -0.00116 -0.00165
O18 -0.00284 -0.00201 0.00608
O19 -0.00008 -0.00186 0.00899
O20 0.00064 0.00048 0.01031
Al1 -0.00264 -0.00269 0.00105
Al2 -0.01306 -0.01671 0.05242
Al3 -0.00060 -0.00537 -0.02294
Al4 0.00138 0.00666 0.01881
Al5 0.00071 -0.00028 -0.01126
Al6 0.01614 -0.01714 0.05435
Ca1 0.00039 -0.00006 -0.01675
Ca2 -0.00267 -0.00046 0.01296
Mn1 -0.00042 0.00083 -0.00809
Mn2 0.00015 0.00291 -0.00466
Fe1 -0.00110 0.01617 0.04200
Fe2 -0.00103 0.00020 -0.01296
Fe3 -0.00097 0.00264 -0.01132
Fe4 -0.00041 0.00072 -0.01310
Fe5 0.00041 -0.00038 -0.01289
Hg1 0.00088 -0.00272 0.03385

O2 moved by 0.00006 0.00280 -0.01474; energy -62332.571989
O1 0.00092 0.00502 0.01681
O2 0.00068 -0.03732 0.22555
O3 -0.00040 -0.00005 -0.00801
O4 0.00054 -0.00047 -0.00798
O5 -0.00038 -0.00081 -0.00557
O6 -0.00008 -0.00278 0.01331
O7 0.00074 0.03588 -0.04775
O8 -0.00292 -0.00164 -0.01155
O9 0.00042 0.00004 -0.00851
O10 0.00096 0.00049 -0.00617
O11 -0.00030 0.00650 0.01794
O12 -0.02142 -0.01329 -0.02721
O13 0.00184 -0.00006 0.00627
O14 0.00103 -0.00052 -0.00350
O15 0.00047 -0.00030 -0.00768
O16 0.02111 -0.01302 -0.02811
O17 0.00037 -0.00058 0.00372
O18 0.00164 0.00233 -0.00120
O19 0.00010 0.00111 -0.00784
O20 -0.00015 -0.00030 -0.00606
Al1 -0.00149 -0.00205 0.00165
Al2 0.01696 0.01502 -0.05323
Al3 -0.00053 0.00117 0.01478
Al4 0.00143 -0.00257 -0.01380
Al5 0.00162 -0.00084 0.01213
Al6 -0.01726 0.01676 -0.05335
Ca1 0.00121 0.00504 0.01330
Ca2 -0.00315 0.00069 -0.00651
Mn1 -0.00040 0.00041 0.00458
Mn2 0.00008 -0.00258 0.00374
Fe1 -0.00124 -0.01390 -0.03614
Fe2 -0.00098 0.00073 0.00810
Fe3 -0.00108 -0.00288 0.01096
Fe4 -0.00056 0.00011 0.00889
Fe5 0.00065 -0.00026 0.00880
Hg1 -0.00033 0.00497 -0.03032

O3 moved by 0.01500 -0.00002 -0.00002; energy -62332.571633
O1 0.00035 0.00018 0.00101
O2 -0.00031 -0.00100 -0.00191
O3 -0.27236 -0.06572 -0.07736
O4 0.05682 0.00142 -0.00417
O5 0.00253 -0.00552 -0.00578
O6 -0.00034 -0.00035 -0.00105
O7 0.00013 -0.00007 -0.00025
O8 0.01200 0.00456 0.01072
O9 0.00846 -0.02480 -0.00280
O10 0.00643 -0.00430 0.00533
O11 0.00012 0.00163 0.00209
O12 -0.00018 0.00100 -0.00009
O13 0.00151 -0.00090 0.00019
O14 0.00077 0.00104 0.00004
O15 0.00791 0.00829 0.01493
O16 -0.00060 0.00137 0.00016
O17 0.00043 -0.00072 0.00175
O18 0.00074 0.00334 0.00157
O19 0.00953 0.02546 -0.00185
O20 -0.00380 -0.00252 0.00275
Al1 0.00068 -0.00738 -0.00303
Al2 0.00019 -0.00161 -0.00105
Al3 0.00141 0.00104 -0.00414
Al4 0.00138 0.00168 0.00060
Al5 0.13033 0.05822 0.03546
Al6 0.00123 -0.00085 -0.00002
Ca1 0.00747 0.00221 -0.00351
Ca2 -0.00314 0.00066 0.00141
Mn1 -0.00209 -0.00224 0.00076
Mn2 0.00016 0.00034 -0.00276
Fe1 -0.00105 0.00152 0.00143
Fe2 -0.00613 0.00132 0.00303
Fe3 -0.00211 0.00262 -0.00001
Fe4 0.02678 -0.00674 0.01977
Fe5 0.01443 0.00562 0.00688
Hg1 0.00036 0.00124 -0.00012

O3 moved by -0.01500 0.00002 0.00002; energy -62332.571568
O1 0.00075 0.00002 -0.00101
O2 -0.00019 -0.00113 -0.00425
O3 0.28236 0.07673 0.08101
O4 -0.05790 -0.00102 0.00524
O5 -0.00323 0.00390 0.01000
O6 -0.00041 -0.00003 -0.00302
O7 0.00064 0.00076 -0.00235
O8 -0.01255 -0.00827 -0.01659
O9 -0.00784 0.02408 0.00828
O10 -0.00511 0.00599 -0.00124
O11 -0.00027 0.00149 -0.00004
O12 -0.00180 0.00126 -0.00102
O13 0.00226 -0.00161 -0.00479
O14 0.00231 -0.00239 -0.00199
O15 -0.00679 -0.00941 -0.01255
O16 0.00099 0.00222 -0.00190
O17 0.00027 -0.00109 0.00016
O18 -0.00185 -0.00293 0.00334
O19 -0.00953 -0.02620 0.00293
O20 0.00425 0.00276 0.00135
Al1 -0.00479 0.00266 0.00562
Al2 0.00079 -0.00162 0.00164
Al3 -0.00254 -0.00530 -0.00377
Al4 0.00144 0.00240 0.00416
Al5 -0.13938 -0.06691 -0.03852
Al6 0.00061 -0.00111 0.00241
Ca1 -0.00520 0.00297 -0.00049
Ca2 -0.00271 -0.00046 0.00477
Mn1 0.00126 0.00347 -0.00418
Mn2 0.00006 0.00005 0.00200
Fe1 -0.00129 0.00113 0.00409
Fe2 0.00414 -0.00059 -0.00792
Fe3 0.00003 -0.00299 -0.00028
Fe4 -0.02550 0.00607 -0.02166
Fe5 -0.01340 -0.00639 -0.01093
Hg1 0.00020 0.00149 0.00152

O3 moved by -0.00738 0.01306 0.00001; energy -62332.572654
O1 0.00056 0.00010 -0.00005
O2 -0.00023 -0.00111 -0.00282
O3 0.07291 -0.11620 0.00458
O4 -0.02939 -0.00558 0.00273
O5 -0.00741 0.00259 0.01109
O6 -0.00038 -0.00019 -0.00200
O7 -0.00007 0.00020 -0.00140
O8 0.00035 -0.00632 -0.00512
O9 -0.02523 0.04370 0.00325
O10 -0.00651 0.01315 0.00229
O11 -0.00010 0.00158 0.00097
O12 -0.00139 0.00205 -0.00051
O13 0.00217 -0.00115 -0.00255
O14 0.00227 -0.00006 -0.00294
O15 0.00531 -0.00721 0.00225
O16 0.00045 0.00216 -0.00069
O17 0.00048 -0.00107 0.00097
O18 -0.00118 -0.00009 0.00342
O19 0.01903 0.02183 -0.00201
O20 0.00129 0.00807 -0.00764
Al1 -0.00419 -0.00242 0.00125
Al2 0.00062 -0.00171 0.00024
Al3 0.00128 -0.00547 -0.00386
Al4 0.00135 0.00210 0.00246
Al5 -0.01087 0.01865 0.00066
Al6 0.00081 -0.00099 0.00130
Ca1 -0.00217 0.00789 -0.00192
Ca2 -0.00253 0.00006 0.00336
Mn1 -0.00208 0.00376 -0.00169
Mn2 0.00024 0.00001 -0.00050
Fe1 -0.00110 0.00126 0.00254
Fe2 0.00247 -0.00645 -0.00188
Fe3 0.00194 -0.00525 0.00028
Fe4 -0.01372 0.01566 -0.01262
Fe5 -0.00517 0.01505 0.00582
Hg1 0.00023 0.00139 0.00077

O3 moved by 0.00738 -0.01306 -0.00001; energy -62332.572642
O1 0.00054 0.00010 0.00009
O2 -0.00027 -0.00103 -0.00328
O3 -0.07545 0.11574 -0.00861
O4 0.02849 0.00595 -0.00186
O5 0.00654 -0.00430 -0.00676
O6 -0.00037 -0.00020 -0.00203
O7 0.00084 0.00048 -0.00115
O8 -0.00068 0.00277 -0.00044
O9 0.02578 -0.04443 0.00220
O10 0.00774 -0.01128 0.00189
O11 -0.00004 0.00154 0.00112
O12 -0.00059 0.00021 -0.00054
O13 0.00159 -0.00135 -0.00199
O14 0.00085 -0.00128 0.00096
O15 -0.00413 0.00590 -0.00017
O16 -0.00007 0.00142 -0.00101
O17 0.00022 -0.00074 0.00097
O18 -0.00002 0.00043 0.00148
O19 -0.01894 -0.02244 0.00300
O20 -0.00089 -0.00791 0.01190
Al1 0.00009 -0.00240 0.00126
Al2 0.00036 -0.00152 0.00029
Al3 -0.00241 0.00121 -0.00414
Al4 0.00147 0.00197 0.00224
Al5 0.01425 -0.01921 0.00068
Al6 0.00103 -0.00096 0.00105
Ca1 0.00383 -0.00277 -0.00145
Ca2 -0.00331 0.00015 0.00277
Mn1 0.00123 -0.00253 -0.00169
Mn2 -0.00002 0.00037 -0.00029
Fe1 -0.00123 0.00139 0.00292
Fe2 -0.00431 0.00747 -0.00288
Fe3 -0.00400 0.00489 -0.00035
Fe4 0.01522 -0.01602 0.01090
Fe5 0.00634 -0.01297 -0.00769
Hg1 0.00034 0.00134 0.00062

O3 moved by -0.00006 -0.00280 0.01474; energy -62332.572682
O1 -0.00033 0.00039 0.00562
O2 -0.00022 -0.00098 0.00540
O3 -0.06497 -0.00306 -0.13698
O4 0.00314 0.00157 -0.01865
O5 -0.00635 0.00371 0.00835
O6 -0.00042 -0.00089 0.00349
O7 0.00041 -0.00023 0.00459
O8 0.01687 0.00753 0.00537
O9 0.00306 -0.00821 -0.02059
O10 0.00277 -0.00132 0.00569
O11 0.00089 0.00186 0.00665
O12 -0.00031 0.00083 0.00646
O13 0.00147 -0.00128 0.00425
O14 0.00249 -0.00157 0.00423
O15 0.01619 0.01046 0.01500
O16 -0.00044 0.00153 0.00508
O17 0.00041 -0.00044 0.00735
O18 -0.00260 -0.00317 0.00517
O19 -0.00296 -0.00385 -0.01756
O20 0.00053 -0.01132 0.01294
Al1 0.00004 -0.00500 -0.00592
Al2 0.00047 -0.00125 -0.00715
Al3 -0.00228 -0.00188 -0.01466
Al4 0.00142 0.00087 -0.00574
Al5 0.01453 0.00272 0.04767
Al6 0.00094 -0.00084 -0.00645
Ca1 0.00179 0.00478 0.01039
Ca2 -0.00336 0.00020 -0.00453
Mn1 0.00145 0.00085 -0.00846
Mn2 0.00049 0.00033 -0.00702
Fe1 -0.00141 0.00097 -0.00654
Fe2 -0.00141 0.00150 0.01563
Fe3 -0.00331 0.00444 0.00751
Fe4 0.01880 -0.01100 0.04201
Fe5 0.00180 0.00985 0.03393
Hg1 0.00045 0.00190 -0.00254

O3 moved by 0.00006 0.00280 -0.01474; energy -62332.572680
O1 0.00143 -0.00019 -0.00562
O2 -0.00028 -0.00115 -0.01157
O3 0.06211 0.00456 0.13592
O4 -0.00399 -0.00119 0.01955
O5 0.00550 -0.00529 -0.00410
O6 -0.00033 0.00052 -0.00757
O7 0.00037 0.00092 -0.00719
O8 -0.01762 -0.01127 -0.01111
O9 -0.00249 0.00757 0.02605
O10 -0.00152 0.00308 -0.00158
O11 -0.00104 0.00126 -0.00461
O12 -0.00168 0.00142 -0.00756
O13 0.00230 -0.00122 -0.00884
O14 0.00060 0.00028 -0.00627
O15 -0.01464 -0.01143 -0.01261
O16 0.00084 0.00205 -0.00683
O17 0.00028 -0.00137 -0.00546
O18 0.00148 0.00359 -0.00027
O19 0.00301 0.00318 0.01864
O20 -0.00002 0.01123 -0.00853
Al1 -0.00417 0.00023 0.00849
Al2 0.00052 -0.00198 0.00775
Al3 0.00110 -0.00237 0.00674
Al4 0.00139 0.00320 0.01052
Al5 -0.01160 -0.00358 -0.04633
Al6 0.00089 -0.00112 0.00885
Ca1 0.00060 0.00051 -0.01457
Ca2 -0.00247 0.00001 0.01071
Mn1 -0.00223 0.00037 0.00507
Mn2 -0.00026 0.00006 0.00626
Fe1 -0.00093 0.00169 0.01207
Fe2 -0.00060 -0.00052 -0.02015
Fe3 0.00131 -0.00487 -0.00788
Fe4 -0.01724 0.01052 -0.04446
Fe5 -0.00068 -0.00951 -0.03745
Hg1 0.00012 0.00083 0.00395

O4 moved by 0.01500 -0.00002 -0.00002; energy -62332.571520
O1 0.00075 0.00001 -0.00106
O2 -0.00023 -0.00114 -0.00417
O3 0.05816 0.00002 0.00427
O4 -0.28799 0.07379 0.11623
O5 0.00476 0.00744 0.01546
O6 -0.00036 -0.00001 -0.00300
O7 0.00013 0.00085 -0.00241
O8 0.00294 -0.01241 -0.02503
O9 0.00811 0.02324 0.00841
O10 -0.00444 0.00469 0.00026
O11 -0.00029 0.00149 0.00002
O12 -0.00201 0.00166 -0.00139
O13 0.00210 -0.00167 -0.00530
O14 0.00256 -0.00288 -0.00128
O15 0.01248 -0.01379 -0.01885
O16 0.00128 0.00204 -0.00122
O17 0.00042 -0.00112 0.00028
O18 -0.00108 -0.00173 0.00238
O19 0.00883 -0.02557 0.00237
O20 0.00695 0.00600 -0.00204
Al1 -0.00291 0.00240 0.00489
Al2 0.00090 -0.00177 0.00150
Al3 0.00124 -0.00654 -0.00429
Al4 0.00142 0.00244 0.00422
Al5 0.12748 -0.06514 -0.05497
Al6 0.00052 -0.00102 0.00253
Ca1 0.01546 -0.00007 0.00938
Ca2 -0.00295 -0.00053 0.00473
Mn1 -0.00212 0.00461 -0.00567
Mn2 0.00028 0.00004 0.00256
Fe1 -0.00105 0.00107 0.00396
Fe2 0.01260 -0.00961 -0.01415
Fe3 -0.00097 -0.00186 -0.00007
Fe4 0.04404 0.01555 -0.03149
Fe5 -0.00725 -0.00205 -0.00860
Hg1 0.00023 0.00159 0.00158

O4 moved by -0.01500 0.00002 0.00002; energy -62332.571561
O1 0.00035 0.00019 0.00107
O2 -0.00026 -0.00099 -0.00197
O3 -0.05659 0.00170 -0.00318
O4 0.28181 -0.06353 -0.11207
O5 -0.00565 -0.00900 -0.01118
O6 -0.00039 -0.00037 -0.00106
O7 0.00064 -0.00018 -0.00018
O8 -0.00369 0.00878 0.01935
O9 -0.00760 -0.02396 -0.00296
O10 0.00573 -0.00279 0.00378
O11 0.00014 0.00163 0.00204
O12 0.00002 0.00060 0.00031
O13 0.00167 -0.00083 0.00073
O14 0.00053 0.00154 -0.00069
O15 -0.01117 0.01278 0.02142
O16 -0.00090 0.00154 -0.00051
O17 0.00028 -0.00069 0.00163
O18 -0.00006 0.00212 0.00254
O19 -0.00878 0.02480 -0.00130
O20 -0.00660 -0.00601 0.00619
Al1 -0.00122 -0.00718 -0.00232
Al2 0.00008 -0.00146 -0.00092
Al3 -0.00238 0.00229 -0.00363
Al4 0.00139 0.00163 0.00053
Al5 -0.11588 0.05707 0.05052
Al6 0.00131 -0.00094 -0.00015
Ca1 -0.01420 0.00530 -0.01345
Ca2 -0.00288 0.00073 0.00143
Mn1 0.00132 -0.00339 0.00224
Mn2 -0.00005 0.00036 -0.00333
Fe1 -0.00129 0.00158 0.00154
Fe2 -0.01448 0.01011 0.00920
Fe3 -0.00107 0.00149 -0.00018
Fe4 -0.04872 -0.01723 0.03031
Fe5 0.00826 0.00120 0.00447
Hg1 0.00033 0.00113 -0.00018

O4 moved by -0.00738 0.01306 0.00001; energy -62332.571518
O1 0.00035 0.00021 0.00108
O2 -0.00028 -0.00100 -0.00194
O3 -0.02638 -0.00390 -0.00100
O4 0.19338 -0.22103 -0.11798
O5 0.00538 -0.00356 0.00397
O6 -0.00040 -0.00039 -0.00093
O7 0.00122 -0.00030 -0.00044
O8 -0.00988 0.00192 0.02187
O9 0.01731 0.01879 -0.00251
O10 0.00491 0.00941 -0.01071
O11 0.00016 0.00164 0.00200
O12 -0.00042 0.00109 0.00065
O13 0.00167 -0.00054 0.00106
O14 0.00091 0.00134 -0.00082
O15 -0.01658 0.00253 0.02118
O16 -0.00024 0.00280 -0.00047
O17 0.00011 -0.00094 0.00164
O18 -0.00059 0.00236 0.00173
O19 -0.02796 0.04771 -0.00349
O20 0.00236 0.00925 0.00613
Al1 -0.00100 -0.00885 -0.00290
Al2 0.00016 -0.00156 -0.00076
Al3 -0.00508 -0.00262 -0.00366
Al4 0.00144 0.00169 0.00047
Al5 -0.10661 0.07727 0.05205
Al6 0.00120 -0.00114 -0.00019
Ca1 -0.01053 0.01027 -0.01221
Ca2 -0.00297 0.00087 0.00141
Mn1 0.00387 0.00109 0.00218
Mn2 -0.00019 0.00015 -0.00337
Fe1 -0.00138 0.00164 0.00125
Fe2 -0.01014 0.05319 0.03111
Fe3 -0.00267 -0.00099 0.00051
Fe4 -0.01469 0.00759 0.00920
Fe5 0.00321 -0.00706 0.00414
Hg1 0.00036 0.00109 -0.00023

O4 moved by 0.00738 -0.01306 -0.00001; energy -62332.571477
O1 0.00076 -0.00001 -0.00106
O2 -0.00022 -0.00114 -0.00421
O3 0.02792 0.00561 0.00218
O4 -0.20574 0.22151 0.12209
O5 -0.00619 0.00180 0.00016
O6 -0.00035 0.00001 -0.00313
O7 -0.00046 0.00098 -0.00214
O8 0.00932 -0.00527 -0.02763
O9 -0.01670 -0.01933 0.00795
O10 -0.00384 -0.00754 0.01492
O11 -0.00031 0.00148 0.00007
O12 -0.00157 0.00117 -0.00175
O13 0.00210 -0.00196 -0.00564
O14 0.00219 -0.00270 -0.00114
O15 0.01766 -0.00397 -0.01862
O16 0.00062 0.00079 -0.00126
O17 0.00059 -0.00088 0.00027
O18 -0.00054 -0.00199 0.00317
O19 0.02796 -0.04850 0.00448
O20 -0.00176 -0.00884 -0.00198
Al1 -0.00312 0.00410 0.00549
Al2 0.00082 -0.00167 0.00134
Al3 0.00394 -0.00163 -0.00426
Al4 0.00137 0.00238 0.00427
Al5 0.11977 -0.08369 -0.05672
Al6 0.00063 -0.00082 0.00257
Ca1 0.01185 -0.00516 0.00830
Ca2 -0.00287 -0.00067 0.00475
Mn1 -0.00467 0.00013 -0.00562
Mn2 0.00041 0.00023 0.00260
Fe1 -0.00096 0.00102 0.00424
Fe2 0.00843 -0.04762 -0.03279
Fe3 0.00063 0.00067 -0.00074
Fe4 0.01414 -0.00664 -0.01348
Fe5 -0.00199 0.00657 -0.00826
Hg1 0.00021 0.00163 0.00163

O4 moved by -0.00006 -0.00280 0.01474; energy -62332.572241
O1 -0.00041 0.00046 0.00560
O2 -0.00038 -0.00100 0.00529
O3 -0.00442 0.00194 -0.01856
O4 0.10138 -0.03163 -0.20119
O5 0.00798 0.00624 0.01145
O6 -0.00030 -0.00098 0.00353
O7 0.00026 -0.00016 0.00450
O8 -0.02245 0.01883 0.03259
O9 -0.00243 -0.00828 -0.01792
O10 -0.00099 -0.01375 0.01592
O11 0.00091 0.00188 0.00663
O12 -0.00048 0.00093 0.00529
O13 0.00172 -0.00065 0.00588
O14 0.00518 -0.00190 0.00211
O15 -0.01943 0.01324 0.01648
O16 -0.00038 0.00145 0.00634
O17 0.00036 -0.00047 0.00733
O18 -0.00385 -0.00121 0.00498
O19 0.00300 -0.00383 -0.01692
O20 -0.00169 -0.00230 0.00521
Al1 -0.00199 -0.00760 -0.00591
Al2 0.00044 -0.00153 -0.00732
Al3 0.00202 -0.00250 -0.01492
Al4 0.00135 0.00080 -0.00584
Al5 -0.03028 0.01421 0.05470
Al6 0.00094 -0.00062 -0.00617
Ca1 0.00644 0.00213 0.02253
Ca2 -0.00301 0.00062 -0.00428
Mn1 -0.00305 0.00138 -0.00946
Mn2 -0.00042 0.00036 -0.00710
Fe1 -0.00094 0.00100 -0.00651
Fe2 -0.00311 0.02455 0.03722
Fe3 -0.00060 0.00265 0.00730
Fe4 -0.03272 -0.01765 0.04426
Fe5 0.00105 0.00131 0.01924
Hg1 0.00034 0.00209 -0.00225

O4 moved by 0.00006 0.00280 -0.01474; energy -62332.572227
O1 0.00152 -0.00026 -0.00561
O2 -0.00012 -0.00114 -0.01147
O3 0.00577 -0.00025 0.01981
O4 -0.09879 0.03261 0.20251
O5 -0.00863 -0.00777 -0.00717
O6 -0.00045 0.00060 -0.00762
O7 0.00050 0.00085 -0.00711
O8 0.02243 -0.02287 -0.03898
O9 0.00301 0.00767 0.02342
O10 0.00215 0.01521 -0.01148
O11 -0.00106 0.00124 -0.00459
O12 -0.00151 0.00132 -0.00642
O13 0.00205 -0.00185 -0.01049
O14 -0.00216 0.00062 -0.00410
O15 0.02026 -0.01417 -0.01408
O16 0.00077 0.00212 -0.00809
O17 0.00034 -0.00135 -0.00545
O18 0.00275 0.00162 -0.00008
O19 -0.00303 0.00320 0.01805
O20 0.00216 0.00243 -0.00107
Al1 -0.00212 0.00281 0.00846
Al2 0.00054 -0.00170 0.00792
Al3 -0.00310 -0.00175 0.00701
Al4 0.00146 0.00328 0.01062
Al5 0.03315 -0.01582 -0.05324
Al6 0.00089 -0.00134 0.00859
Ca1 -0.00626 0.00344 -0.02793
Ca2 -0.00282 -0.00042 0.01047
Mn1 0.00218 -0.00015 0.00607
Mn2 0.00065 0.00004 0.00635
Fe1 -0.00139 0.00165 0.01205
Fe2 0.00102 -0.02272 -0.04194
Fe3 -0.00149 -0.00305 -0.00769
Fe4 0.02908 0.01719 -0.04734
Fe5 0.00002 -0.00192 -0.02301
Hg1 0.00023 0.00063 0.00367

O5 moved by 0.01500 -0.00002 -0.00002; energy -62332.572405
O1 0.00035 0.00028 -0.00019
O2 -0.00193 -0.00110 -0.00312
O3 0.00363 -0.00559 -0.00670
O4 0.00469 0.00969 0.01067
O5 -0.16948 -0.00516 -0.00132
O6 0.00116 -0.00018 -0.00210
O7 -0.00138 0.00025 -0.00119
O8 -0.00173 -0.00180 -0.00197
O9 -0.00753 0.00035 0.00226
O10 0.01091 0.04098 0.00350
O11 -0.00033 0.00139 0.00118
O12 0.00224 -0.00327 -0.01402
O13 0.00188 -0.00120 -0.00224
O14 0.00168 -0.00069 -0.00098
O15 0.05048 -0.00070 0.00145
O16 0.00309 0.00611 0.01233
O17 0.00015 -0.00087 0.00086
O18 -0.00066 0.00018 0.00217
O19 0.01491 -0.00047 0.00112
O20 0.00995 -0.03900 0.00095
Al1 -0.00192 -0.00262 0.00124
Al2 0.00043 -0.00437 -0.00145
Al3 0.02754 -0.00178 -0.00420
Al4 0.00101 0.00202 0.00239
Al5 0.00865 -0.00057 0.00010
Al6 0.00106 0.00192 0.00300
Ca1 -0.00078 0.00272 -0.00218
Ca2 -0.00286 0.00014 0.00313
Mn1 -0.00356 0.00278 -0.00281
Mn2 -0.00873 0.00015 -0.00108
Fe1 0.00360 0.00129 0.00290
Fe2 0.02750 -0.00935 0.01571
Fe3 -0.00148 -0.00017 0.00018
Fe4 0.00180 0.00057 -0.00147
Fe5 0.02547 0.00670 -0.01883
Hg1 0.00026 0.00137 0.00073

O5 moved by -0.01500 0.00002 0.00002; energy -62332.572415
O1 0.00077 -0.00008 0.00017
O2 0.00143 -0.00104 -0.00306
O3 -0.00213 0.00721 0.00779
O4 -0.00571 -0.00945 -0.00987
O5 0.16902 -0.00070 0.01221
O6 -0.00191 -0.00019 -0.00201
O7 0.00215 0.00039 -0.00138
O8 0.00120 -0.00181 -0.00378
O9 0.00811 -0.00098 0.00321
O10 -0.00982 -0.03885 0.00077
O11 0.00017 0.00173 0.00085
O12 -0.00414 0.00554 0.01297
O13 0.00189 -0.00130 -0.00238
O14 0.00141 -0.00065 -0.00102
O15 -0.04911 -0.00068 0.00066
O16 -0.00280 -0.00251 -0.01403
O17 0.00055 -0.00093 0.00097
O18 -0.00048 0.00019 0.00272
O19 -0.01492 -0.00024 -0.00005
O20 -0.00936 0.03950 0.00337
Al1 -0.00220 -0.00212 0.00138
Al2 0.00051 0.00116 0.00207
Al3 -0.02871 -0.00234 -0.00379
Al4 0.00181 0.00205 0.00240
Al5 -0.00632 -0.00055 0.00087
Al6 0.00082 -0.00386 -0.00058
Ca1 0.00239 0.00230 -0.00112
Ca2 -0.00297 0.00006 0.00308
Mn1 0.00279 -0.00087 -0.00096
Mn2 0.00896 0.00020 0.00011
Fe1 -0.00594 0.00138 0.00269
Fe2 -0.03249 0.01183 -0.02370
Fe3 -0.00057 -0.00017 -0.00040
Fe4 -0.00278 0.00047 -0.00269
Fe5 -0.02184 -0.00605 0.01186
Hg1 0.00030 0.00136 0.00069

O5 moved by -0.00738 0.01306 0.00001; energy -62332.571838
O1 0.00115 -0.00036 -0.00039
O2 0.00059 -0.00131 -0.00313
O3 -0.00473 0.00515 0.00827
O4 0.00412 -0.00313 0.00195
O5 0.08254 -0.23510 0.03401
O6 -0.00114 0.00103 -0.00240
O7 0.00127 0.00178 0.00026
O8 0.00040 -0.00126 -0.00304
O9 0.00444 0.00399 -0.00894
O10 0.02728 0.02885 0.00263
O11 -0.00045 0.00127 0.00047
O12 -0.00526 0.00203 0.01101
O13 0.00188 -0.00125 -0.00272
O14 0.00184 -0.00086 -0.00144
O15 -0.02448 -0.00361 0.00293
O16 0.00128 -0.00164 -0.00276
O17 0.00045 0.00109 -0.00625
O18 -0.00098 -0.00002 0.00210
O19 -0.00755 0.00230 -0.00060
O20 -0.03535 0.06709 0.00375
Al1 -0.00211 -0.00261 0.00169
Al2 -0.00157 -0.00201 0.00178
Al3 -0.01420 0.03464 0.01030
Al4 0.00161 0.00220 0.00240
Al5 -0.00245 -0.00481 -0.00289
Al6 0.00293 -0.00423 0.00090
Ca1 0.00161 0.00312 -0.00210
Ca2 -0.00294 0.00012 0.00357
Mn1 0.00227 0.06613 -0.02946
Mn2 0.00453 0.00123 0.00123
Fe1 -0.00354 0.00533 0.00400
Fe2 -0.03117 0.02576 -0.02602
Fe3 -0.00094 0.00054 0.00172
Fe4 -0.00218 -0.00827 0.00265
Fe5 0.00062 0.01540 -0.00632
Hg1 0.00029 0.00139 0.00086

O5 moved by 0.00738 -0.01306 -0.00001; energy -62332.571862
O1 -0.00004 0.00056 0.00040
O2 -0.00108 -0.00083 -0.00303
O3 0.00629 -0.00340 -0.00723
O4 -0.00509 0.00355 -0.00094
O5 -0.07952 0.23358 -0.03285
O6 0.00038 -0.00142 -0.00169
O7 -0.00048 -0.00112 -0.00282
O8 -0.00094 -0.00236 -0.00267
O9 -0.00375 -0.00469 0.01431
O10 -0.02583 -0.02712 0.00158
O11 0.00030 0.00186 0.00159
O12 0.00333 0.00014 -0.01209
O13 0.00189 -0.00124 -0.00189
O14 0.00125 -0.00048 -0.00054
O15 0.02582 0.00240 -0.00077
O16 -0.00101 0.00516 0.00081
O17 0.00022 -0.00292 0.00821
O18 -0.00016 0.00039 0.00281
O19 0.00747 -0.00306 0.00168
O20 0.03498 -0.06534 0.00044
Al1 -0.00202 -0.00213 0.00090
Al2 0.00253 -0.00116 -0.00118
Al3 0.01325 -0.03563 -0.01530
Al4 0.00121 0.00186 0.00237
Al5 0.00481 0.00371 0.00394
Al6 -0.00108 0.00231 0.00148
Ca1 -0.00001 0.00190 -0.00123
Ca2 -0.00290 0.00009 0.00261
Mn1 -0.00368 -0.07017 0.02830
Mn2 -0.00433 -0.00090 -0.00205
Fe1 0.00118 -0.00273 0.00155
Fe2 0.02673 -0.02414 0.01892
Fe3 -0.00111 -0.00089 -0.00197
Fe4 0.00098 0.00909 -0.00673
Fe5 0.00014 -0.01620 0.00255
Hg1 0.00028 0.00134 0.00055

O5 moved by -0.00006 -0.00280 0.01474; energy -62332.572146
O1 -0.00078 0.00007 0.00500
O2 -0.00025 0.00033 0.00491
O3 -0.00605 0.00625 0.00695
O4 0.01092 0.00930 0.01016
O5 -0.00601 0.08240 -0.19416
O6 -0.00038 -0.00075 0.00560
O7 0.00043 0.00263 -0.00357
O8 -0.00013 -0.00177 0.00347
O9 0.00023 -0.01673 0.02305
O10 -0.00699 -0.01175 -0.01934
O11 0.00131 0.00151 0.00601
O12 -0.01206 0.01067 0.01871
O13 0.00180 -0.00170 0.00425
O14 0.00114 -0.00025 0.00467
O15 -0.00069 0.00365 -0.01547
O16 0.01117 0.01124 0.01796
O17 0.00028 -0.00369 0.00806
O18 -0.00005 -0.00030 0.00799
O19 -0.00028 -0.00520 0.00476
O20 0.00746 -0.01183 -0.01935
Al1 -0.00209 -0.00148 -0.00601
Al2 0.00377 -0.00549 -0.00557
Al3 -0.00106 -0.00980 0.03618
Al4 0.00139 0.00217 -0.00547
Al5 0.00108 0.00006 -0.00450
Al6 -0.00239 -0.00490 -0.00474
Ca1 0.00073 0.00321 -0.00938
Ca2 -0.00310 -0.00043 -0.00502
Mn1 -0.00140 -0.04031 0.02764
Mn2 0.00017 0.00414 0.00670
Fe1 -0.00126 0.00291 -0.01064
Fe2 0.02762 -0.01240 0.05048
Fe3 -0.00072 -0.00135 -0.00920
Fe4 -0.00159 -0.00087 0.01387
Fe5 -0.02256 -0.01131 0.04851
Hg1 0.00039 0.00179 -0.00256

O5 moved by 0.00006 0.00280 -0.01474; energy -62332.572064
O1 0.00189 0.00013 -0.00501
O2 -0.00025 -0.00246 -0.01108
O3 0.00769 -0.00470 -0.00585
O4 -0.01219 -0.00913 -0.00932
O5 0.00543 -0.08654 0.20107
O6 -0.00037 0.00038 -0.00967
O7 0.00034 -0.00194 0.00093
O8 -0.00040 -0.00183 -0.00918
O9 0.00034 0.01661 -0.01820
O10 0.00808 0.01327 0.02373
O11 -0.00146 0.00161 -0.00397
O12 0.00986 -0.00823 -0.01951
O13 0.00198 -0.00080 -0.00885
O14 0.00196 -0.00110 -0.00666
O15 0.00192 -0.00496 0.01782
O16 -0.01057 -0.00748 -0.01940
O17 0.00041 0.00182 -0.00616
O18 -0.00110 0.00067 -0.00310
O19 0.00033 0.00449 -0.00370
O20 -0.00686 0.01170 0.02375
Al1 -0.00204 -0.00326 0.00861
Al2 -0.00277 0.00224 0.00619
Al3 -0.00006 0.00756 -0.04270
Al4 0.00142 0.00191 0.01024
Al5 0.00127 -0.00119 0.00542
Al6 0.00421 0.00293 0.00716
Ca1 0.00087 0.00181 0.00604
Ca2 -0.00274 0.00063 0.01121
Mn1 0.00053 0.03960 -0.03094
Mn2 0.00006 -0.00375 -0.00741
Fe1 -0.00108 -0.00024 0.01614
Fe2 -0.03271 0.01463 -0.05736
Fe3 -0.00134 0.00104 0.00899
Fe4 0.00062 0.00173 -0.01838
Fe5 0.02661 0.01193 -0.05483
Hg1 0.00018 0.00094 0.00397

O6 moved by 0.01500 -0.00002 -0.00002; energy -62332.572398
O1 0.01112 -0.02693 -0.00004
O2 0.05750 -0.00110 -0.00313
O3 0.00078 0.00087 0.00054
O4 -0.00049 0.00017 0.00053
O5 0.00115 -0.00085 0.00208
O6 -0.17041 -0.00298 0.00134
O7 0.00306 0.00035 -0.00133
O8 -0.00010 -0.00180 -0.00274
O9 0.00030 -0.00032 0.00270
O10 0.00069 0.00039 0.00285
O11 0.01083 0.02812 0.00109
O12 0.01293 -0.00450 -0.01912
O13 -0.00827 -0.00100 -0.00302
O14 0.00113 -0.00109 -0.00110
O15 0.00035 -0.00062 0.00109
O16 0.01446 0.00740 0.01771
O17 -0.00914 -0.00102 0.00099
O18 -0.00096 0.00066 0.00227
O19 0.00001 -0.00038 0.00053
O20 0.00034 0.00064 0.00126
Al1 -0.00329 -0.00241 0.00149
Al2 0.02751 -0.00100 0.00565
Al3 -0.00755 -0.00206 -0.00405
Al4 0.03080 0.00348 0.00163
Al5 0.00122 -0.00056 0.00048
Al6 0.03009 -0.00012 -0.00582
Ca1 0.00084 0.00247 -0.00171
Ca2 0.00559 -0.00005 0.00296
Mn1 -0.00050 0.00064 -0.00169
Mn2 0.00631 0.00014 -0.00047
Fe1 -0.01228 0.00160 0.00296
Fe2 -0.00099 0.00070 -0.00202
Fe3 -0.00098 -0.00015 -0.00010
Fe4 -0.00086 0.00041 -0.00205
Fe5 0.00052 -0.00054 -0.00229
Hg1 -0.00166 0.00147 0.00052

O6 moved by -0.01500 0.00002 0.00002; energy -62332.572409
O1 -0.01003 0.02720 0.00006
O2 -0.05798 -0.00109 -0.00304
O3 0.00071 0.00084 0.00064
O4 -0.00053 0.00020 0.00040
O5 -0.00193 -0.00083 0.00210
O6 0.16970 -0.00348 0.00133
O7 -0.00229 0.00037 -0.00131
O8 -0.00041 -0.00181 -0.00298
O9 0.00027 -0.00032 0.00274
O10 0.00052 0.00145 0.00125
O11 -0.01096 -0.02494 0.00098
O12 -0.01489 0.00664 0.01772
O13 0.01205 -0.00123 -0.00202
O14 0.00196 -0.00024 -0.00089
O15 0.00088 -0.00063 0.00106
O16 -0.01411 -0.00394 -0.01976
O17 0.00984 -0.00126 0.00132
O18 -0.00020 -0.00028 0.00262
O19 0.00000 -0.00036 0.00054
O20 0.00015 -0.00045 0.00288
Al1 -0.00085 -0.00235 0.00114
Al2 -0.03040 0.00022 -0.00771
Al3 0.00642 -0.00219 -0.00387
Al4 -0.02797 0.00183 0.00252
Al5 0.00111 -0.00057 0.00049
Al6 -0.02447 0.00055 0.00562
Ca1 0.00076 0.00254 -0.00166
Ca2 -0.01141 0.00026 0.00307
Mn1 -0.00032 0.00059 -0.00175
Mn2 -0.00608 0.00022 -0.00033
Fe1 0.00994 0.00139 0.00272
Fe2 -0.00101 0.00024 -0.00272
Fe3 -0.00107 -0.00018 -0.00016
Fe4 -0.00011 0.00041 -0.00206
Fe5 0.00052 -0.00009 -0.00169
Hg1 0.00224 0.00128 0.00079

O6 moved by -0.00738 0.01306 0.00001; energy -62332.571673
O1 -0.02778 0.04981 0.00175
O2 -0.02865 -0.00437 -0.00137
O3 0.00059 0.00077 -0.00002
O4 -0.00037 0.00009 -0.00028
O5 -0.00114 0.00040 0.00184
O6 0.08596 -0.25809 0.09547
O7 -0.00095 0.00017 -0.00177
O8 -0.00003 -0.00196 -0.00525
O9 0.00029 -0.00033 0.00195
O10 -0.00006 0.00052 0.00114
O11 0.01739 0.02352 0.00270
O12 -0.01390 0.00250 0.01555
O13 0.00708 0.00730 -0.02746
O14 0.00387 0.00082 -0.00065
O15 0.00078 -0.00061 0.00152
O16 -0.00042 -0.00246 -0.00269
O17 0.00513 0.03026 -0.03822
O18 -0.00201 0.00134 0.00197
O19 -0.00001 -0.00019 -0.00007
O20 0.00085 -0.00085 0.00195
Al1 -0.00201 -0.00567 0.00604
Al2 -0.01865 0.02546 -0.01181
Al3 0.00284 -0.00021 -0.00558
Al4 -0.01267 0.10458 -0.03427
Al5 0.00131 -0.00068 0.00174
Al6 -0.01070 0.02428 -0.00277
Ca1 0.00061 0.00273 -0.00084
Ca2 -0.00784 0.01082 0.00554
Mn1 -0.00032 0.00105 0.00358
Mn2 -0.00291 -0.00243 -0.00451
Fe1 0.00420 -0.01064 -0.00189
Fe2 -0.00058 0.00071 -0.00190
Fe3 -0.00094 -0.00023 0.00022
Fe4 -0.00033 -0.00016 -0.00128
Fe5 0.00009 0.00012 -0.00117
Hg1 0.00135 0.00164 0.00083

O6 moved by 0.00738 -0.01306 -0.00001; energy -62332.571654
O1 0.02881 -0.04943 -0.00169
O2 0.02806 0.00226 -0.00476
O3 0.00091 0.00094 0.00121
O4 -0.00066 0.00029 0.00122
O5 0.00037 -0.00206 0.00237
O6 -0.08134 0.26489 -0.10136
O7 0.00169 0.00047 -0.00085
O8 -0.00050 -0.00164 -0.00043
O9 0.00028 -0.00031 0.00350
O10 0.00127 0.00131 0.00298
O11 -0.01758 -0.02052 -0.00063
O12 0.01197 -0.00012 -0.01678
O13 -0.00346 -0.00964 0.02295
O14 -0.00078 -0.00215 -0.00130
O15 0.00046 -0.00064 0.00064
O16 0.00099 0.00612 0.00116
O17 -0.00420 -0.03201 0.03953
O18 0.00087 -0.00097 0.00295
O19 0.00003 -0.00055 0.00115
O20 -0.00035 0.00103 0.00220
Al1 -0.00212 0.00094 -0.00347
Al2 0.01540 -0.02640 0.00969
Al3 -0.00400 -0.00398 -0.00240
Al4 0.01457 -0.11056 0.04333
Al5 0.00102 -0.00045 -0.00079
Al6 0.01250 -0.02625 0.00515
Ca1 0.00100 0.00229 -0.00253
Ca2 0.00197 -0.01040 0.00105
Mn1 -0.00049 0.00018 -0.00700
Mn2 0.00317 0.00277 0.00380
Fe1 -0.00679 0.01319 0.00759
Fe2 -0.00143 0.00023 -0.00286
Fe3 -0.00111 -0.00011 -0.00049
Fe4 -0.00064 0.00098 -0.00284
Fe5 0.00096 -0.00074 -0.00283
Hg1 -0.00079 0.00108 0.00057

O6 moved by -0.00006 -0.00280 0.01474; energy -62332.571592
O1 0.00759 -0.00687 -0.01782
O2 -0.00064 -0.00211 -0.01915
O3 0.00175 0.00143 0.00638
O4 -0.00149 0.00092 0.00634
O5 -0.00043 -0.00152 0.00971
O6 0.00012 0.16720 -0.24950
O7 0.00038 -0.00098 -0.00487
O8 -0.00076 -0.00055 0.00656
O9 0.00024 -0.00026 0.01035
O10 0.00135 0.00085 0.00700
O11 -0.00734 -0.00549 -0.01654
O12 -0.01707 0.00680 0.01330
O13 0.00123 -0.03573 0.04700
O14 0.00124 -0.00124 0.00717
O15 0.00067 -0.00056 0.00558
O16 0.01662 0.00763 0.01294
O17 0.00031 -0.05170 0.03933
O18 0.00118 -0.00125 0.01050
O19 0.00005 -0.00184 0.00648
O20 -0.00051 0.00003 0.00700
Al1 -0.00123 0.00100 -0.01104
Al2 0.00735 -0.01104 0.04505
Al3 -0.00048 0.00366 -0.01366
Al4 0.00080 -0.05952 0.06698
Al5 0.00050 -0.00046 -0.00856
Al6 -0.00488 -0.00971 0.04507
Ca1 0.00114 0.00366 -0.00998
Ca2 -0.00407 -0.00329 0.01951
Mn1 -0.00050 -0.00040 -0.01178
Mn2 0.00004 -0.00535 -0.00660
Fe1 -0.00105 0.00604 0.03103
Fe2 -0.00211 0.00042 -0.00974
Fe3 -0.00092 -0.00138 -0.00930
Fe4 -0.00043 0.00101 -0.00886
Fe5 0.00153 -0.00022 -0.00958
Hg1 -0.00012 0.00083 0.00372

O6 moved by 0.00006 0.00280 -0.01474; energy -62332.571649
O1 -0.00648 0.00700 0.01777
O2 0.00014 0.00001 0.01302
O3 -0.00025 0.00028 -0.00517
O4 0.00046 -0.00054 -0.00538
O5 -0.00035 -0.00014 -0.00551
O6 -0.00085 -0.16695 0.24589
O7 0.00038 0.00166 0.00236
O8 0.00022 -0.00304 -0.01221
O9 0.00034 -0.00037 -0.00488
O10 -0.00014 0.00098 -0.00285
O11 0.00718 0.00854 0.01854
O12 0.01538 -0.00469 -0.01454
O13 0.00254 0.03226 -0.05024
O14 0.00184 -0.00013 -0.00908
O15 0.00057 -0.00069 -0.00339
O16 -0.01653 -0.00418 -0.01481
O17 0.00039 0.05130 -0.03839
O18 -0.00229 0.00160 -0.00552
O19 -0.00003 0.00109 -0.00538
O20 0.00100 0.00015 -0.00281
Al1 -0.00289 -0.00574 0.01360
Al2 -0.00862 0.00917 -0.04564
Al3 -0.00066 -0.00793 0.00564
Al4 0.00198 0.05952 -0.06156
Al5 0.00183 -0.00066 0.00949
Al6 0.00898 0.00912 -0.04389
Ca1 0.00047 0.00138 0.00660
Ca2 -0.00178 0.00431 -0.01196
Mn1 -0.00032 0.00165 0.00838
Mn2 0.00019 0.00575 0.00577
Fe1 -0.00129 -0.00351 -0.02580
Fe2 0.00011 0.00052 0.00496
Fe3 -0.00113 0.00102 0.00899
Fe4 -0.00055 -0.00020 0.00471
Fe5 -0.00049 -0.00041 0.00556
Hg1 0.00069 0.00189 -0.00223

O7 moved by 0.01500 -0.00002 -0.00002; energy -62332.572515
O1 0.00605 0.00614 0.01111
O2 -0.00935 -0.00056 -0.00362
O3 0.00049 0.00018 0.00048
O4 -0.00077 0.00101 0.00050
O5 -0.00216 -0.00080 0.00213
O6 0.00230 -0.00022 -0.00199
O7 -0.15557 0.00303 -0.00499
O8 -0.00030 -0.00183 -0.00282
O9 -0.00078 -0.00030 0.00267
O10 0.00330 -0.00352 -0.01167
O11 0.00546 -0.00456 -0.00998
O12 0.01329 0.04495 -0.00134
O13 0.00083 -0.00125 -0.00227
O14 0.00158 -0.00071 -0.00112
O15 0.00072 -0.00071 0.00116
O16 0.01369 -0.04270 0.00017
O17 0.05309 -0.00080 0.00111
O18 -0.00056 0.00023 0.00254
O19 0.00103 -0.00034 0.00058
O20 0.00332 0.00431 0.01589
Al1 -0.00191 -0.00234 0.00132
Al2 0.02407 -0.00340 0.00165
Al3 0.02956 -0.00214 -0.00402
Al4 0.00796 0.00205 0.00233
Al5 0.00115 -0.00056 0.00045
Al6 0.01961 -0.00134 0.00352
Ca1 0.00085 0.00252 -0.00167
Ca2 -0.00427 0.00009 0.00303
Mn1 -0.01074 0.00057 -0.00144
Mn2 -0.00418 0.00042 -0.00038
Fe1 -0.00023 0.00101 0.00260
Fe2 -0.00107 -0.00248 -0.00391
Fe3 -0.00117 -0.00016 -0.00008
Fe4 0.00435 0.00038 -0.00212
Fe5 0.00042 0.00252 -0.00050
Hg1 -0.00003 0.00134 0.00071

O7 moved by -0.01500 0.00002 0.00002; energy -62332.572504
O1 -0.00497 -0.00587 -0.01091
O2 0.00886 -0.00122 -0.00291
O3 0.00101 0.00152 0.00071
O4 -0.00026 -0.00063 0.00045
O5 0.00138 -0.00081 0.00204
O6 -0.00305 -0.00022 -0.00202
O7 0.15633 0.00185 -0.00370
O8 -0.00023 -0.00178 -0.00287
O9 0.00135 -0.00033 0.00278
O10 -0.00219 0.00532 0.01570
O11 -0.00558 0.00775 0.01223
O12 -0.01519 -0.04306 0.00021
O13 0.00294 -0.00124 -0.00228
O14 0.00150 -0.00063 -0.00082
O15 0.00052 -0.00057 0.00107
O16 -0.01340 0.04593 -0.00194
O17 -0.05238 -0.00092 0.00099
O18 -0.00058 0.00015 0.00240
O19 -0.00102 -0.00041 0.00051
O20 -0.00273 -0.00417 -0.01183
Al1 -0.00221 -0.00239 0.00124
Al2 -0.01993 -0.00128 0.00161
Al3 -0.03070 -0.00194 -0.00370
Al4 -0.00515 0.00202 0.00240
Al5 0.00118 -0.00057 0.00051
Al6 -0.02092 -0.00203 0.00149
Ca1 0.00076 0.00251 -0.00170
Ca2 -0.00157 0.00011 0.00309
Mn1 0.00992 0.00068 -0.00168
Mn2 0.00439 -0.00091 0.00006
Fe1 -0.00211 0.00127 0.00277
Fe2 -0.00089 0.00342 -0.00086
Fe3 -0.00088 -0.00018 -0.00019
Fe4 -0.00532 0.00042 -0.00203
Fe5 0.00059 -0.00315 -0.00350
Hg1 0.00060 0.00138 0.00070

O7 moved by -0.00738 0.01306 0.00001; energy -62332.571606
O1 0.00467 -0.00081 0.00281
O2 0.00438 0.01555 -0.03068
O3 0.00051 0.00084 0.00007
O4 0.00006 -0.00060 -0.00007
O5 0.00041 0.00059 0.00436
O6 -0.00168 -0.00033 -0.00322
O7 0.07544 -0.27460 0.02667
O8 -0.00048 -0.00177 -0.00360
O9 0.00078 -0.00017 0.00169
O10 -0.00323 0.00205 0.01338
O11 -0.00973 0.00677 0.01488
O12 0.02795 0.03323 0.00190
O13 0.00241 -0.00063 -0.00186
O14 0.00149 -0.00061 -0.00102
O15 0.00041 0.00176 -0.00602
O16 -0.04223 0.07773 0.00057
O17 -0.02563 -0.00267 0.00266
O18 -0.00041 0.00037 0.00220
O19 -0.00046 0.00035 -0.00012
O20 0.00126 -0.00319 -0.00011
Al1 -0.00210 -0.00242 0.00127
Al2 -0.01086 0.02308 -0.00220
Al3 -0.01551 0.03540 0.00669
Al4 -0.00180 -0.00257 -0.00195
Al5 0.00121 -0.00059 0.00105
Al6 -0.00782 0.02323 -0.00246
Ca1 0.00081 0.00270 -0.00052
Ca2 -0.00226 0.00124 0.00248
Mn1 0.00463 0.00164 -0.00085
Mn2 0.00329 0.07643 -0.03346
Fe1 -0.00161 -0.01251 0.00662
Fe2 -0.00335 0.00010 -0.00120
Fe3 -0.00096 -0.00043 0.00074
Fe4 -0.00285 0.00366 -0.00108
Fe5 0.00296 -0.00358 -0.00221
Hg1 0.00036 0.00079 0.00261

O7 moved by 0.00738 -0.01306 -0.00001; energy -62332.571593
O1 -0.00367 0.00088 -0.00295
O2 -0.00502 -0.01741 0.02467
O3 0.00098 0.00086 0.00111
O4 -0.00108 0.00098 0.00099
O5 -0.00121 -0.00223 -0.00018
O6 0.00097 -0.00002 -0.00080
O7 -0.07834 0.27543 -0.02602
O8 -0.00005 -0.00184 -0.00213
O9 -0.00022 -0.00046 0.00372
O10 0.00440 -0.00018 -0.00930
O11 0.00949 -0.00372 -0.01258
O12 -0.03008 -0.03071 -0.00300
O13 0.00138 -0.00187 -0.00274
O14 0.00160 -0.00074 -0.00096
O15 0.00086 -0.00298 0.00811
O16 0.04357 -0.07598 -0.00225
O17 0.02617 0.00082 -0.00066
O18 -0.00073 0.00000 0.00270
O19 0.00048 -0.00107 0.00119
O20 -0.00065 0.00341 0.00449
Al1 -0.00203 -0.00232 0.00133
Al2 0.01457 -0.02741 0.00494
Al3 0.01422 -0.04306 -0.01789
Al4 0.00455 0.00667 0.00660
Al5 0.00112 -0.00054 -0.00006
Al6 0.00948 -0.02515 0.00489
Ca1 0.00080 0.00232 -0.00280
Ca2 -0.00356 -0.00104 0.00369
Mn1 -0.00544 -0.00036 -0.00253
Mn2 -0.00246 -0.07031 0.03026
Fe1 -0.00049 0.01511 -0.00129
Fe2 0.00133 0.00077 -0.00355
Fe3 -0.00110 0.00009 -0.00098
Fe4 0.00190 -0.00278 -0.00305
Fe5 -0.00190 0.00292 -0.00175
Hg1 0.00021 0.00193 -0.00119

O7 moved by -0.00006 -0.00280 0.01474; energy -62332.572000
O1 0.01306 0.00825 0.01160
O2 -0.00075 -0.04902 0.04109
O3 0.00187 0.00137 0.00669
O4 -0.00170 0.00061 0.00644
O5 -0.00028 0.00066 -0.00025
O6 -0.00040 -0.00068 -0.00554
O7 0.00007 0.09000 -0.21013
O8 0.00048 -0.00129 0.00499
O9 0.00023 0.00012 0.01097
O10 -0.00896 0.00922 0.01972
O11 -0.01266 0.00987 0.01283
O12 -0.01062 -0.00807 -0.02181
O13 0.00179 -0.00097 0.00281
O14 0.00099 -0.00007 0.00523
O15 0.00067 -0.00419 0.00774
O16 0.00989 -0.00751 -0.02223
O17 -0.00003 -0.00196 -0.01601
O18 -0.00026 -0.00045 0.00845
O19 0.00002 -0.00113 0.00760
O20 0.01007 0.00816 0.01964
Al1 -0.00208 -0.00171 -0.00641
Al2 0.00311 -0.00677 0.04177
Al3 -0.00081 -0.00245 0.04034
Al4 0.00135 -0.00450 -0.00192
Al5 0.00067 0.00002 -0.00862
Al6 -0.00062 -0.00563 0.04177
Ca1 0.00079 0.00255 -0.01186
Ca2 -0.00305 0.00117 -0.00359
Mn1 -0.00025 0.00323 0.00594
Mn2 -0.00025 -0.04289 0.02929
Fe1 -0.00097 0.00570 0.02830
Fe2 0.00116 -0.00300 -0.00860
Fe3 -0.00085 0.00011 -0.00938
Fe4 -0.00046 0.00297 -0.01359
Fe5 -0.00174 -0.00364 -0.00867
Hg1 0.00057 0.00196 -0.00459

O7 moved by 0.00006 0.00280 -0.01474; energy -62332.572059
O1 -0.01170 -0.00790 -0.01144
O2 0.00024 0.04568 -0.04602
O3 -0.00038 0.00033 -0.00551
O4 0.00067 -0.00023 -0.00551
O5 -0.00050 -0.00232 0.00455
O6 -0.00035 0.00031 0.00138
O7 0.00069 -0.08654 0.20412
O8 -0.00101 -0.00232 -0.01070
O9 0.00034 -0.00075 -0.00553
O10 0.01039 -0.00758 -0.01592
O11 0.01225 -0.00660 -0.01061
O12 0.00883 0.01082 0.02063
O13 0.00198 -0.00153 -0.00743
O14 0.00210 -0.00127 -0.00722
O15 0.00057 0.00302 -0.00560
O16 -0.00970 0.01159 0.02041
O17 0.00073 0.00012 0.01787
O18 -0.00088 0.00082 -0.00355
O19 0.00000 0.00039 -0.00654
O20 -0.00981 -0.00816 -0.01580
Al1 -0.00205 -0.00303 0.00901
Al2 0.00046 0.00235 -0.03917
Al3 -0.00032 -0.00375 -0.04974
Al4 0.00147 0.00854 0.00672
Al5 0.00166 -0.00115 0.00959
Al6 -0.00011 0.00249 -0.03737
Ca1 0.00082 0.00248 0.00852
Ca2 -0.00279 -0.00096 0.00979
Mn1 -0.00058 -0.00200 -0.00951
Mn2 0.00048 0.04504 -0.03008
Fe1 -0.00136 -0.00300 -0.02240
Fe2 -0.00318 0.00397 0.00382
Fe3 -0.00120 -0.00044 0.00913
Fe4 -0.00052 -0.00218 0.00952
Fe5 0.00281 0.00304 0.00466
Hg1 0.00000 0.00076 0.00596

O8 moved by 0.01500 -0.00002 -0.00002; energy -62332.573115
O1 0.00084 0.00012 0.00004
O2 -0.00093 -0.00138 -0.00045
O3 0.01305 0.00842 0.01976
O4 0.00289 -0.00897 -0.02415
O5 -0.00186 -0.00089 0.00221
O6 -0.00022 0.00016 -0.00247
O7 0.00035 0.00008 -0.00061
O8 -0.07446 0.04534 -0.02483
O9 0.00110 0.00028 0.00005
O10 0.00061 0.00172 0.00272
O11 -0.00040 0.00130 0.00098
O12 -0.00079 0.00120 0.00004
O13 -0.00099 -0.00270 -0.01042
O14 0.00369 0.01425 0.00652
O15 0.00330 -0.00086 0.00208
O16 -0.00005 0.00184 -0.00030
O17 0.00036 -0.00075 0.00128
O18 0.01099 -0.02063 -0.00215
O19 -0.00441 -0.00564 0.00545
O20 0.00035 -0.00083 0.00217
Al1 0.03100 -0.02587 -0.01948
Al2 0.00118 -0.00135 -0.00023
Al3 -0.00052 -0.00206 -0.00481
Al4 0.00093 0.00249 0.00377
Al5 0.04124 -0.00760 0.04784
Al6 0.00026 -0.00074 0.00059
Ca1 -0.00708 0.00836 -0.00134
Ca2 -0.00421 -0.00139 0.00480
Mn1 -0.00027 0.00052 -0.00211
Mn2 0.00018 0.00020 -0.00089
Fe1 -0.00118 0.00045 0.00179
Fe2 -0.00257 0.00502 -0.00068
Fe3 -0.01056 -0.00798 -0.00174
Fe4 -0.00782 0.00167 -0.00208
Fe5 0.00305 -0.00491 -0.00486
Hg1 0.00299 0.00114 0.00155

O8 moved by -0.01500 0.00002 0.00002; energy -62332.573110
O1 0.00026 0.00008 -0.00001
O2 0.00044 -0.00075 -0.00575
O3 -0.01152 -0.00662 -0.01826
O4 -0.00373 0.00937 0.02512
O5 0.00107 -0.00077 0.00198
O6 -0.00053 -0.00055 -0.00157
O7 0.00042 0.00061 -0.00199
O8 0.07647 -0.05015 0.01864
O9 -0.00055 -0.00094 0.00547
O10 0.00060 0.00012 0.00139
O11 0.00025 0.00183 0.00108
O12 -0.00120 0.00106 -0.00114
O13 0.00470 0.00024 0.00603
O14 -0.00044 -0.01553 -0.00857
O15 -0.00204 -0.00038 0.00006
O16 0.00044 0.00174 -0.00143
O17 0.00034 -0.00107 0.00063
O18 -0.01214 0.02084 0.00694
O19 0.00434 0.00506 -0.00452
O20 0.00014 0.00100 0.00198
Al1 -0.03601 0.02150 0.02231
Al2 -0.00022 -0.00189 0.00081
Al3 -0.00061 -0.00220 -0.00313
Al4 0.00188 0.00157 0.00093
Al5 -0.03983 0.00654 -0.04693
Al6 0.00159 -0.00122 0.00180
Ca1 0.00775 -0.00296 -0.00190
Ca2 -0.00161 0.00163 0.00132
Mn1 -0.00055 0.00072 -0.00127
Mn2 0.00005 0.00018 0.00013
Fe1 -0.00116 0.00222 0.00373
Fe2 0.00063 -0.00405 -0.00404
Fe3 0.00854 0.00784 0.00155
Fe4 0.00679 -0.00088 -0.00205
Fe5 -0.00206 0.00424 0.00087
Hg1 -0.00245 0.00158 -0.00016

O8 moved by -0.00738 0.01306 0.00001; energy -62332.572086
O1 0.00030 0.00006 0.00063
O2 0.00021 -0.00070 -0.00448
O3 0.00021 -0.00426 -0.00072
O4 -0.01134 0.00296 0.03078
O5 0.00033 -0.00025 0.00217
O6 -0.00045 -0.00053 -0.00074
O7 0.00038 0.00050 -0.00117
O8 0.07821 -0.19693 -0.08882
O9 0.00044 -0.00029 0.00422
O10 0.00133 -0.00055 0.00252
O11 0.00021 0.00171 0.00183
O12 -0.00108 0.00103 -0.00024
O13 0.00198 -0.00390 0.00398
O14 0.01500 0.01816 0.00406
O15 -0.00103 0.00194 0.00100
O16 0.00030 0.00169 -0.00053
O17 0.00036 -0.00100 0.00151
O18 -0.02440 0.03091 0.00540
O19 -0.00137 0.01306 -0.01982
O20 -0.00067 -0.00037 0.00262
Al1 -0.04325 0.12361 0.09544
Al2 -0.00019 -0.00177 -0.00024
Al3 -0.00053 -0.00203 -0.00457
Al4 0.00173 0.00123 0.00019
Al5 -0.02363 0.02935 -0.03854
Al6 0.00156 -0.00117 0.00069
Ca1 0.00953 -0.00494 0.00071
Ca2 -0.00371 -0.00161 0.00387
Mn1 -0.00058 0.00076 -0.00221
Mn2 0.00008 0.00021 -0.00076
Fe1 -0.00121 0.00208 0.00241
Fe2 0.00351 -0.00686 -0.00265
Fe3 -0.00092 -0.00439 0.00630
Fe4 0.00428 0.00302 -0.00538
Fe5 -0.00444 -0.00173 0.00072
Hg1 -0.00110 0.00103 -0.00016

O8 moved by 0.00738 -0.01306 -0.00001; energy -62332.572103
O1 0.00080 0.00015 -0.00063
O2 -0.00071 -0.00144 -0.00168
O3 0.00111 0.00591 0.00180
O4 0.01032 -0.00282 -0.02970
O5 -0.00112 -0.00141 0.00202
O6 -0.00030 0.00014 -0.00333
O7 0.00038 0.00018 -0.00143
O8 -0.07844 0.19969 0.09305
O9 0.00016 -0.00031 0.00127
O10 -0.00013 0.00238 0.00158
O11 -0.00035 0.00142 0.00022
O12 -0.00091 0.00123 -0.00087
O13 0.00173 0.00148 -0.00839
O14 -0.01206 -0.01950 -0.00615
O15 0.00227 -0.00320 0.00113
O16 0.00009 0.00190 -0.00121
O17 0.00033 -0.00082 0.00039
O18 0.02345 -0.03064 -0.00082
O19 0.00131 -0.01381 0.02115
O20 0.00116 0.00056 0.00152
Al1 0.04049 -0.13576 -0.10202
Al2 0.00117 -0.00146 0.00083
Al3 -0.00061 -0.00222 -0.00336
Al4 0.00109 0.00283 0.00454
Al5 0.02543 -0.02958 0.03865
Al6 0.00027 -0.00079 0.00170
Ca1 -0.00867 0.01057 -0.00401
Ca2 -0.00216 0.00184 0.00233
Mn1 -0.00024 0.00047 -0.00117
Mn2 0.00015 0.00018 0.00001
Fe1 -0.00113 0.00057 0.00311
Fe2 -0.00550 0.00783 -0.00210
Fe3 -0.00126 0.00385 -0.00663
Fe4 -0.00526 -0.00224 0.00130
Fe5 0.00548 0.00113 -0.00469
Hg1 0.00168 0.00169 0.00159

O8 moved by -0.00006 -0.00280 0.01474; energy -62332.570216
O1 -0.00180 0.00160 0.00820
O2 -0.00072 -0.00076 0.00576
O3 0.01298 0.00608 0.00800
O4 -0.02049 0.01637 0.03571
O5 0.00052 -0.00066 0.00846
O6 -0.00025 -0.00281 0.00662
O7 0.00042 -0.00048 0.00631
O8 -0.03504 -0.07563 -0.48586
O9 0.00007 -0.00112 -0.00381
O10 0.00057 0.00026 0.00809
O11 0.00224 0.00278 0.00889
O12 -0.00028 0.00104 0.00737
O13 -0.00258 0.01095 0.03743
O14 0.00446 0.00620 -0.01246
O15 -0.00086 -0.00048 0.00888
O16 -0.00053 0.00175 0.00713
O17 0.00034 -0.00063 0.00980
O18 -0.00255 0.00095 -0.01035
O19 0.00445 -0.01816 0.01578
O20 0.00033 0.00046 0.00849
Al1 -0.02451 0.07064 0.10998
Al2 -0.00059 -0.00145 -0.00964
Al3 -0.00061 -0.00192 -0.01721
Al4 0.00075 -0.00128 -0.01317
Al5 0.05944 -0.03022 0.27704
Al6 0.00200 -0.00074 -0.00874
Ca1 0.00145 0.00003 0.02724
Ca2 -0.00255 0.00859 -0.00595
Mn1 -0.00054 0.00088 -0.01021
Mn2 0.00005 -0.00013 -0.00862
Fe1 -0.00112 0.00181 -0.00900
Fe2 -0.00742 -0.00597 -0.01052
Fe3 0.00011 0.00440 0.01974
Fe4 0.00336 0.00804 -0.00941
Fe5 0.00651 -0.00204 -0.00777
Hg1 0.00243 0.00165 -0.00217

O8 moved by 0.00006 0.00280 -0.01474; energy -62332.570404
O1 0.00292 -0.00141 -0.00818
O2 0.00023 -0.00138 -0.01185
O3 -0.01139 -0.00433 -0.00685
O4 0.01906 -0.01564 -0.03405
O5 -0.00129 -0.00100 -0.00425
O6 -0.00050 0.00245 -0.01068
O7 0.00035 0.00116 -0.00887
O8 0.02653 0.07889 0.45835
O9 0.00050 0.00047 0.00912
O10 0.00063 0.00156 -0.00397
O11 -0.00241 0.00033 -0.00682
O12 -0.00170 0.00122 -0.00844
O13 0.00655 -0.01377 -0.04281
O14 -0.00127 -0.00733 0.01077
O15 0.00207 -0.00077 -0.00668
O16 0.00091 0.00183 -0.00884
O17 0.00036 -0.00118 -0.00786
O18 0.00130 -0.00043 0.01540
O19 -0.00434 0.01712 -0.01447
O20 0.00017 -0.00027 -0.00431
Al1 0.02165 -0.08028 -0.10970
Al2 0.00159 -0.00177 0.01018
Al3 -0.00052 -0.00233 0.00922
Al4 0.00208 0.00535 0.01790
Al5 -0.05040 0.02714 -0.25263
Al6 -0.00018 -0.00121 0.01109
Ca1 0.00021 0.00499 -0.03043
Ca2 -0.00331 -0.00850 0.01206
Mn1 -0.00028 0.00035 0.00680
Mn2 0.00018 0.00052 0.00782
Fe1 -0.00122 0.00082 0.01447
Fe2 0.00535 0.00685 0.00574
Fe3 -0.00221 -0.00477 -0.01984
Fe4 -0.00428 -0.00717 0.00530
Fe5 -0.00541 0.00143 0.00379
Hg1 -0.00187 0.00108 0.00353

O9 moved by 0.01500 -0.00002 -0.00002; energy -62332.572615
O1 0.00055 0.00007 -0.00007
O2 -0.00024 -0.00107 -0.00320
O3 0.00893 -0.02390 -0.00124
O4 0.00730 0.02409 0.00229
O5 -0.00821 -0.00053 0.00207
O6 -0.00036 -0.00018 -0.00208
O7 -0.00068 0.00032 -0.00135
O8 0.00057 -0.00115 -0.00297
O9 -0.14224 0.01186 -0.00506
O10 0.00217 0.00707 0.01571
O11 -0.00011 0.00158 0.00098
O12 -0.00114 0.00172 -0.00104
O13 0.00227 -0.00142 -0.00231
O14 0.00400 -0.00142 -0.00460
O15 0.01733 -0.00129 0.00148
O16 0.00001 0.00126 -0.00056
O17 0.00070 -0.00092 0.00084
O18 0.00247 0.00045 0.00711
O19 0.05298 -0.00063 0.00071
O20 0.00247 -0.00567 -0.01162
Al1 -0.00441 -0.00181 0.00155
Al2 0.00048 -0.00176 0.00017
Al3 0.00417 -0.00213 -0.00366
Al4 0.00128 0.00203 0.00241
Al5 -0.00237 -0.00113 -0.00046
Al6 0.00098 -0.00086 0.00150
Ca1 -0.00168 0.00092 -0.00243
Ca2 -0.00230 0.00005 0.00318
Mn1 -0.00441 0.00061 -0.00151
Mn2 0.00017 0.00017 -0.00026
Fe1 -0.00092 0.00137 0.00288
Fe2 0.01313 0.00094 -0.01170
Fe3 0.00336 0.00027 -0.00604
Fe4 0.01239 0.00145 -0.00133
Fe5 0.03118 -0.01181 0.01991
Hg1 0.00021 0.00145 0.00076

O9 moved by -0.01500 0.00002 0.00002; energy -62332.572608
O1 0.00055 0.00013 0.00011
O2 -0.00026 -0.00106 -0.00290
O3 -0.00738 0.02557 0.00236
O4 -0.00839 -0.02379 -0.00139
O5 0.00743 -0.00113 0.00215
O6 -0.00039 -0.00020 -0.00196
O7 0.00145 0.00037 -0.00120
O8 -0.00110 -0.00241 -0.00280
O9 0.14250 -0.00892 0.00453
O10 -0.00107 -0.00512 -0.01146
O11 -0.00004 0.00154 0.00111
O12 -0.00085 0.00054 -0.00002
O13 0.00150 -0.00109 -0.00226
O14 -0.00097 0.00010 0.00268
O15 -0.01608 -0.00016 0.00072
O16 0.00038 0.00232 -0.00114
O17 -0.00001 -0.00089 0.00111
O18 -0.00351 -0.00007 -0.00220
O19 -0.05300 -0.00013 0.00033
O20 -0.00188 0.00598 0.01592
Al1 0.00030 -0.00287 0.00106
Al2 0.00050 -0.00147 0.00037
Al3 -0.00530 -0.00213 -0.00436
Al4 0.00153 0.00203 0.00230
Al5 0.00469 -0.00028 0.00153
Al6 0.00085 -0.00109 0.00084
Ca1 0.00331 0.00421 -0.00082
Ca2 -0.00354 0.00014 0.00295
Mn1 0.00359 0.00063 -0.00192
Mn2 0.00006 0.00021 -0.00055
Fe1 -0.00142 0.00128 0.00258
Fe2 -0.01717 -0.00136 0.00897
Fe3 -0.00561 -0.00060 0.00678
Fe4 -0.01338 -0.00080 -0.00275
Fe5 -0.02761 0.00927 -0.02130
Hg1 0.00035 0.00128 0.00062

O9 moved by -0.00738 0.01306 0.00001; energy -62332.572605
O1 0.00054 0.00013 0.00022
O2 -0.00025 -0.00106 -0.00329
O3 -0.02453 0.04512 0.00046
O4 0.01622 0.01914 -0.00162
O5 0.00394 0.00371 -0.01168
O6 -0.00038 -0.00020 -0.00194
O7 0.00092 0.00051 -0.00083
O8 -0.00017 -0.00181 -0.00348
O9 0.07756 -0.12013 -0.00770
O10 0.00511 -0.00607 0.00265
O11 -0.00004 0.00156 0.00124
O12 -0.00053 0.00006 -0.00049
O13 0.00168 -0.00145 -0.00193
O14 -0.00114 -0.00198 0.00265
O15 -0.00802 0.01454 0.00062
O16 -0.00011 0.00129 -0.00117
O17 0.00017 -0.00064 0.00114
O18 -0.00162 -0.00184 0.00134
O19 -0.02616 -0.00602 0.00211
O20 -0.00615 -0.00115 0.01628
Al1 -0.00095 -0.00204 0.00104
Al2 0.00027 -0.00142 0.00017
Al3 -0.00286 0.00226 -0.00436
Al4 0.00148 0.00193 0.00208
Al5 0.00282 -0.00231 0.00165
Al6 0.00111 -0.00091 0.00085
Ca1 0.00103 -0.00073 0.00002
Ca2 -0.00330 0.00009 0.00232
Mn1 0.00154 -0.00303 -0.00192
Mn2 0.00007 0.00019 -0.00049
Fe1 -0.00129 0.00137 0.00286
Fe2 -0.00615 0.01265 -0.00303
Fe3 -0.00256 0.00989 0.01495
Fe4 -0.00710 0.01644 0.01024
Fe5 -0.02144 0.02035 -0.02145
Hg1 0.00035 0.00156 0.00054

O9 moved by 0.00738 -0.01306 -0.00001; energy -62332.572617
O1 0.00056 0.00008 -0.00018
O2 -0.00025 -0.00107 -0.00281
O3 0.02597 -0.04330 0.00069
O4 -0.01721 -0.01865 0.00253
O5 -0.00487 -0.00533 0.01602
O6 -0.00037 -0.00018 -0.00210
O7 -0.00015 0.00018 -0.00173
O8 -0.00041 -0.00181 -0.00228
O9 -0.08026 0.11774 0.00721
O10 -0.00391 0.00789 0.00147
O11 -0.00011 0.00156 0.00084
O12 -0.00146 0.00219 -0.00056
O13 0.00210 -0.00106 -0.00264
O14 0.00422 0.00065 -0.00459
O15 0.00943 -0.01570 0.00159
O16 0.00050 0.00228 -0.00054
O17 0.00052 -0.00117 0.00081
O18 0.00057 0.00222 0.00366
O19 0.02626 0.00526 -0.00109
O20 0.00659 0.00118 -0.01197
Al1 -0.00319 -0.00265 0.00155
Al2 0.00072 -0.00181 0.00038
Al3 0.00173 -0.00652 -0.00366
Al4 0.00134 0.00214 0.00263
Al5 -0.00024 0.00131 -0.00058
Al6 0.00072 -0.00105 0.00149
Ca1 0.00048 0.00569 -0.00323
Ca2 -0.00254 0.00010 0.00381
Mn1 -0.00236 0.00426 -0.00152
Mn2 0.00016 0.00021 -0.00031
Fe1 -0.00105 0.00128 0.00260
Fe2 0.00425 -0.01166 -0.00169
Fe3 0.00034 -0.00999 -0.01444
Fe4 0.00630 -0.01306 -0.01225
Fe5 0.02544 -0.02239 0.02011
Hg1 0.00021 0.00116 0.00084

O9 moved by -0.00006 -0.00280 0.01474; energy -62332.571619
O1 -0.00061 0.00040 0.00759
O2 -0.00025 -0.00080 0.00830
O3 -0.00021 -0.00840 -0.02296
O4 0.00060 -0.00924 -0.02046
O5 -0.00094 -0.01545 0.02342
O6 -0.00038 -0.00108 0.00539
O7 0.00034 -0.00086 0.00663
O8 -0.00302 -0.00171 -0.00911
O9 -0.00676 0.01475 -0.27863
O10 0.01131 0.00900 0.01917
O11 0.00117 0.00187 0.00864
O12 -0.00003 0.00135 0.00770
O13 0.00190 -0.00259 0.00462
O14 -0.00531 0.00215 0.00965
O15 0.00023 -0.00369 0.00289
O16 -0.00077 0.00198 0.00739
O17 0.00040 -0.00040 0.00999
O18 0.01031 0.00230 0.01388
O19 -0.00066 0.00723 -0.02180
O20 -0.01004 0.00772 0.01818
Al1 -0.00254 0.00563 -0.00180
Al2 0.00056 -0.00117 -0.00992
Al3 -0.00049 -0.00291 -0.01702
Al4 0.00142 0.00076 -0.00823
Al5 0.00151 -0.00164 0.02005
Al6 0.00082 -0.00054 -0.00902
Ca1 -0.00022 0.00425 0.00853
Ca2 -0.00331 -0.00122 -0.00777
Mn1 -0.00039 0.00156 -0.00637
Mn2 0.00009 -0.00014 -0.00768
Fe1 -0.00122 0.00059 -0.00986
Fe2 -0.01612 -0.01074 0.04479
Fe3 -0.00635 0.00433 0.11080
Fe4 0.00007 0.01448 0.04250
Fe5 0.02861 -0.01893 0.05468
Hg1 0.00035 0.00117 -0.00409

O9 moved by 0.00006 0.00280 -0.01474; energy -62332.571509
O1 0.00172 -0.00020 -0.00761
O2 -0.00025 -0.00133 -0.01449
O3 0.00171 0.01008 0.02422
O4 -0.00163 0.00958 0.02139
O5 0.00015 0.01335 -0.01869
O6 -0.00037 0.00070 -0.00948
O7 0.00042 0.00155 -0.00924
O8 0.00256 -0.00189 0.00350
O9 0.00617 -0.01187 0.29042
O10 -0.00982 -0.00694 -0.01476
O11 -0.00132 0.00125 -0.00660
O12 -0.00197 0.00091 -0.00882
O13 0.00187 0.00009 -0.00922
O14 0.00849 -0.00355 -0.01170
O15 0.00100 0.00236 -0.00067
O16 0.00117 0.00160 -0.00914
O17 0.00030 -0.00141 -0.00808
O18 -0.01156 -0.00200 -0.00904
O19 0.00068 -0.00794 0.02286
O20 0.01028 -0.00732 -0.01375
Al1 -0.00160 -0.01039 0.00437
Al2 0.00043 -0.00205 0.01053
Al3 -0.00064 -0.00138 0.00909
Al4 0.00139 0.00331 0.01302
Al5 0.00080 0.00052 -0.01936
Al6 0.00100 -0.00142 0.01144
Ca1 0.00182 0.00071 -0.01206
Ca2 -0.00253 0.00143 0.01398
Mn1 -0.00042 -0.00030 0.00303
Mn2 0.00014 0.00053 0.00693
Fe1 -0.00112 0.00205 0.01540
Fe2 0.01187 0.01047 -0.04786
Fe3 0.00494 -0.00631 -0.12213
Fe4 -0.00106 -0.01256 -0.04598
Fe5 -0.02482 0.01678 -0.05696
Hg1 0.00022 0.00156 0.00552

O10 moved by 0.01500 -0.00002 -0.00002; energy -62332.571818
O1 -0.00042 0.00009 0.00020
O2 -0.00046 0.00033 -0.00319
O3 0.00650 -0.00405 0.00186
O4 -0.00560 0.00231 -0.00071
O5 0.01008 0.03540 0.00145
O6 -0.00030 -0.00090 -0.00142
O7 0.00318 -0.00250 -0.01170
O8 -0.00026 -0.00096 -0.00273
O9 0.00196 0.00573 0.01457
O10 -0.24853 -0.04637 -0.03596
O11 0.00106 0.00153 0.00131
O12 -0.00012 0.00279 -0.00243
O13 0.00187 -0.00129 -0.00185
O14 0.00110 -0.00062 -0.00057
O15 0.00990 -0.02303 -0.00055
O16 -0.00326 0.00106 0.00090
O17 0.00227 0.00065 0.00817
O18 0.00013 0.00016 0.00263
O19 0.00696 -0.00364 -0.00777
O20 0.07692 0.00171 0.00051
Al1 -0.00194 -0.00228 0.00132
Al2 0.00415 -0.00202 -0.00019
Al3 0.03599 0.00253 -0.01634
Al4 0.00136 0.00222 0.00239
Al5 -0.00071 -0.00592 0.00408
Al6 -0.00290 -0.00091 0.00175
Ca1 0.00100 0.00363 -0.00139
Ca2 -0.00295 0.00003 0.00256
Mn1 0.06206 0.04106 0.02969
Mn2 -0.00117 0.00443 -0.00178
Fe1 -0.00040 -0.00152 0.00106
Fe2 -0.00783 -0.00490 -0.00736
Fe3 -0.00086 -0.00019 -0.00201
Fe4 0.03665 -0.01352 0.02079
Fe5 0.01435 0.00760 0.00225
Hg1 0.00028 0.00136 0.00053

O10 moved by -0.01500 0.00002 0.00002; energy -62332.571791
O1 0.00152 0.00011 -0.00019
O2 -0.00003 -0.00246 -0.00298
O3 -0.00504 0.00583 -0.00067
O4 0.00457 -0.00200 0.00172
O5 -0.01064 -0.03720 0.00284
O6 -0.00047 0.00052 -0.00266
O7 -0.00232 0.00317 0.00912
O8 -0.00027 -0.00264 -0.00298
O9 -0.00127 -0.00644 -0.00920
O10 0.25155 0.04465 0.03718
O11 -0.00120 0.00160 0.00073
O12 -0.00184 -0.00055 0.00137
O13 0.00190 -0.00121 -0.00275
O14 0.00199 -0.00073 -0.00141
O15 -0.00864 0.02170 0.00272
O16 0.00363 0.00268 -0.00286
O17 -0.00159 -0.00244 -0.00622
O18 -0.00126 0.00021 0.00227
O19 -0.00695 0.00280 0.00868
O20 -0.07830 -0.00153 0.00369
Al1 -0.00219 -0.00246 0.00128
Al2 -0.00315 -0.00118 0.00081
Al3 -0.03982 -0.00855 0.01137
Al4 0.00146 0.00186 0.00239
Al5 0.00305 0.00476 -0.00303
Al6 0.00471 -0.00108 0.00063
Ca1 0.00061 0.00140 -0.00194
Ca2 -0.00289 0.00017 0.00363
Mn1 -0.05857 -0.03663 -0.03080
Mn2 0.00143 -0.00400 0.00095
Fe1 -0.00200 0.00414 0.00445
Fe2 0.00571 0.00602 0.00265
Fe3 -0.00118 -0.00016 0.00176
Fe4 -0.03945 0.01621 -0.02734
Fe5 -0.01328 -0.00792 -0.00605
Hg1 0.00029 0.00137 0.00088

O10 moved by -0.00738 0.01306 0.00001; energy -62332.572411
O1 0.00132 0.00053 0.00035
O2 0.00053 -0.00284 -0.00287
O3 -0.00657 0.01297 -0.00016
O4 0.00529 0.00947 -0.00986
O5 0.02913 0.02889 0.00060
O6 -0.00088 -0.00049 -0.00253
O7 -0.00479 0.00063 0.01107
O8 0.00043 -0.00329 -0.00371
O9 0.00481 -0.00729 0.00323
O10 0.08573 -0.14642 0.01638
O11 -0.00069 0.00238 0.00138
O12 -0.00018 -0.00061 -0.00036
O13 0.00191 -0.00121 -0.00247
O14 0.00157 -0.00056 -0.00106
O15 -0.02262 0.04134 0.00062
O16 0.00231 0.00710 -0.01438
O17 0.00045 -0.00111 0.00131
O18 -0.00069 0.00037 0.00277
O19 -0.00781 -0.00099 0.00832
O20 -0.04029 -0.01141 0.00333
Al1 -0.00226 -0.00207 0.00109
Al2 -0.00174 0.00224 -0.00017
Al3 -0.01415 0.02292 -0.00372
Al4 0.00157 0.00156 0.00242
Al5 -0.00240 0.00635 0.00096
Al6 0.00356 0.00082 -0.00086
Ca1 0.00168 0.00112 -0.00083
Ca2 -0.00290 0.00015 0.00321
Mn1 0.00352 -0.00132 -0.00066
Mn2 0.00432 -0.00752 -0.00017
Fe1 -0.00373 -0.00038 0.00446
Fe2 -0.00200 0.00222 -0.00269
Fe3 -0.00079 -0.00071 -0.00029
Fe4 -0.02877 0.02474 -0.02552
Fe5 -0.00511 0.02113 0.01012
Hg1 0.00030 0.00133 0.00073

O10 moved by 0.00738 -0.01306 -0.00001; energy -62332.572398
O1 -0.00021 -0.00033 -0.00037
O2 -0.00103 0.00070 -0.00331
O3 0.00803 -0.01126 0.00134
O4 -0.00621 -0.00903 0.01065
O5 -0.03026 -0.03063 0.00374
O6 0.00013 0.00012 -0.00156
O7 0.00559 -0.00003 -0.01362
O8 -0.00096 -0.00032 -0.00203
O9 -0.00423 0.00666 0.00226
O10 -0.08057 0.14998 -0.00542
O11 0.00053 0.00073 0.00064
O12 -0.00177 0.00289 -0.00071
O13 0.00186 -0.00129 -0.00215
O14 0.00152 -0.00078 -0.00094
O15 0.02399 -0.04261 0.00150
O16 -0.00198 -0.00342 0.01268
O17 0.00022 -0.00073 0.00051
O18 -0.00045 0.00001 0.00211
O19 0.00790 0.00030 -0.00736
O20 0.04055 0.01133 0.00099
Al1 -0.00186 -0.00267 0.00154
Al2 0.00272 -0.00547 0.00084
Al3 0.01291 -0.02721 -0.00428
Al4 0.00125 0.00252 0.00237
Al5 0.00473 -0.00747 0.00001
Al6 -0.00172 -0.00282 0.00328
Ca1 -0.00007 0.00390 -0.00246
Ca2 -0.00293 0.00005 0.00300
Mn1 -0.00493 0.00214 -0.00313
Mn2 -0.00406 0.00792 -0.00080
Fe1 0.00135 0.00307 0.00109
Fe2 -0.00019 -0.00139 -0.00211
Fe3 -0.00126 0.00037 0.00007
Fe4 0.02486 -0.02198 0.01802
Fe5 0.00633 -0.02465 -0.01702
Hg1 0.00027 0.00140 0.00069

O10 moved by -0.00006 -0.00280 0.01474; energy -62332.572253
O1 -0.00025 0.00045 0.00528
O2 -0.00127 -0.00154 0.00503
O3 0.00491 0.00088 0.00466
O4 -0.00288 -0.01723 0.01339
O5 -0.00648 -0.00969 -0.01875
O6 0.00053 -0.00063 0.00282
O7 -0.01234 0.00585 0.01610
O8 0.00025 -0.00069 0.00352
O9 0.01237 0.00859 0.01972
O10 -0.02274 0.03026 -0.18975
O11 0.00014 0.00187 0.00788
O12 -0.00350 -0.00006 -0.00286
O13 0.00189 -0.00143 0.00393
O14 0.00116 -0.00038 0.00452
O15 0.00112 -0.00791 -0.01434
O16 -0.00161 -0.01607 0.02282
O17 0.00340 0.00104 0.00594
O18 -0.00006 -0.00045 0.00817
O19 -0.00866 0.00461 0.00782
O20 0.00216 0.00266 -0.01985
Al1 -0.00217 -0.00147 -0.00584
Al2 -0.00164 -0.00299 -0.01048
Al3 -0.00477 -0.00866 0.04216
Al4 0.00057 0.00043 -0.00552
Al5 0.00233 -0.00137 -0.00590
Al6 0.00331 0.00333 -0.00440
Ca1 0.00021 0.00268 -0.00981
Ca2 -0.00293 -0.00005 -0.00467
Mn1 0.01520 0.01093 0.01828
Mn2 -0.00389 -0.00072 0.00731
Fe1 0.00433 0.00127 -0.00449
Fe2 0.00228 0.00298 0.01533
Fe3 -0.00006 0.00013 -0.00851
Fe4 0.02249 -0.02238 0.05138
Fe5 -0.00372 0.01399 0.04170
Hg1 0.00040 0.00178 -0.00251

O10 moved by 0.00006 0.00280 -0.01474; energy -62332.572197
O1 0.00135 -0.00025 -0.00527
O2 0.00076 -0.00060 -0.01118
O3 -0.00343 0.00089 -0.00346
O4 0.00193 0.01811 -0.01279
O5 0.00589 0.00829 0.02297
O6 -0.00127 0.00027 -0.00689
O7 0.01288 -0.00503 -0.01840
O8 -0.00078 -0.00293 -0.00922
O9 -0.01211 -0.00948 -0.01462
O10 0.03058 -0.02733 0.19422
O11 -0.00030 0.00124 -0.00580
O12 0.00149 0.00231 0.00171
O13 0.00188 -0.00107 -0.00852
O14 0.00193 -0.00096 -0.00648
O15 0.00010 0.00675 0.01664
O16 0.00196 0.01923 -0.02398
O17 -0.00265 -0.00283 -0.00407
O18 -0.00109 0.00082 -0.00326
O19 0.00885 -0.00546 -0.00684
O20 -0.00135 -0.00245 0.02415
Al1 -0.00195 -0.00327 0.00842
Al2 0.00260 -0.00027 0.01104
Al3 0.00012 0.00250 -0.04705
Al4 0.00223 0.00363 0.01027
Al5 -0.00006 0.00026 0.00685
Al6 -0.00146 -0.00527 0.00681
Ca1 0.00142 0.00234 0.00647
Ca2 -0.00291 0.00026 0.01084
Mn1 -0.01619 -0.00972 -0.02198
Mn2 0.00408 0.00113 -0.00799
Fe1 -0.00661 0.00141 0.01002
Fe2 -0.00432 -0.00213 -0.02046
Fe3 -0.00200 -0.00048 0.00827
Fe4 -0.02650 0.02526 -0.05772
Fe5 0.00484 -0.01612 -0.04654
Hg1 0.00017 0.00095 0.00391

O11 moved by 0.01500 -0.00002 -0.00002; energy -62332.571678
O1 0.05803 0.00082 -0.00413
O2 0.00825 -0.02987 -0.00820
O3 0.00094 0.00093 0.00158
O4 -0.00073 0.00034 0.00149
O5 -0.00063 -0.00140 0.00339
O6 0.01053 0.02601 -0.00437
O7 0.00585 -0.00761 -0.01550
O8 -0.00059 -0.00167 -0.00047
O9 0.00026 -0.00030 0.00398
O10 0.00173 0.00085 0.00227
O11 -0.26798 -0.06560 -0.07859
O12 0.00260 -0.00329 0.00285
O13 0.00687 0.00910 0.00829
O14 0.00080 -0.00171 -0.00002
O15 0.00067 -0.00045 0.00135
O16 -0.00199 -0.00035 -0.00083
O17 0.01506 0.00973 0.02411
O18 0.00029 -0.00082 0.00352
O19 0.00004 -0.00065 0.00146
O20 -0.00075 -0.00023 0.00289
Al1 -0.00173 0.00013 -0.00476
Al2 -0.00740 -0.00039 0.00628
Al3 0.00156 0.00238 -0.00359
Al4 0.12076 0.06622 0.03562
Al5 0.00097 -0.00054 -0.00118
Al6 0.02560 0.00568 0.00888
Ca1 0.00095 0.00258 -0.00274
Ca2 -0.00189 -0.00489 0.00813
Mn1 -0.00023 0.00095 -0.00548
Mn2 -0.00168 -0.00381 0.00297
Fe1 0.02551 -0.00384 0.02174
Fe2 -0.00143 0.00034 -0.00369
Fe3 -0.00098 -0.00031 -0.00135
Fe4 -0.00034 0.00072 -0.00298
Fe5 0.00096 -0.00028 -0.00320
Hg1 0.00015 0.00127 0.00031

O11 moved by -0.01500 0.00002 0.00002; energy -62332.571712
O1 -0.05674 -0.00061 0.00412
O2 -0.00887 0.02781 0.00207
O3 0.00055 0.00078 -0.00039
O4 -0.00030 0.00004 -0.00055
O5 -0.00014 -0.00026 0.00081
O6 -0.01125 -0.02639 0.00031
O7 -0.00518 0.00826 0.01286
O8 0.00006 -0.00194 -0.00522
O9 0.00032 -0.00034 0.00147
O10 -0.00053 0.00098 0.00185
O11 0.26155 0.05947 0.07949
O12 -0.00464 0.00560 -0.00397
O13 -0.00315 -0.01152 -0.01282
O14 0.00229 0.00038 -0.00195
O15 0.00057 -0.00080 0.00081
O16 0.00243 0.00391 -0.00084
O17 -0.01426 -0.01171 -0.02258
O18 -0.00142 0.00119 0.00141
O19 -0.00003 -0.00009 -0.00038
O20 0.00124 0.00041 0.00126
Al1 -0.00239 -0.00486 0.00732
Al2 0.00838 -0.00267 -0.00558
Al3 -0.00272 -0.00666 -0.00439
Al4 -0.10890 -0.05474 -0.02754
Al5 0.00136 -0.00058 0.00214
Al6 -0.02382 -0.00771 -0.00654
Ca1 0.00066 0.00245 -0.00062
Ca2 -0.00422 0.00497 -0.00178
Mn1 -0.00059 0.00028 0.00207
Mn2 0.00195 0.00422 -0.00372
Fe1 -0.03037 0.00841 -0.01829
Fe2 -0.00057 0.00060 -0.00106
Fe3 -0.00108 -0.00004 0.00108
Fe4 -0.00063 0.00010 -0.00114
Fe5 0.00008 -0.00035 -0.00079
Hg1 0.00042 0.00145 0.00109

O11 moved by -0.00738 0.01306 0.00001; energy -62332.572476
O1 -0.02843 -0.00635 0.00288
O2 -0.02786 0.04946 0.00179
O3 0.00071 0.00087 0.00038
O4 -0.00047 0.00016 0.00026
O5 -0.00042 -0.00093 0.00133
O6 0.01739 0.02198 -0.00034
O7 -0.00766 0.00651 0.01333
O8 -0.00033 -0.00186 -0.00294
O9 0.00032 -0.00032 0.00237
O10 0.00002 0.00176 0.00238
O11 0.07741 -0.14195 -0.00335
O12 -0.00420 0.00728 -0.00293
O13 0.00612 -0.00247 0.00111
O14 0.00086 0.00005 -0.00207
O15 0.00060 -0.00085 0.00072
O16 0.00016 0.00970 -0.00727
O17 0.00320 -0.00756 0.00167
O18 -0.00013 0.00012 0.00209
O19 -0.00002 -0.00029 0.00035
O20 0.00073 0.00069 0.00205
Al1 -0.00143 -0.00110 0.00165
Al2 0.00463 -0.00658 -0.00251
Al3 -0.00063 -0.00759 -0.00354
Al4 0.00293 0.03297 0.00636
Al5 0.00117 -0.00050 0.00076
Al6 -0.01138 0.01372 -0.00026
Ca1 0.00075 0.00229 -0.00180
Ca2 -0.00829 0.00139 0.00785
Mn1 -0.00020 0.00052 -0.00189
Mn2 -0.00042 0.00470 -0.00102
Fe1 -0.02434 0.02313 -0.01599
Fe2 -0.00090 0.00029 -0.00194
Fe3 -0.00117 -0.00002 0.00040
Fe4 -0.00055 0.00056 -0.00206
Fe5 0.00042 -0.00056 -0.00157
Hg1 0.00145 0.00079 0.00177

O11 moved by 0.00738 -0.01306 -0.00001; energy -62332.572430
O1 0.02940 0.00654 -0.00279
O2 0.02767 -0.05197 -0.00798
O3 0.00078 0.00084 0.00080
O4 -0.00055 0.00021 0.00067
O5 -0.00036 -0.00074 0.00284
O6 -0.01816 -0.02239 -0.00370
O7 0.00845 -0.00573 -0.01601
O8 -0.00019 -0.00175 -0.00279
O9 0.00025 -0.00032 0.00306
O10 0.00119 0.00008 0.00172
O11 -0.07363 0.14826 0.01125
O12 0.00213 -0.00495 0.00176
O13 -0.00244 -0.00021 -0.00585
O14 0.00223 -0.00137 0.00006
O15 0.00063 -0.00040 0.00143
O16 0.00032 -0.00602 0.00537
O17 -0.00228 0.00571 0.00046
O18 -0.00102 0.00025 0.00281
O19 0.00004 -0.00045 0.00072
O20 -0.00024 -0.00050 0.00209
Al1 -0.00269 -0.00368 0.00103
Al2 -0.00378 0.00322 0.00313
Al3 -0.00052 0.00328 -0.00437
Al4 -0.00099 -0.02968 -0.00199
Al5 0.00117 -0.00063 0.00023
Al6 0.01298 -0.01933 -0.00018
Ca1 0.00086 0.00272 -0.00155
Ca2 0.00239 -0.00126 -0.00166
Mn1 -0.00061 0.00071 -0.00152
Mn2 0.00067 -0.00426 0.00022
Fe1 0.01900 -0.01864 0.01909
Fe2 -0.00110 0.00064 -0.00279
Fe3 -0.00088 -0.00031 -0.00064
Fe4 -0.00042 0.00026 -0.00204
Fe5 0.00062 -0.00007 -0.00240
Hg1 -0.00088 0.00195 -0.00045

O11 moved by -0.00006 -0.00280 0.01474; energy -62332.572712
O1 0.00435 0.00233 -0.02023
O2 0.00421 -0.01214 -0.02118
O3 0.00179 0.00135 0.00627
O4 -0.00149 0.00070 0.00611
O5 -0.00019 -0.00129 0.00702
O6 -0.00535 -0.00589 -0.01931
O7 -0.00928 0.00916 0.01049
O8 -0.00025 -0.00093 0.00493
O9 0.00022 -0.00013 0.01032
O10 0.00090 0.00132 0.00891
O11 -0.06353 -0.01220 -0.13417
O12 0.00107 -0.00003 -0.00038
O13 0.01405 0.00968 0.00616
O14 0.00021 0.00014 0.00844
O15 0.00064 -0.00076 0.00597
O16 0.00181 -0.00591 0.00538
O17 0.02385 0.01207 0.01958
O18 0.00050 0.00006 0.00845
O19 0.00005 -0.00161 0.00635
O20 0.00006 0.00050 0.00734
Al1 -0.00344 -0.00150 -0.01037
Al2 0.00066 -0.00283 0.02152
Al3 -0.00346 -0.00501 -0.01477
Al4 0.01076 0.00597 0.04835
Al5 0.00060 -0.00048 -0.00803
Al6 -0.00049 0.00119 0.04681
Ca1 0.00055 0.00349 -0.01050
Ca2 0.00686 0.00473 0.00469
Mn1 0.00017 0.00127 -0.00981
Mn2 0.00302 0.00291 -0.00643
Fe1 0.01170 -0.00671 0.04436
Fe2 -0.00138 0.00021 -0.00922
Fe3 0.00008 -0.00108 -0.00916
Fe4 -0.00072 0.00112 -0.00926
Fe5 0.00086 -0.00080 -0.00938
Hg1 0.00065 0.00111 0.00475

O11 moved by 0.00006 0.00280 -0.01474; energy -62332.572680
O1 -0.00338 -0.00215 0.02022
O2 -0.00479 0.01020 0.01506
O3 -0.00029 0.00036 -0.00507
O4 0.00045 -0.00032 -0.00516
O5 -0.00059 -0.00037 -0.00280
O6 0.00458 0.00551 0.01525
O7 0.01024 -0.00864 -0.01322
O8 -0.00028 -0.00268 -0.01062
O9 0.00035 -0.00050 -0.00486
O10 0.00031 0.00052 -0.00480
O11 0.06669 0.01607 0.13852
O12 -0.00305 0.00228 -0.00066
O13 -0.01011 -0.01202 -0.01075
O14 0.00287 -0.00147 -0.01033
O15 0.00060 -0.00049 -0.00379
O16 -0.00145 0.00972 -0.00726
O17 -0.02364 -0.01422 -0.01794
O18 -0.00164 0.00032 -0.00352
O19 -0.00003 0.00087 -0.00526
O20 0.00043 -0.00032 -0.00316
Al1 -0.00071 -0.00328 0.01292
Al2 0.00034 -0.00041 -0.02119
Al3 0.00237 0.00076 0.00678
Al4 -0.00858 -0.00225 -0.04386
Al5 0.00173 -0.00065 0.00897
Al6 0.00224 -0.00458 -0.04522
Ca1 0.00105 0.00154 0.00712
Ca2 -0.01290 -0.00468 0.00195
Mn1 -0.00100 -0.00004 0.00640
Mn2 -0.00284 -0.00254 0.00565
Fe1 -0.01604 0.01054 -0.03992
Fe2 -0.00062 0.00073 0.00445
Fe3 -0.00212 0.00073 0.00887
Fe4 -0.00025 -0.00030 0.00513
Fe5 0.00019 0.00017 0.00537
Hg1 -0.00008 0.00160 -0.00327

O12 moved by 0.01500 -0.00002 -0.00002; energy -62332.571539
O1 -0.00143 0.00150 -0.00153
O2 0.00780 0.00812 0.01928
O3 0.00155 0.00085 0.00128
O4 -0.00153 0.00028 0.00099
O5 0.00278 -0.00396 -0.00970
O6 0.01353 -0.00713 -0.01968
O7 0.01448 0.04170 -0.00327
O8 -0.00006 -0.00178 -0.00214
O9 0.00014 0.00014 0.00377
O10 0.00145 0.00232 -0.00021
O11 0.00356 -0.00006 0.00284
O12 -0.28462 -0.07006 -0.01354
O13 0.00197 0.00004 -0.00363
O14 0.00144 -0.00071 -0.00070
O15 0.00280 0.00043 0.00833
O16 0.07519 0.00226 -0.00257
O17 0.01053 -0.02518 -0.00240
O18 -0.00072 -0.00002 0.00275
O19 0.00013 -0.00062 0.00104
O20 -0.00318 -0.00042 0.00379
Al1 -0.00215 -0.00247 0.00102
Al2 -0.00895 -0.00568 -0.00361
Al3 0.05313 0.01201 -0.02867
Al4 -0.00204 -0.00535 0.00692
Al5 0.00112 -0.00054 -0.00008
Al6 0.02559 0.00501 0.00508
Ca1 0.00075 0.00236 -0.00287
Ca2 -0.00222 0.00154 0.00460
Mn1 -0.00194 0.00502 -0.00336
Mn2 0.06580 0.04290 0.02997
Fe1 0.02587 -0.00285 0.01653
Fe2 0.00302 0.00012 -0.00332
Fe3 -0.00102 0.00009 -0.00107
Fe4 0.00034 -0.00193 -0.00324
Fe5 -0.00357 0.00021 -0.00180
Hg1 0.00053 0.00186 -0.00081

O12 moved by -0.01500 0.00002 0.00002; energy -62332.571575
O1 0.00252 -0.00129 0.00150
O2 -0.00854 -0.01015 -0.02528
O3 -0.00007 0.00085 -0.00010
O4 0.00050 0.00010 -0.00006
O5 -0.00361 0.00231 0.01386
O6 -0.01429 0.00689 0.01594
O7 -0.01399 -0.04094 0.00065
O8 -0.00047 -0.00183 -0.00357
O9 0.00043 -0.00077 0.00166
O10 -0.00026 -0.00048 0.00432
O11 -0.00367 0.00314 -0.00078
O12 0.28140 0.07491 0.01649
O13 0.00181 -0.00254 -0.00096
O14 0.00165 -0.00063 -0.00127
O15 -0.00157 -0.00170 -0.00621
O16 -0.07306 0.00136 0.00086
O17 -0.00983 0.02347 0.00436
O18 -0.00042 0.00039 0.00216
O19 -0.00011 -0.00011 0.00003
O20 0.00369 0.00047 0.00062
Al1 -0.00198 -0.00227 0.00157
Al2 0.01005 0.00233 0.00413
Al3 -0.05077 -0.01408 0.01686
Al4 0.00483 0.00943 -0.00223
Al5 0.00121 -0.00059 0.00104
Al6 -0.02380 -0.00683 -0.00258
Ca1 0.00086 0.00267 -0.00047
Ca2 -0.00361 -0.00134 0.00157
Mn1 0.00108 -0.00380 -0.00003
Mn2 -0.07037 -0.04624 -0.03309
Fe1 -0.02687 0.00412 -0.00946
Fe2 -0.00505 0.00076 -0.00147
Fe3 -0.00104 -0.00043 0.00082
Fe4 -0.00126 0.00279 -0.00089
Fe5 0.00464 -0.00084 -0.00218
Hg1 0.00004 0.00086 0.00222

O12 moved by -0.00738 0.01306 0.00001; energy -62332.572546
O1 0.00340 0.00589 -0.00441
O2 0.00421 -0.01038 -0.00241
O3 0.00024 0.00171 0.00017
O4 0.00044 0.00037 0.00009
O5 -0.00580 -0.00046 0.01597
O6 -0.01208 0.00178 0.01161
O7 0.03190 0.03367 0.00160
O8 -0.00031 -0.00188 -0.00328
O9 0.00087 -0.00131 0.00226
O10 0.00161 -0.00071 0.00194
O11 -0.00569 0.00627 -0.00014
O12 0.07361 -0.13387 -0.01163
O13 0.00205 -0.00276 -0.00170
O14 0.00164 -0.00067 -0.00135
O15 0.00048 -0.00057 0.00073
O16 -0.03667 -0.00872 0.00016
O17 -0.02387 0.04214 0.00565
O18 -0.00058 0.00021 0.00212
O19 -0.00052 -0.00093 0.00027
O20 0.00253 0.00545 -0.01372
Al1 -0.00204 -0.00228 0.00180
Al2 0.00118 0.00092 -0.00192
Al3 -0.01934 0.02141 0.00026
Al4 0.00116 0.00973 0.00161
Al5 0.00123 -0.00056 0.00105
Al6 -0.00908 0.02077 0.00153
Ca1 0.00080 0.00250 -0.00106
Ca2 -0.00300 -0.00165 0.00268
Mn1 0.00469 -0.00819 -0.00011
Mn2 0.00823 -0.00081 0.00261
Fe1 -0.01698 0.01709 -0.00864
Fe2 -0.00335 0.00488 -0.00185
Fe3 -0.00100 -0.00025 0.00038
Fe4 -0.00329 -0.00125 -0.00007
Fe5 0.00305 0.00104 -0.00316
Hg1 0.00034 0.00140 0.00100

O12 moved by 0.00738 -0.01306 -0.00001; energy -62332.572508
O1 -0.00238 -0.00575 0.00458
O2 -0.00492 0.00827 -0.00400
O3 0.00126 0.00000 0.00105
O4 -0.00148 0.00001 0.00087
O5 0.00499 -0.00109 -0.01186
O6 0.01129 -0.00226 -0.01551
O7 -0.03081 -0.03291 -0.00424
O8 -0.00022 -0.00173 -0.00239
O9 -0.00030 0.00068 0.00320
O10 -0.00045 0.00253 0.00216
O11 0.00560 -0.00316 0.00223
O12 -0.07816 0.13324 0.00431
O13 0.00172 0.00027 -0.00285
O14 0.00145 -0.00067 -0.00059
O15 0.00078 -0.00067 0.00151
O16 0.03729 0.01255 -0.00199
O17 0.02434 -0.04373 -0.00359
O18 -0.00055 0.00016 0.00282
O19 0.00054 0.00018 0.00082
O20 -0.00195 -0.00534 0.01779
Al1 -0.00208 -0.00245 0.00074
Al2 -0.00001 -0.00403 0.00246
Al3 0.01800 -0.02571 -0.00793
Al4 0.00166 -0.00571 0.00312
Al5 0.00110 -0.00057 -0.00011
Al6 0.01065 -0.01918 0.00396
Ca1 0.00081 0.00253 -0.00232
Ca2 -0.00283 0.00186 0.00343
Mn1 -0.00553 0.00940 -0.00302
Mn2 -0.00729 0.00174 -0.00295
Fe1 0.01671 -0.01617 0.01652
Fe2 0.00137 -0.00393 -0.00297
Fe3 -0.00106 -0.00010 -0.00067
Fe4 0.00234 0.00204 -0.00406
Fe5 -0.00202 -0.00163 -0.00085
Hg1 0.00023 0.00132 0.00039

O12 moved by -0.00006 -0.00280 0.01474; energy -62332.572168
O1 -0.00003 -0.00817 0.00592
O2 0.02574 0.01458 0.02395
O3 0.00124 0.00095 0.00767
O4 -0.00143 0.00102 0.00651
O5 -0.01268 0.00491 0.02036
O6 -0.01764 0.00829 0.01247
O7 -0.00880 -0.00914 -0.02247
O8 0.00031 -0.00111 0.00520
O9 -0.00031 -0.00040 0.01092
O10 -0.00157 0.00026 -0.00008
O11 0.00410 -0.00005 0.00107
O12 -0.00464 0.01920 -0.20062
O13 0.00161 -0.00227 0.00469
O14 0.00127 -0.00029 0.00566
O15 0.00331 0.00087 0.00590
O16 0.00192 0.00433 -0.02363
O17 0.00372 -0.01043 -0.01853
O18 -0.00028 -0.00069 0.00891
O19 0.00029 -0.00156 0.00674
O20 -0.00153 -0.01536 0.02590
Al1 -0.00188 -0.00155 -0.00717
Al2 0.00351 -0.00465 0.02446
Al3 -0.01456 -0.01545 0.04885
Al4 0.00468 0.00464 -0.00390
Al5 0.00020 -0.00069 -0.00884
Al6 -0.00280 0.00193 0.04977
Ca1 0.00089 0.00283 -0.01170
Ca2 -0.00421 -0.00117 -0.00626
Mn1 -0.00416 0.00010 0.00708
Mn2 0.01487 0.01200 0.01861
Fe1 0.00548 -0.00754 0.04739
Fe2 -0.00377 -0.00207 -0.01422
Fe3 -0.00093 -0.00008 -0.00959
Fe4 0.00453 0.00137 -0.00866
Fe5 0.00287 0.00308 -0.00850
Hg1 0.00074 0.00231 -0.00380

O12 moved by 0.00006 0.00280 -0.01474; energy -62332.572190
O1 0.00110 0.00810 -0.00572
O2 -0.02567 -0.01629 -0.02960
O3 0.00026 0.00077 -0.00650
O4 0.00041 -0.00064 -0.00557
O5 0.01216 -0.00672 -0.01647
O6 0.01653 -0.00844 -0.01635
O7 0.00932 0.00947 0.01991
O8 -0.00084 -0.00250 -0.01090
O9 0.00089 -0.00024 -0.00547
O10 0.00280 0.00158 0.00428
O11 -0.00423 0.00314 0.00094
O12 -0.00395 -0.01934 0.19918
O13 0.00215 -0.00022 -0.00929
O14 0.00182 -0.00106 -0.00763
O15 -0.00213 -0.00216 -0.00369
O16 -0.00182 -0.00074 0.02179
O17 -0.00294 0.00841 0.02035
O18 -0.00086 0.00106 -0.00399
O19 -0.00028 0.00082 -0.00566
O20 0.00206 0.01597 -0.02233
Al1 -0.00224 -0.00318 0.00975
Al2 -0.00251 0.00144 -0.02351
Al3 0.01751 0.01322 -0.05994
Al4 -0.00178 -0.00058 0.00866
Al5 0.00214 -0.00044 0.00981
Al6 0.00454 -0.00223 -0.04619
Ca1 0.00072 0.00219 0.00836
Ca2 -0.00165 0.00137 0.01242
Mn1 0.00338 0.00111 -0.01063
Mn2 -0.01420 -0.01142 -0.01900
Fe1 -0.00572 0.00859 -0.04001
Fe2 0.00181 0.00306 0.00950
Fe3 -0.00113 -0.00025 0.00933
Fe4 -0.00557 -0.00058 0.00451
Fe5 -0.00185 -0.00374 0.00448
Hg1 -0.00017 0.00043 0.00519

O13 moved by 0.01500 -0.00002 -0.00002; energy -62332.573365
O1 0.00551 -0.00792 -0.01437
O2 -0.00262 -0.00110 -0.00306
O3 0.00036 0.00097 0.00019
O4 -0.00029 0.00005 0.00026
O5 -0.00039 -0.00083 0.00200
O6 -0.01054 0.00006 -0.00257
O7 -0.00067 0.00034 -0.00141
O8 -0.00306 -0.00327 -0.00790
O9 0.00067 -0.00034 0.00274
O10 0.00059 0.00094 0.00206
O11 0.00495 0.00924 0.01473
O12 -0.00092 0.00137 -0.00078
O13 -0.04384 -0.00931 0.01825
O14 0.00742 0.00368 -0.01286
O15 0.00063 -0.00065 0.00097
O16 0.00024 0.00153 -0.00086
O17 0.00316 -0.00088 0.00079
O18 0.00577 -0.00640 0.01672
O19 -0.00041 -0.00017 0.00050
O20 0.00026 0.00010 0.00186
Al1 0.01747 0.00819 -0.01647
Al2 0.00124 0.00218 0.00268
Al3 -0.00076 -0.00213 -0.00377
Al4 0.02525 0.00273 0.00382
Al5 0.00133 -0.00102 0.00093
Al6 0.00147 -0.00476 -0.00090
Ca1 0.00421 0.00281 -0.00256
Ca2 -0.00962 -0.00010 0.00269
Mn1 -0.00035 0.00061 -0.00156
Mn2 0.00045 0.00020 -0.00024
Fe1 -0.00791 0.00132 0.00286
Fe2 -0.00097 0.00051 -0.00238
Fe3 -0.00768 0.00050 0.00030
Fe4 -0.00042 0.00029 -0.00191
Fe5 0.00048 -0.00018 -0.00178
Hg1 0.00903 0.00150 0.00107

O13 moved by -0.01500 0.00002 0.00002; energy -62332.573311
O1 -0.00445 0.00803 0.01426
O2 0.00212 -0.00103 -0.00314
O3 0.00112 0.00074 0.00101
O4 -0.00073 0.00032 0.00068
O5 -0.00039 -0.00083 0.00220
O6 0.00978 -0.00062 -0.00122
O7 0.00144 0.00035 -0.00119
O8 0.00262 -0.00035 0.00211
O9 -0.00010 -0.00029 0.00272
O10 0.00062 0.00089 0.00206
O11 -0.00506 -0.00621 -0.01279
O12 -0.00108 0.00089 -0.00030
O13 0.04708 0.00577 -0.02299
O14 -0.00428 -0.00506 0.01101
O15 0.00060 -0.00060 0.00119
O16 0.00016 0.00205 -0.00086
O17 -0.00246 -0.00097 0.00118
O18 -0.00697 0.00670 -0.01170
O19 0.00042 -0.00056 0.00058
O20 0.00023 0.00008 0.00230
Al1 -0.02117 -0.01191 0.01737
Al2 -0.00036 -0.00540 -0.00212
Al3 -0.00037 -0.00212 -0.00419
Al4 -0.02243 0.00191 0.00263
Al5 0.00102 -0.00012 0.00005
Al6 0.00045 0.00281 0.00326
Ca1 -0.00262 0.00221 -0.00084
Ca2 0.00379 0.00032 0.00356
Mn1 -0.00047 0.00062 -0.00185
Mn2 -0.00022 0.00018 -0.00054
Fe1 0.00557 0.00139 0.00267
Fe2 -0.00102 0.00043 -0.00238
Fe3 0.00563 -0.00084 -0.00058
Fe4 -0.00056 0.00052 -0.00221
Fe5 0.00056 -0.00044 -0.00222
Hg1 -0.00846 0.00116 0.00030

O13 moved by -0.00738 0.01306 0.00001; energy -62332.572694
O1 -0.01092 0.00794 0.01743
O2 0.00091 -0.00082 -0.00411
O3 0.00124 0.00107 0.00082
O4 -0.00098 0.00075 0.00119
O5 -0.00034 -0.00081 0.00176
O6 0.00477 0.00811 -0.03024
O7 0.00090 0.00096 -0.00087
O8 -0.00012 -0.00452 0.00987
O9 -0.00005 -0.00058 0.00149
O10 0.00057 0.00092 0.00190
O11 0.00650 0.00177 0.00471
O12 0.00009 0.00013 -0.00150
O13 0.01810 -0.13901 0.04442
O14 0.01005 0.00632 -0.00412
O15 0.00055 -0.00063 0.00101
O16 -0.00097 0.00103 -0.00192
O17 -0.00102 0.00276 0.00108
O18 -0.01446 0.01071 -0.01635
O19 0.00042 -0.00098 0.00069
O20 0.00028 0.00015 0.00206
Al1 -0.00510 0.06322 -0.07405
Al2 0.00440 -0.00961 0.00158
Al3 -0.00048 -0.00270 -0.00364
Al4 -0.00982 0.04388 0.04787
Al5 0.00025 -0.00037 -0.00113
Al6 -0.00366 -0.00527 0.00462
Ca1 -0.00047 -0.00023 -0.00154
Ca2 -0.00020 0.00452 0.00027
Mn1 -0.00044 0.00073 -0.00163
Mn2 -0.00005 0.00102 0.00008
Fe1 0.00209 0.00617 0.00073
Fe2 -0.00127 0.00009 -0.00203
Fe3 0.00314 0.00107 0.00097
Fe4 -0.00040 0.00091 -0.00193
Fe5 0.00080 -0.00061 -0.00168
Hg1 -0.00427 0.00193 0.00220

O13 moved by 0.00738 -0.01306 -0.00001; energy -62332.572770
O1 0.01210 -0.00772 -0.01773
O2 -0.00142 -0.00132 -0.00204
O3 0.00025 0.00064 0.00036
O4 -0.00004 -0.00038 -0.00026
O5 -0.00044 -0.00085 0.00244
O6 -0.00538 -0.00862 0.02605
O7 -0.00014 -0.00028 -0.00172
O8 -0.00038 0.00087 -0.01565
O9 0.00063 -0.00005 0.00397
O10 0.00063 0.00091 0.00221
O11 -0.00656 0.00149 -0.00256
O12 -0.00207 0.00212 0.00041
O13 -0.01330 0.13335 -0.05102
O14 -0.00690 -0.00754 0.00215
O15 0.00069 -0.00062 0.00114
O16 0.00137 0.00256 0.00020
O17 0.00174 -0.00460 0.00087
O18 0.01342 -0.01048 0.02167
O19 -0.00042 0.00025 0.00039
O20 0.00021 0.00003 0.00210
Al1 0.00000 -0.06758 0.07884
Al2 -0.00347 0.00642 -0.00099
Al3 -0.00065 -0.00156 -0.00432
Al4 0.01218 -0.03893 -0.04315
Al5 0.00210 -0.00078 0.00214
Al6 0.00554 0.00329 -0.00227
Ca1 0.00208 0.00528 -0.00183
Ca2 -0.00561 -0.00230 0.00575
Mn1 -0.00038 0.00050 -0.00177
Mn2 0.00028 -0.00063 -0.00085
Fe1 -0.00449 -0.00351 0.00478
Fe2 -0.00073 0.00085 -0.00273
Fe3 -0.00526 -0.00142 -0.00126
Fe4 -0.00058 -0.00010 -0.00218
Fe5 0.00024 -0.00002 -0.00231
Hg1 0.00478 0.00074 -0.00081

O13 moved by -0.00006 -0.00280 0.01474; energy -62332.568969
O1 -0.00787 0.00923 0.00838
O2 -0.00025 0.00007 -0.01127
O3 0.00315 0.00187 0.00735
O4 -0.00340 0.00220 0.00893
O5 -0.00032 -0.00127 0.00865
O6 -0.00082 -0.03033 0.04653
O7 0.00040 0.00071 0.00385
O8 -0.00812 0.00140 0.03590
O9 0.00030 0.00012 0.00997
O10 0.00106 0.00098 0.00833
O11 0.00837 0.01045 0.00916
O12 -0.00253 0.00121 0.00665
O13 0.02416 0.10399 -0.61841
O14 -0.00857 -0.01277 0.00246
O15 0.00057 -0.00060 0.00695
O16 0.00175 0.00188 0.00630
O17 0.00036 -0.00531 0.01347
O18 0.01313 -0.01414 0.01333
O19 0.00036 -0.00341 0.00741
O20 -0.00018 0.00024 0.00836
Al1 -0.02073 -0.12821 0.26004
Al2 -0.01207 -0.00046 -0.00991
Al3 -0.00056 -0.00137 -0.01624
Al4 0.00250 0.04984 0.22824
Al5 -0.00188 0.00047 -0.01406
Al6 0.01346 0.00018 -0.00898
Ca1 0.00352 0.00394 -0.00482
Ca2 -0.00190 0.00133 0.03437
Mn1 -0.00047 0.00073 -0.01028
Mn2 0.00006 -0.00090 -0.00880
Fe1 -0.00110 0.00871 -0.00349
Fe2 -0.00198 -0.00038 -0.01046
Fe3 -0.00188 -0.00337 -0.00687
Fe4 -0.00011 0.00159 -0.01001
Fe5 0.00136 -0.00061 -0.01012
Hg1 0.00026 0.00202 0.00913

O13 moved by 0.00006 0.00280 -0.01474; energy -62332.569058
O1 0.00899 -0.00910 -0.00827
O2 -0.00025 -0.00219 0.00517
O3 -0.00164 -0.00015 -0.00616
O4 0.00235 -0.00180 -0.00796
O5 -0.00046 -0.00039 -0.00446
O6 0.00006 0.03082 -0.05200
O7 0.00037 -0.00002 -0.00641
O8 0.00736 -0.00490 -0.04082
O9 0.00027 -0.00076 -0.00455
O10 0.00015 0.00085 -0.00421
O11 -0.00853 -0.00738 -0.00698
O12 0.00056 0.00103 -0.00774
O13 -0.01816 -0.08708 0.61192
O14 0.01160 0.01126 -0.00451
O15 0.00066 -0.00065 -0.00478
O16 -0.00139 0.00169 -0.00803
O17 0.00033 0.00357 -0.01158
O18 -0.01412 0.01426 -0.00837
O19 -0.00034 0.00264 -0.00633
O20 0.00068 -0.00006 -0.00419
Al1 0.01459 0.11094 -0.23660
Al2 0.01314 -0.00284 0.01049
Al3 -0.00058 -0.00290 0.00828
Al4 0.00022 -0.05294 -0.24193
Al5 0.00419 -0.00159 0.01499
Al6 -0.01172 -0.00221 0.01136
Ca1 -0.00188 0.00109 0.00156
Ca2 -0.00393 -0.00113 -0.02824
Mn1 -0.00035 0.00051 0.00689
Mn2 0.00016 0.00131 0.00803
Fe1 -0.00124 -0.00603 0.00893
Fe2 -0.00002 0.00131 0.00570
Fe3 -0.00018 0.00301 0.00666
Fe4 -0.00086 -0.00076 0.00589
Fe5 -0.00031 -0.00002 0.00614
Hg1 0.00031 0.00063 -0.00786

O14 moved by 0.01500 -0.00002 -0.00002; energy -62332.571721
O1 0.00145 -0.00139 -0.00090
O2 -0.00064 -0.00004 -0.00231
O3 -0.00004 0.00124 0.00161
O4 0.00052 0.00002 0.00418
O5 -0.00025 -0.00042 0.00176
O6 -0.00079 0.00223 -0.00189
O7 0.00042 0.00030 -0.00186
O8 0.00170 0.01475 0.00317
O9 0.00278 -0.00199 -0.00458
O10 0.00016 0.00069 0.00162
O11 -0.00082 0.00036 -0.00055
O12 -0.00110 0.00118 -0.00081
O13 0.00768 0.01181 -0.01002
O14 -0.26285 -0.08006 0.07491
O15 0.00060 -0.00080 0.00096
O16 0.00023 0.00187 -0.00114
O17 0.00029 -0.00100 0.00028
O18 0.07205 0.00112 0.01128
O19 0.00025 0.00017 0.00447
O20 0.00072 0.00001 0.00156
Al1 0.09401 0.06865 -0.00963
Al2 0.00041 -0.00116 0.00062
Al3 -0.00053 -0.00207 -0.00325
Al4 0.00103 0.00229 0.00863
Al5 0.00041 -0.00222 -0.00177
Al6 0.00104 -0.00025 0.00169
Ca1 0.00369 0.00886 -0.00831
Ca2 0.00412 -0.00036 0.00161
Mn1 -0.00044 0.00060 -0.00147
Mn2 0.00009 0.00011 0.00002
Fe1 -0.00090 0.00068 0.00419
Fe2 -0.00403 -0.00103 -0.00236
Fe3 0.07316 -0.01971 -0.07018
Fe4 0.00016 0.00321 -0.00145
Fe5 0.00344 -0.00109 -0.00124
Hg1 0.00202 -0.00656 0.00121

O14 moved by -0.01500 0.00002 0.00002; energy -62332.571683
O1 -0.00036 0.00161 0.00093
O2 0.00014 -0.00210 -0.00378
O3 0.00151 0.00048 -0.00045
O4 -0.00152 0.00035 -0.00323
O5 -0.00053 -0.00124 0.00246
O6 0.00004 -0.00264 -0.00218
O7 0.00034 0.00038 -0.00070
O8 -0.00244 -0.01858 -0.00903
O9 -0.00219 0.00135 0.01012
O10 0.00105 0.00114 0.00251
O11 0.00068 0.00277 0.00265
O12 -0.00088 0.00108 -0.00025
O13 -0.00406 -0.01428 0.00548
O14 0.26428 0.07002 -0.08118
O15 0.00063 -0.00045 0.00121
O16 0.00015 0.00171 -0.00056
O17 0.00041 -0.00081 0.00167
O18 -0.07251 -0.00060 -0.00627
O19 -0.00026 -0.00090 -0.00340
O20 -0.00023 0.00017 0.00261
Al1 -0.09190 -0.06600 0.01122
Al2 0.00058 -0.00207 -0.00007
Al3 -0.00060 -0.00219 -0.00473
Al4 0.00181 0.00177 -0.00396
Al5 0.00193 0.00107 0.00283
Al6 0.00078 -0.00172 0.00066
Ca1 -0.00160 -0.00418 0.00533
Ca2 -0.01047 0.00041 0.00401
Mn1 -0.00038 0.00063 -0.00195
Mn2 0.00014 0.00028 -0.00081
Fe1 -0.00145 0.00196 0.00127
Fe2 0.00205 0.00197 -0.00242
Fe3 -0.08011 0.02129 0.07527
Fe4 -0.00112 -0.00242 -0.00269
Fe5 -0.00242 0.00048 -0.00276
Hg1 -0.00145 0.00928 0.00021

O14 moved by -0.00738 0.01306 0.00001; energy -62332.572749
O1 0.00108 0.00035 0.00120
O2 0.00102 -0.00285 -0.00383
O3 0.00261 0.00212 -0.00043
O4 -0.00291 0.00120 -0.00226
O5 -0.00047 -0.00123 0.00262
O6 -0.00054 -0.00010 -0.00233
O7 0.00033 0.00041 -0.00046
O8 0.01181 0.01615 0.00518
O9 -0.00159 -0.00122 0.00854
O10 0.00087 0.00116 0.00256
O11 -0.00061 0.00234 0.00257
O12 -0.00097 0.00108 -0.00006
O13 0.00281 0.00136 -0.00735
O14 0.06629 -0.10325 -0.05105
O15 0.00058 -0.00073 0.00149
O16 0.00023 0.00168 -0.00051
O17 0.00040 -0.00079 0.00162
O18 -0.03375 -0.00691 -0.00278
O19 0.00004 -0.00196 -0.00072
O20 -0.00003 0.00029 0.00265
Al1 0.01587 0.04596 0.00082
Al2 0.00050 -0.00223 -0.00049
Al3 -0.00057 -0.00223 -0.00495
Al4 0.00205 0.00299 0.00277
Al5 0.00036 0.00004 -0.00488
Al6 0.00081 -0.00169 0.00049
Ca1 0.00260 0.00249 0.00348
Ca2 -0.00545 0.00091 0.00300
Mn1 -0.00039 0.00063 -0.00210
Mn2 0.00010 0.00029 -0.00102
Fe1 -0.00131 0.00212 0.00076
Fe2 0.00080 0.00184 -0.00270
Fe3 -0.05655 0.02646 0.05247
Fe4 -0.00073 -0.00165 -0.00256
Fe5 -0.00122 0.00073 -0.00256
Hg1 -0.00401 0.01426 0.00087

O14 moved by 0.00738 -0.01306 -0.00001; energy -62332.572786
O1 0.00002 -0.00016 -0.00117
O2 -0.00152 0.00072 -0.00234
O3 -0.00113 -0.00041 0.00166
O4 0.00194 -0.00083 0.00326
O5 -0.00031 -0.00043 0.00159
O6 -0.00021 -0.00027 -0.00169
O7 0.00044 0.00028 -0.00211
O8 -0.01216 -0.01975 -0.01083
O9 0.00217 0.00052 -0.00309
O10 0.00034 0.00066 0.00156
O11 0.00047 0.00077 -0.00050
O12 -0.00101 0.00117 -0.00101
O13 0.00098 -0.00396 0.00282
O14 -0.06205 0.10327 0.04567
O15 0.00065 -0.00052 0.00067
O16 0.00016 0.00190 -0.00120
O17 0.00030 -0.00103 0.00031
O18 0.03250 0.00731 0.00768
O19 -0.00004 0.00123 0.00176
O20 0.00053 -0.00011 0.00151
Al1 -0.01937 -0.05102 0.00165
Al2 0.00047 -0.00100 0.00105
Al3 -0.00057 -0.00203 -0.00302
Al4 0.00076 0.00107 0.00193
Al5 0.00200 -0.00113 0.00591
Al6 0.00103 -0.00026 0.00187
Ca1 -0.00029 0.00180 -0.00615
Ca2 -0.00043 -0.00073 0.00306
Mn1 -0.00043 0.00060 -0.00131
Mn2 0.00012 0.00010 0.00024
Fe1 -0.00102 0.00054 0.00475
Fe2 -0.00279 -0.00093 -0.00205
Fe3 0.05191 -0.02684 -0.05000
Fe4 -0.00024 0.00248 -0.00159
Fe5 0.00224 -0.00138 -0.00142
Hg1 0.00459 -0.01163 0.00056

O14 moved by -0.00006 -0.00280 0.01474; energy -62332.572732
O1 -0.00014 -0.00017 0.00631
O2 -0.00037 0.00011 -0.00029
O3 0.00142 -0.00112 0.00566
O4 -0.00038 0.00000 0.00375
O5 -0.00036 -0.00129 0.00760
O6 -0.00038 -0.00018 0.00620
O7 0.00025 0.00021 0.00480
O8 0.00431 0.00238 -0.01505
O9 -0.00315 0.00213 0.01335
O10 0.00102 0.00106 0.00753
O11 0.00108 0.00087 0.01011
O12 -0.00069 0.00086 0.00599
O13 -0.01061 -0.01331 0.00117
O14 0.09493 0.01815 -0.12406
O15 0.00061 -0.00072 0.00600
O16 -0.00004 0.00146 0.00573
O17 0.00065 -0.00071 0.00856
O18 -0.00596 0.00349 -0.02056
O19 0.00279 0.00019 0.00632
O20 -0.00005 0.00026 0.00802
Al1 -0.02018 -0.02761 0.05465
Al2 -0.00166 -0.00170 -0.00795
Al3 -0.00071 -0.00183 -0.01518
Al4 0.00324 0.00098 -0.00851
Al5 0.00104 -0.00065 -0.00065
Al6 0.00303 -0.00212 -0.00781
Ca1 -0.00058 0.00139 0.01286
Ca2 -0.00542 -0.00182 0.01005
Mn1 -0.00036 0.00072 -0.00864
Mn2 0.00015 -0.00011 -0.00728
Fe1 -0.00221 0.00377 -0.00706
Fe2 -0.00085 0.00177 -0.00916
Fe3 -0.06052 0.01229 0.06791
Fe4 -0.00133 -0.00041 -0.00868
Fe5 0.00052 0.00003 -0.01060
Hg1 0.00095 0.00164 -0.00105

O14 moved by 0.00006 0.00280 -0.01474; energy -62332.572767
O1 0.00124 0.00039 -0.00629
O2 -0.00012 -0.00227 -0.00576
O3 0.00005 0.00278 -0.00445
O4 -0.00063 0.00036 -0.00285
O5 -0.00042 -0.00038 -0.00340
O6 -0.00037 -0.00022 -0.01027
O7 0.00052 0.00047 -0.00738
O8 -0.00493 -0.00619 0.00911
O9 0.00371 -0.00274 -0.00786
O10 0.00019 0.00078 -0.00342
O11 -0.00123 0.00228 -0.00810
O12 -0.00129 0.00140 -0.00707
O13 0.01453 0.01101 -0.00573
O14 -0.08806 -0.01993 0.12023
O15 0.00063 -0.00054 -0.00383
O16 0.00042 0.00213 -0.00745
O17 0.00005 -0.00110 -0.00664
O18 0.00458 -0.00315 0.02541
O19 -0.00272 -0.00089 -0.00520
O20 0.00054 -0.00007 -0.00386
Al1 0.01614 0.02284 -0.05166
Al2 0.00267 -0.00152 0.00852
Al3 -0.00043 -0.00242 0.00721
Al4 -0.00045 0.00305 0.01324
Al5 0.00132 -0.00051 0.00178
Al6 -0.00122 0.00018 0.01020
Ca1 0.00266 0.00317 -0.01568
Ca2 -0.00100 0.00178 -0.00460
Mn1 -0.00046 0.00051 0.00524
Mn2 0.00007 0.00050 0.00651
Fe1 -0.00011 -0.00116 0.01255
Fe2 -0.00116 -0.00081 0.00440
Fe3 0.05487 -0.01138 -0.06650
Fe4 0.00034 0.00122 0.00458
Fe5 0.00053 -0.00066 0.00659
Hg1 -0.00041 0.00111 0.00246

O15 moved by 0.01500 -0.00002 -0.00002; energy -62332.572268
O1 0.00061 0.00006 0.00011
O2 0.00034 -0.00106 -0.00294
O3 0.00816 0.01034 0.01798
O4 0.01126 -0.01293 -0.02237
O5 0.04933 -0.00156 0.00093
O6 -0.00064 -0.00016 -0.00199
O7 0.00048 0.00018 -0.00130
O8 0.00240 -0.00220 -0.00443
O9 0.01698 -0.00082 0.00229
O10 0.00982 -0.02055 -0.00142
O11 -0.00002 0.00157 0.00104
O12 0.00116 0.00219 0.00245
O13 0.00190 -0.00132 -0.00237
O14 0.00153 -0.00072 -0.00102
O15 -0.18873 0.00276 0.00564
O16 0.00185 0.00086 -0.00391
O17 0.00018 -0.00090 0.00088
O18 -0.00025 0.00016 0.00285
O19 -0.00880 -0.00056 0.00016
O20 0.00993 0.02184 0.00503
Al1 -0.00220 -0.00206 0.00125
Al2 0.00061 -0.00082 0.00082
Al3 -0.00499 -0.00176 -0.00328
Al4 0.00148 0.00202 0.00226
Al5 -0.00999 -0.00015 0.00127
Al6 0.00114 -0.00184 0.00051
Ca1 0.00349 0.00223 -0.00092
Ca2 -0.00291 0.00005 0.00299
Mn1 -0.00324 0.00029 -0.00156
Mn2 0.00285 0.00028 0.00039
Fe1 -0.00256 0.00143 0.00265
Fe2 0.04219 0.01764 -0.03292
Fe3 -0.00075 -0.00001 -0.00037
Fe4 0.01430 0.00083 -0.00199
Fe5 0.04283 -0.01667 0.03062
Hg1 0.00030 0.00136 0.00065

O15 moved by -0.01500 0.00002 0.00002; energy -62332.572251
O1 0.00049 0.00014 -0.00011
O2 -0.00083 -0.00107 -0.00323
O3 -0.00655 -0.00879 -0.01702
O4 -0.01238 0.01307 0.02294
O5 -0.05025 -0.00001 0.00344
O6 -0.00011 -0.00022 -0.00208
O7 0.00028 0.00057 -0.00131
O8 -0.00293 -0.00141 -0.00130
O9 -0.01642 0.00039 0.00317
O10 -0.00871 0.02259 0.00559
O11 -0.00012 0.00155 0.00100
O12 -0.00321 0.00007 -0.00349
O13 0.00187 -0.00118 -0.00223
O14 0.00156 -0.00062 -0.00096
O15 0.18983 -0.01021 0.00418
O16 -0.00139 0.00272 0.00222
O17 0.00052 -0.00092 0.00107
O18 -0.00089 0.00021 0.00206
O19 0.00880 -0.00022 0.00093
O20 -0.00932 -0.02145 -0.00082
Al1 -0.00192 -0.00267 0.00136
Al2 0.00039 -0.00241 -0.00022
Al3 0.00384 -0.00264 -0.00483
Al4 0.00133 0.00205 0.00252
Al5 0.01231 -0.00101 -0.00026
Al6 0.00067 -0.00013 0.00188
Ca1 -0.00188 0.00279 -0.00240
Ca2 -0.00293 0.00015 0.00319
Mn1 0.00241 0.00111 -0.00192
Mn2 -0.00264 0.00019 -0.00202
Fe1 0.00022 0.00120 0.00286
Fe2 -0.04045 -0.01395 0.02497
Fe3 -0.00130 -0.00033 0.00013
Fe4 -0.01528 0.00031 -0.00196
Fe5 -0.04528 0.01877 -0.03808
Hg1 0.00027 0.00137 0.00076

O15 moved by -0.00738 0.01306 0.00001; energy -62332.572226
O1 0.00036 -0.00001 -0.00021
O2 -0.00053 -0.00044 -0.00332
O3 0.00486 -0.00604 0.00131
O4 -0.01780 0.00340 0.02290
O5 -0.02499 -0.00347 0.00598
O6 -0.00024 -0.00019 -0.00200
O7 0.00026 0.00280 -0.00402
O8 -0.00178 0.00084 -0.00150
O9 -0.00849 0.01477 0.00308
O10 -0.02344 0.04252 0.00317
O11 0.00006 0.00142 0.00087
O12 -0.00117 0.00116 -0.00056
O13 0.00186 -0.00123 -0.00225
O14 0.00140 -0.00084 -0.00109
O15 0.10177 -0.16412 0.00495
O16 -0.00148 0.00271 0.00220
O17 0.00045 -0.00102 0.00089
O18 -0.00049 -0.00006 0.00186
O19 0.00511 0.01208 -0.01773
O20 0.01439 0.02010 -0.00081
Al1 -0.00185 -0.00285 0.00197
Al2 0.00125 -0.00279 0.00053
Al3 0.00202 -0.00630 -0.00460
Al4 0.00137 0.00216 0.00257
Al5 0.00681 -0.01053 -0.00024
Al6 -0.00001 -0.00134 0.00203
Ca1 -0.00064 0.00466 -0.00268
Ca2 -0.00295 0.00013 0.00323
Mn1 0.00053 -0.00167 -0.00180
Mn2 -0.00122 0.00287 -0.00227
Fe1 -0.00048 0.00192 0.00226
Fe2 -0.00803 0.01383 -0.00306
Fe3 -0.00109 0.00065 0.00016
Fe4 -0.00761 0.04306 0.02603
Fe5 -0.03846 0.03045 -0.03862
Hg1 0.00027 0.00138 0.00077

O15 moved by 0.00738 -0.01306 -0.00001; energy -62332.572250
O1 0.00074 0.00022 0.00021
O2 0.00003 -0.00170 -0.00285
O3 -0.00334 0.00777 -0.00011
O4 0.01693 -0.00282 -0.02232
O5 0.02397 0.00179 -0.00173
O6 -0.00051 -0.00020 -0.00208
O7 0.00048 -0.00206 0.00148
O8 0.00125 -0.00445 -0.00423
O9 0.00888 -0.01551 0.00238
O10 0.02454 -0.04064 0.00111
O11 -0.00020 0.00170 0.00118
O12 -0.00088 0.00106 -0.00056
O13 0.00191 -0.00127 -0.00235
O14 0.00169 -0.00050 -0.00089
O15 -0.09529 0.16610 0.00508
O16 0.00191 0.00082 -0.00388
O17 0.00025 -0.00079 0.00106
O18 -0.00064 0.00044 0.00304
O19 -0.00490 -0.01284 0.01856
O20 -0.01403 -0.02013 0.00502
Al1 -0.00227 -0.00188 0.00064
Al2 -0.00026 -0.00043 0.00005
Al3 -0.00304 0.00213 -0.00352
Al4 0.00144 0.00191 0.00222
Al5 -0.00445 0.00942 0.00125
Al6 0.00183 -0.00060 0.00036
Ca1 0.00225 0.00036 -0.00064
Ca2 -0.00288 0.00007 0.00295
Mn1 -0.00150 0.00282 -0.00168
Mn2 0.00138 -0.00249 0.00065
Fe1 -0.00185 0.00071 0.00326
Fe2 0.00577 -0.01304 -0.00155
Fe3 -0.00097 -0.00101 -0.00039
Fe4 0.00614 -0.04702 -0.03346
Fe5 0.03536 -0.02926 0.03109
Hg1 0.00030 0.00134 0.00064

O15 moved by -0.00006 -0.00280 0.01474; energy -62332.571528
O1 0.00036 -0.00012 0.00489
O2 -0.00031 -0.00141 0.00567
O3 0.01246 0.01016 0.01399
O4 -0.01766 0.01209 0.01537
O5 -0.00021 0.00210 -0.01472
O6 -0.00035 0.00031 0.00252
O7 0.00044 -0.00809 0.00449
O8 0.00076 -0.00183 0.00487
O9 0.00068 -0.00379 0.00436
O10 0.00313 -0.00703 -0.01348
O11 0.00016 0.00134 0.00587
O12 0.00592 0.00457 0.00464
O13 0.00179 -0.00138 0.00351
O14 0.00146 -0.00024 0.00401
O15 0.00060 0.03311 -0.28765
O16 -0.00675 0.00541 0.00461
O17 0.00033 -0.00108 -0.00028
O18 -0.00053 -0.00023 0.00735
O19 -0.00112 -0.02014 0.01981
O20 -0.00220 -0.00777 -0.01304
Al1 -0.00198 -0.00220 -0.00583
Al2 -0.00229 -0.00257 -0.00563
Al3 -0.00057 -0.00110 0.01174
Al4 0.00139 0.00093 -0.00620
Al5 0.00041 0.00157 -0.00060
Al6 0.00369 -0.00191 -0.00470
Ca1 0.00086 0.00236 -0.00941
Ca2 -0.00306 -0.00003 -0.00400
Mn1 -0.00036 0.00126 0.00641
Mn2 0.00152 -0.00138 0.09900
Fe1 -0.00114 0.00498 -0.00470
Fe2 -0.03588 -0.02266 0.05273
Fe3 -0.00104 -0.00013 -0.00581
Fe4 -0.00094 0.02983 0.04446
Fe5 0.04004 -0.02665 0.05803
Hg1 0.00041 0.00178 -0.00232

O15 moved by 0.00006 0.00280 -0.01474; energy -62332.571515
O1 0.00075 0.00032 -0.00491
O2 -0.00018 -0.00072 -0.01190
O3 -0.01124 -0.00870 -0.01301
O4 0.01698 -0.01200 -0.01458
O5 -0.00055 -0.00382 0.01906
O6 -0.00040 -0.00070 -0.00662
O7 0.00033 0.00880 -0.00702
O8 -0.00132 -0.00175 -0.01064
O9 -0.00014 0.00324 0.00098
O10 -0.00187 0.00886 0.01772
O11 -0.00031 0.00178 -0.00385
O12 -0.00798 -0.00236 -0.00573
O13 0.00198 -0.00112 -0.00815
O14 0.00163 -0.00111 -0.00602
O15 0.00076 -0.03703 0.28470
O16 0.00721 -0.00186 -0.00633
O17 0.00037 -0.00074 0.00221
O18 -0.00061 0.00061 -0.00248
O19 0.00117 0.02001 -0.01928
O20 0.00265 0.00796 0.01730
Al1 -0.00214 -0.00253 0.00848
Al2 0.00331 -0.00063 0.00627
Al3 -0.00056 -0.00314 -0.01983
Al4 0.00142 0.00314 0.01103
Al5 0.00195 -0.00278 0.00158
Al6 -0.00190 -0.00001 0.00715
Ca1 0.00074 0.00268 0.00614
Ca2 -0.00277 0.00024 0.01022
Mn1 -0.00047 0.00000 -0.00983
Mn2 -0.00115 0.00196 -0.09113
Fe1 -0.00119 -0.00238 0.01026
Fe2 0.03664 0.02512 -0.05881
Fe3 -0.00101 -0.00021 0.00562
Fe4 -0.00005 -0.02986 -0.04871
Fe5 -0.04218 0.02777 -0.06368
Hg1 0.00016 0.00095 0.00374

O16 moved by 0.01500 -0.00002 -0.00002; energy -62332.571542
O1 0.00419 0.00171 -0.00183
O2 0.00841 -0.01044 -0.02586
O3 -0.00005 0.00070 -0.00010
O4 0.00058 0.00030 -0.00010
O5 0.00258 0.00215 0.01368
O6 0.01392 0.00713 0.01641
O7 0.01408 -0.04133 0.00084
O8 -0.00051 -0.00182 -0.00360
O9 0.00010 -0.00077 0.00163
O10 -0.00285 0.00139 0.00044
O11 -0.00227 0.00023 0.00240
O12 0.07226 0.00054 0.00157
O13 0.00193 -0.00257 -0.00096
O14 0.00158 -0.00061 -0.00122
O15 0.00223 -0.00167 -0.00624
O16 -0.28482 0.07940 0.01653
O17 0.01079 0.02312 0.00426
O18 -0.00047 0.00037 0.00209
O19 0.00016 -0.00009 0.00002
O20 0.00101 -0.00137 0.00433
Al1 -0.00204 -0.00229 0.00157
Al2 0.02509 -0.00736 -0.00345
Al3 0.05080 -0.01512 0.01860
Al4 -0.00182 0.00962 -0.00248
Al5 0.00123 -0.00058 0.00106
Al6 -0.00863 0.00289 0.00498
Ca1 0.00081 0.00267 -0.00044
Ca2 -0.00241 -0.00137 0.00157
Mn1 -0.00210 -0.00373 -0.00012
Mn2 0.07299 -0.04802 -0.03507
Fe1 0.02437 0.00386 -0.00906
Fe2 -0.00511 0.00001 -0.00265
Fe3 -0.00102 -0.00044 0.00084
Fe4 0.00021 0.00277 -0.00085
Fe5 0.00452 -0.00012 -0.00106
Hg1 0.00032 0.00085 0.00228

O16 moved by -0.01500 0.00002 0.00002; energy -62332.571531
O1 -0.00313 -0.00154 0.00185
O2 -0.00867 0.00842 0.01986
O3 0.00154 0.00100 0.00128
O4 -0.00160 0.00006 0.00104
O5 -0.00331 -0.00380 -0.00952
O6 -0.01465 -0.00736 -0.02014
O7 -0.01302 0.04208 -0.00346
O8 -0.00002 -0.00179 -0.00210
O9 0.00048 0.00014 0.00380
O10 0.00404 0.00032 0.00392
O11 0.00214 0.00290 -0.00039
O12 -0.07599 0.00176 -0.00266
O13 0.00184 0.00006 -0.00363
O14 0.00151 -0.00073 -0.00075
O15 -0.00100 0.00039 0.00837
O16 0.28633 -0.07311 -0.01411
O17 -0.01009 -0.02483 -0.00229
O18 -0.00067 0.00000 0.00283
O19 -0.00015 -0.00065 0.00105
O20 -0.00049 0.00156 -0.00018
Al1 -0.00208 -0.00244 0.00102
Al2 -0.02406 0.00426 0.00415
Al3 -0.05531 0.01306 -0.03045
Al4 0.00466 -0.00555 0.00716
Al5 0.00111 -0.00055 -0.00010
Al6 0.01034 -0.00497 -0.00266
Ca1 0.00080 0.00235 -0.00290
Ca2 -0.00343 0.00157 0.00460
Mn1 0.00133 0.00495 -0.00326
Mn2 -0.06792 0.04460 0.03184
Fe1 -0.02812 -0.00261 0.01616
Fe2 0.00308 0.00094 -0.00209
Fe3 -0.00103 0.00010 -0.00109
Fe4 -0.00124 -0.00191 -0.00328
Fe5 -0.00345 -0.00055 -0.00296
Hg1 0.00025 0.00187 -0.00087

O16 moved by -0.00738 0.01306 0.00001; energy -62332.571567
O1 0.00263 0.00322 0.00063
O2 -0.01327 -0.00133 0.02028
O3 0.00076 0.00109 0.00073
O4 -0.00083 0.00126 0.00067
O5 0.00198 -0.00353 0.00458
O6 -0.00256 -0.00526 -0.00615
O7 -0.04535 0.07680 -0.00048
O8 -0.00010 -0.00188 -0.00254
O9 -0.00008 -0.00085 0.00327
O10 0.00159 0.00547 -0.01181
O11 -0.00088 0.00899 -0.00518
O12 -0.03703 -0.00909 -0.00133
O13 0.00164 -0.00149 -0.00305
O14 0.00160 -0.00077 -0.00118
O15 -0.00097 0.00038 0.00796
O16 0.20573 -0.20928 -0.02336
O17 0.01405 0.01725 0.00230
O18 -0.00070 0.00006 0.00244
O19 0.00034 -0.00116 0.00081
O20 -0.00157 -0.00011 -0.00024
Al1 -0.00208 -0.00236 0.00158
Al2 -0.01331 0.02686 0.00485
Al3 -0.03609 0.03623 -0.02611
Al4 0.00511 0.00241 0.00630
Al5 0.00113 -0.00053 0.00046
Al6 0.00965 -0.00246 -0.00490
Ca1 0.00081 0.00234 -0.00224
Ca2 -0.00345 -0.00025 0.00421
Mn1 -0.00385 -0.00371 -0.00172
Mn2 -0.07434 0.04295 0.03419
Fe1 -0.01038 0.01445 0.00310
Fe2 0.00047 0.00229 -0.00331
Fe3 -0.00108 0.00002 -0.00051
Fe4 0.00146 -0.00357 -0.00122
Fe5 -0.00110 0.00364 -0.00246
Hg1 0.00011 0.00191 -0.00054

O16 moved by 0.00738 -0.01306 -0.00001; energy -62332.571531
O1 -0.00147 -0.00302 -0.00059
O2 0.01287 -0.00098 -0.02626
O3 0.00072 0.00062 0.00045
O4 -0.00018 -0.00088 0.00027
O5 -0.00265 0.00196 -0.00015
O6 0.00161 0.00488 0.00188
O7 0.04500 -0.07434 -0.00202
O8 -0.00043 -0.00173 -0.00318
O9 0.00065 0.00021 0.00215
O10 -0.00035 -0.00373 0.01590
O11 0.00066 -0.00596 0.00746
O12 0.03509 0.01114 0.00022
O13 0.00214 -0.00099 -0.00156
O14 0.00149 -0.00057 -0.00079
O15 0.00223 -0.00160 -0.00585
O16 -0.20740 0.20988 0.02534
O17 -0.01345 -0.01921 -0.00029
O18 -0.00044 0.00031 0.00246
O19 -0.00032 0.00042 0.00026
O20 0.00207 0.00027 0.00438
Al1 -0.00205 -0.00238 0.00102
Al2 0.01476 -0.02716 -0.00188
Al3 0.03149 -0.03890 0.01459
Al4 -0.00235 0.00156 -0.00166
Al5 0.00120 -0.00060 0.00052
Al6 -0.00773 0.00074 0.00714
Ca1 0.00080 0.00269 -0.00110
Ca2 -0.00238 0.00048 0.00198
Mn1 0.00308 0.00495 -0.00164
Mn2 0.08047 -0.04552 -0.03760
Fe1 0.00825 -0.01177 0.00220
Fe2 -0.00254 -0.00133 -0.00144
Fe3 -0.00097 -0.00037 0.00027
Fe4 -0.00246 0.00441 -0.00288
Fe5 0.00221 -0.00427 -0.00155
Hg1 0.00045 0.00081 0.00196

O16 moved by -0.00006 -0.00280 0.01474; energy -62332.572133
O1 -0.00351 -0.00148 -0.00006
O2 -0.02674 0.01481 0.02444
O3 0.00185 0.00157 0.00674
O4 -0.00091 0.00020 0.00774
O5 0.01165 0.00466 0.01991
O6 0.01713 0.00844 0.01243
O7 0.00971 -0.00928 -0.02258
O8 0.00029 -0.00109 0.00528
O9 0.00068 -0.00035 0.01095
O10 0.00261 -0.01416 0.02563
O11 0.00035 -0.00717 0.00729
O12 -0.00294 0.00363 -0.02332
O13 0.00194 -0.00225 0.00465
O14 0.00126 -0.00043 0.00572
O15 -0.00218 0.00099 0.00621
O16 0.00522 0.01826 -0.20507
O17 -0.00337 -0.01051 -0.01833
O18 -0.00028 -0.00057 0.00883
O19 -0.00023 -0.00164 0.00671
O20 0.00243 -0.00047 -0.00011
Al1 -0.00217 -0.00156 -0.00716
Al2 0.00427 0.00214 0.04943
Al3 0.01490 -0.01681 0.05067
Al4 -0.00206 0.00469 -0.00407
Al5 0.00112 -0.00072 -0.00878
Al6 -0.00202 -0.00392 0.02568
Ca1 0.00076 0.00283 -0.01175
Ca2 -0.00205 -0.00114 -0.00623
Mn1 0.00320 0.00030 0.00691
Mn2 -0.01667 0.01338 0.01938
Fe1 -0.00764 -0.00721 0.04712
Fe2 -0.00334 0.00386 -0.00839
Fe3 -0.00079 -0.00010 -0.00959
Fe4 -0.00544 0.00132 -0.00869
Fe5 0.00293 -0.00259 -0.01375
Hg1 0.00011 0.00238 -0.00386

O16 moved by 0.00006 0.00280 -0.01474; energy -62332.572168
O1 0.00460 0.00166 0.00002
O2 0.02566 -0.01651 -0.03008
O3 -0.00036 0.00014 -0.00555
O4 -0.00013 0.00019 -0.00682
O5 -0.01269 -0.00646 -0.01601
O6 -0.01752 -0.00859 -0.01632
O7 -0.00869 0.00961 0.02003
O8 -0.00082 -0.00252 -0.01098
O9 -0.00011 -0.00029 -0.00550
O10 -0.00144 0.01641 -0.02210
O11 -0.00048 0.01000 -0.00504
O12 0.00124 -0.00137 0.02214
O13 0.00184 -0.00024 -0.00925
O14 0.00184 -0.00091 -0.00768
O15 0.00348 -0.00228 -0.00400
O16 0.00183 -0.01708 0.20306
O17 0.00399 0.00850 0.02016
O18 -0.00087 0.00094 -0.00391
O19 0.00025 0.00089 -0.00564
O20 -0.00195 0.00066 0.00435
Al1 -0.00195 -0.00317 0.00974
Al2 -0.00318 -0.00371 -0.04768
Al3 -0.02020 0.01468 -0.06189
Al4 0.00479 -0.00063 0.00882
Al5 0.00121 -0.00041 0.00974
Al6 0.00383 0.00199 -0.02293
Ca1 0.00085 0.00219 0.00840
Ca2 -0.00376 0.00135 0.01239
Mn1 -0.00406 0.00091 -0.01046
Mn2 0.01651 -0.01285 -0.01975
Fe1 0.00320 0.00829 -0.03976
Fe2 0.00137 -0.00295 0.00361
Fe3 -0.00126 -0.00024 0.00932
Fe4 0.00453 -0.00054 0.00454
Fe5 -0.00192 0.00201 0.00979
Hg1 0.00045 0.00036 0.00525

O17 moved by 0.01500 -0.00002 -0.00002; energy -62332.572362
O1 0.01492 -0.01125 -0.02642
O2 0.00400 -0.00108 -0.00303
O3 0.00082 0.00105 0.00069
O4 -0.00044 -0.00004 0.00043
O5 -0.00059 -0.00083 0.00205
O6 -0.00986 0.00003 -0.00229
O7 0.05311 0.00030 -0.00147
O8 -0.00026 -0.00179 -0.00287
O9 0.00064 -0.00032 0.00276
O10 0.00255 0.00212 0.00533
O11 0.01457 0.01303 0.02760
O12 0.00923 -0.02095 -0.00124
O13 0.00470 -0.00123 -0.00230
O14 0.00149 -0.00065 -0.00068
O15 0.00045 -0.00060 0.00105
O16 0.01059 0.02336 -0.00041
O17 -0.17600 0.00348 -0.00396
O18 -0.00058 0.00015 0.00227
O19 -0.00026 -0.00037 0.00054
O20 0.00211 -0.00107 -0.00128
Al1 -0.00233 -0.00241 0.00121
Al2 0.03290 0.00106 -0.01044
Al3 -0.00435 -0.00214 -0.00388
Al4 -0.01159 0.00199 0.00236
Al5 0.00109 -0.00056 0.00046
Al6 0.03962 -0.00745 0.01622
Ca1 0.00075 0.00250 -0.00169
Ca2 -0.00036 0.00013 0.00312
Mn1 0.00398 0.00048 -0.00051
Mn2 -0.00374 0.00018 -0.00036
Fe1 0.01493 0.00105 0.00271
Fe2 -0.00075 0.00141 -0.00181
Fe3 -0.00086 -0.00019 -0.00018
Fe4 -0.00187 0.00044 -0.00206
Fe5 0.00081 -0.00122 -0.00258
Hg1 0.00062 0.00141 0.00069

O17 moved by -0.01500 0.00002 0.00002; energy -62332.572352
O1 -0.01377 0.01158 0.02688
O2 -0.00450 -0.00123 -0.00307
O3 0.00066 0.00066 0.00050
O4 -0.00058 0.00042 0.00051
O5 -0.00019 -0.00089 0.00219
O6 0.00912 0.00000 -0.00215
O7 -0.05236 0.00025 -0.00118
O8 -0.00027 -0.00182 -0.00283
O9 -0.00007 -0.00032 0.00268
O10 -0.00130 -0.00030 -0.00129
O11 -0.01476 -0.00978 -0.02510
O12 -0.01114 0.02302 0.00017
O13 -0.00093 -0.00123 -0.00232
O14 0.00160 -0.00069 -0.00128
O15 0.00079 -0.00064 0.00107
O16 -0.01028 -0.01996 -0.00129
O17 0.17657 0.00063 -0.00116
O18 -0.00056 0.00023 0.00265
O19 0.00027 -0.00037 0.00054
O20 -0.00166 0.00124 0.00536
Al1 -0.00179 -0.00232 0.00137
Al2 -0.03608 -0.00679 0.01382
Al3 0.00322 -0.00189 -0.00391
Al4 0.01441 0.00199 0.00236
Al5 0.00124 -0.00057 0.00050
Al6 -0.03352 0.00290 -0.01096
Ca1 0.00086 0.00252 -0.00166
Ca2 -0.00547 0.00010 0.00306
Mn1 -0.00479 0.00062 -0.00175
Mn2 0.00396 -0.00002 -0.00032
Fe1 -0.01728 0.00101 0.00240
Fe2 -0.00128 -0.00047 -0.00294
Fe3 -0.00120 -0.00015 -0.00008
Fe4 0.00090 0.00039 -0.00202
Fe5 0.00026 0.00060 -0.00140
Hg1 -0.00005 0.00131 0.00071

O17 moved by -0.00738 0.01306 0.00001; energy -62332.572201
O1 -0.01588 0.00426 0.02490
O2 -0.00235 0.00757 -0.00168
O3 0.00087 0.00068 0.00096
O4 -0.00074 0.00017 0.00086
O5 -0.00025 0.00115 0.00006
O6 0.00426 0.03097 -0.04138
O7 -0.02542 -0.00138 -0.00249
O8 -0.00013 -0.00182 -0.00258
O9 0.00010 -0.00006 0.00321
O10 0.00104 0.00091 0.00228
O11 0.00200 -0.00551 -0.00060
O12 -0.02703 0.04283 -0.00282
O13 0.00054 0.00245 -0.00553
O14 0.00149 -0.00060 -0.00093
O15 0.00070 -0.00075 0.00089
O16 0.01601 0.02127 -0.00376
O17 0.08547 -0.17682 0.00207
O18 -0.00067 0.00022 0.00272
O19 0.00014 -0.00026 0.00082
O20 -0.00201 0.00125 0.00547
Al1 -0.00200 -0.00262 0.00112
Al2 -0.02033 0.01862 0.00434
Al3 0.00116 -0.00345 -0.00398
Al4 0.00769 -0.01210 0.00375
Al5 0.00119 -0.00063 -0.00001
Al6 -0.01216 0.02317 -0.00676
Ca1 0.00080 0.00246 -0.00236
Ca2 -0.00409 0.00340 0.00511
Mn1 -0.00259 0.00232 -0.00885
Mn2 0.00212 -0.00489 -0.00128
Fe1 -0.00852 0.04569 0.03505
Fe2 -0.00068 -0.00071 -0.00284
Fe3 -0.00110 -0.00001 -0.00061
Fe4 0.00022 0.00132 -0.00293
Fe5 -0.00005 -0.00058 -0.00190
Hg1 0.00022 0.00149 -0.00029

O17 moved by 0.00738 -0.01306 -0.00001; energy -62332.572225
O1 0.01687 -0.00425 -0.02454
O2 0.00186 -0.00958 -0.00442
O3 0.00062 0.00102 0.00025
O4 -0.00029 0.00021 0.00010
O5 -0.00051 -0.00286 0.00410
O6 -0.00524 -0.03140 0.03791
O7 0.02632 0.00208 -0.00013
O8 -0.00040 -0.00178 -0.00310
O9 0.00047 -0.00058 0.00225
O10 0.00023 0.00096 0.00188
O11 -0.00228 0.00844 0.00246
O12 0.02527 -0.04075 0.00159
O13 0.00322 -0.00496 0.00095
O14 0.00159 -0.00074 -0.00102
O15 0.00053 -0.00050 0.00123
O16 -0.01552 -0.01746 0.00197
O17 -0.08997 0.17323 -0.00754
O18 -0.00047 0.00015 0.00221
O19 -0.00013 -0.00048 0.00027
O20 0.00248 -0.00102 -0.00137
Al1 -0.00213 -0.00212 0.00144
Al2 0.02136 -0.02186 -0.00372
Al3 -0.00244 -0.00090 -0.00382
Al4 -0.00484 0.01613 0.00097
Al5 0.00114 -0.00050 0.00094
Al6 0.01848 -0.02730 0.01210
Ca1 0.00081 0.00257 -0.00102
Ca2 -0.00176 -0.00320 0.00104
Mn1 0.00191 -0.00116 0.00644
Mn2 -0.00175 0.00538 0.00059
Fe1 0.00663 -0.03878 -0.02680
Fe2 -0.00133 0.00164 -0.00191
Fe3 -0.00096 -0.00033 0.00033
Fe4 -0.00120 -0.00048 -0.00119
Fe5 0.00111 -0.00008 -0.00210
Hg1 0.00035 0.00124 0.00167

O17 moved by -0.00006 -0.00280 0.01474; energy -62332.571303
O1 -0.02079 0.01431 0.01984
O2 -0.00027 -0.00171 -0.00585
O3 0.00150 0.00130 0.00698
O4 -0.00112 0.00061 0.00684
O5 -0.00045 -0.00941 0.00807
O6 -0.00053 -0.05152 0.03742
O7 0.00020 0.00262 -0.01753
O8 0.00004 -0.00099 0.00606
O9 0.00017 -0.00026 0.01164
O10 0.00737 0.00522 0.00754
O11 0.02105 0.01556 0.02001
O12 0.00010 -0.00197 -0.01875
O13 0.00169 -0.00204 0.01092
O14 0.00089 -0.00034 0.00662
O15 0.00052 -0.00075 -0.00012
O16 -0.00108 -0.00135 -0.01885
O17 -0.00093 0.04239 -0.31448
O18 0.00030 -0.00062 0.00974
O19 0.00002 -0.00143 0.00704
O20 -0.00679 0.00459 0.00753
Al1 -0.00186 -0.00080 -0.00935
Al2 -0.00717 -0.01461 0.05426
Al3 -0.00044 -0.00309 0.01215
Al4 0.00165 0.00620 0.00137
Al5 0.00058 -0.00046 -0.00993
Al6 0.00984 -0.01467 0.05596
Ca1 0.00090 0.00308 -0.01191
Ca2 -0.00325 -0.00182 -0.00925
Mn1 0.00016 -0.00502 0.10913
Mn2 0.00006 0.00262 0.01043
Fe1 -0.00097 0.01272 0.04688
Fe2 -0.00470 -0.00158 -0.00960
Fe3 -0.00084 -0.00049 -0.01007
Fe4 -0.00035 0.00451 -0.00938
Fe5 0.00424 -0.00220 -0.00960
Hg1 0.00031 0.00141 -0.00170

O17 moved by 0.00006 0.00280 -0.01474; energy -62332.571239
O1 0.02147 -0.01388 -0.01961
O2 -0.00023 -0.00039 -0.00035
O3 -0.00001 0.00040 -0.00583
O4 0.00010 -0.00024 -0.00593
O5 -0.00033 0.00784 -0.00393
O6 -0.00023 0.04985 -0.04060
O7 0.00057 -0.00193 0.01508
O8 -0.00057 -0.00262 -0.01181
O9 0.00041 -0.00037 -0.00626
O10 -0.00620 -0.00342 -0.00341
O11 -0.02079 -0.01222 -0.01777
O12 -0.00219 0.00443 0.01779
O13 0.00208 -0.00046 -0.01552
O14 0.00220 -0.00101 -0.00863
O15 0.00072 -0.00050 0.00236
O16 0.00157 0.00513 0.01724
O17 0.00172 -0.04175 0.32312
O18 -0.00144 0.00099 -0.00487
O19 -0.00001 0.00071 -0.00600
O20 0.00734 -0.00444 -0.00336
Al1 -0.00227 -0.00394 0.01198
Al2 0.00557 0.01000 -0.05243
Al3 -0.00069 -0.00121 -0.02045
Al4 0.00116 -0.00211 0.00347
Al5 0.00175 -0.00067 0.01096
Al6 -0.00544 0.01135 -0.05238
Ca1 0.00071 0.00195 0.00863
Ca2 -0.00259 0.00201 0.01547
Mn1 -0.00107 0.00645 -0.12273
Mn2 0.00017 -0.00224 -0.01139
Fe1 -0.00136 -0.00956 -0.04157
Fe2 0.00274 0.00253 0.00486
Fe3 -0.00121 0.00015 0.00987
Fe4 -0.00063 -0.00372 0.00527
Fe5 -0.00324 0.00158 0.00563
Hg1 0.00026 0.00131 0.00313

O18 moved by 0.01500 -0.00002 -0.00002; energy -62332.571257
O1 -0.00019 0.00101 0.00151
O2 -0.00066 -0.00168 -0.00544
O3 0.00204 0.00091 -0.00147
O4 -0.00102 -0.00013 -0.00296
O5 -0.00048 -0.00135 0.00254
O6 -0.00076 -0.00207 -0.00062
O7 0.00040 0.00053 -0.00093
O8 0.01137 -0.02275 -0.00876
O9 0.00325 0.00011 0.01399
O10 0.00130 0.00117 0.00264
O11 0.00079 0.00256 0.00231
O12 -0.00114 0.00103 -0.00026
O13 0.00832 -0.01364 0.00928
O14 0.07347 0.00204 -0.00559
O15 0.00094 -0.00035 0.00118
O16 0.00029 0.00170 -0.00057
O17 0.00034 -0.00102 0.00183
O18 -0.32202 0.06268 -0.09673
O19 0.00154 -0.00046 -0.00628
O20 -0.00035 0.00019 0.00246
Al1 0.10761 -0.06260 0.02307
Al2 -0.00025 -0.00223 -0.00037
Al3 -0.00053 -0.00216 -0.00469
Al4 0.00130 0.00076 -0.00431
Al5 0.00187 0.00244 0.00519
Al6 0.00171 -0.00148 0.00058
Ca1 0.01417 0.00626 -0.00423
Ca2 -0.00226 0.00405 0.00970
Mn1 -0.00041 0.00066 -0.00190
Mn2 0.00011 0.00021 -0.00088
Fe1 -0.00106 0.00263 0.00175
Fe2 0.00310 0.00177 -0.00224
Fe3 0.09935 0.01400 0.07539
Fe4 -0.00064 -0.00339 -0.00281
Fe5 -0.00418 0.00107 -0.00231
Hg1 0.00273 0.00755 -0.00002

O18 moved by -0.01500 0.00002 0.00002; energy -62332.571262
O1 0.00128 -0.00080 -0.00145
O2 0.00017 -0.00047 -0.00065
O3 -0.00054 0.00078 0.00264
O4 0.00001 0.00051 0.00389
O5 -0.00030 -0.00032 0.00168
O6 0.00000 0.00167 -0.00342
O7 0.00037 0.00015 -0.00162
O8 -0.01176 0.01921 0.00299
O9 -0.00274 -0.00074 -0.00842
O10 -0.00009 0.00066 0.00150
O11 -0.00093 0.00057 -0.00023
O12 -0.00084 0.00123 -0.00080
O13 -0.00439 0.01118 -0.01380
O14 -0.07105 -0.00351 0.00345
O15 0.00030 -0.00090 0.00100
O16 0.00009 0.00188 -0.00112
O17 0.00036 -0.00079 0.00012
O18 0.32341 -0.07035 0.09817
O19 -0.00146 -0.00027 0.00732
O20 0.00083 -0.00001 0.00172
Al1 -0.12179 0.06567 -0.02336
Al2 0.00124 -0.00101 0.00090
Al3 -0.00061 -0.00210 -0.00331
Al4 0.00150 0.00330 0.00899
Al5 0.00043 -0.00353 -0.00416
Al6 0.00012 -0.00047 0.00176
Ca1 -0.01290 -0.00184 0.00139
Ca2 -0.00329 -0.00390 -0.00366
Mn1 -0.00041 0.00057 -0.00152
Mn2 0.00012 0.00018 0.00009
Fe1 -0.00127 0.00001 0.00369
Fe2 -0.00506 -0.00082 -0.00251
Fe3 -0.09342 -0.01344 -0.06961
Fe4 -0.00034 0.00417 -0.00134
Fe5 0.00518 -0.00169 -0.00171
Hg1 -0.00217 -0.00478 0.00144

O18 moved by -0.00738 0.01306 0.00001; energy -62332.571885
O1 0.00179 -0.00045 -0.00077
O2 -0.00094 -0.00166 -0.00397
O3 0.00285 0.00211 -0.00111
O4 -0.00195 0.00158 0.00114
O5 -0.00035 -0.00078 0.00141
O6 0.00022 0.00212 -0.00374
O7 0.00041 0.00045 -0.00199
O8 -0.02417 0.02917 0.00462
O9 -0.00098 -0.00241 -0.00129
O10 0.00024 0.00096 0.00124
O11 -0.00137 0.00052 0.00017
O12 -0.00109 0.00110 -0.00147
O13 -0.00703 0.01227 -0.01931
O14 -0.03319 -0.00874 0.00290
O15 0.00044 -0.00102 0.00061
O16 0.00030 0.00180 -0.00168
O17 0.00032 -0.00084 -0.00018
O18 0.22219 -0.15241 0.08689
O19 -0.00110 -0.00195 0.00417
O20 0.00054 0.00021 0.00133
Al1 -0.12089 0.09453 -0.02654
Al2 0.00079 -0.00177 0.00136
Al3 -0.00059 -0.00220 -0.00253
Al4 0.00087 0.00427 0.00994
Al5 0.00128 -0.00419 -0.00812
Al6 0.00064 -0.00116 0.00215
Ca1 0.00553 0.01912 -0.00938
Ca2 -0.00151 -0.00372 -0.00576
Mn1 -0.00042 0.00057 -0.00084
Mn2 0.00013 0.00025 0.00042
Fe1 -0.00116 0.00136 0.00366
Fe2 -0.00264 0.00062 -0.00154
Fe3 -0.04348 0.00433 -0.03123
Fe4 -0.00029 0.00129 -0.00044
Fe5 0.00250 -0.00001 -0.00095
Hg1 0.00216 0.00470 0.00085

O18 moved by 0.00738 -0.01306 -0.00001; energy -62332.571936
O1 -0.00068 0.00065 0.00078
O2 0.00044 -0.00048 -0.00214
O3 -0.00133 -0.00039 0.00234
O4 0.00089 -0.00119 -0.00017
O5 -0.00043 -0.00087 0.00277
O6 -0.00097 -0.00249 -0.00036
O7 0.00036 0.00023 -0.00061
O8 0.02324 -0.03262 -0.01004
O9 0.00151 0.00181 0.00663
O10 0.00097 0.00087 0.00286
O11 0.00122 0.00260 0.00187
O12 -0.00089 0.00116 0.00037
O13 0.01063 -0.01468 0.01443
O14 0.03637 0.00736 -0.00488
O15 0.00080 -0.00023 0.00154
O16 0.00008 0.00178 -0.00006
O17 0.00038 -0.00097 0.00208
O18 -0.21071 0.14508 -0.07908
O19 0.00115 0.00116 -0.00308
O20 -0.00004 -0.00003 0.00282
Al1 0.10436 -0.09214 0.02588
Al2 0.00021 -0.00146 -0.00077
Al3 -0.00054 -0.00206 -0.00540
Al4 0.00193 -0.00016 -0.00514
Al5 0.00105 0.00306 0.00889
Al6 0.00117 -0.00079 0.00024
Ca1 -0.00424 -0.01418 0.00625
Ca2 -0.00417 0.00375 0.01178
Mn1 -0.00040 0.00066 -0.00255
Mn2 0.00009 0.00014 -0.00118
Fe1 -0.00118 0.00127 0.00185
Fe2 0.00062 0.00030 -0.00318
Fe3 0.04190 -0.00402 0.03141
Fe4 -0.00068 -0.00044 -0.00366
Fe5 -0.00144 -0.00065 -0.00302
Hg1 -0.00160 -0.00200 0.00056

O18 moved by -0.00006 -0.00280 0.01474; energy -62332.572722
O1 -0.00085 -0.00012 0.00825
O2 0.00007 0.00012 0.00125
O3 -0.00072 0.00118 0.00402
O4 -0.00022 -0.00095 0.00306
O5 -0.00066 -0.00134 0.00764
O6 -0.00062 -0.00113 0.00606
O7 0.00045 0.00004 0.00478
O8 -0.00086 -0.00522 -0.01657
O9 0.00484 0.00138 0.01410
O10 0.00079 0.00135 0.00798
O11 0.00116 0.00186 0.00710
O12 -0.00065 0.00091 0.00604
O13 0.01692 -0.01621 0.00835
O14 0.00978 -0.00026 -0.02443
O15 0.00102 -0.00102 0.00601
O16 -0.00020 0.00158 0.00561
O17 0.00018 -0.00073 0.00845
O18 -0.10811 0.06462 -0.12068
O19 -0.00456 0.00007 0.00903
O20 -0.00004 0.00025 0.00735
Al1 0.02684 -0.02907 0.05610
Al2 -0.00129 -0.00233 -0.00849
Al3 -0.00040 -0.00186 -0.01505
Al4 0.00011 0.00001 -0.01030
Al5 0.00361 -0.00349 0.00171
Al6 0.00269 -0.00086 -0.00692
Ca1 -0.01090 -0.01729 0.02603
Ca2 0.00625 -0.00293 0.00047
Mn1 -0.00054 0.00072 -0.00854
Mn2 0.00003 -0.00012 -0.00713
Fe1 -0.00039 0.00303 -0.00687
Fe2 -0.00152 0.00151 -0.01076
Fe3 0.05788 0.00495 0.05596
Fe4 -0.00017 -0.00073 -0.00846
Fe5 0.00072 0.00135 -0.00915
Hg1 -0.00059 0.00076 -0.00196

O18 moved by 0.00006 0.00280 -0.01474; energy -62332.572659
O1 0.00195 0.00034 -0.00827
O2 -0.00057 -0.00227 -0.00732
O3 0.00218 0.00052 -0.00284
O4 -0.00079 0.00130 -0.00214
O5 -0.00013 -0.00032 -0.00343
O6 -0.00013 0.00074 -0.01013
O7 0.00031 0.00063 -0.00735
O8 0.00048 0.00145 0.01070
O9 -0.00422 -0.00197 -0.00860
O10 0.00041 0.00048 -0.00386
O11 -0.00130 0.00127 -0.00503
O12 -0.00133 0.00134 -0.00712
O13 -0.01340 0.01399 -0.01301
O14 -0.00650 -0.00105 0.02255
O15 0.00022 -0.00023 -0.00384
O16 0.00058 0.00200 -0.00733
O17 0.00052 -0.00108 -0.00653
O18 0.10555 -0.06384 0.12400
O19 0.00449 -0.00077 -0.00786
O20 0.00053 -0.00007 -0.00319
Al1 -0.03173 0.02469 -0.05307
Al2 0.00229 -0.00089 0.00907
Al3 -0.00073 -0.00240 0.00708
Al4 0.00273 0.00404 0.01504
Al5 -0.00124 0.00234 -0.00057
Al6 -0.00088 -0.00109 0.00929
Ca1 0.01158 0.02103 -0.02869
Ca2 -0.01197 0.00306 0.00536
Mn1 -0.00028 0.00051 0.00514
Mn2 0.00020 0.00051 0.00635
Fe1 -0.00195 -0.00040 0.01236
Fe2 -0.00048 -0.00056 0.00597
Fe3 -0.05702 -0.00485 -0.05558
Fe4 -0.00080 0.00154 0.00435
Fe5 0.00033 -0.00196 0.00516
Hg1 0.00117 0.00198 0.00336

O19 moved by 0.01500 -0.00002 -0.00002; energy -62332.572530
O1 0.00055 0.00013 0.00005
O2 -0.00028 -0.00105 -0.00315
O3 0.01025 0.02796 0.00274
O4 0.00832 -0.02707 -0.00160
O5 0.01452 -0.00106 0.00184
O6 -0.00037 -0.00021 -0.00198
O7 0.00141 0.00038 -0.00126
O8 -0.00459 -0.00589 0.00092
O9 0.05328 -0.00045 0.00221
O10 0.00755 -0.00413 -0.00774
O11 -0.00004 0.00155 0.00108
O12 -0.00088 0.00058 -0.00035
O13 0.00147 -0.00100 -0.00188
O14 0.00183 -0.00048 0.00184
O15 -0.00817 0.00020 -0.00001
O16 0.00035 0.00226 -0.00101
O17 0.00009 -0.00090 0.00098
O18 0.00089 -0.00026 -0.00224
O19 -0.15318 0.00845 -0.00804
O20 0.00736 0.00555 0.01284
Al1 0.00132 -0.00350 0.00058
Al2 0.00043 -0.00154 0.00041
Al3 -0.00464 -0.00207 -0.00415
Al4 0.00153 0.00201 0.00228
Al5 0.02367 -0.00366 0.00240
Al6 0.00093 -0.00106 0.00100
Ca1 0.00665 0.00391 -0.00031
Ca2 -0.00360 0.00033 0.00288
Mn1 0.00342 0.00069 -0.00180
Mn2 -0.00013 0.00020 -0.00037
Fe1 -0.00133 0.00136 0.00273
Fe2 0.02578 -0.00836 0.01469
Fe3 -0.00871 -0.00005 -0.00071
Fe4 -0.00858 0.00040 -0.00252
Fe5 0.02259 0.00557 -0.01289
Hg1 0.00033 0.00126 0.00057

O19 moved by -0.01500 0.00002 0.00002; energy -62332.572530
O1 0.00055 0.00007 0.00000
O2 -0.00022 -0.00109 -0.00295
O3 -0.00883 -0.02637 -0.00164
O4 -0.00927 0.02731 0.00246
O5 -0.01531 -0.00064 0.00242
O6 -0.00038 -0.00017 -0.00205
O7 -0.00064 0.00030 -0.00129
O8 0.00416 0.00211 -0.00648
O9 -0.05270 -0.00011 0.00316
O10 -0.00634 0.00606 0.01199
O11 -0.00011 0.00158 0.00101
O12 -0.00111 0.00167 -0.00071
O13 0.00230 -0.00149 -0.00266
O14 0.00131 -0.00086 -0.00382
O15 0.00943 -0.00139 0.00210
O16 0.00003 0.00132 -0.00069
O17 0.00061 -0.00091 0.00097
O18 -0.00211 0.00063 0.00714
O19 0.15315 -0.00402 0.00329
O20 -0.00689 -0.00527 -0.00856
Al1 -0.00544 -0.00128 0.00186
Al2 0.00054 -0.00169 0.00012
Al3 0.00351 -0.00219 -0.00385
Al4 0.00128 0.00205 0.00243
Al5 -0.02129 0.00140 -0.00104
Al6 0.00090 -0.00090 0.00134
Ca1 -0.00503 0.00099 -0.00309
Ca2 -0.00224 -0.00012 0.00324
Mn1 -0.00424 0.00058 -0.00158
Mn2 0.00036 0.00019 -0.00042
Fe1 -0.00101 0.00129 0.00272
Fe2 -0.02525 0.00748 -0.01675
Fe3 0.00667 -0.00025 0.00068
Fe4 0.00761 0.00025 -0.00160
Fe5 -0.02420 -0.00801 0.01143
Hg1 0.00024 0.00148 0.00082

O19 moved by -0.00738 0.01306 0.00001; energy -62332.571619
O1 0.00080 0.00002 -0.00114
O2 -0.00020 -0.00119 -0.00437
O3 0.01858 0.02234 0.00311
O4 -0.02673 0.04929 0.00509
O5 -0.00773 0.00188 -0.00157
O6 -0.00039 -0.00001 -0.00331
O7 -0.00009 0.00104 -0.00184
O8 -0.00273 0.01100 -0.01837
O9 -0.02594 -0.00600 0.00859
O10 -0.00561 0.00113 0.01095
O11 -0.00034 0.00151 -0.00010
O12 -0.00127 0.00072 -0.00182
O13 0.00225 -0.00189 -0.00527
O14 0.00189 -0.00209 -0.00213
O15 0.00470 0.01137 -0.01370
O16 0.00035 0.00091 -0.00203
O17 0.00047 -0.00080 0.00002
O18 -0.00141 -0.00118 0.00484
O19 0.07844 -0.27240 0.09683
O20 -0.00004 -0.00504 0.00136
Al1 -0.00448 0.00346 0.00729
Al2 0.00066 -0.00145 0.00156
Al3 0.00129 0.00137 -0.00368
Al4 0.00138 0.00233 0.00442
Al5 -0.01134 0.14945 -0.04132
Al6 0.00077 -0.00076 0.00260
Ca1 0.00042 0.00062 -0.00828
Ca2 -0.00269 -0.00065 0.00518
Mn1 -0.00220 -0.00255 -0.00432
Mn2 0.00027 0.00039 0.00232
Fe1 -0.00111 0.00100 0.00462
Fe2 -0.02342 0.02310 -0.02676
Fe3 0.00283 0.00036 -0.00059
Fe4 0.00311 -0.00435 -0.00804
Fe5 -0.00070 0.01549 -0.01199
Hg1 0.00026 0.00160 0.00189

O19 moved by 0.00738 -0.01306 -0.00001; energy -62332.571670
O1 0.00031 0.00018 0.00115
O2 -0.00029 -0.00094 -0.00179
O3 -0.01708 -0.02062 -0.00191
O4 0.02567 -0.04889 -0.00405
O5 0.00714 -0.00357 0.00574
O6 -0.00036 -0.00037 -0.00075
O7 0.00086 -0.00036 -0.00076
O8 0.00228 -0.01454 0.01245
O9 0.02659 0.00535 -0.00312
O10 0.00682 0.00058 -0.00681
O11 0.00019 0.00161 0.00215
O12 -0.00071 0.00154 0.00072
O13 0.00151 -0.00062 0.00067
O14 0.00122 0.00076 0.00020
O15 -0.00365 -0.01260 0.01613
O16 0.00003 0.00267 0.00030
O17 0.00022 -0.00101 0.00188
O18 0.00025 0.00158 0.00009
O19 -0.08263 0.25984 -0.09362
O20 0.00046 0.00524 0.00274
Al1 0.00036 -0.00814 -0.00474
Al2 0.00032 -0.00178 -0.00097
Al3 -0.00242 -0.00563 -0.00423
Al4 0.00143 0.00174 0.00033
Al5 0.01452 -0.13729 0.03804
Al6 0.00106 -0.00120 -0.00021
Ca1 0.00132 0.00395 0.00469
Ca2 -0.00315 0.00085 0.00098
Mn1 0.00138 0.00380 0.00090
Mn2 -0.00005 0.00000 -0.00309
Fe1 -0.00123 0.00166 0.00089
Fe2 0.02417 -0.02351 0.02452
Fe3 -0.00489 -0.00069 0.00033
Fe4 -0.00390 0.00527 0.00378
Fe5 0.00197 -0.01598 0.00788
Hg1 0.00031 0.00112 -0.00049

O19 moved by -0.00006 -0.00280 0.01474; energy -62332.572196
O1 -0.00036 0.00043 0.00618
O2 -0.00032 -0.00105 0.00563
O3 -0.00653 -0.01091 -0.01908
O4 0.00596 -0.01090 -0.01845
O5 0.00016 -0.00237 0.00697
O6 -0.00037 -0.00092 0.00404
O7 0.00042 -0.00053 0.00575
O8 0.00558 -0.02422 0.01120
O9 0.00028 0.00283 -0.02046
O10 -0.00695 0.00574 0.00938
O11 0.00089 0.00187 0.00713
O12 -0.00044 0.00124 0.00589
O13 0.00182 -0.00099 0.00519
O14 0.00530 0.00039 0.00485
O15 0.00030 -0.02432 0.02027
O16 -0.00036 0.00195 0.00557
O17 0.00036 -0.00062 0.00773
O18 -0.00718 0.00083 0.01088
O19 -0.00627 0.16038 -0.17202
O20 0.00829 0.00557 0.01020
Al1 -0.00217 -0.00305 -0.01401
Al2 0.00012 -0.00130 -0.00787
Al3 -0.00075 -0.00146 -0.01482
Al4 0.00133 0.00081 -0.00647
Al5 0.00227 -0.06023 0.05916
Al6 0.00127 -0.00065 -0.00698
Ca1 -0.00022 -0.00728 0.00517
Ca2 -0.00281 0.00015 -0.00578
Mn1 -0.00026 -0.00007 -0.00770
Mn2 0.00003 -0.00062 -0.00800
Fe1 -0.00119 0.00108 -0.00709
Fe2 0.02409 -0.01915 0.04859
Fe3 -0.00131 0.00158 0.00804
Fe4 0.00007 0.00153 0.01833
Fe5 -0.02148 -0.01758 0.04529
Hg1 0.00051 0.00184 -0.00272

O19 moved by 0.00006 0.00280 -0.01474; energy -62332.572196
O1 0.00146 -0.00023 -0.00618
O2 -0.00017 -0.00109 -0.01178
O3 0.00796 0.01254 0.02028
O4 -0.00689 0.01113 0.01934
O5 -0.00092 0.00068 -0.00275
O6 -0.00038 0.00054 -0.00811
O7 0.00035 0.00121 -0.00834
O8 -0.00623 0.02111 -0.01717
O9 0.00029 -0.00346 0.02588
O10 0.00804 -0.00382 -0.00518
O11 -0.00104 0.00125 -0.00508
O12 -0.00154 0.00101 -0.00700
O13 0.00195 -0.00151 -0.00979
O14 -0.00226 -0.00175 -0.00688
O15 0.00092 0.02241 -0.01757
O16 0.00074 0.00163 -0.00732
O17 0.00034 -0.00119 -0.00583
O18 0.00614 -0.00049 -0.00609
O19 0.00607 -0.16090 0.16955
O20 -0.00767 -0.00528 -0.00595
Al1 -0.00194 -0.00172 0.01672
Al2 0.00086 -0.00193 0.00846
Al3 -0.00038 -0.00278 0.00689
Al4 0.00148 0.00326 0.01124
Al5 -0.00001 0.06224 -0.05814
Al6 0.00056 -0.00131 0.00937
Ca1 0.00186 0.01213 -0.00888
Ca2 -0.00303 0.00005 0.01196
Mn1 -0.00056 0.00129 0.00434
Mn2 0.00020 0.00100 0.00721
Fe1 -0.00115 0.00157 0.01261
Fe2 -0.02335 0.01852 -0.05156
Fe3 -0.00074 -0.00192 -0.00844
Fe4 -0.00105 -0.00067 -0.02218
Fe5 0.02009 0.01556 -0.04778
Hg1 0.00006 0.00089 0.00413

O20 moved by 0.01500 -0.00002 -0.00002; energy -62332.571823
O1 0.00170 0.00012 -0.00029
O2 -0.00051 -0.00247 -0.00296
O3 -0.00328 -0.00018 0.00068
O4 0.00627 0.00641 -0.00028
O5 0.00916 -0.03590 0.00287
O6 -0.00028 0.00055 -0.00267
O7 0.00336 0.00314 0.00934
O8 -0.00016 -0.00279 -0.00297
O9 0.00241 -0.00645 -0.00884
O10 0.07915 -0.00170 0.00371
O11 -0.00107 0.00156 0.00083
O12 -0.00442 0.00185 -0.00239
O13 0.00190 -0.00120 -0.00274
O14 0.00202 -0.00073 -0.00131
O15 0.01023 0.02107 0.00281
O16 0.00093 0.00012 0.00107
O17 0.00223 -0.00240 -0.00650
O18 -0.00116 0.00019 0.00215
O19 0.00714 0.00331 0.00930
O20 -0.24795 0.03751 0.04394
Al1 -0.00206 -0.00249 0.00122
Al2 -0.00341 -0.00171 -0.00026
Al3 0.03419 -0.00599 0.00674
Al4 0.00135 0.00185 0.00236
Al5 -0.00052 0.00494 -0.00322
Al6 0.00466 -0.00060 0.00173
Ca1 0.00129 0.00135 -0.00177
Ca2 -0.00289 0.00018 0.00361
Mn1 0.05847 -0.03639 -0.03091
Mn2 -0.00128 -0.00384 0.00067
Fe1 -0.00030 0.00424 0.00450
Fe2 0.01127 -0.00676 -0.00524
Fe3 -0.00122 -0.00011 0.00187
Fe4 0.03818 0.01735 -0.03045
Fe5 -0.00562 0.00464 0.00255
Hg1 0.00029 0.00137 0.00087

O20 moved by -0.01500 0.00002 0.00002; energy -62332.571823
O1 -0.00060 0.00008 0.00028
O2 0.00000 0.00034 -0.00321
O3 0.00476 0.00185 0.00054
O4 -0.00728 -0.00594 0.00124
O5 -0.01015 0.03412 0.00141
O6 -0.00046 -0.00093 -0.00140
O7 -0.00268 -0.00246 -0.01192
O8 -0.00038 -0.00081 -0.00274
O9 -0.00195 0.00575 0.01421
O10 -0.07607 0.00348 0.00044
O11 0.00092 0.00156 0.00122
O12 0.00245 0.00055 0.00108
O13 0.00187 -0.00130 -0.00186
O14 0.00107 -0.00062 -0.00068
O15 -0.00902 -0.02239 -0.00064
O16 -0.00057 0.00345 -0.00277
O17 -0.00152 0.00062 0.00846
O18 0.00002 0.00018 0.00275
O19 -0.00710 -0.00415 -0.00838
O20 0.24682 -0.04112 -0.04241
Al1 -0.00206 -0.00225 0.00138
Al2 0.00441 -0.00155 0.00083
Al3 -0.03275 0.00004 -0.01197
Al4 0.00146 0.00223 0.00241
Al5 0.00287 -0.00609 0.00428
Al6 -0.00285 -0.00132 0.00070
Ca1 0.00032 0.00369 -0.00155
Ca2 -0.00294 0.00002 0.00257
Mn1 -0.06373 0.04081 0.02984
Mn2 0.00148 0.00428 -0.00150
Fe1 -0.00198 -0.00162 0.00102
Fe2 -0.01322 0.00811 0.00075
Fe3 -0.00084 -0.00024 -0.00211
Fe4 -0.03730 -0.01462 0.02376
Fe5 0.00678 -0.00510 -0.00650
Hg1 0.00028 0.00136 0.00054

O20 moved by -0.00738 0.01306 0.00001; energy -62332.571853
O1 0.00002 0.00089 0.00064
O2 -0.00084 -0.00143 -0.00300
O3 0.00047 0.00806 -0.00823
O4 0.00135 0.00911 0.00106
O5 -0.03880 0.06254 0.00009
O6 0.00005 -0.00123 -0.00190
O7 0.00255 -0.00229 0.00040
O8 -0.00112 -0.00223 -0.00265
O9 -0.00585 -0.00128 0.01423
O10 -0.03614 -0.00826 0.00156
O11 0.00014 0.00200 0.00157
O12 0.00028 0.00604 -0.01258
O13 0.00188 -0.00121 -0.00194
O14 0.00124 -0.00048 -0.00066
O15 0.01479 0.01948 -0.00082
O16 -0.00146 0.00171 -0.00247
O17 -0.00158 0.00040 0.00876
O18 -0.00019 0.00035 0.00277
O19 0.00123 -0.00467 0.00057
O20 0.15713 -0.19057 -0.03910
Al1 -0.00210 -0.00219 0.00105
Al2 0.00175 0.00022 -0.00125
Al3 -0.01848 0.02506 -0.01189
Al4 0.00129 0.00175 0.00242
Al5 0.00682 0.00084 0.00435
Al6 -0.00058 0.00254 0.00026
Ca1 -0.00046 0.00241 -0.00125
Ca2 -0.00291 0.00011 0.00269
Mn1 -0.06624 0.03703 0.02988
Mn2 -0.00276 -0.00329 -0.00180
Fe1 0.00066 -0.00332 0.00273
Fe2 -0.00647 0.03729 0.02131
Fe3 -0.00107 -0.00081 -0.00202
Fe4 -0.01266 0.00750 0.00090
Fe5 0.00782 -0.00338 -0.00616
Hg1 0.00028 0.00133 0.00057

O20 moved by 0.00738 -0.01306 -0.00001; energy -62332.571846
O1 0.00108 -0.00069 -0.00065
O2 0.00033 -0.00069 -0.00317
O3 0.00111 -0.00633 0.00928
O4 -0.00246 -0.00880 -0.00010
O5 0.03893 -0.06573 0.00414
O6 -0.00080 0.00085 -0.00217
O7 -0.00188 0.00290 -0.00318
O8 0.00058 -0.00138 -0.00306
O9 0.00643 0.00078 -0.00886
O10 0.03736 0.01034 0.00265
O11 -0.00029 0.00112 0.00048
O12 -0.00230 -0.00368 0.01149
O13 0.00189 -0.00129 -0.00266
O14 0.00185 -0.00086 -0.00132
O15 -0.01348 -0.02066 0.00299
O16 0.00184 0.00190 0.00077
O17 0.00227 -0.00222 -0.00681
O18 -0.00095 0.00002 0.00213
O19 -0.00119 0.00397 0.00055
O20 -0.15412 0.19392 0.04044
Al1 -0.00202 -0.00255 0.00155
Al2 -0.00073 -0.00350 0.00185
Al3 0.02009 -0.03077 0.00667
Al4 0.00152 0.00233 0.00235
Al5 -0.00445 -0.00196 -0.00330
Al6 0.00237 -0.00450 0.00217
Ca1 0.00206 0.00261 -0.00207
Ca2 -0.00293 0.00009 0.00349
Mn1 0.06045 -0.03345 -0.03093
Mn2 0.00293 0.00368 0.00097
Fe1 -0.00296 0.00596 0.00276
Fe2 0.00378 -0.03888 -0.02853
Fe3 -0.00098 0.00048 0.00178
Fe4 0.01133 -0.00694 -0.00472
Fe5 -0.00687 0.00257 0.00221
Hg1 0.00029 0.00139 0.00084

O20 moved by -0.00006 -0.00280 0.01474; energy -62332.572292
O1 0.00037 0.00043 0.00682
O2 0.00070 -0.00151 0.00495
O3 0.00192 -0.01106 0.01104
O4 -0.00568 -0.00006 0.00400
O5 0.00557 -0.00941 -0.01886
O6 -0.00127 -0.00064 0.00280
O7 0.01334 0.00575 0.01605
O8 0.00001 -0.00093 0.00365
O9 -0.01199 0.00874 0.01883
O10 -0.00175 0.00364 -0.01985
O11 0.00080 0.00189 0.00627
O12 0.00069 -0.01711 0.02342
O13 0.00168 -0.00141 0.00392
O14 0.00105 -0.00035 0.00498
O15 -0.00060 -0.00892 -0.01411
O16 0.00269 0.00063 -0.00323
O17 -0.00272 0.00101 0.00590
O18 -0.00022 -0.00049 0.00757
O19 0.00941 0.00525 0.00862
O20 0.03290 0.01668 -0.18698
Al1 -0.00178 -0.00156 -0.00587
Al2 -0.00184 0.00270 -0.00526
Al3 -0.00203 -0.00590 0.03663
Al4 0.00220 0.00043 -0.00545
Al5 -0.00083 -0.00112 -0.00631
Al6 0.00295 -0.00239 -0.00955
Ca1 0.00142 0.00272 -0.00961
Ca2 -0.00329 -0.00004 -0.00466
Mn1 -0.01660 0.01087 0.01864
Mn2 0.00418 -0.00080 0.00749
Fe1 -0.00675 0.00132 -0.00451
Fe2 0.00492 0.02233 0.04485
Fe3 -0.00157 0.00025 -0.00845
Fe4 -0.02546 -0.02352 0.05368
Fe5 -0.00279 0.00084 0.01515
Hg1 0.00041 0.00176 -0.00250

O20 moved by 0.00006 0.00280 -0.01474; energy -62332.572229
O1 0.00075 -0.00024 -0.00679
O2 -0.00119 -0.00063 -0.01111
O3 -0.00047 0.01310 -0.01013
O4 0.00469 0.00054 -0.00304
O5 -0.00654 0.00800 0.02308
O6 0.00051 0.00027 -0.00687
O7 -0.01234 -0.00493 -0.01835
O8 -0.00054 -0.00268 -0.00934
O9 0.01286 -0.00963 -0.01371
O10 0.00264 -0.00179 0.02412
O11 -0.00094 0.00122 -0.00421
O12 -0.00265 0.01894 -0.02394
O13 0.00209 -0.00109 -0.00851
O14 0.00204 -0.00099 -0.00695
O15 0.00186 0.00776 0.01641
O16 -0.00228 0.00294 0.00145
O17 0.00336 -0.00279 -0.00403
O18 -0.00092 0.00086 -0.00266
O19 -0.00958 -0.00612 -0.00764
O20 -0.03875 -0.01539 0.19166
Al1 -0.00234 -0.00318 0.00845
Al2 0.00281 -0.00591 0.00587
Al3 0.00405 -0.00011 -0.04183
Al4 0.00062 0.00364 0.01020
Al5 0.00325 0.00001 0.00727
Al6 -0.00110 0.00040 0.01192
Ca1 0.00017 0.00230 0.00626
Ca2 -0.00255 0.00025 0.01082
Mn1 0.01592 -0.00964 -0.02234
Mn2 -0.00391 0.00121 -0.00818
Fe1 0.00435 0.00136 0.01004
Fe2 -0.00704 -0.02298 -0.05032
Fe3 -0.00047 -0.00060 0.00821
Fe4 0.02767 0.02648 -0.06015
Fe5 0.00388 -0.00154 -0.01951
Hg1 0.00016 0.00097 0.00390

Al1 moved by 0.01500 -0.00002 -0.00002; energy -62332.571277
O1 -0.00003 -0.00022 0.00178
O2 0.00095 -0.00107 -0.00355
O3 0.00352 -0.00006 0.00261
O4 -0.00140 0.00095 0.00073
O5 -0.00025 -0.00080 0.00210
O6 -0.00159 -0.00080 -0.00132
O7 0.00053 0.00037 -0.00126
O8 0.03365 -0.03168 -0.03233
O9 -0.00207 -0.00035 0.00222
O10 0.00073 0.00075 0.00194
O11 0.00024 0.00246 -0.00018
O12 -0.00107 0.00110 -0.00033
O13 0.02102 0.00621 -0.01784
O14 0.09146 0.06838 -0.00486
O15 0.00048 -0.00046 0.00122
O16 0.00020 0.00179 -0.00094
O17 0.00008 -0.00098 0.00118
O18 0.11916 -0.06841 0.02191
O19 0.00340 -0.00128 0.00032
O20 0.00025 0.00005 0.00238
Al1 -0.31886 0.02286 0.03012
Al2 0.00022 -0.00228 -0.00034
Al3 -0.00056 -0.00210 -0.00411
Al4 -0.00098 0.00174 0.00006
Al5 -0.00368 0.00251 -0.00036
Al6 0.00122 -0.00041 0.00159
Ca1 -0.01167 -0.00476 0.00135
Ca2 0.01336 0.00145 0.00439
Mn1 -0.00035 0.00061 -0.00182
Mn2 0.00001 0.00018 -0.00051
Fe1 -0.00003 0.00162 0.00277
Fe2 -0.00109 0.00033 -0.00155
Fe3 0.05005 -0.00033 -0.00420
Fe4 -0.00089 0.00095 -0.00219
Fe5 0.00069 -0.00095 -0.00265
Hg1 0.00333 0.00265 0.00173

Al1 moved by -0.01500 0.00002 0.00002; energy -62332.571361
O1 0.00117 0.00041 -0.00177
O2 -0.00146 -0.00106 -0.00238
O3 -0.00198 0.00177 -0.00138
O4 0.00031 -0.00055 0.00028
O5 -0.00053 -0.00086 0.00212
O6 0.00085 0.00046 -0.00279
O7 0.00024 0.00029 -0.00127
O8 -0.03331 0.02725 0.02603
O9 0.00264 -0.00026 0.00321
O10 0.00048 0.00107 0.00221
O11 -0.00043 0.00064 0.00222
O12 -0.00090 0.00116 -0.00071
O13 -0.01762 -0.00983 0.01524
O14 -0.09447 -0.07709 0.00392
O15 0.00076 -0.00078 0.00098
O16 0.00016 0.00180 -0.00074
O17 0.00062 -0.00082 0.00076
O18 -0.11023 0.06089 -0.01414
O19 -0.00337 0.00049 0.00082
O20 0.00025 0.00014 0.00181
Al1 0.31039 -0.00985 -0.03309
Al2 0.00082 -0.00093 0.00087
Al3 -0.00058 -0.00216 -0.00391
Al4 0.00379 0.00232 0.00484
Al5 0.00596 -0.00368 0.00114
Al6 0.00056 -0.00152 0.00074
Ca1 0.01328 0.01010 -0.00470
Ca2 -0.01920 -0.00145 0.00177
Mn1 -0.00047 0.00062 -0.00161
Mn2 0.00022 0.00021 -0.00030
Fe1 -0.00231 0.00095 0.00265
Fe2 -0.00094 0.00060 -0.00324
Fe3 -0.05221 -0.00050 0.00418
Fe4 -0.00008 -0.00012 -0.00195
Fe5 0.00038 0.00032 -0.00137
Hg1 -0.00273 -0.00001 -0.00043

Al1 moved by -0.00738 0.01306 0.00001; energy -62332.570507
O1 -0.00141 0.00286 0.00093
O2 -0.00106 -0.00105 -0.00300
O3 -0.00497 -0.00118 -0.00319
O4 0.00403 -0.00430 -0.00499
O5 -0.00068 -0.00121 0.00283
O6 0.00019 -0.00318 -0.00006
O7 0.00033 0.00028 -0.00070
O8 -0.03778 0.13453 0.10529
O9 0.00191 0.00028 0.01017
O10 0.00063 0.00134 0.00299
O11 0.00192 0.00363 0.00288
O12 -0.00103 0.00118 0.00010
O13 0.00172 0.06502 -0.08735
O14 0.01444 0.04540 -0.00543
O15 0.00095 -0.00104 0.00111
O16 0.00024 0.00184 -0.00007
O17 0.00044 -0.00114 0.00221
O18 -0.10651 0.09015 -0.01708
O19 -0.00261 0.00532 0.00105
O20 0.00014 0.00023 0.00269
Al1 0.16022 -0.39300 0.01760
Al2 -0.00032 -0.00112 -0.00052
Al3 -0.00055 -0.00204 -0.00525
Al4 0.00227 -0.00279 -0.00449
Al5 0.00741 -0.00407 0.02135
Al6 0.00173 -0.00095 -0.00005
Ca1 -0.00300 0.04121 -0.02287
Ca2 -0.00855 0.01873 0.00846
Mn1 -0.00044 0.00056 -0.00243
Mn2 0.00016 0.00010 -0.00108
Fe1 -0.00158 0.00161 0.00199
Fe2 0.00036 0.00307 -0.00431
Fe3 -0.02503 -0.00329 -0.01430
Fe4 -0.00086 -0.00280 -0.00246
Fe5 -0.00090 0.00191 -0.00364
Hg1 -0.00178 0.00391 0.00164

Al1 moved by 0.00738 -0.01306 -0.00001; energy -62332.570507
O1 0.00253 -0.00267 -0.00089
O2 0.00054 -0.00110 -0.00302
O3 0.00649 0.00288 0.00439
O4 -0.00512 0.00468 0.00599
O5 -0.00010 -0.00045 0.00138
O6 -0.00095 0.00284 -0.00405
O7 0.00044 0.00039 -0.00185
O8 0.03588 -0.13053 -0.10189
O9 -0.00136 -0.00090 -0.00472
O10 0.00058 0.00049 0.00114
O11 -0.00209 -0.00051 -0.00084
O12 -0.00094 0.00108 -0.00116
O13 0.00331 -0.06778 0.08100
O14 -0.01136 -0.04626 0.00352
O15 0.00028 -0.00021 0.00106
O16 0.00013 0.00174 -0.00162
O17 0.00025 -0.00066 -0.00027
O18 0.11784 -0.09702 0.02530
O19 0.00264 -0.00606 0.00000
O20 0.00035 -0.00005 0.00149
Al1 -0.17704 0.38816 -0.02625
Al2 0.00133 -0.00211 0.00105
Al3 -0.00058 -0.00221 -0.00275
Al4 0.00053 0.00687 0.00933
Al5 -0.00508 0.00296 -0.02049
Al6 0.00007 -0.00099 0.00239
Ca1 0.00452 -0.03664 0.02015
Ca2 0.00289 -0.01845 -0.00242
Mn1 -0.00038 0.00067 -0.00099
Mn2 0.00007 0.00029 0.00029
Fe1 -0.00075 0.00101 0.00345
Fe2 -0.00236 -0.00214 -0.00045
Fe3 0.02331 0.00281 0.01406
Fe4 -0.00011 0.00362 -0.00167
Fe5 0.00194 -0.00254 -0.00036
Hg1 0.00237 -0.00118 -0.00029

Al1 moved by -0.00006 -0.00280 0.01474; energy -62332.569917
O1 0.00680 -0.00349 -0.01225
O2 -0.00026 -0.00278 -0.00367
O3 -0.00258 -0.00102 -0.00646
O4 0.00211 -0.00167 -0.00602
O5 -0.00042 -0.00034 -0.00530
O6 -0.00021 0.00602 -0.01391
O7 0.00041 0.00035 -0.00913
O8 -0.01689 0.07515 0.10798
O9 0.00043 -0.00059 -0.00188
O10 0.00060 0.00059 -0.00531
O11 -0.00646 -0.00197 -0.01145
O12 -0.00126 0.00156 -0.00909
O13 -0.01547 -0.10602 0.23698
O14 -0.02136 -0.02452 0.05210
O15 0.00050 0.00019 -0.00596
O16 0.00044 0.00225 -0.00939
O17 0.00027 -0.00106 -0.01004
O18 0.03386 -0.02950 0.05620
O19 -0.00044 0.00498 -0.01384
O20 0.00017 -0.00027 -0.00531
Al1 0.02593 0.11320 -0.48684
Al2 0.00431 -0.00031 0.01150
Al3 -0.00055 -0.00247 0.01076
Al4 0.00047 0.00258 0.04741
Al5 0.00165 0.01415 0.03466
Al6 -0.00289 0.00050 0.01248
Ca1 -0.00006 -0.02239 0.00003
Ca2 -0.00257 -0.01560 -0.00913
Mn1 -0.00037 0.00048 0.00782
Mn2 0.00015 0.00062 0.00884
Fe1 -0.00100 -0.00359 0.01531
Fe2 0.00296 -0.00009 0.00750
Fe3 -0.00457 -0.00203 0.00130
Fe4 -0.00052 -0.00123 0.00603
Fe5 -0.00339 -0.00091 0.00820
Hg1 0.00025 -0.00076 -0.00009

Al1 moved by 0.00006 0.00280 -0.01474; energy -62332.569747
O1 -0.00576 0.00371 0.01230
O2 -0.00024 0.00066 -0.00254
O3 0.00409 0.00272 0.00771
O4 -0.00317 0.00203 0.00705
O5 -0.00036 -0.00132 0.00948
O6 -0.00056 -0.00634 0.00967
O7 0.00036 0.00035 0.00653
O8 0.01515 -0.07404 -0.11142
O9 0.00014 -0.00004 0.00742
O10 0.00062 0.00123 0.00942
O11 0.00638 0.00512 0.01357
O12 -0.00073 0.00069 0.00798
O13 0.02133 0.11609 -0.26289
O14 0.02481 0.02352 -0.05463
O15 0.00074 -0.00140 0.00812
O16 -0.00006 0.00132 0.00764
O17 0.00043 -0.00073 0.01194
O18 -0.03472 0.02981 -0.05195
O19 0.00045 -0.00566 0.01463
O20 0.00030 0.00044 0.00946
Al1 -0.03164 -0.13581 0.51004
Al2 -0.00331 -0.00297 -0.01089
Al3 -0.00058 -0.00179 -0.01869
Al4 0.00241 0.00180 -0.04318
Al5 0.00065 -0.01472 -0.03337
Al6 0.00470 -0.00251 -0.01008
Ca1 0.00179 0.02683 -0.00347
Ca2 -0.00327 0.01581 0.01541
Mn1 -0.00045 0.00076 -0.01120
Mn2 0.00008 -0.00022 -0.00960
Fe1 -0.00135 0.00629 -0.00980
Fe2 -0.00484 0.00097 -0.01221
Fe3 0.00247 0.00165 -0.00176
Fe4 -0.00045 0.00205 -0.01018
Fe5 0.00432 0.00022 -0.01214
Hg1 0.00032 0.00350 0.00165

Al2 moved by 0.01500 -0.00002 -0.00002; energy -62332.571456
O1 0.02521 0.00018 0.00132
O2 0.04241 -0.00323 -0.01696
O3 0.00045 0.00084 0.00057
O4 -0.00010 0.00004 0.00040
O5 -0.00044 -0.00321 0.00498
O6 0.03049 -0.00447 0.00671
O7 0.02084 -0.00124 -0.00143
O8 0.00043 -0.00218 -0.00402
O9 0.00027 -0.00058 0.00275
O10 0.00425 0.00043 -0.00016
O11 -0.00796 0.00186 0.00118
O12 -0.01051 -0.00348 0.00159
O13 0.00263 0.00375 -0.01417
O14 0.00145 -0.00070 -0.00318
O15 0.00073 0.00031 -0.00158
O16 0.02479 -0.00028 0.00270
O17 0.03691 -0.00429 -0.00756
O18 -0.00131 0.00010 0.00063
O19 -0.00005 -0.00021 0.00021
O20 -0.00367 -0.00069 -0.00045
Al1 -0.00236 -0.00348 0.00494
Al2 -0.29706 -0.03769 -0.00655
Al3 0.00420 0.01964 0.01951
Al4 0.00293 -0.03216 0.00565
Al5 0.00129 -0.00064 0.00069
Al6 0.11628 0.00387 -0.00614
Ca1 0.00066 0.00174 -0.00201
Ca2 -0.00111 0.00690 0.01997
Mn1 0.00034 0.00133 -0.01844
Mn2 0.00083 -0.02113 -0.00261
Fe1 0.00868 0.07301 0.02251
Fe2 -0.00280 0.00061 -0.00258
Fe3 -0.00107 0.00087 0.00049
Fe4 -0.00053 0.00125 -0.00064
Fe5 0.00235 -0.00025 -0.00210
Hg1 0.00058 0.00321 -0.00622

Al2 moved by -0.01500 0.00002 0.00002; energy -62332.571442
O1 -0.02412 -0.00045 -0.00162
O2 -0.04745 -0.00132 0.01374
O3 0.00104 0.00087 0.00062
O4 -0.00093 0.00033 0.00054
O5 -0.00037 0.00154 -0.00080
O6 -0.02742 0.00198 -0.00849
O7 -0.02316 0.00318 -0.00338
O8 -0.00096 -0.00142 -0.00168
O9 0.00030 -0.00005 0.00269
O10 -0.00305 0.00143 0.00428
O11 0.00783 0.00109 0.00083
O12 0.00849 0.00588 -0.00263
O13 0.00108 -0.00622 0.00957
O14 0.00163 -0.00065 0.00121
O15 0.00051 -0.00156 0.00375
O16 -0.02439 0.00431 -0.00406
O17 -0.03207 0.00467 0.00700
O18 0.00018 0.00028 0.00430
O19 0.00006 -0.00053 0.00087
O20 0.00416 0.00086 0.00460
Al1 -0.00176 -0.00125 -0.00236
Al2 0.29782 0.03569 0.00670
Al3 -0.00515 -0.02401 -0.02766
Al4 0.00016 0.03624 -0.00084
Al5 0.00104 -0.00049 0.00027
Al6 -0.11463 -0.00589 0.00851
Ca1 0.00095 0.00329 -0.00134
Ca2 -0.00481 -0.00669 -0.01377
Mn1 -0.00115 -0.00008 0.01502
Mn2 -0.00073 0.02151 0.00182
Fe1 -0.01105 -0.07036 -0.01700
Fe2 0.00080 0.00032 -0.00219
Fe3 -0.00099 -0.00121 -0.00075
Fe4 -0.00045 -0.00043 -0.00348
Fe5 -0.00131 -0.00038 -0.00188
Hg1 -0.00004 -0.00050 0.00764

Al2 moved by -0.00738 0.01306 0.00001; energy -62332.571899
O1 -0.01757 0.02238 0.00730
O2 -0.01352 0.02270 -0.00536
O3 0.00090 0.00077 0.00091
O4 -0.00085 0.00024 0.00057
O5 -0.00280 -0.00144 -0.00310
O6 -0.01319 0.02582 -0.00865
O7 -0.01256 0.02678 -0.00206
O8 -0.00037 -0.00164 -0.00214
O9 0.00017 -0.00007 0.00312
O10 -0.00156 0.00481 0.00264
O11 0.00488 -0.00294 -0.00095
O12 0.00017 0.00394 -0.00419
O13 0.00476 -0.00985 0.00343
O14 0.00198 -0.00105 -0.00006
O15 0.00125 -0.00187 0.00140
O16 -0.01701 0.02568 0.00360
O17 -0.01345 0.02330 -0.00195
O18 -0.00074 -0.00022 0.00263
O19 0.00010 -0.00025 0.00102
O20 0.00211 0.00228 0.00747
Al1 -0.00250 -0.00165 0.00071
Al2 0.11391 -0.20622 0.00574
Al3 0.01420 -0.03159 -0.00516
Al4 -0.02597 0.05621 -0.00071
Al5 0.00101 -0.00040 -0.00010
Al6 -0.06046 -0.03026 0.02732
Ca1 0.00077 0.00253 -0.00187
Ca2 0.00119 -0.01163 -0.00441
Mn1 -0.00032 0.00105 -0.00230
Mn2 -0.01711 0.03350 0.00071
Fe1 0.05270 0.04830 -0.01751
Fe2 0.00005 -0.00134 -0.00264
Fe3 -0.00079 -0.00032 -0.00073
Fe4 0.00045 0.00115 -0.00407
Fe5 -0.00057 -0.00100 -0.00099
Hg1 0.00078 0.00232 0.00037

Al2 moved by 0.00738 -0.01306 -0.00001; energy -62332.571944
O1 0.01853 -0.01867 -0.00493
O2 0.01367 -0.02450 -0.00118
O3 0.00060 0.00094 0.00028
O4 -0.00018 0.00014 0.00037
O5 0.00200 -0.00020 0.00729
O6 0.01630 -0.02862 0.00701
O7 0.01085 -0.02484 -0.00243
O8 -0.00015 -0.00197 -0.00356
O9 0.00041 -0.00057 0.00233
O10 0.00275 -0.00299 0.00150
O11 -0.00486 0.00611 0.00301
O12 -0.00220 -0.00168 0.00310
O13 -0.00105 0.00735 -0.00804
O14 0.00110 -0.00029 -0.00192
O15 -0.00001 0.00063 0.00079
O16 0.01719 -0.02489 -0.00742
O17 0.01363 -0.02544 0.00426
O18 -0.00040 0.00059 0.00228
O19 -0.00008 -0.00049 0.00006
O20 -0.00160 -0.00212 -0.00332
Al1 -0.00163 -0.00308 0.00188
Al2 -0.11421 0.20331 -0.00621
Al3 -0.01521 0.02740 -0.00272
Al4 0.02901 -0.05201 0.00606
Al5 0.00132 -0.00073 0.00106
Al6 0.06225 0.02826 -0.02501
Ca1 0.00084 0.00249 -0.00149
Ca2 -0.00709 0.01181 0.01054
Mn1 -0.00049 0.00018 -0.00098
Mn2 0.01726 -0.03317 -0.00185
Fe1 -0.05511 -0.04565 0.02300
Fe2 -0.00204 0.00229 -0.00212
Fe3 -0.00126 -0.00001 0.00047
Fe4 -0.00143 -0.00035 -0.00005
Fe5 0.00160 0.00037 -0.00300
Hg1 -0.00023 0.00042 0.00097

Al2 moved by -0.00006 -0.00280 0.01474; energy -62332.571755
O1 -0.00580 0.00079 0.04623
O2 -0.02164 -0.00884 0.05214
O3 -0.00059 0.00010 -0.00707
O4 0.00069 -0.00032 -0.00726
O5 -0.00162 0.00026 -0.00288
O6 0.00712 -0.01466 0.04319
O7 -0.00055 -0.00847 0.03725
O8 -0.00084 -0.00269 -0.01295
O9 0.00020 -0.00051 -0.00763
O10 0.00017 -0.00070 -0.00870
O11 0.00561 0.00256 0.02285
O12 -0.00399 -0.00355 0.02309
O13 0.00351 0.00285 -0.01185
O14 0.00178 -0.00127 -0.00930
O15 0.00098 0.00010 -0.00454
O16 -0.00255 -0.00225 0.04594
O17 -0.01129 -0.00724 0.05464
O18 -0.00108 0.00114 -0.00600
O19 0.00013 0.00110 -0.00740
O20 -0.00027 -0.00235 -0.00478
Al1 -0.00252 -0.00361 0.01197
Al2 0.00215 0.04973 -0.25206
Al3 0.02142 0.01920 0.02554
Al4 -0.00632 -0.01649 0.00549
Al5 0.00175 -0.00075 0.01195
Al6 0.00863 0.03032 -0.06925
Ca1 0.00074 0.00206 0.01069
Ca2 0.00812 0.00695 0.02805
Mn1 -0.00616 -0.00319 0.01746
Mn2 -0.00548 -0.01152 0.00228
Fe1 0.00949 -0.02963 -0.07002
Fe2 -0.00062 0.00115 0.00630
Fe3 -0.00111 -0.00008 0.01161
Fe4 0.00055 -0.00131 0.00853
Fe5 0.00014 0.00151 0.00822
Hg1 -0.00070 -0.00036 0.00829

Al2 moved by 0.00006 0.00280 -0.01474; energy -62332.571733
O1 0.00690 0.00023 -0.04546
O2 0.01860 0.00536 -0.05679
O3 0.00209 0.00161 0.00826
O4 -0.00172 0.00069 0.00820
O5 0.00083 -0.00192 0.00703
O6 -0.00604 0.01315 -0.04605
O7 -0.00087 0.01018 -0.04187
O8 0.00032 -0.00092 0.00726
O9 0.00038 -0.00012 0.01307
O10 0.00106 0.00256 0.01290
O11 -0.00573 0.00051 -0.02075
O12 0.00199 0.00588 -0.02419
O13 0.00023 -0.00532 0.00734
O14 0.00130 -0.00008 0.00734
O15 0.00026 -0.00135 0.00669
O16 0.00282 0.00476 -0.04869
O17 0.01409 0.00659 -0.05405
O18 -0.00005 -0.00077 0.01091
O19 -0.00012 -0.00184 0.00848
O20 0.00076 0.00253 0.00890
Al1 -0.00161 -0.00111 -0.00941
Al2 -0.00026 -0.05227 0.25366
Al3 -0.02303 -0.02382 -0.03379
Al4 0.00933 0.02045 -0.00090
Al5 0.00058 -0.00038 -0.01099
Al6 -0.00680 -0.03228 0.07168
Ca1 0.00087 0.00297 -0.01405
Ca2 -0.01368 -0.00665 -0.02160
Mn1 0.00557 0.00454 -0.02100
Mn2 0.00559 0.01199 -0.00296
Fe1 -0.01184 0.03226 0.07551
Fe2 -0.00138 -0.00021 -0.01105
Fe3 -0.00095 -0.00025 -0.01188
Fe4 -0.00156 0.00215 -0.01266
Fe5 0.00090 -0.00218 -0.01222
Hg1 0.00122 0.00306 -0.00687

Al3 moved by 0.01500 -0.00002 -0.00002; energy -62332.571736
O1 0.00261 -0.00101 0.00273
O2 0.00811 -0.00109 -0.00307
O3 0.00274 0.00410 -0.00049
O4 0.00128 -0.00396 0.00230
O5 0.02773 -0.00055 0.00186
O6 -0.00736 -0.00017 -0.00195
O7 0.03051 -0.00007 -0.00174
O8 -0.00022 -0.00173 -0.00286
O9 0.00502 -0.00027 0.00287
O10 0.03984 0.00752 -0.00049
O11 0.00204 0.00270 -0.00169
O12 0.04925 0.00800 -0.01353
O13 0.00169 -0.00126 -0.00227
O14 0.00157 -0.00065 -0.00111
O15 -0.00380 -0.00018 0.00117
O16 0.05491 -0.00811 0.01716
O17 -0.00343 -0.00102 0.00097
O18 -0.00053 0.00018 0.00264
O19 -0.00407 -0.00056 0.00030
O20 0.03245 -0.00248 -0.00271
Al1 -0.00205 -0.00234 0.00129
Al2 0.00508 0.01798 0.02672
Al3 -0.25859 -0.00391 -0.00391
Al4 0.00496 0.00200 0.00241
Al5 0.00246 -0.00067 0.00081
Al6 0.00553 -0.02061 -0.02505
Ca1 0.00063 0.00254 -0.00171
Ca2 -0.00349 0.00009 0.00305
Mn1 0.03095 0.00151 -0.00202
Mn2 0.03476 -0.00047 -0.00014
Fe1 -0.03589 0.00166 0.00227
Fe2 0.00398 0.02150 0.02196
Fe3 -0.00079 -0.00018 -0.00020
Fe4 -0.03238 0.00027 -0.00189
Fe5 0.00418 -0.02008 -0.02436
Hg1 0.00038 0.00135 0.00070

Al3 moved by -0.01500 0.00002 0.00002; energy -62332.571752
O1 -0.00147 0.00119 -0.00270
O2 -0.00861 -0.00112 -0.00314
O3 -0.00121 -0.00238 0.00167
O4 -0.00235 0.00436 -0.00137
O5 -0.02851 -0.00064 0.00274
O6 0.00661 -0.00014 -0.00209
O7 -0.02974 0.00021 -0.00131
O8 -0.00031 -0.00188 -0.00283
O9 -0.00445 -0.00033 0.00263
O10 -0.03602 -0.00420 0.00205
O11 -0.00223 0.00040 0.00376
O12 -0.05466 -0.00777 0.01581
O13 0.00208 -0.00124 -0.00232
O14 0.00151 -0.00069 -0.00086
O15 0.00504 -0.00101 0.00110
O16 -0.05120 0.00966 -0.01549
O17 0.00413 -0.00089 0.00082
O18 -0.00061 0.00020 0.00228
O19 0.00409 -0.00020 0.00075
O20 -0.03446 0.00407 0.00457
Al1 -0.00207 -0.00239 0.00129
Al2 -0.00427 -0.02111 -0.02585
Al3 0.25743 0.00089 -0.00607
Al4 -0.00214 0.00206 0.00229
Al5 -0.00012 -0.00047 0.00019
Al6 -0.00353 0.01875 0.02773
Ca1 0.00098 0.00249 -0.00164
Ca2 -0.00235 0.00012 0.00311
Mn1 -0.03176 0.00016 -0.00161
Mn2 -0.03452 0.00041 -0.00041
Fe1 0.03356 0.00115 0.00315
Fe2 -0.00582 -0.02063 -0.02695
Fe3 -0.00126 -0.00016 -0.00007
Fe4 0.03141 0.00039 -0.00210
Fe5 -0.00329 0.01939 0.02017
Hg1 0.00019 0.00137 0.00070

Al3 moved by -0.00738 0.01306 0.00001; energy -62332.571797
O1 -0.00438 -0.00253 -0.00451
O2 -0.00430 0.00817 -0.00427
O3 0.00254 -0.00251 0.00100
O4 -0.00527 -0.00041 -0.00129
O5 -0.01392 0.03289 0.00008
O6 0.00312 0.00177 0.00344
O7 -0.01444 0.04127 0.00827
O8 -0.00023 -0.00171 -0.00264
O9 -0.00205 0.00405 0.00285
O10 -0.01342 0.02570 0.00325
O11 0.00279 -0.00223 -0.00077
O12 -0.01488 0.02738 -0.00056
O13 0.00198 -0.00182 -0.00174
O14 0.00158 -0.00075 -0.00068
O15 0.00315 -0.00484 0.00127
O16 -0.03647 0.03595 -0.01545
O17 0.00212 -0.00221 -0.00022
O18 -0.00062 0.00010 0.00259
O19 0.00207 0.00323 0.00190
O20 -0.02003 0.02889 0.00516
Al1 -0.00204 -0.00228 0.00101
Al2 0.01713 -0.03003 0.00291
Al3 0.12342 -0.21660 0.00016
Al4 -0.00037 0.00617 0.00256
Al5 0.00041 0.00045 -0.00010
Al6 -0.02040 -0.00994 0.02984
Ca1 0.00094 0.00234 -0.00189
Ca2 -0.00267 -0.00069 0.00238
Mn1 -0.01541 0.02819 -0.00179
Mn2 -0.01708 0.03241 -0.00081
Fe1 0.01602 0.01758 -0.02326
Fe2 0.01499 -0.02752 -0.00227
Fe3 -0.00115 0.00005 -0.00031
Fe4 0.01571 0.01537 -0.02710
Fe5 -0.01904 -0.00742 0.02041
Hg1 0.00022 0.00154 0.00061

Al3 moved by 0.00738 -0.01306 -0.00001; energy -62332.571842
O1 0.00552 0.00270 0.00453
O2 0.00386 -0.01027 -0.00194
O3 -0.00103 0.00423 0.00016
O4 0.00421 0.00082 0.00222
O5 0.01316 -0.03762 0.00159
O6 -0.00388 -0.00208 -0.00749
O7 0.01523 -0.03723 -0.00801
O8 -0.00031 -0.00190 -0.00306
O9 0.00259 -0.00470 0.00265
O10 0.01420 -0.02411 0.00128
O11 -0.00297 0.00532 0.00286
O12 0.01350 -0.02481 -0.00108
O13 0.00180 -0.00068 -0.00285
O14 0.00151 -0.00059 -0.00129
O15 -0.00196 0.00356 0.00101
O16 0.04016 -0.03408 0.01694
O17 -0.00137 0.00040 0.00202
O18 -0.00052 0.00027 0.00233
O19 -0.00205 -0.00401 -0.00083
O20 0.01805 -0.02719 -0.00332
Al1 -0.00208 -0.00245 0.00157
Al2 -0.01626 0.02672 -0.00239
Al3 -0.12564 0.21217 -0.00931
Al4 0.00318 -0.00210 0.00213
Al5 0.00193 -0.00157 0.00110
Al6 0.02223 0.00779 -0.02716
Ca1 0.00066 0.00269 -0.00145
Ca2 -0.00317 0.00089 0.00377
Mn1 0.01422 -0.02717 -0.00181
Mn2 0.01767 -0.03181 0.00027
Fe1 -0.01849 -0.01480 0.02899
Fe2 -0.01686 0.02853 -0.00236
Fe3 -0.00090 -0.00039 0.00005
Fe4 -0.01654 -0.01466 0.02274
Fe5 0.02006 0.00696 -0.02461
Hg1 0.00035 0.00119 0.00079

Al3 moved by -0.00006 -0.00280 0.01474; energy -62332.570794
O1 0.00097 0.00140 -0.00991
O2 -0.00012 -0.00133 -0.02141
O3 -0.00004 0.00129 -0.01009
O4 -0.00005 0.00093 -0.01032
O5 -0.00068 0.00527 0.04395
O6 -0.00046 -0.00242 -0.01320
O7 0.00020 0.00639 0.04522
O8 -0.00113 -0.00297 -0.01635
O9 0.00059 -0.00144 -0.01042
O10 -0.01268 -0.01161 0.04374
O11 -0.00056 0.00293 -0.00891
O12 -0.02769 -0.01426 0.05525
O13 0.00208 -0.00062 -0.01459
O14 0.00224 -0.00134 -0.01237
O15 0.00134 0.00004 0.01691
O16 0.02857 -0.01509 0.05695
O17 0.00043 -0.00070 0.01749
O18 -0.00125 0.00144 -0.00844
O19 -0.00015 -0.00090 -0.01057
O20 0.00863 -0.01010 0.03859
Al1 -0.00215 -0.00386 0.01581
Al2 0.01985 0.01421 0.02899
Al3 0.00130 0.05036 -0.37857
Al4 0.00149 0.00361 0.01970
Al5 0.00201 -0.00092 0.01762
Al6 -0.01834 0.01470 0.02963
Ca1 0.00077 0.00201 0.01503
Ca2 -0.00256 0.00073 0.01853
Mn1 -0.00048 -0.00495 -0.04573
Mn2 0.00003 -0.00658 -0.03966
Fe1 -0.00153 -0.03006 0.04049
Fe2 0.01824 0.01730 0.02491
Fe3 -0.00134 -0.00024 0.01590
Fe4 -0.00042 -0.02937 0.03312
Fe5 -0.01707 0.01582 0.02515
Hg1 0.00003 0.00036 0.00761

Al3 moved by 0.00006 0.00280 -0.01474; energy -62332.570903
O1 0.00016 -0.00121 0.00995
O2 -0.00038 -0.00080 0.01517
O3 0.00155 0.00042 0.01123
O4 -0.00101 -0.00055 0.01121
O5 -0.00009 -0.00824 -0.04079
O6 -0.00029 0.00208 0.00916
O7 0.00057 -0.00434 -0.04665
O8 0.00059 -0.00063 0.01061
O9 -0.00002 0.00083 0.01583
O10 0.01683 0.01511 -0.04242
O11 0.00039 0.00018 0.01100
O12 0.02219 0.01468 -0.05342
O13 0.00169 -0.00188 0.00998
O14 0.00085 -0.00001 0.01037
O15 -0.00010 -0.00130 -0.01455
O16 -0.02457 0.01673 -0.05563
O17 0.00027 -0.00110 -0.01554
O18 0.00012 -0.00107 0.01333
O19 0.00017 0.00016 0.01159
O20 -0.01069 0.01179 -0.03692
Al1 -0.00198 -0.00088 -0.01319
Al2 -0.01845 -0.01710 -0.02810
Al3 -0.00286 -0.05417 0.36990
Al4 0.00133 0.00046 -0.01496
Al5 0.00033 -0.00022 -0.01659
Al6 0.01975 -0.01632 -0.02694
Ca1 0.00084 0.00301 -0.01831
Ca2 -0.00328 -0.00052 -0.01234
Mn1 -0.00034 0.00623 0.04239
Mn2 0.00019 0.00693 0.03867
Fe1 -0.00082 0.03202 -0.03443
Fe2 -0.02055 -0.01662 -0.02996
Fe3 -0.00072 -0.00009 -0.01612
Fe4 -0.00056 0.03078 -0.03787
Fe5 0.01840 -0.01670 -0.02943
Hg1 0.00054 0.00236 -0.00618

Al4 moved by 0.01500 -0.00002 -0.00002; energy -62332.571020
O1 0.12109 -0.07208 -0.02524
O2 -0.00337 -0.00107 -0.00305
O3 0.00072 0.00077 0.00060
O4 -0.00051 0.00024 0.00043
O5 -0.00079 -0.00083 0.00208
O6 0.02900 0.00004 -0.00217
O7 0.00694 0.00039 -0.00125
O8 -0.00076 -0.00170 -0.00346
O9 0.00016 -0.00030 0.00275
O10 0.00055 0.00107 0.00125
O11 0.11012 0.06485 0.02236
O12 -0.00441 -0.00111 0.00232
O13 0.02571 -0.00088 -0.00235
O14 0.00114 -0.00018 0.00101
O15 0.00070 -0.00062 0.00107
O16 -0.00307 0.00423 -0.00388
O17 -0.01265 -0.00099 0.00103
O18 -0.00065 -0.00051 0.00103
O19 0.00014 -0.00033 0.00048
O20 0.00020 -0.00007 0.00286
Al1 -0.00443 -0.00268 0.00009
Al2 0.00205 -0.03246 -0.01354
Al3 0.00298 -0.00217 -0.00391
Al4 -0.35592 0.01107 0.00723
Al5 0.00109 -0.00052 0.00051
Al6 0.00308 0.02955 0.01474
Ca1 0.00014 0.00251 -0.00150
Ca2 0.01027 -0.00003 0.00355
Mn1 -0.00080 0.00061 -0.00170
Mn2 -0.00544 0.00022 -0.00039
Fe1 0.06859 0.00108 0.00273
Fe2 -0.00099 0.00030 -0.00251
Fe3 0.00009 -0.00033 -0.00028
Fe4 -0.00021 0.00039 -0.00205
Fe5 0.00048 -0.00015 -0.00184
Hg1 0.00881 0.00171 0.00104

Al4 moved by -0.01500 0.00002 0.00002; energy -62332.570978
O1 -0.11071 0.06464 0.02191
O2 0.00288 -0.00113 -0.00293
O3 0.00078 0.00094 0.00058
O4 -0.00053 0.00014 0.00050
O5 0.00001 -0.00082 0.00209
O6 -0.02977 -0.00163 -0.00149
O7 -0.00617 0.00027 -0.00124
O8 0.00020 -0.00190 -0.00219
O9 0.00041 -0.00033 0.00268
O10 0.00065 0.00075 0.00285
O11 -0.11954 -0.06930 -0.02363
O12 0.00245 0.00336 -0.00339
O13 -0.02196 -0.00228 -0.00436
O14 0.00194 -0.00121 -0.00296
O15 0.00054 -0.00062 0.00107
O16 0.00342 -0.00066 0.00218
O17 0.01335 -0.00073 0.00069
O18 -0.00046 0.00084 0.00391
O19 -0.00012 -0.00041 0.00059
O20 0.00030 0.00025 0.00129
Al1 0.00033 -0.00203 0.00234
Al2 -0.00069 0.02924 0.01405
Al3 -0.00412 -0.00209 -0.00404
Al4 0.35877 0.01080 0.00642
Al5 0.00123 -0.00060 0.00046
Al6 -0.00162 -0.03150 -0.01243
Ca1 0.00148 0.00254 -0.00179
Ca2 -0.01612 -0.00005 0.00252
Mn1 -0.00002 0.00063 -0.00166
Mn2 0.00567 0.00018 -0.00026
Fe1 -0.07094 0.00119 0.00221
Fe2 -0.00101 0.00064 -0.00222
Fe3 -0.00215 -0.00003 0.00004
Fe4 -0.00077 0.00043 -0.00205
Fe5 0.00056 -0.00048 -0.00212
Hg1 -0.00825 0.00103 0.00043

Al4 moved by -0.00738 0.01306 0.00001; energy -62332.570895
O1 -0.10402 0.09219 0.02556
O2 0.00138 -0.00637 0.00010
O3 0.00045 0.00078 -0.00047
O4 -0.00017 0.00002 -0.00064
O5 -0.00020 -0.00066 0.00225
O6 -0.01354 0.11254 -0.03619
O7 -0.00281 -0.00431 -0.00790
O8 0.00035 -0.00243 -0.00556
O9 0.00035 -0.00043 0.00155
O10 0.00078 0.00044 0.00096
O11 -0.00330 0.03008 0.00534
O12 -0.00573 0.00633 0.00114
O13 -0.00904 0.03964 0.05024
O14 0.00196 0.00015 -0.00266
O15 0.00057 -0.00051 0.00012
O16 0.00841 0.00477 0.00383
O17 0.00670 -0.01495 0.00178
O18 -0.00162 0.00210 0.00167
O19 -0.00007 -0.00011 -0.00047
O20 0.00011 -0.00021 0.00020
Al1 -0.00117 -0.00715 0.00119
Al2 -0.02979 0.05091 -0.00260
Al3 -0.00233 0.00201 -0.00184
Al4 0.16910 -0.33130 -0.05113
Al5 0.00141 -0.00071 0.00238
Al6 0.02927 0.02065 -0.01497
Ca1 0.00088 0.00259 -0.00048
Ca2 -0.00897 0.02913 0.01161
Mn1 -0.00022 0.00014 -0.00064
Mn2 0.00286 -0.00615 -0.00058
Fe1 -0.03553 -0.02175 0.01741
Fe2 -0.00111 0.00088 -0.00120
Fe3 -0.00146 0.00018 0.00125
Fe4 -0.00066 0.00013 -0.00057
Fe5 0.00067 -0.00012 -0.00092
Hg1 -0.00343 0.00149 0.00027

Al4 moved by 0.00738 -0.01306 -0.00001; energy -62332.570841
O1 0.11736 -0.09914 -0.02947
O2 -0.00165 0.00440 -0.00611
O3 0.00105 0.00092 0.00165
O4 -0.00086 0.00036 0.00158
O5 -0.00058 -0.00099 0.00195
O6 0.01370 -0.10260 0.02802
O7 0.00364 0.00498 0.00540
O8 -0.00090 -0.00118 -0.00009
O9 0.00023 -0.00021 0.00389
O10 0.00042 0.00138 0.00315
O11 0.00426 -0.02609 -0.00299
O12 0.00374 -0.00403 -0.00217
O13 0.01343 -0.04289 -0.05548
O14 0.00111 -0.00152 0.00072
O15 0.00067 -0.00074 0.00203
O16 -0.00800 -0.00113 -0.00550
O17 -0.00606 0.01316 -0.00006
O18 0.00050 -0.00174 0.00324
O19 0.00009 -0.00063 0.00154
O20 0.00039 0.00039 0.00396
Al1 -0.00299 0.00248 0.00126
Al2 0.03102 -0.05401 0.00265
Al3 0.00119 -0.00627 -0.00613
Al4 -0.18171 0.33155 0.06450
Al5 0.00092 -0.00041 -0.00142
Al6 -0.02764 -0.02237 0.01726
Ca1 0.00073 0.00244 -0.00285
Ca2 0.00339 -0.02865 -0.00525
Mn1 -0.00060 0.00109 -0.00273
Mn2 -0.00263 0.00654 -0.00009
Fe1 0.03328 0.02402 -0.01196
Fe2 -0.00089 0.00006 -0.00355
Fe3 -0.00058 -0.00054 -0.00151
Fe4 -0.00032 0.00069 -0.00354
Fe5 0.00037 -0.00051 -0.00306
Hg1 0.00393 0.00121 0.00117

Al4 moved by -0.00006 -0.00280 0.01474; energy -62332.570625
O1 -0.02029 0.01002 0.04805
O2 -0.00025 -0.00105 0.01231
O3 -0.00095 0.00002 -0.00746
O4 0.00120 -0.00090 -0.00770
O5 -0.00040 -0.00084 -0.00577
O6 -0.00105 -0.06534 0.06060
O7 0.00031 -0.00346 -0.00514
O8 0.00101 -0.00335 -0.01797
O9 0.00033 -0.00057 -0.00770
O10 0.00056 0.00103 -0.00549
O11 0.01968 0.01073 0.04843
O12 0.00482 0.00193 -0.00718
O13 0.00274 0.04512 0.24057
O14 0.00770 0.00309 -0.01094
O15 0.00049 -0.00052 -0.00726
O16 -0.00587 0.00269 -0.00767
O17 0.00040 0.00368 -0.00012
O18 -0.00690 0.00468 -0.00901
O19 -0.00007 0.00183 -0.00765
O20 0.00025 0.00019 -0.00541
Al1 -0.00430 -0.01032 0.04524
Al2 0.01010 -0.01142 0.00541
Al3 -0.00049 -0.00273 0.01288
Al4 0.00255 0.00175 -0.41925
Al5 0.00216 -0.00081 0.01317
Al6 -0.00865 -0.01061 0.00630
Ca1 0.00010 0.00107 0.00936
Ca2 -0.00319 0.01154 -0.02397
Mn1 -0.00037 0.00057 0.00582
Mn2 0.00011 0.00158 0.02307
Fe1 -0.00119 0.00478 -0.00131
Fe2 -0.00071 0.00055 0.00753
Fe3 -0.00096 0.00146 0.01146
Fe4 -0.00057 0.00018 0.00773
Fe5 0.00038 -0.00045 0.00823
Hg1 0.00140 0.00390 -0.00912

Al4 moved by 0.00006 0.00280 -0.01474; energy -62332.570656
O1 0.02058 -0.00922 -0.04731
O2 -0.00024 -0.00112 -0.01856
O3 0.00245 0.00170 0.00869
O4 -0.00225 0.00128 0.00869
O5 -0.00038 -0.00081 0.01000
O6 0.00034 0.06894 -0.06504
O7 0.00046 0.00425 0.00248
O8 -0.00156 -0.00026 0.01242
O9 0.00024 -0.00006 0.01317
O10 0.00064 0.00080 0.00964
O11 -0.01900 -0.00700 -0.04567
O12 -0.00695 0.00029 0.00604
O13 0.00117 -0.04061 -0.22637
O14 -0.00455 -0.00438 0.00896
O15 0.00075 -0.00073 0.00953
O16 0.00641 0.00085 0.00590
O17 0.00029 -0.00551 0.00180
O18 0.00571 -0.00428 0.01391
O19 0.00009 -0.00258 0.00876
O20 0.00025 -0.00002 0.00960
Al1 0.00017 0.00581 -0.04213
Al2 -0.00901 0.00836 -0.00438
Al3 -0.00064 -0.00152 -0.02096
Al4 0.00008 -0.01007 0.40337
Al5 0.00016 -0.00032 -0.01227
Al6 0.01038 0.00882 -0.00347
Ca1 0.00152 0.00394 -0.01276
Ca2 -0.00265 -0.01146 0.02983
Mn1 -0.00045 0.00066 -0.00919
Mn2 0.00012 -0.00121 -0.02417
Fe1 -0.00114 -0.00238 0.00739
Fe2 -0.00128 0.00039 -0.01233
Fe3 -0.00109 -0.00180 -0.01176
Fe4 -0.00040 0.00062 -0.01189
Fe5 0.00065 -0.00017 -0.01227
Hg1 -0.00083 -0.00117 0.01038

Al5 moved by 0.01500 -0.00002 -0.00002; energy -62332.570730
O1 0.00070 0.00002 -0.00051
O2 -0.00030 -0.00109 -0.00351
O3 0.14138 0.06641 0.02812
O4 0.11652 -0.05775 -0.04056
O5 0.00709 -0.00077 0.00203
O6 -0.00032 0.00001 -0.00265
O7 0.00037 0.00038 -0.00177
O8 0.04075 -0.00701 0.05216
O9 -0.00324 -0.00046 0.00288
O10 -0.00128 -0.00424 0.00229
O11 -0.00027 0.00145 0.00045
O12 -0.00103 0.00118 -0.00150
O13 0.00204 -0.00223 -0.00556
O14 0.00077 -0.00205 -0.00138
O15 -0.01054 -0.00046 0.00034
O16 0.00025 0.00179 -0.00089
O17 0.00027 -0.00092 0.00038
O18 0.00017 0.00074 0.00505
O19 0.02247 -0.00189 0.00116
O20 -0.00144 0.00562 0.00105
Al1 -0.00688 0.00210 0.00264
Al2 0.00062 -0.00171 0.00084
Al3 0.00072 -0.00227 -0.00317
Al4 0.00134 0.00227 0.00341
Al5 -0.39497 0.00047 -0.05049
Al6 0.00077 -0.00087 0.00191
Ca1 0.02841 -0.00369 0.00318
Ca2 -0.00260 -0.00084 0.00401
Mn1 -0.00334 0.00078 -0.00158
Mn2 -0.00016 0.00022 0.00007
Fe1 -0.00097 0.00121 0.00347
Fe2 -0.00012 -0.03156 -0.01514
Fe3 0.00584 0.00138 -0.00132
Fe4 0.05590 0.00015 0.00019
Fe5 0.00085 0.03233 0.01345
Hg1 0.00027 0.00133 0.00098

Al5 moved by -0.01500 0.00002 0.00002; energy -62332.570710
O1 0.00040 0.00019 0.00054
O2 -0.00020 -0.00104 -0.00260
O3 -0.12830 -0.05700 -0.02293
O4 -0.12688 0.06508 0.04663
O5 -0.00788 -0.00090 0.00212
O6 -0.00043 -0.00038 -0.00140
O7 0.00040 0.00030 -0.00080
O8 -0.04035 0.00361 -0.05704
O9 0.00382 0.00001 0.00232
O10 0.00249 0.00610 0.00182
O11 0.00012 0.00167 0.00162
O12 -0.00095 0.00108 0.00043
O13 0.00174 -0.00028 0.00094
O14 0.00229 0.00068 -0.00058
O15 0.01176 -0.00082 0.00193
O16 0.00013 0.00180 -0.00082
O17 0.00042 -0.00090 0.00155
O18 -0.00126 -0.00037 -0.00011
O19 -0.02249 0.00274 -0.00045
O20 0.00194 -0.00540 0.00310
Al1 0.00274 -0.00675 0.00011
Al2 0.00036 -0.00151 -0.00028
Al3 -0.00186 -0.00198 -0.00479
Al4 0.00148 0.00180 0.00132
Al5 0.39425 -0.01873 0.04162
Al6 0.00105 -0.00109 0.00045
Ca1 -0.02693 0.00913 -0.00673
Ca2 -0.00324 0.00102 0.00214
Mn1 0.00252 0.00044 -0.00188
Mn2 0.00039 0.00017 -0.00086
Fe1 -0.00137 0.00143 0.00200
Fe2 -0.00222 0.03246 0.01047
Fe3 -0.00788 -0.00190 0.00093
Fe4 -0.05687 0.00099 -0.00383
Fe5 0.00053 -0.03301 -0.01734
Hg1 0.00030 0.00139 0.00042

Al5 moved by -0.00738 0.01306 0.00001; energy -62332.570749
O1 0.00046 0.00022 0.00031
O2 -0.00022 -0.00115 -0.00261
O3 -0.01178 0.01980 0.00035
O4 -0.11891 0.08350 0.04730
O5 -0.00410 -0.00514 0.00186
O6 -0.00040 -0.00040 -0.00165
O7 0.00040 0.00030 -0.00054
O8 -0.02613 0.02641 -0.04947
O9 0.00157 -0.00225 0.00113
O10 -0.00311 0.00774 0.00200
O11 0.00004 0.00169 0.00141
O12 -0.00095 0.00112 -0.00017
O13 0.00143 -0.00080 0.00020
O14 0.00048 -0.00024 -0.00089
O15 0.00648 -0.01047 0.00161
O16 0.00015 0.00182 -0.00097
O17 0.00039 -0.00096 0.00133
O18 0.00167 -0.00224 -0.00171
O19 -0.01353 0.13611 -0.02506
O20 0.00587 0.00148 0.00288
Al1 0.00294 -0.00642 0.01310
Al2 0.00036 -0.00144 -0.00014
Al3 -0.00128 -0.00109 -0.00451
Al4 0.00147 0.00179 0.00161
Al5 0.20994 -0.32862 0.02660
Al6 0.00105 -0.00093 0.00066
Ca1 -0.01753 0.02052 -0.00877
Ca2 -0.00347 0.00089 0.00275
Mn1 0.00118 -0.00184 -0.00161
Mn2 0.00025 -0.00007 -0.00068
Fe1 -0.00129 0.00127 0.00232
Fe2 -0.02919 0.04920 -0.00440
Fe3 -0.00446 0.00789 0.00079
Fe4 -0.02916 -0.01523 0.01220
Fe5 0.02916 0.01611 -0.01772
Hg1 0.00028 0.00143 0.00053

Al5 moved by 0.00738 -0.01306 -0.00001; energy -62332.570771
O1 0.00064 -0.00002 -0.00027
O2 -0.00028 -0.00099 -0.00351
O3 0.01184 -0.01891 0.00050
O4 0.10698 -0.07776 -0.04099
O5 0.00329 0.00346 0.00233
O6 -0.00035 0.00002 -0.00239
O7 0.00037 0.00038 -0.00203
O8 0.02603 -0.03079 0.04506
O9 -0.00116 0.00155 0.00407
O10 0.00432 -0.00590 0.00208
O11 -0.00019 0.00143 0.00067
O12 -0.00103 0.00114 -0.00090
O13 0.00236 -0.00173 -0.00481
O14 0.00260 -0.00114 -0.00106
O15 -0.00523 0.00924 0.00068
O16 0.00023 0.00176 -0.00074
O17 0.00031 -0.00085 0.00061
O18 -0.00281 0.00262 0.00678
O19 0.01266 -0.15042 0.03042
O20 -0.00540 -0.00132 0.00128
Al1 -0.00721 0.00191 -0.01050
Al2 0.00062 -0.00179 0.00068
Al3 0.00015 -0.00316 -0.00346
Al4 0.00134 0.00228 0.00311
Al5 -0.19409 0.33738 -0.03652
Al6 0.00078 -0.00102 0.00169
Ca1 0.01870 -0.01558 0.00529
Ca2 -0.00235 -0.00071 0.00337
Mn1 -0.00199 0.00307 -0.00186
Mn2 -0.00002 0.00046 -0.00012
Fe1 -0.00104 0.00138 0.00314
Fe2 0.02691 -0.04844 0.00010
Fe3 0.00260 -0.00819 -0.00113
Fe4 0.02806 0.01635 -0.01623
Fe5 -0.02790 -0.01700 0.01383
Hg1 0.00029 0.00130 0.00086

Al5 moved by -0.00006 -0.00280 0.01474; energy -62332.570360
O1 0.00212 -0.00057 -0.00867
O2 -0.00010 -0.00133 -0.01487
O3 0.02445 0.01023 0.04844
O4 -0.04136 0.02180 0.05519
O5 -0.00080 -0.00403 -0.00354
O6 -0.00039 0.00127 -0.01080
O7 0.00034 0.00095 -0.01040
O8 0.04450 -0.02378 0.25115
O9 -0.00057 0.00081 0.02285
O10 0.00516 0.00256 -0.00383
O11 -0.00173 0.00092 -0.00761
O12 -0.00156 0.00147 -0.00979
O13 0.00239 -0.00285 -0.01732
O14 -0.00041 -0.00798 -0.00359
O15 0.00133 0.00106 -0.00003
O16 0.00075 0.00208 -0.01004
O17 0.00031 -0.00143 -0.00963
O18 0.00343 -0.00631 0.00290
O19 0.00207 -0.07599 0.05653
O20 -0.00453 0.00146 -0.00435
Al1 -0.00336 0.02116 0.03680
Al2 0.00073 -0.00218 0.01169
Al3 -0.00022 -0.00286 0.01309
Al4 0.00145 0.00421 0.01555
Al5 -0.04090 0.08057 -0.43161
Al6 0.00070 -0.00152 0.01264
Ca1 0.01304 -0.00707 -0.02854
Ca2 -0.00278 -0.00251 0.01580
Mn1 -0.00051 0.00108 0.01846
Mn2 0.00015 0.00058 0.00752
Fe1 -0.00110 0.00201 0.01655
Fe2 0.00738 -0.00327 0.00437
Fe3 0.00111 -0.00475 -0.02147
Fe4 -0.00345 0.00064 -0.00104
Fe5 -0.00770 -0.00758 0.00119
Hg1 0.00013 0.00114 0.00643

Al5 moved by 0.00006 0.00280 -0.01474; energy -62332.570214
O1 -0.00101 0.00076 0.00868
O2 -0.00040 -0.00081 0.00872
O3 -0.02391 -0.00896 -0.04809
O4 0.04015 -0.02118 -0.05514
O5 0.00003 0.00229 0.00781
O6 -0.00036 -0.00164 0.00673
O7 0.00042 -0.00028 0.00780
O8 -0.05184 0.02203 -0.28067
O9 0.00114 -0.00146 -0.01740
O10 -0.00382 -0.00067 0.00797
O11 0.00158 0.00220 0.00967
O12 -0.00042 0.00079 0.00869
O13 0.00141 0.00033 0.01270
O14 0.00351 0.00666 0.00161
O15 -0.00010 -0.00230 0.00233
O16 -0.00037 0.00151 0.00831
O17 0.00038 -0.00038 0.01150
O18 -0.00463 0.00678 0.00199
O19 -0.00205 0.07243 -0.05585
O20 0.00490 -0.00120 0.00853
Al1 -0.00093 -0.02606 -0.03470
Al2 0.00025 -0.00105 -0.01110
Al3 -0.00091 -0.00143 -0.02099
Al4 0.00137 -0.00014 -0.01080
Al5 0.05136 -0.08037 0.45917
Al6 0.00114 -0.00044 -0.01025
Ca1 -0.01148 0.01214 0.02548
Ca2 -0.00306 0.00271 -0.00965
Mn1 -0.00031 0.00019 -0.02162
Mn2 0.00008 -0.00019 -0.00832
Fe1 -0.00124 0.00065 -0.01104
Fe2 -0.00944 0.00394 -0.00947
Fe3 -0.00312 0.00448 0.02143
Fe4 0.00251 0.00040 -0.00345
Fe5 0.00878 0.00671 -0.00552
Hg1 0.00043 0.00158 -0.00503

Al6 moved by 0.01500 -0.00002 -0.00002; energy -62332.571449
O1 -0.00733 -0.00036 -0.00011
O2 0.05005 -0.00316 0.01544
O3 0.00106 0.00090 0.00064
O4 -0.00091 0.00030 0.00052
O5 -0.00026 0.00154 -0.00081
O6 0.02504 0.00087 -0.00754
O7 0.02219 0.00244 -0.00233
O8 -0.00093 -0.00144 -0.00166
O9 0.00035 -0.00005 0.00270
O10 -0.00320 0.00179 0.00464
O11 0.02463 0.00125 -0.00050
O12 0.02368 0.00393 -0.00358
O13 0.00244 -0.00623 0.00958
O14 0.00167 -0.00072 0.00119
O15 0.00085 -0.00155 0.00376
O16 -0.00928 0.00650 -0.00300
O17 0.03480 0.00326 0.00814
O18 0.00023 0.00033 0.00432
O19 0.00002 -0.00053 0.00088
O20 0.00401 0.00053 0.00426
Al1 -0.00174 -0.00123 -0.00238
Al2 0.11604 -0.00693 0.00767
Al3 0.00387 -0.02411 -0.02767
Al4 0.00360 0.03603 -0.00081
Al5 0.00102 -0.00049 0.00026
Al6 -0.29815 0.04232 0.00236
Ca1 0.00100 0.00328 -0.00136
Ca2 -0.00192 -0.00667 -0.01366
Mn1 0.00075 -0.00008 0.01499
Mn2 0.00143 0.02152 0.00181
Fe1 0.00737 -0.07101 -0.01696
Fe2 0.00079 0.00038 -0.00224
Fe3 -0.00100 -0.00121 -0.00075
Fe4 -0.00056 -0.00043 -0.00349
Fe5 -0.00132 -0.00044 -0.00185
Hg1 -0.00027 -0.00049 0.00759

Al6 moved by -0.01500 0.00002 0.00002; energy -62332.571421
O1 0.00842 0.00040 0.00008
O2 -0.04595 -0.00148 -0.01856
O3 0.00043 0.00080 0.00055
O4 -0.00012 0.00008 0.00042
O5 -0.00049 -0.00321 0.00499
O6 -0.02952 -0.00328 0.00570
O7 -0.01835 -0.00053 -0.00242
O8 0.00039 -0.00217 -0.00404
O9 0.00022 -0.00058 0.00275
O10 0.00441 0.00003 -0.00053
O11 -0.02476 0.00141 0.00224
O12 -0.02568 -0.00123 0.00285
O13 0.00139 0.00376 -0.01419
O14 0.00141 -0.00061 -0.00314
O15 0.00038 0.00030 -0.00159
O16 0.00971 -0.00277 0.00133
O17 -0.03835 -0.00279 -0.00878
O18 -0.00137 0.00004 0.00060
O19 -0.00001 -0.00021 0.00020
O20 -0.00350 -0.00031 -0.00009
Al1 -0.00239 -0.00351 0.00495
Al2 -0.11488 0.00364 -0.00709
Al3 -0.00519 0.01974 0.01950
Al4 -0.00107 -0.03195 0.00563
Al5 0.00131 -0.00064 0.00070
Al6 0.30019 -0.04309 -0.00041
Ca1 0.00060 0.00175 -0.00199
Ca2 -0.00383 0.00688 0.01987
Mn1 -0.00159 0.00134 -0.01841
Mn2 -0.00107 -0.02114 -0.00261
Fe1 -0.00967 0.07367 0.02248
Fe2 -0.00279 0.00055 -0.00250
Fe3 -0.00105 0.00086 0.00049
Fe4 -0.00042 0.00125 -0.00063
Fe5 0.00236 -0.00019 -0.00214
Hg1 0.00086 0.00320 -0.00617

Al6 moved by -0.00738 0.01306 0.00001; energy -62332.571391
O1 0.00349 -0.00391 -0.00194
O2 -0.03151 0.02205 -0.02052
O3 0.00071 0.00088 0.00070
O4 -0.00035 -0.00004 0.00073
O5 0.00207 -0.00384 -0.00029
O6 -0.01386 0.02402 -0.00252
O7 -0.00940 0.02386 -0.00014
O8 0.00027 -0.00205 -0.00324
O9 0.00035 -0.00032 0.00315
O10 0.00257 0.00233 0.00494
O11 -0.00636 0.02307 0.00920
O12 -0.00777 0.02108 0.00599
O13 -0.00166 -0.00497 -0.00824
O14 0.00211 -0.00099 -0.00313
O15 -0.00024 -0.00096 -0.00123
O16 0.00826 -0.00017 -0.00232
O17 -0.02413 0.02142 -0.01171
O18 -0.00140 -0.00032 0.00157
O19 -0.00007 -0.00011 0.00070
O20 -0.00129 0.00357 0.00048
Al1 -0.00174 -0.00263 0.00448
Al2 -0.05202 -0.02588 0.01929
Al3 -0.01993 -0.00978 0.01768
Al4 0.02680 0.02196 0.00243
Al5 0.00133 -0.00050 0.00013
Al6 0.18451 -0.24458 0.00530
Ca1 0.00079 0.00180 -0.00224
Ca2 -0.00862 -0.00496 0.01197
Mn1 -0.00149 0.00184 -0.01885
Mn2 0.01638 0.01218 -0.00141
Fe1 -0.06459 0.12137 0.00201
Fe2 -0.00166 -0.00015 -0.00131
Fe3 -0.00132 0.00076 -0.00007
Fe4 -0.00133 0.00199 -0.00266
Fe5 0.00128 -0.00196 -0.00242
Hg1 -0.00010 0.00396 -0.00648

Al6 moved by 0.00738 -0.01306 -0.00001; energy -62332.571429
O1 -0.00235 0.00411 0.00195
O2 0.03529 -0.02642 0.01725
O3 0.00079 0.00083 0.00049
O4 -0.00068 0.00042 0.00021
O5 -0.00284 0.00218 0.00448
O6 0.01353 -0.02414 -0.00187
O7 0.00988 -0.02340 -0.00215
O8 -0.00080 -0.00155 -0.00245
O9 0.00022 -0.00031 0.00230
O10 -0.00134 -0.00052 -0.00084
O11 0.00619 -0.01664 -0.00488
O12 0.00613 -0.02214 -0.00963
O13 0.00546 0.00241 0.00370
O14 0.00097 -0.00034 0.00117
O15 0.00148 -0.00028 0.00340
O16 -0.00792 0.00373 0.00061
O17 0.02078 -0.02099 0.01108
O18 0.00027 0.00069 0.00336
O19 0.00008 -0.00063 0.00038
O20 0.00177 -0.00342 0.00369
Al1 -0.00239 -0.00210 -0.00191
Al2 0.05302 0.02264 -0.01871
Al3 0.01880 0.00573 -0.02582
Al4 -0.02411 -0.01764 0.00239
Al5 0.00100 -0.00063 0.00083
Al6 -0.18352 0.24257 -0.00292
Ca1 0.00082 0.00323 -0.00111
Ca2 0.00282 0.00507 -0.00584
Mn1 0.00064 -0.00061 0.01543
Mn2 -0.01609 -0.01188 0.00062
Fe1 0.06238 -0.11883 0.00361
Fe2 -0.00034 0.00109 -0.00345
Fe3 -0.00073 -0.00110 -0.00020
Fe4 0.00036 -0.00118 -0.00146
Fe5 -0.00024 0.00134 -0.00157
Hg1 0.00069 -0.00125 0.00790

Al6 moved by -0.00006 -0.00280 0.01474; energy -62332.571776
O1 -0.00490 0.00111 0.02173
O2 0.02305 -0.01024 0.05315
O3 -0.00049 0.00031 -0.00719
O4 0.00080 -0.00059 -0.00712
O5 0.00083 0.00023 -0.00291
O6 -0.00690 -0.01379 0.04239
O7 0.00238 -0.00796 0.03637
O8 -0.00092 -0.00269 -0.01299
O9 0.00057 -0.00051 -0.00763
O10 0.00114 -0.00152 -0.00485
O11 0.00623 0.00192 0.04690
O12 0.00168 -0.00360 0.04574
O13 0.00055 0.00284 -0.01194
O14 0.00190 -0.00108 -0.00986
O15 0.00010 0.00012 -0.00455
O16 0.00329 -0.00295 0.02311
O17 0.01351 -0.00831 0.05548
O18 -0.00107 0.00103 -0.00552
O19 -0.00015 0.00109 -0.00742
O20 0.00064 -0.00148 -0.00866
Al1 -0.00173 -0.00357 0.01206
Al2 -0.00813 0.02966 -0.07023
Al3 -0.02254 0.01927 0.02530
Al4 0.00894 -0.01663 0.00557
Al5 0.00188 -0.00076 0.01199
Al6 -0.00522 0.05239 -0.24957
Ca1 0.00077 0.00209 0.01071
Ca2 -0.01293 0.00687 0.02775
Mn1 0.00548 -0.00311 0.01723
Mn2 0.00569 -0.01162 0.00201
Fe1 -0.01215 -0.02925 -0.07036
Fe2 -0.00050 0.00252 0.00757
Fe3 -0.00140 -0.00005 0.01164
Fe4 -0.00168 -0.00130 0.00854
Fe5 0.00025 0.00020 0.00709
Hg1 0.00109 -0.00061 0.00846

Al6 moved by 0.00006 0.00280 -0.01474; energy -62332.571732
O1 0.00598 -0.00095 -0.02167
O2 -0.02097 0.00673 -0.05782
O3 0.00198 0.00139 0.00838
O4 -0.00183 0.00097 0.00806
O5 -0.00160 -0.00189 0.00706
O6 0.00429 0.01226 -0.04521
O7 0.00056 0.00965 -0.04098
O8 0.00038 -0.00091 0.00729
O9 -0.00001 -0.00011 0.01307
O10 0.00007 0.00335 0.00893
O11 -0.00635 0.00201 -0.04409
O12 -0.00356 0.00478 -0.04789
O13 0.00325 -0.00531 0.00742
O14 0.00118 -0.00026 0.00789
O15 0.00114 -0.00137 0.00669
O16 -0.00288 0.00660 -0.02485
O17 -0.01491 0.00765 -0.05484
O18 -0.00007 -0.00066 0.01044
O19 0.00018 -0.00183 0.00850
O20 -0.00017 0.00169 0.01290
Al1 -0.00238 -0.00115 -0.00950
Al2 0.00911 -0.03288 0.07085
Al3 0.02188 -0.02389 -0.03355
Al4 -0.00632 0.02059 -0.00096
Al5 0.00046 -0.00036 -0.01104
Al6 0.00613 -0.05357 0.25291
Ca1 0.00084 0.00293 -0.01406
Ca2 0.00682 -0.00658 -0.02130
Mn1 -0.00653 0.00446 -0.02076
Mn2 -0.00534 0.01209 -0.00269
Fe1 0.00982 0.03188 0.07585
Fe2 -0.00150 -0.00163 -0.01234
Fe3 -0.00066 -0.00029 -0.01190
Fe4 0.00075 0.00214 -0.01268
Fe5 0.00079 -0.00083 -0.01107
Hg1 -0.00047 0.00330 -0.00703

Ca1 moved by 0.01500 -0.00002 -0.00002; energy -62332.573147
O1 0.00039 0.00025 0.00050
O2 -0.00090 -0.00091 -0.00345
O3 0.00675 0.00086 0.00154
O4 0.01454 -0.00444 0.00645
O5 -0.00197 -0.00079 0.00204
O6 -0.00033 -0.00039 -0.00171
O7 0.00043 0.00037 -0.00129
O8 -0.00718 0.00432 -0.00114
O9 -0.00222 -0.00144 0.00139
O10 0.00079 0.00202 0.00166
O11 0.00008 0.00158 0.00079
O12 -0.00104 0.00110 -0.00045
O13 0.00529 -0.00077 0.00060
O14 0.00393 0.00269 -0.00222
O15 0.00329 -0.00077 0.00113
O16 0.00019 0.00180 -0.00090
O17 0.00029 -0.00095 0.00106
O18 0.01321 0.01387 -0.00672
O19 0.00582 0.00247 0.00006
O20 0.00074 -0.00108 0.00250
Al1 -0.01445 -0.01394 -0.00184
Al2 0.00034 -0.00173 0.00018
Al3 -0.00074 -0.00207 -0.00402
Al4 0.00074 0.00174 0.00156
Al5 0.02889 -0.00597 0.01239
Al6 0.00112 -0.00088 0.00116
Ca1 -0.07191 -0.00863 -0.00631
Ca2 0.00147 0.00132 0.00176
Mn1 0.00005 0.00054 -0.00176
Mn2 0.00017 0.00018 -0.00043
Fe1 -0.00094 0.00149 0.00281
Fe2 -0.00148 0.00859 0.00697
Fe3 0.02588 0.00374 -0.00190
Fe4 -0.01327 0.00197 -0.00469
Fe5 0.00318 -0.00851 -0.01150
Hg1 -0.00111 0.00237 0.00379

Ca1 moved by -0.01500 0.00002 0.00002; energy -62332.573128
O1 0.00070 -0.00005 -0.00049
O2 0.00040 -0.00122 -0.00272
O3 -0.00592 0.00060 0.00026
O4 -0.01510 0.00453 -0.00480
O5 0.00120 -0.00086 0.00216
O6 -0.00042 0.00001 -0.00234
O7 0.00034 0.00032 -0.00130
O8 0.00765 -0.00821 -0.00464
O9 0.00277 0.00074 0.00394
O10 0.00040 -0.00020 0.00245
O11 -0.00022 0.00154 0.00128
O12 -0.00095 0.00116 -0.00064
O13 -0.00155 -0.00171 -0.00511
O14 -0.00138 -0.00362 -0.00010
O15 -0.00207 -0.00049 0.00101
O16 0.00019 0.00178 -0.00083
O17 0.00040 -0.00087 0.00086
O18 -0.01387 -0.01265 0.01104
O19 -0.00586 -0.00311 0.00107
O20 -0.00023 0.00127 0.00165
Al1 0.01052 0.00883 0.00441
Al2 0.00063 -0.00150 0.00040
Al3 -0.00039 -0.00219 -0.00392
Al4 0.00208 0.00233 0.00315
Al5 -0.02648 0.00444 -0.01092
Al6 0.00072 -0.00108 0.00122
Ca1 0.07255 0.01326 0.00221
Ca2 -0.00733 -0.00107 0.00431
Mn1 -0.00088 0.00069 -0.00164
Mn2 0.00006 0.00021 -0.00033
Fe1 -0.00140 0.00117 0.00270
Fe2 -0.00063 -0.00768 -0.01176
Fe3 -0.02796 -0.00356 0.00159
Fe4 0.01239 -0.00108 0.00049
Fe5 -0.00206 0.00794 0.00760
Hg1 0.00172 0.00038 -0.00222

Ca1 moved by -0.00738 0.01306 0.00001; energy -62332.573092
O1 0.00058 -0.00019 0.00066
O2 0.00020 -0.00074 -0.00511
O3 -0.00272 0.00590 0.00319
O4 -0.00994 0.00870 -0.00144
O5 0.00057 -0.00013 0.00288
O6 -0.00042 0.00011 -0.00113
O7 0.00037 0.00052 -0.00124
O8 0.00862 -0.01016 -0.00685
O9 0.00011 -0.00378 0.00408
O10 0.00147 -0.00048 0.00224
O11 -0.00009 0.00136 0.00198
O12 -0.00111 0.00105 -0.00033
O13 0.00045 -0.00409 -0.00288
O14 0.00556 0.00171 -0.00082
O15 -0.00093 0.00147 0.00128
O16 0.00034 0.00169 -0.00059
O17 0.00037 -0.00095 0.00140
O18 -0.00354 0.01242 -0.00669
O19 -0.00166 -0.00245 -0.00787
O20 -0.00101 -0.00002 0.00192
Al1 -0.00223 0.03874 -0.01265
Al2 -0.00012 -0.00192 -0.00013
Al3 -0.00046 -0.00232 -0.00442
Al4 0.00172 0.00225 0.00149
Al5 -0.01778 0.01694 -0.01073
Al6 0.00149 -0.00137 0.00078
Ca1 0.02640 -0.07715 0.03151
Ca2 -0.00467 -0.00278 -0.00037
Mn1 -0.00068 0.00106 -0.00201
Mn2 0.00008 0.00023 -0.00074
Fe1 -0.00126 0.00230 0.00241
Fe2 0.00644 -0.00955 -0.00027
Fe3 -0.00697 0.01724 0.00791
Fe4 0.00712 0.00411 -0.01307
Fe5 -0.00785 -0.00162 0.00746
Hg1 0.00161 0.00189 0.00821

Ca1 moved by 0.00738 -0.01306 -0.00001; energy -62332.573040
O1 0.00052 0.00039 -0.00064
O2 -0.00070 -0.00137 -0.00109
O3 0.00415 -0.00426 -0.00191
O4 0.00929 -0.00849 0.00282
O5 -0.00135 -0.00151 0.00131
O6 -0.00033 -0.00049 -0.00291
O7 0.00040 0.00017 -0.00136
O8 -0.00850 0.00595 0.00110
O9 0.00053 0.00319 0.00122
O10 -0.00027 0.00230 0.00187
O11 -0.00005 0.00175 0.00009
O12 -0.00088 0.00120 -0.00076
O13 0.00330 0.00158 -0.00161
O14 -0.00318 -0.00230 -0.00168
O15 0.00219 -0.00270 0.00086
O16 0.00006 0.00189 -0.00115
O17 0.00033 -0.00087 0.00052
O18 0.00272 -0.01183 0.01139
O19 0.00156 0.00219 0.00918
O20 0.00151 0.00018 0.00223
Al1 -0.00162 -0.04300 0.01454
Al2 0.00108 -0.00132 0.00071
Al3 -0.00067 -0.00193 -0.00352
Al4 0.00110 0.00182 0.00322
Al5 0.02057 -0.01797 0.01214
Al6 0.00036 -0.00060 0.00161
Ca1 -0.02547 0.08128 -0.03434
Ca2 -0.00121 0.00301 0.00645
Mn1 -0.00014 0.00017 -0.00139
Mn2 0.00015 0.00016 -0.00002
Fe1 -0.00108 0.00037 0.00311
Fe2 -0.00847 0.01040 -0.00452
Fe3 0.00449 -0.01790 -0.00821
Fe4 -0.00817 -0.00316 0.00894
Fe5 0.00890 0.00088 -0.01136
Hg1 -0.00105 0.00084 -0.00680

Ca1 moved by -0.00006 -0.00280 0.01474; energy -62332.572519
O1 0.00150 -0.00065 -0.00928
O2 -0.00004 -0.00038 -0.01754
O3 -0.00102 -0.00148 0.01268
O4 0.01185 -0.00671 0.02561
O5 -0.00096 -0.00177 -0.00593
O6 -0.00040 0.00071 -0.01038
O7 0.00038 0.00160 -0.01127
O8 -0.00093 0.00201 0.02719
O9 -0.00017 0.00196 0.01315
O10 0.00065 0.00217 -0.00588
O11 -0.00114 0.00088 -0.00810
O12 -0.00216 0.00120 -0.01064
O13 0.00097 -0.00101 -0.00573
O14 -0.00654 0.00041 0.01331
O15 0.00139 -0.00180 -0.00689
O16 0.00137 0.00185 -0.01100
O17 0.00032 -0.00166 -0.00957
O18 -0.00372 -0.01368 0.03036
O19 0.00107 -0.00667 0.00838
O20 0.00035 0.00065 -0.00580
Al1 0.00227 -0.03224 0.00208
Al2 0.00032 -0.00195 0.01270
Al3 -0.00058 -0.00237 0.01276
Al4 0.00157 0.00344 0.01398
Al5 0.00712 -0.00897 -0.02646
Al6 0.00110 -0.00138 0.01359
Ca1 -0.00174 0.05517 -0.14504
Ca2 -0.00375 0.00151 0.01333
Mn1 -0.00023 0.00022 0.00929
Mn2 0.00018 0.00048 0.00971
Fe1 -0.00118 0.00219 0.01870
Fe2 0.00776 0.01358 0.01730
Fe3 -0.00493 -0.00514 -0.03471
Fe4 -0.00504 -0.01724 0.02635
Fe5 -0.00751 0.00751 0.01124
Hg1 0.00192 0.00759 0.03255

Ca1 moved by 0.00006 0.00280 -0.01474; energy -62332.572589
O1 -0.00040 0.00086 0.00929
O2 -0.00045 -0.00175 0.01127
O3 0.00183 0.00293 -0.01062
O4 -0.01154 0.00649 -0.02263
O5 0.00017 0.00010 0.01012
O6 -0.00035 -0.00109 0.00630
O7 0.00038 -0.00090 0.00865
O8 0.00048 -0.00569 -0.03287
O9 0.00074 -0.00254 -0.00763
O10 0.00055 -0.00033 0.00999
O11 0.00099 0.00225 0.01015
O12 0.00016 0.00105 0.00952
O13 0.00281 -0.00150 0.00112
O14 0.00927 -0.00134 -0.01585
O15 -0.00013 0.00053 0.00903
O16 -0.00096 0.00173 0.00923
O17 0.00037 -0.00016 0.01146
O18 0.00339 0.01522 -0.02622
O19 -0.00107 0.00606 -0.00695
O20 0.00016 -0.00046 0.00995
Al1 -0.00648 0.02800 0.00062
Al2 0.00065 -0.00129 -0.01209
Al3 -0.00055 -0.00189 -0.02068
Al4 0.00124 0.00064 -0.00922
Al5 -0.00469 0.00774 0.02715
Al6 0.00074 -0.00059 -0.01118
Ca1 0.00226 -0.05084 0.14025
Ca2 -0.00205 -0.00131 -0.00719
Mn1 -0.00059 0.00102 -0.01266
Mn2 0.00005 -0.00008 -0.01046
Fe1 -0.00116 0.00049 -0.01316
Fe2 -0.00963 -0.01242 -0.02185
Fe3 0.00288 0.00475 0.03447
Fe4 0.00397 0.01771 -0.02993
Fe5 0.00846 -0.00803 -0.01516
Hg1 -0.00146 -0.00532 -0.03220

Ca2 moved by 0.01500 -0.00002 -0.00002; energy -62332.573355
O1 0.00185 0.00554 -0.00873
O2 -0.00485 -0.00106 -0.00280
O3 0.00053 0.00118 0.00021
O4 -0.00055 0.00011 0.00036
O5 -0.00034 -0.00082 0.00192
O6 0.00811 -0.00106 -0.00337
O7 -0.00096 0.00031 -0.00142
O8 -0.00159 -0.00344 -0.00276
O9 0.00090 -0.00040 0.00232
O10 0.00057 0.00091 0.00205
O11 0.00122 -0.00386 0.00997
O12 -0.00029 0.00142 -0.00178
O13 -0.00483 -0.00202 -0.00143
O14 0.00907 0.00069 -0.00268
O15 0.00063 -0.00066 0.00093
O16 0.00069 0.00146 -0.00004
O17 0.00290 -0.00079 0.00066
O18 -0.00015 0.00206 0.01216
O19 -0.00067 -0.00050 0.00064
O20 0.00027 0.00012 0.00171
Al1 0.01423 0.00032 0.00231
Al2 0.00243 0.00418 0.01242
Al3 -0.00113 -0.00216 -0.00363
Al4 0.01460 0.00251 0.00215
Al5 0.00148 -0.00103 0.00052
Al6 0.00179 -0.00702 -0.01006
Ca1 0.00521 0.00303 -0.00240
Ca2 -0.04038 -0.00156 -0.00616
Mn1 -0.00035 0.00062 -0.00147
Mn2 0.00094 0.00024 -0.00011
Fe1 -0.01212 0.00117 0.00281
Fe2 -0.00108 0.00045 -0.00230
Fe3 -0.01247 0.00102 0.00132
Fe4 -0.00041 0.00042 -0.00181
Fe5 0.00058 -0.00025 -0.00161
Hg1 0.01422 -0.00112 0.00014

Ca2 moved by -0.01500 0.00002 0.00002; energy -62332.573443
O1 -0.00097 -0.00522 0.00859
O2 0.00436 -0.00101 -0.00321
O3 0.00096 0.00053 0.00097
O4 -0.00048 0.00027 0.00057
O5 -0.00045 -0.00084 0.00226
O6 -0.00888 0.00065 -0.00076
O7 0.00173 0.00035 -0.00115
O8 0.00102 -0.00018 -0.00291
O9 -0.00033 -0.00023 0.00311
O10 0.00063 0.00092 0.00205
O11 -0.00113 0.00711 -0.00806
O12 -0.00166 0.00083 0.00068
O13 0.00858 -0.00066 -0.00309
O14 -0.00552 -0.00179 0.00131
O15 0.00061 -0.00059 0.00122
O16 -0.00034 0.00212 -0.00169
O17 -0.00221 -0.00098 0.00123
O18 -0.00119 -0.00159 -0.00710
O19 0.00069 -0.00025 0.00044
O20 0.00023 0.00006 0.00243
Al1 -0.01833 -0.00486 0.00041
Al2 -0.00126 -0.00744 -0.01189
Al3 0.00000 -0.00210 -0.00430
Al4 -0.01179 0.00191 0.00243
Al5 0.00084 -0.00010 0.00044
Al6 -0.00014 0.00503 0.01240
Ca1 -0.00359 0.00201 -0.00087
Ca2 0.03430 0.00126 0.01186
Mn1 -0.00047 0.00062 -0.00191
Mn2 -0.00072 0.00016 -0.00062
Fe1 0.00979 0.00136 0.00267
Fe2 -0.00092 0.00049 -0.00244
Fe3 0.01042 -0.00143 -0.00168
Fe4 -0.00056 0.00040 -0.00228
Fe5 0.00046 -0.00038 -0.00236
Hg1 -0.01363 0.00357 0.00130

Ca2 moved by -0.00738 0.01306 0.00001; energy -62332.573283
O1 0.00354 -0.00289 0.00743
O2 0.00199 -0.00047 -0.00353
O3 0.00134 0.00092 0.00091
O4 -0.00104 0.00069 0.00106
O5 -0.00038 -0.00080 0.00171
O6 -0.00468 0.01059 -0.00293
O7 0.00105 0.00148 -0.00007
O8 -0.00092 -0.00346 0.00416
O9 -0.00006 -0.00030 0.00173
O10 0.00055 0.00093 0.00191
O11 -0.00490 0.00324 0.00050
O12 -0.00007 -0.00006 -0.00126
O13 0.00501 0.00139 -0.00095
O14 -0.00233 -0.00059 -0.00141
O15 0.00057 -0.00060 0.00103
O16 -0.00135 0.00087 -0.00259
O17 -0.00091 0.00235 0.00003
O18 0.00254 -0.00241 -0.00521
O19 0.00054 -0.00095 0.00041
O20 0.00031 0.00013 0.00213
Al1 -0.00890 0.01552 -0.00928
Al2 0.00554 -0.01287 -0.00120
Al3 -0.00030 -0.00291 -0.00373
Al4 -0.00516 0.03063 0.01785
Al5 0.00020 0.00001 -0.00178
Al6 -0.00550 -0.00632 0.01108
Ca1 -0.00033 -0.00002 -0.00046
Ca2 0.01428 -0.05392 -0.01304
Mn1 -0.00043 0.00072 -0.00148
Mn2 -0.00029 0.00131 -0.00008
Fe1 0.00418 0.00825 -0.00452
Fe2 -0.00113 0.00012 -0.00204
Fe3 0.00502 -0.00094 0.00744
Fe4 -0.00043 0.00080 -0.00195
Fe5 0.00066 -0.00060 -0.00174
Hg1 -0.00815 0.01015 -0.00011

Ca2 moved by 0.00738 -0.01306 -0.00001; energy -62332.573229
O1 -0.00271 0.00341 -0.00760
O2 -0.00253 -0.00166 -0.00253
O3 0.00015 0.00078 0.00027
O4 0.00001 -0.00031 -0.00013
O5 -0.00040 -0.00086 0.00247
O6 0.00393 -0.01132 -0.00147
O7 -0.00027 -0.00081 -0.00251
O8 0.00041 -0.00013 -0.00995
O9 0.00063 -0.00033 0.00371
O10 0.00065 0.00090 0.00219
O11 0.00483 0.00004 0.00147
O12 -0.00190 0.00232 0.00017
O13 -0.00123 -0.00589 -0.00356
O14 0.00552 -0.00063 -0.00043
O15 0.00066 -0.00065 0.00112
O16 0.00172 0.00272 0.00086
O17 0.00158 -0.00417 0.00189
O18 -0.00387 0.00294 0.01022
O19 -0.00052 0.00021 0.00067
O20 0.00019 0.00005 0.00202
Al1 0.00457 -0.02054 0.01215
Al2 -0.00447 0.00961 0.00183
Al3 -0.00083 -0.00134 -0.00421
Al4 0.00770 -0.02686 -0.01362
Al5 0.00214 -0.00114 0.00276
Al6 0.00725 0.00445 -0.00866
Ca1 0.00192 0.00510 -0.00285
Ca2 -0.01978 0.05622 0.01975
Mn1 -0.00039 0.00051 -0.00190
Mn2 0.00051 -0.00092 -0.00066
Fe1 -0.00643 -0.00567 0.00995
Fe2 -0.00087 0.00082 -0.00271
Fe3 -0.00697 0.00048 -0.00778
Fe4 -0.00054 0.00001 -0.00215
Fe5 0.00038 -0.00003 -0.00224
Hg1 0.00899 -0.00730 0.00150

Ca2 moved by -0.00006 -0.00280 0.01474; energy -62332.573156
O1 -0.00477 0.00823 0.00219
O2 -0.00028 -0.00430 0.00613
O3 -0.00102 0.00020 -0.00717
O4 0.00122 -0.00088 -0.00720
O5 -0.00038 -0.00028 -0.00580
O6 -0.00041 -0.00031 0.01375
O7 0.00036 -0.00060 -0.00836
O8 0.00174 0.00065 -0.01304
O9 0.00039 -0.00109 -0.00804
O10 0.00008 0.00074 -0.00570
O11 0.00579 0.00999 0.00283
O12 0.00021 0.00177 -0.00951
O13 0.00155 -0.00543 0.02798
O14 0.00068 -0.00139 0.00697
O15 0.00052 -0.00053 -0.00598
O16 -0.00104 0.00245 -0.00982
O17 0.00035 0.00069 -0.01071
O18 0.00520 -0.00561 -0.00031
O19 -0.00022 0.00204 -0.00788
O20 0.00073 -0.00008 -0.00566
Al1 -0.00111 0.00030 -0.00761
Al2 0.01571 0.00104 0.02420
Al3 -0.00057 -0.00276 0.01121
Al4 0.00183 0.00568 -0.02583
Al5 0.00228 -0.00048 0.01374
Al6 -0.01415 0.00153 0.02475
Ca1 -0.00069 -0.00154 0.00753
Ca2 -0.01170 -0.01138 -0.07594
Mn1 -0.00035 0.00041 0.00833
Mn2 0.00017 0.00106 0.01010
Fe1 -0.00136 -0.01177 0.01776
Fe2 -0.00038 0.00062 0.00749
Fe3 -0.00127 0.01142 0.02770
Fe4 -0.00052 -0.00010 0.00759
Fe5 0.00005 -0.00032 0.00828
Hg1 0.00143 0.00004 -0.01395

Ca2 moved by 0.00006 0.00280 -0.01474; energy -62332.573058
O1 0.00571 -0.00790 -0.00271
O2 -0.00021 0.00216 -0.01233
O3 0.00251 0.00151 0.00837
O4 -0.00224 0.00125 0.00814
O5 -0.00040 -0.00139 0.01002
O6 -0.00034 -0.00082 -0.01927
O7 0.00041 0.00128 0.00578
O8 -0.00223 -0.00411 0.00729
O9 0.00019 0.00044 0.01349
O10 0.00113 0.00109 0.00983
O11 -0.00580 -0.00676 -0.00127
O12 -0.00220 0.00048 0.00843
O13 0.00221 0.00265 -0.03263
O14 0.00293 0.00030 -0.00806
O15 0.00072 -0.00072 0.00816
O16 0.00143 0.00114 0.00809
O17 0.00034 -0.00252 0.01267
O18 -0.00641 0.00603 0.00568
O19 0.00023 -0.00277 0.00897
O20 -0.00024 0.00027 0.00983
Al1 -0.00299 -0.00514 0.00994
Al2 -0.01497 -0.00435 -0.02393
Al3 -0.00056 -0.00149 -0.01919
Al4 0.00099 -0.00155 0.03095
Al5 0.00006 -0.00066 -0.01275
Al6 0.01621 -0.00357 -0.02267
Ca1 0.00228 0.00659 -0.01091
Ca2 0.00543 0.01173 0.08374
Mn1 -0.00047 0.00082 -0.01175
Mn2 0.00006 -0.00066 -0.01089
Fe1 -0.00098 0.01460 -0.01238
Fe2 -0.00162 0.00032 -0.01226
Fe3 -0.00079 -0.01149 -0.02769
Fe4 -0.00046 0.00091 -0.01172
Fe5 0.00100 -0.00031 -0.01228
Hg1 -0.00087 0.00265 0.01532

Mn1 moved by 0.01500 -0.00002 -0.00002; energy -62332.572342
O1 0.00079 -0.00025 -0.00074
O2 -0.00027 -0.00109 -0.00311
O3 -0.00092 -0.00201 0.00192
O4 -0.00225 0.00411 -0.00145
O5 -0.00359 0.00042 0.00157
O6 -0.00047 -0.00018 -0.00208
O7 -0.00994 0.00030 -0.00131
O8 -0.00013 -0.00193 -0.00299
O9 -0.00372 -0.00032 0.00272
O10 0.05874 0.03815 0.02443
O11 0.00013 0.00190 0.00171
O12 -0.00251 0.00618 -0.00347
O13 0.00195 -0.00125 -0.00234
O14 0.00152 -0.00066 -0.00092
O15 -0.00221 -0.00108 0.00110
O16 -0.00151 -0.00312 0.00185
O17 0.00473 -0.00092 0.00100
O18 -0.00057 0.00018 0.00233
O19 0.00384 -0.00026 0.00075
O20 0.06360 -0.03989 -0.02279
Al1 -0.00201 -0.00237 0.00132
Al2 0.00136 -0.00109 -0.00557
Al3 0.03079 -0.00180 -0.00372
Al4 0.00102 0.00204 0.00241
Al5 -0.00176 -0.00039 0.00040
Al6 0.00196 -0.00154 0.00722
Ca1 0.00127 0.00246 -0.00151
Ca2 -0.00286 0.00010 0.00313
Mn1 -0.17791 0.00238 0.00214
Mn2 0.01048 0.00001 -0.00053
Fe1 -0.00121 0.00137 0.00290
Fe2 -0.00061 -0.01786 -0.00923
Fe3 -0.00127 -0.00015 -0.00008
Fe4 0.03217 0.00050 -0.00207
Fe5 0.00112 0.01668 0.00432
Hg1 0.00029 0.00136 0.00072

Mn1 moved by -0.01500 0.00002 0.00002; energy -62332.572354
O1 0.00027 0.00046 0.00076
O2 -0.00023 -0.00100 -0.00308
O3 0.00243 0.00370 -0.00074
O4 0.00119 -0.00375 0.00238
O5 0.00277 -0.00269 0.00296
O6 -0.00028 -0.00025 -0.00194
O7 0.01071 0.00041 -0.00151
O8 -0.00041 -0.00168 -0.00271
O9 0.00429 -0.00029 0.00271
O10 -0.06189 -0.03966 -0.02274
O11 -0.00024 0.00122 0.00036
O12 0.00051 -0.00387 0.00233
O13 0.00182 -0.00125 -0.00224
O14 0.00157 -0.00068 -0.00105
O15 0.00344 -0.00023 0.00120
O16 0.00191 0.00676 -0.00363
O17 -0.00404 -0.00073 0.00006
O18 -0.00057 0.00019 0.00258
O19 -0.00382 -0.00049 0.00036
O20 -0.05862 0.03673 0.02449
Al1 -0.00212 -0.00236 0.00126
Al2 -0.00015 -0.00215 0.00621
Al3 -0.03193 -0.00312 -0.00421
Al4 0.00180 0.00205 0.00236
Al5 0.00410 -0.00073 0.00063
Al6 -0.00035 -0.00043 -0.00476
Ca1 0.00034 0.00256 -0.00184
Ca2 -0.00298 0.00010 0.00303
Mn1 0.17706 0.00658 0.00019
Mn2 -0.01026 0.00071 -0.00010
Fe1 -0.00113 0.00111 0.00252
Fe2 -0.00121 0.01879 0.00444
Fe3 -0.00078 -0.00019 -0.00017
Fe4 -0.03316 0.00015 -0.00241
Fe5 -0.00026 -0.01732 -0.00834
Hg1 0.00027 0.00137 0.00069

Mn1 moved by -0.00738 0.01306 0.00001; energy -62332.572389
O1 0.00011 0.00037 0.00097
O2 -0.00028 -0.00101 -0.00290
O3 -0.00091 0.00400 0.00048
O4 0.00382 0.00073 0.00256
O5 0.00317 0.07013 -0.02104
O6 -0.00030 0.00021 -0.00282
O7 0.00540 0.00133 0.00114
O8 -0.00042 -0.00165 -0.00253
O9 0.00224 -0.00397 0.00284
O10 0.00505 -0.00066 0.00323
O11 0.00014 0.00148 0.00130
O12 0.00356 -0.00797 -0.00093
O13 0.00185 -0.00113 -0.00215
O14 0.00155 -0.00067 -0.00092
O15 0.00168 -0.00284 0.00126
O16 -0.00277 -0.00226 -0.00374
O17 -0.00194 0.00088 -0.00443
O18 -0.00053 0.00017 0.00260
O19 -0.00182 -0.00358 -0.00076
O20 -0.06080 0.03404 0.02451
Al1 -0.00210 -0.00242 0.00114
Al2 0.00079 -0.00106 -0.00013
Al3 -0.01509 0.02573 -0.00373
Al4 0.00159 0.00156 0.00225
Al5 0.00275 -0.00302 0.00052
Al6 -0.00033 0.00027 -0.00491
Ca1 0.00051 0.00295 -0.00202
Ca2 -0.00295 0.00020 0.00290
Mn1 0.08152 -0.15244 0.00240
Mn2 -0.00541 0.00843 0.00062
Fe1 -0.00098 0.00163 0.00887
Fe2 -0.01688 0.02898 -0.00283
Fe3 -0.00089 -0.00035 -0.00037
Fe4 -0.01673 -0.00875 0.00470
Fe5 0.01520 0.00933 -0.00866
Hg1 0.00028 0.00137 0.00061

Mn1 moved by 0.00738 -0.01306 -0.00001; energy -62332.572367
O1 0.00096 -0.00014 -0.00094
O2 -0.00024 -0.00114 -0.00329
O3 0.00241 -0.00229 0.00073
O4 -0.00484 -0.00031 -0.00163
O5 -0.00327 -0.06644 0.02288
O6 -0.00043 -0.00064 -0.00124
O7 -0.00468 -0.00066 -0.00376
O8 -0.00011 -0.00196 -0.00317
O9 -0.00168 0.00332 0.00258
O10 -0.00331 0.00287 0.00123
O11 -0.00027 0.00167 0.00078
O12 -0.00557 0.01023 -0.00041
O13 0.00192 -0.00136 -0.00243
O14 0.00154 -0.00067 -0.00105
O15 -0.00039 0.00163 0.00103
O16 0.00312 0.00580 0.00197
O17 0.00251 -0.00262 0.00550
O18 -0.00061 0.00020 0.00231
O19 0.00186 0.00283 0.00183
O20 0.06642 -0.03617 -0.02285
Al1 -0.00203 -0.00231 0.00144
Al2 0.00032 -0.00209 0.00061
Al3 0.01451 -0.02965 -0.00420
Al4 0.00122 0.00251 0.00253
Al5 -0.00043 0.00189 0.00052
Al6 0.00205 -0.00203 0.00735
Ca1 0.00110 0.00208 -0.00132
Ca2 -0.00289 0.00000 0.00326
Mn1 -0.08902 0.14982 -0.00008
Mn2 0.00536 -0.00818 -0.00125
Fe1 -0.00124 0.00080 -0.00332
Fe2 0.01501 -0.02794 -0.00227
Fe3 -0.00116 0.00000 0.00011
Fe4 0.01585 0.00940 -0.00884
Fe5 -0.01423 -0.00980 0.00463
Hg1 0.00029 0.00136 0.00080

Mn1 moved by -0.00006 -0.00280 0.01474; energy -62332.572046
O1 0.00425 -0.00222 -0.00875
O2 -0.00024 -0.00228 -0.00967
O3 0.00367 0.00185 -0.00605
O4 -0.00510 0.00184 -0.00715
O5 -0.00162 -0.04778 0.02988
O6 -0.00036 0.00573 -0.01084
O7 0.00056 0.00115 0.00616
O8 -0.00068 -0.00264 -0.01158
O9 0.00050 0.00035 -0.00208
O10 0.02295 0.01520 0.02317
O11 -0.00387 -0.00077 -0.00768
O12 -0.00346 0.00329 0.00887
O13 0.00202 -0.00111 -0.01089
O14 0.00178 -0.00099 -0.00802
O15 0.00089 -0.00007 0.00919
O16 0.00260 0.00406 0.00835
O17 0.00115 -0.00965 0.12148
O18 -0.00077 0.00105 -0.00426
O19 -0.00014 -0.00268 -0.00584
O20 -0.02263 0.01417 0.02348
Al1 -0.00215 -0.00323 0.01068
Al2 -0.01621 -0.01189 0.01844
Al3 -0.00108 -0.00821 -0.04832
Al4 0.00140 0.00330 0.01015
Al5 0.00133 0.00014 0.02050
Al6 0.01761 -0.01131 0.01916
Ca1 0.00077 0.00204 0.00930
Ca2 -0.00269 0.00044 0.01325
Mn1 0.00132 0.03431 -0.21525
Mn2 -0.00027 -0.00124 -0.01810
Fe1 -0.00095 0.02241 0.01922
Fe2 0.00305 -0.00419 0.00369
Fe3 -0.00113 -0.00033 0.00864
Fe4 0.00057 0.00207 0.00196
Fe5 -0.00317 -0.00376 0.00457
Hg1 0.00015 0.00092 0.00436

Mn1 moved by 0.00006 0.00280 -0.01474; energy -62332.572155
O1 -0.00314 0.00240 0.00872
O2 -0.00026 0.00017 0.00353
O3 -0.00224 -0.00018 0.00718
O4 0.00417 -0.00150 0.00805
O5 0.00088 0.04801 -0.02569
O6 -0.00039 -0.00606 0.00669
O7 0.00020 -0.00046 -0.00861
O8 0.00014 -0.00097 0.00585
O9 0.00007 -0.00099 0.00742
O10 -0.02157 -0.01339 -0.01864
O11 0.00371 0.00387 0.00970
O12 0.00141 -0.00095 -0.00985
O13 0.00175 -0.00138 0.00627
O14 0.00132 -0.00036 0.00602
O15 0.00035 -0.00118 -0.00703
O16 -0.00216 -0.00040 -0.00996
O17 -0.00037 0.00771 -0.10927
O18 -0.00037 -0.00068 0.00914
O19 0.00015 0.00200 0.00684
O20 0.02301 -0.01405 -0.01891
Al1 -0.00197 -0.00151 -0.00806
Al2 0.01691 0.00852 -0.01753
Al3 -0.00005 0.00399 0.04000
Al4 0.00141 0.00076 -0.00537
Al5 0.00102 -0.00131 -0.01970
Al6 -0.01550 0.00922 -0.01646
Ca1 0.00083 0.00299 -0.01262
Ca2 -0.00315 -0.00023 -0.00704
Mn1 -0.00231 -0.03489 0.20009
Mn2 0.00050 0.00157 0.01709
Fe1 -0.00139 -0.01968 -0.01361
Fe2 -0.00505 0.00531 -0.00823
Fe3 -0.00092 -0.00001 -0.00884
Fe4 -0.00158 -0.00138 -0.00584
Fe5 0.00419 0.00327 -0.00836
Hg1 0.00041 0.00180 -0.00295

Mn2 moved by 0.01500 -0.00002 -0.00002; energy -62332.572206
O1 -0.00111 0.00173 -0.00264
O2 -0.00728 -0.00114 -0.00306
O3 0.00079 0.00103 0.00102
O4 -0.00033 -0.00006 -0.00011
O5 -0.00923 -0.00075 0.00224
O6 0.00582 -0.00015 -0.00209
O7 -0.00389 0.00153 -0.00172
O8 -0.00020 -0.00181 -0.00291
O9 0.00034 -0.00035 0.00271
O10 -0.00069 0.00498 -0.00122
O11 -0.00191 -0.00009 0.00370
O12 0.06948 0.05038 0.02465
O13 0.00222 -0.00125 -0.00233
O14 0.00152 -0.00069 -0.00094
O15 0.00337 -0.00061 0.00266
O16 0.06824 -0.04544 -0.02564
O17 -0.00350 -0.00085 0.00084
O18 -0.00057 0.00020 0.00239
O19 -0.00024 -0.00032 0.00046
O20 -0.00114 -0.00398 0.00544
Al1 -0.00216 -0.00237 0.00131
Al2 0.00118 -0.02089 -0.00897
Al3 0.03407 -0.00224 -0.00396
Al4 -0.00415 0.00204 0.00226
Al5 0.00089 -0.00056 0.00050
Al6 0.00226 0.01841 0.01053
Ca1 0.00086 0.00251 -0.00162
Ca2 -0.00209 0.00011 0.00313
Mn1 0.00996 0.00013 -0.00216
Mn2 -0.19661 -0.00277 -0.00143
Fe1 0.03463 0.00134 0.00314
Fe2 -0.00058 0.00081 -0.00832
Fe3 -0.00098 -0.00017 -0.00011
Fe4 -0.00047 0.00059 -0.00189
Fe5 0.00134 -0.00064 0.00348
Hg1 0.00023 0.00138 0.00070

Mn2 moved by -0.01500 0.00002 0.00002; energy -62332.572202
O1 0.00225 -0.00153 0.00267
O2 0.00678 -0.00104 -0.00305
O3 0.00068 0.00067 0.00016
O4 -0.00066 0.00044 0.00105
O5 0.00846 -0.00093 0.00219
O6 -0.00657 -0.00019 -0.00202
O7 0.00468 -0.00011 -0.00127
O8 -0.00033 -0.00180 -0.00279
O9 0.00023 -0.00031 0.00275
O10 0.00191 -0.00320 0.00538
O11 0.00172 0.00321 -0.00163
O12 -0.06667 -0.04431 -0.02342
O13 0.00155 -0.00125 -0.00226
O14 0.00157 -0.00065 -0.00103
O15 -0.00211 -0.00071 0.00016
O16 -0.07268 0.05294 0.02636
O17 0.00420 -0.00096 0.00100
O18 -0.00056 0.00017 0.00253
O19 0.00026 -0.00040 0.00060
O20 0.00162 0.00411 -0.00124
Al1 -0.00196 -0.00236 0.00127
Al2 -0.00038 0.01778 0.00962
Al3 -0.03521 -0.00137 -0.00404
Al4 0.00697 0.00200 0.00238
Al5 0.00144 -0.00057 0.00045
Al6 -0.00025 -0.02025 -0.00807
Ca1 0.00075 0.00252 -0.00173
Ca2 -0.00375 0.00009 0.00304
Mn1 -0.01078 0.00082 -0.00139
Mn2 0.19683 -0.00590 -0.00476
Fe1 -0.03696 0.00145 0.00271
Fe2 -0.00162 0.00013 0.00352
Fe3 -0.00107 -0.00017 -0.00015
Fe4 -0.00051 0.00036 -0.00214
Fe5 -0.00010 0.00001 -0.00751
Hg1 0.00034 0.00135 0.00070

Mn2 moved by -0.00738 0.01306 0.00001; energy -62332.572204
O1 0.00488 0.00173 0.00421
O2 0.00319 -0.00865 -0.00208
O3 0.00084 0.00065 0.00047
O4 -0.00072 0.00018 0.00087
O5 0.00396 0.00018 0.00580
O6 -0.00350 -0.00279 -0.00744
O7 0.00281 0.07075 -0.02497
O8 -0.00029 -0.00179 -0.00311
O9 0.00025 -0.00032 0.00243
O10 0.00491 -0.00674 0.00191
O11 -0.00267 0.00487 0.00258
O12 0.00404 -0.00175 0.00193
O13 0.00173 -0.00042 -0.00311
O14 0.00148 -0.00061 -0.00127
O15 -0.00065 0.00206 -0.00017
O16 -0.07776 0.04891 0.02882
O17 0.00226 -0.00608 0.00216
O18 -0.00055 0.00024 0.00222
O19 0.00013 -0.00017 -0.00011
O20 -0.00260 -0.00339 -0.00148
Al1 -0.00202 -0.00246 0.00164
Al2 -0.01846 0.03074 -0.00105
Al3 -0.01822 0.02983 -0.00396
Al4 0.00416 -0.00431 0.00239
Al5 0.00132 -0.00082 0.00076
Al6 0.01889 0.01193 -0.00950
Ca1 0.00077 0.00254 -0.00144
Ca2 -0.00329 0.00123 0.00404
Mn1 -0.00567 0.00899 -0.00130
Mn2 0.10193 -0.16856 -0.00744
Fe1 -0.01886 -0.00905 0.01086
Fe2 -0.00109 0.00069 -0.00245
Fe3 -0.00105 -0.00013 0.00020
Fe4 -0.00055 0.00105 0.00426
Fe5 0.00011 0.00028 -0.00743
Hg1 0.00033 0.00121 0.00080

Mn2 moved by 0.00738 -0.01306 -0.00001; energy -62332.572204
O1 -0.00378 -0.00159 -0.00422
O2 -0.00364 0.00655 -0.00404
O3 0.00064 0.00105 0.00070
O4 -0.00029 0.00017 0.00006
O5 -0.00470 -0.00183 -0.00156
O6 0.00268 0.00246 0.00335
O7 -0.00269 -0.07584 0.02477
O8 -0.00024 -0.00182 -0.00260
O9 0.00034 -0.00030 0.00302
O10 -0.00369 0.00858 0.00243
O11 0.00252 -0.00178 -0.00055
O12 -0.00666 0.00353 -0.00336
O13 0.00204 -0.00208 -0.00150
O14 0.00161 -0.00073 -0.00070
O15 0.00197 -0.00329 0.00297
O16 0.07206 -0.04240 -0.02786
O17 -0.00169 0.00415 -0.00031
O18 -0.00059 0.00013 0.00269
O19 -0.00012 -0.00054 0.00117
O20 0.00313 0.00360 0.00568
Al1 -0.00210 -0.00227 0.00095
Al2 0.01938 -0.03399 0.00211
Al3 0.01653 -0.03438 -0.00405
Al4 -0.00133 0.00839 0.00226
Al5 0.00101 -0.00031 0.00020
Al6 -0.01703 -0.01410 0.01194
Ca1 0.00084 0.00248 -0.00190
Ca2 -0.00255 -0.00103 0.00213
Mn1 0.00511 -0.00762 -0.00227
Mn2 -0.09386 0.17257 0.00094
Fe1 0.01642 0.01187 -0.00536
Fe2 -0.00103 0.00017 -0.00221
Fe3 -0.00100 -0.00021 -0.00045
Fe4 -0.00052 -0.00004 -0.00841
Fe5 0.00104 -0.00108 0.00341
Hg1 0.00024 0.00152 0.00060

Mn2 moved by -0.00006 -0.00280 0.01474; energy -62332.572296
O1 -0.00349 0.00071 -0.00642
O2 -0.00014 0.00168 -0.00723
O3 -0.00163 -0.00056 -0.00635
O4 0.00240 -0.00152 -0.00658
O5 -0.00092 0.00045 0.00862
O6 -0.00047 -0.00438 -0.00793
O7 0.00004 -0.05240 0.02685
O8 -0.00078 -0.00252 -0.01115
O9 0.00042 -0.00033 -0.00454
O10 -0.00149 0.00170 0.01002
O11 0.00399 0.00219 -0.00539
O12 0.02120 0.01706 0.01887
O13 0.00201 -0.00082 -0.01043
O14 0.00196 -0.00116 -0.00792
O15 0.00183 -0.00229 0.09175
O16 -0.02406 0.01926 0.01925
O17 0.00034 -0.00088 0.01145
O18 -0.00106 0.00081 -0.00411
O19 0.00003 0.00266 -0.00633
O20 0.00207 0.00033 0.01011
Al1 -0.00215 -0.00318 0.01028
Al2 0.00229 -0.00628 0.00418
Al3 -0.00055 -0.00949 -0.04313
Al4 0.00139 0.00309 0.02608
Al5 0.00164 -0.00057 0.00834
Al6 -0.00090 -0.00587 0.00474
Ca1 0.00077 0.00207 0.00828
Ca2 -0.00266 0.00032 0.01347
Mn1 -0.00062 -0.00016 -0.01910
Mn2 0.00214 0.03397 -0.17919
Fe1 -0.00141 0.00527 0.00309
Fe2 -0.01349 -0.00734 0.01293
Fe3 -0.00118 -0.00009 0.00901
Fe4 -0.00028 0.01504 0.01118
Fe5 0.01266 -0.00781 0.01339
Hg1 0.00017 0.00109 0.00393

Mn2 moved by 0.00006 0.00280 -0.01474; energy -62332.572259
O1 0.00453 -0.00050 0.00646
O2 -0.00036 -0.00378 0.00118
O3 0.00312 0.00227 0.00754
O4 -0.00343 0.00190 0.00755
O5 0.00015 -0.00213 -0.00449
O6 -0.00028 0.00395 0.00391
O7 0.00072 0.05131 -0.02954
O8 0.00025 -0.00108 0.00544
O9 0.00015 -0.00030 0.00994
O10 0.00273 0.00012 -0.00595
O11 -0.00407 0.00093 0.00748
O12 -0.02364 -0.01496 -0.02044
O13 0.00176 -0.00168 0.00582
O14 0.00113 -0.00018 0.00594
O15 -0.00076 0.00086 -0.09843
O16 0.02483 -0.01578 -0.02149
O17 0.00036 -0.00092 -0.00945
O18 -0.00008 -0.00044 0.00902
O19 -0.00001 -0.00339 0.00742
O20 -0.00161 -0.00014 -0.00600
Al1 -0.00197 -0.00155 -0.00768
Al2 -0.00130 0.00292 -0.00382
Al3 -0.00058 0.00522 0.03543
Al4 0.00142 0.00100 -0.02103
Al5 0.00070 -0.00056 -0.00736
Al6 0.00272 0.00378 -0.00257
Ca1 0.00084 0.00295 -0.01162
Ca2 -0.00317 -0.00012 -0.00728
Mn1 -0.00020 0.00144 0.01587
Mn2 -0.00168 -0.03122 0.18888
Fe1 -0.00093 -0.00250 0.00210
Fe2 0.01161 0.00833 -0.01794
Fe3 -0.00087 -0.00025 -0.00924
Fe4 -0.00070 -0.01432 -0.01547
Fe5 -0.01171 0.00721 -0.01762
Hg1 0.00039 0.00164 -0.00253

Fe1 moved by 0.01500 -0.00002 -0.00002; energy -62332.572153
O1 0.02464 0.00673 -0.00962
O2 0.01472 -0.00106 -0.00318
O3 0.00087 0.00100 0.00039
O4 -0.00040 0.00002 0.00068
O5 0.00438 -0.00085 0.00205
O6 -0.01149 -0.00026 -0.00199
O7 0.00133 0.00029 -0.00114
O8 -0.00027 -0.00186 -0.00279
O9 0.00054 -0.00032 0.00269
O10 0.00140 -0.00155 0.00716
O11 0.02910 -0.00847 0.01454
O12 0.02465 -0.00269 0.00357
O13 -0.00485 -0.00127 -0.00230
O14 0.00181 -0.00068 -0.00205
O15 -0.00077 -0.00063 0.00113
O16 0.02721 0.00657 -0.00634
O17 0.01646 -0.00028 0.00147
O18 -0.00047 0.00025 0.00327
O19 -0.00015 -0.00039 0.00053
O20 0.00110 0.00265 -0.00308
Al1 -0.00093 -0.00221 0.00150
Al2 0.01033 0.06582 0.02407
Al3 -0.03530 -0.00197 -0.00444
Al4 0.07117 0.00182 0.00298
Al5 0.00137 -0.00059 0.00053
Al6 0.00946 -0.06918 -0.02281
Ca1 0.00104 0.00254 -0.00171
Ca2 -0.01387 0.00003 0.00285
Mn1 -0.00045 0.00074 -0.00143
Mn2 0.03591 0.00021 -0.00064
Fe1 -0.20239 0.00395 -0.00021
Fe2 -0.00092 0.00172 -0.00078
Fe3 -0.00158 -0.00010 -0.00004
Fe4 -0.00255 0.00038 -0.00204
Fe5 0.00054 -0.00150 -0.00336
Hg1 -0.00156 0.00116 0.00058

Fe1 moved by -0.01500 0.00002 0.00002; energy -62332.572189
O1 -0.02593 -0.00825 0.01161
O2 -0.01522 -0.00196 -0.00347
O3 0.00062 0.00071 0.00080
O4 -0.00063 0.00036 0.00026
O5 -0.00516 -0.00080 0.00217
O6 0.01074 -0.00038 -0.00207
O7 -0.00056 0.00048 -0.00143
O8 -0.00025 -0.00175 -0.00291
O9 0.00003 -0.00032 0.00276
O10 -0.00022 0.00338 -0.00306
O11 -0.02676 0.00977 -0.01039
O12 -0.02807 0.00622 -0.00623
O13 0.00862 -0.00120 -0.00238
O14 0.00128 -0.00066 0.00007
O15 0.00201 -0.00063 0.00108
O16 -0.02532 -0.00168 0.00302
O17 -0.01575 -0.00083 0.00099
O18 -0.00068 0.00012 0.00164
O19 0.00017 -0.00035 0.00055
O20 -0.00057 -0.00247 0.00722
Al1 -0.00320 -0.00254 0.00110
Al2 -0.00940 -0.06903 -0.02358
Al3 0.03416 -0.00242 -0.00349
Al4 -0.06835 0.00205 0.00251
Al5 0.00097 -0.00053 0.00043
Al6 -0.00758 0.06724 0.02510
Ca1 0.00057 0.00248 -0.00166
Ca2 0.00804 0.00022 0.00337
Mn1 -0.00037 0.00051 -0.00183
Mn2 -0.03568 0.00030 -0.00040
Fe1 0.19989 0.00010 0.00444
Fe2 -0.00107 -0.00077 -0.00398
Fe3 -0.00047 -0.00023 -0.00022
Fe4 0.00158 0.00041 -0.00208
Fe5 0.00049 0.00089 -0.00063
Hg1 0.00214 0.00156 0.00071

Fe1 moved by -0.00738 0.01306 0.00001; energy -62332.571335
O1 -0.00770 0.01336 0.00191
O2 -0.00694 0.06630 0.02411
O3 0.00085 0.00081 0.00038
O4 -0.00079 0.00046 0.00011
O5 -0.00278 0.00318 0.00429
O6 0.00526 -0.01203 -0.00010
O7 -0.00028 -0.01351 -0.00009
O8 -0.00103 -0.00146 -0.00238
O9 0.00020 -0.00025 0.00210
O10 -0.00226 -0.00097 -0.00112
O11 -0.01762 0.02291 -0.00821
O12 -0.01811 0.01916 -0.00841
O13 0.00516 0.00361 0.00512
O14 0.00086 -0.00019 0.00181
O15 0.00141 0.00003 0.00446
O16 -0.01002 0.01443 -0.00247
O17 -0.00759 0.03902 0.01738
O18 0.00052 0.00084 0.00372
O19 0.00012 -0.00067 0.00027
O20 0.00239 -0.00435 0.00399
Al1 -0.00233 -0.00199 -0.00310
Al2 0.05810 0.04750 -0.02300
Al3 0.01680 0.01401 -0.02821
Al4 -0.03283 -0.02093 0.00112
Al5 0.00097 -0.00066 0.00104
Al6 -0.06618 0.11713 0.00159
Ca1 0.00083 0.00355 -0.00071
Ca2 0.00234 0.00709 -0.00712
Mn1 -0.00026 0.00104 0.01695
Mn2 -0.01755 -0.01020 0.00113
Fe1 0.09841 -0.30546 -0.01119
Fe2 0.00010 0.00125 -0.00341
Fe3 -0.00067 -0.00141 -0.00015
Fe4 0.00051 -0.00173 -0.00122
Fe5 -0.00068 0.00168 -0.00147
Hg1 0.00085 -0.00152 0.01089

Fe1 moved by 0.00738 -0.01306 -0.00001; energy -62332.571286
O1 0.00914 -0.01311 -0.00214
O2 0.00686 -0.06258 -0.02702
O3 0.00064 0.00090 0.00081
O4 -0.00023 -0.00008 0.00083
O5 0.00197 -0.00486 -0.00008
O6 -0.00583 0.01176 -0.00403
O7 0.00090 0.01414 -0.00239
O8 0.00050 -0.00215 -0.00332
O9 0.00037 -0.00038 0.00335
O10 0.00347 0.00284 0.00524
O11 0.02048 -0.02181 0.01259
O12 0.01387 -0.01506 0.00505
O13 -0.00144 -0.00606 -0.00973
O14 0.00223 -0.00115 -0.00377
O15 -0.00017 -0.00129 -0.00228
O16 0.01017 -0.01092 0.00102
O17 0.00804 -0.04521 -0.01823
O18 -0.00166 -0.00047 0.00122
O19 -0.00010 -0.00007 0.00081
O20 -0.00189 0.00456 0.00016
Al1 -0.00179 -0.00276 0.00566
Al2 -0.05713 -0.05064 0.02358
Al3 -0.01776 -0.01840 0.02010
Al4 0.03592 0.02477 0.00371
Al5 0.00136 -0.00047 -0.00008
Al6 0.06797 -0.11901 0.00064
Ca1 0.00078 0.00149 -0.00265
Ca2 -0.00825 -0.00683 0.01334
Mn1 -0.00058 0.00019 -0.02032
Mn2 0.01775 0.01072 -0.00189
Fe1 -0.10203 0.30674 0.01625
Fe2 -0.00210 -0.00031 -0.00135
Fe3 -0.00138 0.00107 -0.00012
Fe4 -0.00148 0.00254 -0.00291
Fe5 0.00173 -0.00230 -0.00252
Hg1 -0.00027 0.00421 -0.00951

Fe1 moved by -0.00006 -0.00280 0.01474; energy -62332.572054
O1 -0.01931 -0.01166 0.04077
O2 -0.00011 0.02842 0.03846
O3 -0.00061 -0.00010 -0.00882
O4 0.00071 -0.00086 -0.00894
O5 -0.00032 -0.00024 -0.01143
O6 -0.00020 -0.00293 0.02495
O7 0.00036 0.00771 0.02457
O8 -0.00107 -0.00280 -0.01486
O9 0.00040 -0.00011 -0.00973
O10 -0.00055 0.00255 -0.00491
O11 0.02161 -0.01154 0.04302
O12 0.01132 -0.00821 0.04183
O13 0.00199 -0.00450 -0.01049
O14 0.00309 -0.00223 -0.01154
O15 0.00049 -0.00138 -0.00723
O16 -0.01181 -0.00707 0.04124
O17 0.00052 0.02470 0.04808
O18 -0.00178 0.00051 -0.00742
O19 0.00000 0.00180 -0.00885
O20 0.00140 0.00171 -0.00487
Al1 -0.00205 -0.00325 0.01459
Al2 0.00638 -0.03133 -0.07218
Al3 -0.00089 -0.03502 0.03278
Al4 0.00142 0.02362 0.00133
Al5 0.00193 -0.00060 0.01414
Al6 -0.00515 -0.03060 -0.07162
Ca1 0.00085 0.00192 0.01398
Ca2 -0.00278 -0.00959 0.01885
Mn1 -0.00022 0.00742 0.01206
Mn2 0.00021 0.01172 0.00165
Fe1 -0.00328 0.04951 -0.21331
Fe2 0.00091 -0.00035 0.01003
Fe3 -0.00136 0.00007 0.01395
Fe4 -0.00055 0.00033 0.00853
Fe5 -0.00121 -0.00132 0.01073
Hg1 -0.00028 0.00374 0.01069

Fe1 moved by 0.00006 0.00280 -0.01474; energy -62332.571968
O1 0.01856 0.01067 -0.03965
O2 -0.00038 -0.03032 -0.04513
O3 0.00210 0.00182 0.01002
O4 -0.00173 0.00125 0.00989
O5 -0.00047 -0.00142 0.01573
O6 -0.00055 0.00256 -0.02903
O7 0.00041 -0.00705 -0.02728
O8 0.00054 -0.00080 0.00918
O9 0.00017 -0.00054 0.01517
O10 0.00175 -0.00073 0.00900
O11 -0.01985 0.01343 -0.03985
O12 -0.01541 0.01212 -0.04484
O13 0.00178 0.00203 0.00597
O14 0.00002 0.00086 0.00958
O15 0.00075 0.00014 0.00942
O16 0.01429 0.01228 -0.04486
O17 0.00016 -0.02710 -0.04597
O18 0.00064 -0.00016 0.01235
O19 0.00002 -0.00255 0.00993
O20 -0.00090 -0.00154 0.00900
Al1 -0.00207 -0.00146 -0.01205
Al2 -0.00537 0.02819 0.07294
Al3 -0.00023 0.03147 -0.04131
Al4 0.00139 -0.01965 0.00317
Al5 0.00041 -0.00053 -0.01319
Al6 0.00696 0.02873 0.07420
Ca1 0.00076 0.00310 -0.01733
Ca2 -0.00306 0.00964 -0.01264
Mn1 -0.00060 -0.00635 -0.01539
Mn2 0.00002 -0.01132 -0.00225
Fe1 0.00090 -0.04787 0.22098
Fe2 -0.00294 0.00132 -0.01481
Fe3 -0.00069 -0.00040 -0.01422
Fe4 -0.00042 0.00048 -0.01265
Fe5 0.00228 0.00071 -0.01475
Hg1 0.00084 -0.00099 -0.00929

Fe2 moved by 0.01500 -0.00002 -0.00002; energy -62332.571452
O1 0.00099 -0.00004 -0.00046
O2 -0.00025 -0.00152 -0.00318
O3 -0.00440 0.00190 0.00035
O4 0.01295 -0.00264 -0.00204
O5 0.03114 -0.01802 0.03129
O6 -0.00037 0.00030 -0.00306
O7 0.00032 -0.00238 0.00041
O8 -0.00184 0.00247 -0.00856
O9 0.01652 0.00293 -0.01205
O10 -0.00612 -0.00402 0.00444
O11 -0.00050 0.00144 0.00062
O12 0.00304 0.00066 -0.00344
O13 0.00191 -0.00155 -0.00335
O14 -0.00150 -0.00033 -0.00078
O15 0.04002 0.01353 -0.03114
O16 -0.00390 0.00121 -0.00339
O17 0.00060 -0.00038 -0.00272
O18 0.00352 0.00063 0.00205
O19 0.02423 -0.01246 0.02102
O20 0.01245 0.00080 0.00815
Al1 -0.00214 -0.00084 0.00555
Al2 -0.00131 -0.00143 0.00070
Al3 0.00423 0.01904 0.01979
Al4 0.00142 0.00191 0.00264
Al5 0.00209 -0.03218 0.00302
Al6 0.00271 -0.00073 0.00174
Ca1 0.00044 0.01082 0.00875
Ca2 -0.00299 -0.00010 0.00367
Mn1 -0.00003 -0.01756 -0.00104
Mn2 0.00063 0.00045 -0.01314
Fe1 -0.00109 0.00263 0.00496
Fe2 -0.29585 -0.03735 -0.02601
Fe3 0.00057 -0.00267 -0.01374
Fe4 0.01080 0.07395 0.01748
Fe5 0.15154 0.00041 -0.00920
Hg1 0.00022 0.00113 0.00071

Fe2 moved by -0.01500 0.00002 0.00002; energy -62332.571474
O1 0.00011 0.00024 0.00046
O2 -0.00025 -0.00061 -0.00299
O3 0.00589 -0.00009 0.00089
O4 -0.01417 0.00363 0.00340
O5 -0.02887 0.01467 -0.02406
O6 -0.00038 -0.00068 -0.00101
O7 0.00048 0.00309 -0.00299
O8 0.00138 -0.00609 0.00278
O9 -0.01378 -0.00225 0.01545
O10 0.00739 0.00571 -0.00032
O11 0.00035 0.00168 0.00142
O12 -0.00502 0.00154 0.00233
O13 0.00186 -0.00096 -0.00126
O14 0.00458 -0.00102 -0.00121
O15 -0.04261 -0.01735 0.03662
O16 0.00430 0.00238 0.00165
O17 0.00008 -0.00143 0.00462
O18 -0.00464 -0.00025 0.00288
O19 -0.02682 0.01341 -0.02248
O20 -0.01209 -0.00106 -0.00429
Al1 -0.00200 -0.00388 -0.00294
Al2 0.00229 -0.00179 -0.00011
Al3 -0.00557 -0.02310 -0.02761
Al4 0.00140 0.00217 0.00213
Al5 -0.00005 0.03116 -0.00208
Al6 -0.00087 -0.00123 0.00065
Ca1 0.00129 -0.00583 -0.01202
Ca2 -0.00284 0.00030 0.00251
Mn1 -0.00065 0.01878 -0.00239
Mn2 -0.00039 -0.00008 0.01233
Fe1 -0.00125 0.00002 0.00057
Fe2 0.29537 0.03915 0.01953
Fe3 -0.00262 0.00235 0.01349
Fe4 -0.01177 -0.07314 -0.02168
Fe5 -0.15045 -0.00103 0.00505
Hg1 0.00034 0.00159 0.00069

Fe2 moved by -0.00738 0.01306 0.00001; energy -62332.571887
O1 0.00034 -0.00008 -0.00037
O2 -0.00045 -0.00056 -0.00320
O3 0.00401 -0.00618 0.00041
O4 -0.01577 0.04496 0.02982
O5 -0.02314 0.02652 -0.01862
O6 -0.00018 -0.00007 -0.00151
O7 -0.00214 -0.00011 -0.00556
O8 0.00447 -0.00899 -0.00668
O9 -0.00631 0.01105 0.00263
O10 -0.00081 0.00243 0.00297
O11 0.00002 0.00138 0.00095
O12 -0.00324 0.00559 -0.00061
O13 0.00191 -0.00146 -0.00260
O14 0.00175 -0.00020 0.00016
O15 -0.00566 0.01316 0.00044
O16 0.00180 0.00367 0.00370
O17 0.00103 -0.00188 0.00079
O18 -0.00146 0.00077 0.00374
O19 -0.02079 0.02611 -0.02443
O20 -0.01191 0.03541 0.02681
Al1 -0.00214 -0.00058 -0.00078
Al2 0.00149 -0.00345 0.00036
Al3 0.01532 -0.03016 -0.00387
Al4 0.00126 0.00243 0.00238
Al5 -0.02723 0.04803 0.00189
Al6 -0.00003 -0.00176 0.00264
Ca1 0.00812 -0.00753 0.00365
Ca2 -0.00290 -0.00016 0.00286
Mn1 -0.01644 0.02901 -0.00246
Mn2 0.00015 0.00050 -0.00105
Fe1 -0.00012 0.00209 0.00121
Fe2 0.11068 -0.21276 -0.01115
Fe3 -0.00167 -0.00094 0.00008
Fe4 0.06494 0.05244 -0.03075
Fe5 -0.07518 -0.02996 0.02551
Hg1 0.00031 0.00132 0.00066

Fe2 moved by 0.00738 -0.01306 -0.00001; energy -62332.571853
O1 0.00077 0.00029 0.00038
O2 -0.00005 -0.00159 -0.00294
O3 -0.00270 0.00778 0.00080
O4 0.01452 -0.04924 -0.03203
O5 0.02475 -0.02905 0.02508
O6 -0.00057 -0.00030 -0.00256
O7 0.00292 0.00077 0.00299
O8 -0.00497 0.00544 0.00101
O9 0.00659 -0.01185 0.00305
O10 0.00205 -0.00058 0.00115
O11 -0.00017 0.00174 0.00111
O12 0.00127 -0.00333 -0.00051
O13 0.00186 -0.00103 -0.00199
O14 0.00136 -0.00115 -0.00215
O15 0.00752 -0.01408 0.00129
O16 -0.00143 -0.00007 -0.00541
O17 -0.00034 0.00006 0.00108
O18 0.00029 -0.00040 0.00118
O19 0.01807 -0.02544 0.02299
O20 0.01292 -0.03254 -0.02026
Al1 -0.00198 -0.00417 0.00336
Al2 -0.00053 0.00022 0.00022
Al3 -0.01652 0.02588 -0.00407
Al4 0.00156 0.00164 0.00236
Al5 0.02945 -0.04927 -0.00155
Al6 0.00188 -0.00020 -0.00025
Ca1 -0.00647 0.01261 -0.00696
Ca2 -0.00294 0.00036 0.00330
Mn1 0.01572 -0.02775 -0.00064
Mn2 0.00008 -0.00010 0.00014
Fe1 -0.00221 0.00059 0.00430
Fe2 -0.11281 0.21508 0.00784
Fe3 -0.00039 0.00063 -0.00019
Fe4 -0.06597 -0.05165 0.02667
Fe5 0.07625 0.02933 -0.02953
Hg1 0.00025 0.00141 0.00075

Fe2 moved by -0.00006 -0.00280 0.01474; energy -62332.571866
O1 0.00165 -0.00003 -0.00705
O2 -0.00062 -0.00155 -0.01364
O3 0.00600 0.00582 0.01921
O4 -0.01014 0.01971 0.03929
O5 0.02231 -0.02007 0.05604
O6 -0.00008 0.00047 -0.00924
O7 -0.00057 0.00122 -0.00666
O8 0.00055 -0.00011 -0.00946
O9 -0.00911 -0.00902 0.04857
O10 -0.00325 -0.00201 0.01894
O11 -0.00135 0.00136 -0.00579
O12 -0.00188 0.00033 -0.01209
O13 0.00187 -0.00078 -0.01012
O14 0.00185 -0.00116 -0.00810
O15 -0.03219 -0.02287 0.05799
O16 0.00001 0.00024 -0.00777
O17 0.00072 -0.00097 -0.00586
O18 -0.00070 0.00102 -0.00592
O19 0.01560 -0.02402 0.04866
O20 -0.00122 0.01985 0.04927
Al1 -0.00122 -0.00461 0.01081
Al2 0.00029 -0.00164 0.00881
Al3 0.01979 0.01537 0.02364
Al4 0.00131 0.00321 0.01251
Al5 -0.00557 -0.01707 0.00495
Al6 0.00106 0.00046 0.01102
Ca1 0.00846 0.01125 0.01704
Ca2 -0.00283 0.00059 0.01302
Mn1 -0.00366 -0.00761 0.00350
Mn2 -0.00584 -0.00337 0.01590
Fe1 0.00021 0.00073 0.01522
Fe2 -0.01537 0.02685 -0.23867
Fe3 -0.00565 -0.00096 0.01610
Fe4 0.01211 -0.02483 -0.07068
Fe5 0.00738 0.03342 -0.08407
Hg1 0.00013 0.00079 0.00467

Fe2 moved by 0.00006 0.00280 -0.01474; energy -62332.571942
O1 -0.00054 0.00024 0.00707
O2 0.00011 -0.00060 0.00750
O3 -0.00451 -0.00416 -0.01813
O4 0.00908 -0.01990 -0.03836
O5 -0.02020 0.01716 -0.04979
O6 -0.00067 -0.00086 0.00518
O7 0.00134 -0.00053 0.00413
O8 -0.00105 -0.00351 0.00367
O9 0.01163 0.00944 -0.04464
O10 0.00446 0.00380 -0.01473
O11 0.00120 0.00176 0.00786
O12 -0.00011 0.00190 0.01094
O13 0.00191 -0.00173 0.00553
O14 0.00123 -0.00018 0.00613
O15 0.03077 0.02017 -0.05451
O16 0.00038 0.00333 0.00609
O17 -0.00002 -0.00085 0.00781
O18 -0.00043 -0.00065 0.01088
O19 -0.01811 0.02466 -0.04934
O20 0.00182 -0.01828 -0.04449
Al1 -0.00294 -0.00008 -0.00822
Al2 0.00069 -0.00159 -0.00826
Al3 -0.02049 -0.01927 -0.03138
Al4 0.00150 0.00086 -0.00777
Al5 0.00770 0.01616 -0.00383
Al6 0.00076 -0.00238 -0.00864
Ca1 -0.00699 -0.00644 -0.02052
Ca2 -0.00300 -0.00039 -0.00686
Mn1 0.00295 0.00879 -0.00705
Mn2 0.00589 0.00368 -0.01665
Fe1 -0.00251 0.00190 -0.00972
Fe2 0.01338 -0.02664 0.23310
Fe3 0.00375 0.00066 -0.01642
Fe4 -0.01307 0.02568 0.06656
Fe5 -0.00628 -0.03409 0.08014
Hg1 0.00044 0.00193 -0.00327

Fe3 moved by 0.01500 -0.00002 -0.00002; energy -62332.571952
O1 0.00069 0.00014 -0.00054
O2 -0.00033 -0.00114 -0.00300
O3 -0.00032 0.00365 -0.00127
O4 -0.00046 -0.00170 0.00050
O5 -0.00085 -0.00101 0.00241
O6 -0.00033 -0.00007 -0.00187
O7 0.00024 0.00034 -0.00109
O8 -0.00983 -0.00709 -0.00277
O9 0.00486 0.00054 -0.00343
O10 0.00079 0.00128 0.00314
O11 -0.00002 0.00142 0.00216
O12 -0.00098 0.00117 -0.00040
O13 -0.00477 -0.00018 -0.00292
O14 0.08061 -0.02063 -0.06589
O15 0.00090 -0.00053 0.00108
O16 0.00019 0.00173 -0.00060
O17 0.00052 -0.00089 0.00119
O18 0.09177 0.00509 0.05921
O19 -0.00767 -0.00027 0.00010
O20 0.00003 -0.00007 0.00152
Al1 0.04912 -0.00114 -0.00218
Al2 0.00044 -0.00137 0.00022
Al3 -0.00033 -0.00213 -0.00434
Al4 0.00253 0.00215 0.00242
Al5 0.00806 -0.00064 0.00280
Al6 0.00094 -0.00131 0.00071
Ca1 0.02767 0.01091 -0.00380
Ca2 -0.01436 0.00054 0.00282
Mn1 -0.00066 0.00063 -0.00182
Mn2 0.00016 0.00019 -0.00057
Fe1 -0.00172 0.00143 0.00238
Fe2 0.00072 0.00066 -0.00714
Fe3 -0.22876 0.00856 0.01982
Fe4 0.00033 -0.00086 -0.00242
Fe5 -0.00021 0.00009 0.00310
Hg1 0.00108 0.00051 0.00051

Fe3 moved by -0.01500 0.00002 0.00002; energy -62332.571968
O1 0.00041 0.00006 0.00059
O2 -0.00017 -0.00101 -0.00311
O3 0.00183 -0.00198 0.00241
O4 -0.00056 0.00204 0.00034
O5 0.00007 -0.00067 0.00182
O6 -0.00042 -0.00032 -0.00215
O7 0.00053 0.00034 -0.00146
O8 0.00926 0.00332 -0.00302
O9 -0.00412 -0.00114 0.00802
O10 0.00046 0.00056 0.00101
O11 -0.00012 0.00170 -0.00006
O12 -0.00100 0.00109 -0.00065
O13 0.00854 -0.00231 -0.00157
O14 -0.07269 0.01752 0.05845
O15 0.00035 -0.00069 0.00107
O16 0.00019 0.00185 -0.00109
O17 0.00018 -0.00092 0.00077
O18 -0.10094 -0.00557 -0.06050
O19 0.00771 -0.00045 0.00073
O20 0.00042 0.00025 0.00268
Al1 -0.05316 -0.00343 0.00415
Al2 0.00053 -0.00186 0.00032
Al3 -0.00080 -0.00212 -0.00367
Al4 0.00029 0.00190 0.00226
Al5 -0.00567 -0.00026 -0.00156
Al6 0.00089 -0.00065 0.00162
Ca1 -0.02617 -0.00628 0.00057
Ca2 0.00854 -0.00028 0.00335
Mn1 -0.00016 0.00060 -0.00159
Mn2 0.00007 0.00020 -0.00022
Fe1 -0.00062 0.00123 0.00307
Fe2 -0.00250 0.00031 0.00238
Fe3 0.22971 -0.00607 -0.00689
Fe4 -0.00131 0.00150 -0.00177
Fe5 0.00100 -0.00069 -0.00714
Hg1 -0.00051 0.00223 0.00089

Fe3 moved by -0.00738 0.01306 0.00001; energy -62332.572901
O1 0.00056 0.00014 -0.00033
O2 -0.00024 -0.00110 -0.00059
O3 0.00369 -0.00422 0.00485
O4 -0.00197 -0.00056 0.00259
O5 -0.00016 -0.00005 0.00104
O6 -0.00039 -0.00031 -0.00317
O7 0.00046 0.00008 -0.00118
O8 -0.00256 -0.00716 -0.00041
O9 -0.00147 0.00931 0.01189
O10 0.00052 0.00020 0.00172
O11 -0.00022 0.00171 -0.00030
O12 -0.00077 0.00116 -0.00051
O13 0.00573 -0.00015 -0.00449
O14 -0.05256 0.02524 0.04175
O15 0.00062 0.00024 0.00128
O16 -0.00005 0.00188 -0.00089
O17 0.00025 -0.00076 0.00061
O18 -0.03629 0.00817 -0.02077
O19 0.00389 0.00017 0.00234
O20 0.00039 -0.00043 0.00264
Al1 -0.02716 -0.00613 0.00057
Al2 0.00143 -0.00137 0.00044
Al3 -0.00069 -0.00191 -0.00386
Al4 0.00073 0.00226 0.00384
Al5 -0.00082 0.00829 -0.00287
Al6 -0.00001 -0.00039 0.00158
Ca1 -0.00914 0.01790 -0.00128
Ca2 0.00378 -0.00014 0.01339
Mn1 -0.00027 0.00044 -0.00182
Mn2 0.00009 0.00023 -0.00023
Fe1 -0.00084 0.00005 0.00288
Fe2 -0.00393 -0.00159 -0.00118
Fe3 0.11687 -0.05315 -0.04362
Fe4 -0.00159 0.00426 0.00013
Fe5 0.00263 -0.00335 -0.00688
Hg1 -0.00045 0.00103 0.00087

Fe3 moved by 0.00738 -0.01306 -0.00001; energy -62332.572883
O1 0.00054 0.00006 0.00034
O2 -0.00026 -0.00104 -0.00540
O3 -0.00226 0.00593 -0.00382
O4 0.00099 0.00092 -0.00174
O5 -0.00061 -0.00164 0.00319
O6 -0.00036 -0.00008 -0.00089
O7 0.00031 0.00059 -0.00137
O8 0.00183 0.00375 -0.00531
O9 0.00215 -0.01017 -0.00702
O10 0.00071 0.00165 0.00243
O11 0.00007 0.00141 0.00236
O12 -0.00121 0.00110 -0.00055
O13 -0.00198 -0.00225 -0.00010
O14 0.05841 -0.02665 -0.04650
O15 0.00061 -0.00150 0.00087
O16 0.00042 0.00170 -0.00080
O17 0.00045 -0.00105 0.00133
O18 0.03446 -0.00843 0.02508
O19 -0.00386 -0.00088 -0.00129
O20 0.00009 0.00064 0.00155
Al1 0.02301 0.00103 0.00186
Al2 -0.00042 -0.00184 0.00010
Al3 -0.00044 -0.00235 -0.00415
Al4 0.00208 0.00181 0.00091
Al5 0.00307 -0.00959 0.00409
Al6 0.00181 -0.00155 0.00076
Ca1 0.01093 -0.01239 -0.00204
Ca2 -0.00964 0.00048 -0.00713
Mn1 -0.00055 0.00079 -0.00159
Mn2 0.00014 0.00016 -0.00056
Fe1 -0.00150 0.00256 0.00258
Fe2 0.00204 0.00262 -0.00365
Fe3 -0.12096 0.05334 0.04731
Fe4 0.00066 -0.00362 -0.00422
Fe5 -0.00170 0.00289 0.00284
Hg1 0.00101 0.00162 0.00056

Fe3 moved by -0.00006 -0.00280 0.01474; energy -62332.571657
O1 0.00164 0.00005 -0.00876
O2 -0.00030 -0.00183 -0.01488
O3 0.00038 0.00207 0.00768
O4 -0.00014 0.00129 0.00766
O5 -0.00011 0.00126 -0.00639
O6 -0.00036 0.00025 -0.01088
O7 0.00043 0.00140 -0.01041
O8 -0.00031 0.00638 0.01765
O9 -0.00629 0.01141 0.12593
O10 -0.00126 -0.00021 -0.00662
O11 -0.00126 0.00146 -0.00786
O12 -0.00198 0.00119 -0.01002
O13 0.00221 -0.00007 -0.00826
O14 -0.06435 0.01271 0.06575
O15 0.00033 -0.00064 -0.00463
O16 0.00118 0.00188 -0.01032
O17 0.00029 -0.00149 -0.00908
O18 0.06619 0.00248 0.05754
O19 -0.00065 -0.00140 0.00830
O20 0.00217 -0.00081 -0.00650
Al1 -0.00639 -0.02014 -0.00012
Al2 0.00093 -0.00202 0.01195
Al3 -0.00061 -0.00241 0.01200
Al4 0.00129 0.00344 0.01397
Al5 -0.00031 -0.00202 -0.02050
Al6 0.00051 -0.00134 0.01288
Ca1 -0.00171 0.00653 -0.03466
Ca2 -0.00158 0.00944 0.03029
Mn1 -0.00035 0.00040 0.00704
Mn2 0.00015 0.00056 0.00880
Fe1 -0.00107 0.00161 0.01686
Fe2 -0.01396 -0.00652 0.01279
Fe3 0.01119 -0.03342 -0.28228
Fe4 -0.00037 0.01441 0.01047
Fe5 0.01452 -0.00796 0.01637
Hg1 0.00001 0.00208 0.00825

Fe3 moved by 0.00006 0.00280 -0.01474; energy -62332.571707
O1 -0.00053 0.00015 0.00875
O2 -0.00020 -0.00031 0.00874
O3 0.00113 -0.00035 -0.00642
O4 -0.00090 -0.00090 -0.00666
O5 -0.00067 -0.00293 0.01055
O6 -0.00039 -0.00062 0.00679
O7 0.00034 -0.00072 0.00781
O8 -0.00018 -0.00985 -0.02326
O9 0.00618 -0.01032 -0.10910
O10 0.00247 0.00204 0.01073
O11 0.00110 0.00166 0.00989
O12 0.00000 0.00107 0.00891
O13 0.00156 -0.00239 0.00360
O14 0.07124 -0.01529 -0.06939
O15 0.00090 -0.00060 0.00683
O16 -0.00079 0.00170 0.00858
O17 0.00041 -0.00032 0.01097
O18 -0.07043 -0.00246 -0.05317
O19 0.00067 0.00065 -0.00712
O20 -0.00169 0.00100 0.01064
Al1 0.00232 0.01525 0.00285
Al2 0.00007 -0.00120 -0.01135
Al3 -0.00053 -0.00184 -0.01994
Al4 0.00152 0.00063 -0.00916
Al5 0.00262 0.00084 0.02122
Al6 0.00131 -0.00061 -0.01047
Ca1 0.00337 -0.00138 0.03114
Ca2 -0.00426 -0.00944 -0.02435
Mn1 -0.00046 0.00083 -0.01041
Mn2 0.00008 -0.00017 -0.00956
Fe1 -0.00127 0.00103 -0.01133
Fe2 0.01185 0.00744 -0.01732
Fe3 -0.01340 0.03307 0.27244
Fe4 -0.00061 -0.01356 -0.01444
Fe5 -0.01335 0.00731 -0.02009
Hg1 0.00055 0.00059 -0.00686

Fe4 moved by 0.01500 -0.00002 -0.00002; energy -62332.571906
O1 0.00064 0.00013 0.00036
O2 0.00013 -0.00107 -0.00298
O3 0.02575 -0.00030 0.01753
O4 0.04775 0.01106 -0.03055
O5 0.00189 -0.00137 0.00087
O6 -0.00075 -0.00022 -0.00197
O7 0.00522 0.00032 -0.00125
O8 -0.00758 -0.00047 0.00129
O9 0.01318 -0.00060 0.00332
O10 0.03965 -0.00927 0.02650
O11 0.00007 0.00157 0.00080
O12 -0.00017 -0.00166 0.00409
O13 0.00196 -0.00111 -0.00187
O14 0.00220 -0.00059 -0.00181
O15 0.01543 -0.00065 0.00044
O16 0.00090 0.00446 -0.00542
O17 -0.00104 -0.00087 0.00107
O18 -0.00073 0.00032 0.00281
O19 -0.00808 -0.00078 0.00096
O20 0.03695 0.00675 -0.02217
Al1 -0.00247 -0.00303 0.00111
Al2 0.00045 -0.00057 0.00156
Al3 -0.03246 -0.00157 -0.00393
Al4 0.00169 0.00200 0.00227
Al5 0.05757 -0.00151 -0.00284
Al6 0.00085 -0.00200 -0.00025
Ca1 -0.01204 0.00402 -0.00598
Ca2 -0.00284 0.00021 0.00306
Mn1 0.03227 0.00030 -0.00038
Mn2 0.00013 0.00017 -0.00028
Fe1 -0.00324 0.00132 0.00266
Fe2 0.01030 0.08199 0.02608
Fe3 -0.00021 -0.00101 -0.00013
Fe4 -0.23612 -0.01069 0.01220
Fe5 0.01257 -0.07669 -0.02785
Hg1 0.00028 0.00142 0.00074

Fe4 moved by -0.01500 0.00002 0.00002; energy -62332.571928
O1 0.00046 0.00007 -0.00035
O2 -0.00063 -0.00106 -0.00316
O3 -0.02654 0.00346 -0.01857
O4 -0.04502 -0.00824 0.02846
O5 -0.00268 -0.00033 0.00333
O6 0.00000 -0.00015 -0.00210
O7 -0.00445 0.00034 -0.00137
O8 0.00703 -0.00317 -0.00694
O9 -0.01259 0.00032 0.00240
O10 -0.03648 0.00936 -0.02003
O11 -0.00022 0.00155 0.00126
O12 -0.00178 0.00391 -0.00516
O13 0.00181 -0.00139 -0.00271
O14 0.00092 -0.00076 -0.00017
O15 -0.01415 -0.00132 0.00130
O16 -0.00053 -0.00088 0.00370
O17 0.00173 -0.00094 0.00078
O18 -0.00045 0.00004 0.00209
O19 0.00810 0.00027 0.00015
O20 -0.03853 -0.00838 0.02881
Al1 -0.00166 -0.00173 0.00145
Al2 0.00052 -0.00268 -0.00097
Al3 0.03132 -0.00262 -0.00400
Al4 0.00113 0.00208 0.00248
Al5 -0.05518 0.00053 0.00316
Al6 0.00099 0.00002 0.00264
Ca1 0.01362 0.00093 0.00273
Ca2 -0.00299 0.00000 0.00311
Mn1 -0.03306 0.00083 -0.00272
Mn2 0.00009 0.00021 -0.00063
Fe1 0.00090 0.00136 0.00285
Fe2 -0.01231 -0.08102 -0.03081
Fe3 -0.00185 0.00067 0.00001
Fe4 0.23374 0.01139 -0.01548
Fe5 -0.01152 0.07602 0.02383
Hg1 0.00029 0.00131 0.00066

Fe4 moved by -0.00738 0.01306 0.00001; energy -62332.571500
O1 0.00024 0.00040 0.00051
O2 -0.00045 -0.00115 -0.00288
O3 -0.01887 0.01512 -0.01653
O4 -0.00938 0.01054 0.00270
O5 -0.00141 -0.00922 -0.00008
O6 -0.00019 -0.00074 -0.00164
O7 -0.00198 0.00357 0.00155
O8 0.00447 0.00075 0.00245
O9 -0.00506 0.01390 0.01634
O10 -0.02951 0.02059 -0.02589
O11 0.00012 0.00186 0.00182
O12 -0.00345 -0.00033 -0.00249
O13 0.00175 -0.00087 -0.00138
O14 0.00368 -0.00139 -0.00143
O15 -0.00617 0.04676 0.03806
O16 0.00188 -0.00237 0.00167
O17 0.00105 -0.00001 0.00469
O18 -0.00378 -0.00087 0.00108
O19 0.00399 -0.00491 0.00044
O20 -0.00425 0.01163 -0.00475
Al1 -0.00141 -0.00498 -0.00063
Al2 0.00124 -0.00097 -0.00163
Al3 0.01491 0.01264 -0.02771
Al4 0.00126 0.00177 0.00219
Al5 -0.02705 -0.01595 -0.00098
Al6 0.00021 0.00069 0.00060
Ca1 0.00847 0.00608 -0.01411
Ca2 -0.00295 0.00045 0.00273
Mn1 -0.01629 -0.00830 -0.00247
Mn2 0.00023 0.00081 0.01263
Fe1 -0.00017 -0.00081 0.00233
Fe2 0.05756 0.04861 -0.02180
Fe3 -0.00244 0.00357 0.01293
Fe4 0.10491 -0.27531 0.01765
Fe5 -0.07145 0.12688 0.00341
Hg1 0.00032 0.00157 0.00067

Fe4 moved by 0.00738 -0.01306 -0.00001; energy -62332.571488
O1 0.00086 -0.00020 -0.00051
O2 -0.00005 -0.00099 -0.00329
O3 0.01797 -0.01212 0.01549
O4 0.00774 -0.01033 -0.00133
O5 0.00078 0.00757 0.00429
O6 -0.00056 0.00036 -0.00243
O7 0.00279 -0.00286 -0.00416
O8 -0.00496 -0.00443 -0.00821
O9 0.00556 -0.01717 -0.01302
O10 0.03381 -0.02068 0.03320
O11 -0.00027 0.00126 0.00022
O12 0.00145 0.00254 0.00141
O13 0.00202 -0.00163 -0.00322
O14 -0.00059 0.00006 -0.00055
O15 0.00770 -0.04325 -0.03247
O16 -0.00149 0.00593 -0.00341
O17 -0.00037 -0.00180 -0.00280
O18 0.00266 0.00125 0.00384
O19 -0.00409 0.00412 0.00069
O20 0.00509 -0.01110 0.00859
Al1 -0.00272 0.00027 0.00322
Al2 -0.00026 -0.00226 0.00222
Al3 -0.01631 -0.01681 0.01988
Al4 0.00156 0.00230 0.00258
Al5 0.02917 0.01503 0.00193
Al6 0.00161 -0.00265 0.00179
Ca1 -0.00678 -0.00117 0.01087
Ca2 -0.00289 -0.00025 0.00345
Mn1 0.01554 0.00942 -0.00097
Mn2 0.00002 -0.00041 -0.01343
Fe1 -0.00217 0.00345 0.00319
Fe2 -0.05951 -0.04765 0.01696
Fe3 0.00038 -0.00398 -0.01318
Fe4 -0.10638 0.27459 -0.02398
Fe5 0.07251 -0.12759 -0.00757
Hg1 0.00025 0.00116 0.00074

Fe4 moved by -0.00006 -0.00280 0.01474; energy -62332.571657
O1 0.00145 -0.00050 -0.00746
O2 -0.00020 -0.00049 -0.01402
O3 0.02108 -0.00300 0.04416
O4 -0.03283 -0.00682 0.04755
O5 0.00022 0.00667 0.01996
O6 -0.00038 0.00082 -0.00874
O7 0.00031 0.00073 -0.01331
O8 -0.00052 -0.00629 -0.01254
O9 0.00080 0.00906 0.04606
O10 0.02840 -0.01470 0.05954
O11 -0.00104 0.00097 -0.00642
O12 -0.00171 0.00336 -0.00690
O13 0.00205 -0.00112 -0.01045
O14 0.00162 -0.00073 -0.00748
O15 0.00059 0.02357 0.04657
O16 0.00093 0.00401 -0.00719
O17 0.00032 -0.00209 -0.00737
O18 -0.00060 0.00181 -0.00343
O19 -0.00040 -0.00625 0.01941
O20 -0.03104 -0.01611 0.06207
Al1 -0.00227 -0.00225 0.00974
Al2 0.00177 -0.00337 0.01089
Al3 -0.00030 -0.03382 0.03158
Al4 0.00143 0.00377 0.01256
Al5 0.00302 0.02003 0.00565
Al6 -0.00034 -0.00272 0.01181
Ca1 -0.00191 -0.01213 0.02674
Ca2 -0.00268 0.00025 0.01287
Mn1 -0.00039 0.01027 0.00363
Mn2 0.00024 0.00737 0.01146
Fe1 -0.00112 0.00275 0.01362
Fe2 0.00431 -0.04031 -0.07401
Fe3 -0.00111 0.00136 0.01001
Fe4 0.01587 0.09280 -0.25489
Fe5 -0.00564 -0.03768 -0.07631
Hg1 0.00014 0.00077 0.00469

Fe4 moved by 0.00006 0.00280 -0.01474; energy -62332.571729
O1 -0.00035 0.00070 0.00746
O2 -0.00029 -0.00162 0.00787
O3 -0.02190 0.00600 -0.04473
O4 0.03421 0.00845 -0.04775
O5 -0.00101 -0.00829 -0.01564
O6 -0.00037 -0.00120 0.00468
O7 0.00046 -0.00007 0.01063
O8 -0.00003 0.00268 0.00680
O9 -0.00023 -0.01051 -0.04102
O10 -0.02426 0.01455 -0.05308
O11 0.00090 0.00215 0.00847
O12 -0.00026 -0.00107 0.00584
O13 0.00173 -0.00138 0.00585
O14 0.00148 -0.00061 0.00549
O15 0.00066 -0.02412 -0.04434
O16 -0.00056 -0.00041 0.00550
O17 0.00038 0.00028 0.00929
O18 -0.00056 -0.00145 0.00833
O19 0.00043 0.00556 -0.01843
O20 0.02838 0.01421 -0.05548
Al1 -0.00186 -0.00249 -0.00714
Al2 -0.00074 0.00011 -0.01029
Al3 -0.00081 0.02879 -0.03894
Al4 0.00139 0.00030 -0.00780
Al5 -0.00070 -0.02116 -0.00457
Al6 0.00213 0.00073 -0.00941
Ca1 0.00360 0.01751 -0.03055
Ca2 -0.00316 -0.00005 -0.00669
Mn1 -0.00044 -0.00905 -0.00717
Mn2 -0.00001 -0.00681 -0.01231
Fe1 -0.00122 -0.00009 -0.00813
Fe2 -0.00635 0.04118 0.06917
Fe3 -0.00094 -0.00176 -0.01018
Fe4 -0.01679 -0.08998 0.24925
Fe5 0.00673 0.03701 0.07232
Hg1 0.00042 0.00196 -0.00329

Fe5 moved by 0.01500 -0.00002 -0.00002; energy -62332.571390
O1 0.00014 0.00024 0.00034
O2 -0.00026 -0.00061 -0.00310
O3 0.01469 0.00219 0.00218
O4 -0.00825 -0.00112 0.00070
O5 0.02192 0.01211 -0.01891
O6 -0.00037 -0.00069 -0.00109
O7 0.00028 0.00310 -0.00306
O8 0.00227 -0.00607 0.00243
O9 0.02835 -0.00971 0.02669
O10 0.01442 0.00191 -0.00222
O11 0.00036 0.00169 0.00141
O12 -0.00510 0.00173 0.00196
O13 0.00185 -0.00095 -0.00138
O14 0.00447 -0.00100 -0.00103
O15 0.04648 -0.01943 0.04152
O16 0.00419 0.00211 0.00170
O17 0.00063 -0.00141 0.00468
O18 -0.00525 -0.00020 0.00256
O19 0.02477 0.01219 -0.01957
O20 -0.00599 0.00498 -0.00043
Al1 -0.00191 -0.00391 -0.00293
Al2 0.00232 -0.00183 -0.00015
Al3 0.00326 -0.02240 -0.02589
Al4 0.00137 0.00218 0.00225
Al5 0.00146 0.03234 -0.00170
Al6 -0.00092 -0.00114 0.00087
Ca1 0.00338 -0.00565 -0.01137
Ca2 -0.00286 0.00029 0.00263
Mn1 0.00021 0.01790 -0.00218
Mn2 0.00084 0.00006 0.01196
Fe1 -0.00114 -0.00005 0.00071
Fe2 0.15002 -0.00122 0.00498
Fe3 -0.00161 0.00198 0.01446
Fe4 0.01154 -0.07561 -0.02260
Fe5 -0.30584 0.05443 -0.00713
Hg1 0.00035 0.00159 0.00074

Fe5 moved by -0.01500 0.00002 0.00002; energy -62332.571381
O1 0.00097 -0.00004 -0.00034
O2 -0.00024 -0.00152 -0.00306
O3 -0.01311 -0.00021 -0.00079
O4 0.00725 0.00165 0.00030
O5 -0.02540 -0.01518 0.02590
O6 -0.00038 0.00031 -0.00298
O7 0.00046 -0.00239 0.00049
O8 -0.00286 0.00244 -0.00813
O9 -0.03046 0.01096 -0.02391
O10 -0.01316 -0.00043 0.00610
O11 -0.00052 0.00143 0.00065
O12 0.00309 0.00053 -0.00305
O13 0.00193 -0.00155 -0.00321
O14 -0.00139 -0.00033 -0.00094
O15 -0.04165 0.01563 -0.03580
O16 -0.00379 0.00142 -0.00344
O17 0.00007 -0.00039 -0.00278
O18 0.00411 0.00057 0.00233
O19 -0.02202 -0.01120 0.01823
O20 0.00643 -0.00491 0.00458
Al1 -0.00221 -0.00082 0.00552
Al2 -0.00134 -0.00139 0.00073
Al3 -0.00420 0.01830 0.01802
Al4 0.00145 0.00189 0.00251
Al5 0.00119 -0.03335 0.00260
Al6 0.00276 -0.00082 0.00152
Ca1 -0.00186 0.01063 0.00801
Ca2 -0.00298 -0.00009 0.00355
Mn1 -0.00116 -0.01667 -0.00124
Mn2 -0.00061 0.00031 -0.01277
Fe1 -0.00119 0.00270 0.00481
Fe2 -0.15199 0.00219 -0.00964
Fe3 -0.00043 -0.00232 -0.01469
Fe4 -0.01256 0.07638 0.01844
Fe5 0.30565 -0.05486 0.00186
Hg1 0.00022 0.00114 0.00067

Fe5 moved by -0.00738 0.01306 0.00001; energy -62332.571469
O1 0.00084 -0.00019 -0.00033
O2 -0.00003 -0.00101 -0.00308
O3 -0.00084 0.01587 0.01069
O4 0.00181 -0.00679 0.00038
O5 -0.00628 0.01146 0.00631
O6 -0.00057 0.00037 -0.00236
O7 0.00288 -0.00285 -0.00372
O8 -0.00553 -0.00336 -0.00770
O9 -0.02484 0.02172 -0.02385
O10 0.00057 0.02858 0.02392
O11 -0.00026 0.00127 0.00036
O12 0.00147 0.00243 0.00155
O13 0.00202 -0.00163 -0.00305
O14 -0.00059 0.00016 -0.00054
O15 -0.03446 0.02816 -0.03627
O16 -0.00155 0.00569 -0.00341
O17 -0.00059 -0.00136 -0.00270
O18 0.00295 0.00137 0.00405
O19 -0.00574 0.01281 -0.00106
O20 0.00758 -0.00287 0.00427
Al1 -0.00268 0.00030 0.00325
Al2 -0.00035 -0.00216 0.00202
Al3 -0.01960 -0.00913 0.01799
Al4 0.00157 0.00224 0.00238
Al5 0.02960 0.01574 0.00149
Al6 0.00171 -0.00261 0.00149
Ca1 -0.00764 0.00127 0.00892
Ca2 -0.00289 -0.00025 0.00327
Mn1 0.01404 0.01009 -0.00113
Mn2 -0.00052 0.00078 -0.01304
Fe1 -0.00222 0.00340 0.00313
Fe2 -0.07460 -0.02794 0.01832
Fe3 -0.00041 -0.00416 -0.01459
Fe4 -0.07281 0.12747 -0.00827
Fe5 0.19780 -0.22602 0.01066
Hg1 0.00025 0.00116 0.00066

Fe5 moved by 0.00738 -0.01306 -0.00001; energy -62332.571481
O1 0.00027 0.00039 0.00033
O2 -0.00046 -0.00113 -0.00309
O3 0.00229 -0.01688 -0.01153
O4 -0.00296 0.00708 0.00061
O5 0.00587 -0.01300 -0.00237
O6 -0.00018 -0.00075 -0.00171
O7 -0.00213 0.00355 0.00114
O8 0.00498 -0.00018 0.00200
O9 0.02241 -0.02083 0.02657
O10 0.00051 -0.02369 -0.01710
O11 0.00011 0.00185 0.00168
O12 -0.00349 -0.00017 -0.00263
O13 0.00175 -0.00087 -0.00154
O14 0.00366 -0.00150 -0.00143
O15 0.03971 -0.03139 0.04204
O16 0.00199 -0.00209 0.00166
O17 0.00128 -0.00047 0.00460
O18 -0.00407 -0.00101 0.00084
O19 0.00546 -0.01383 0.00242
O20 -0.00701 0.00315 -0.00012
Al1 -0.00143 -0.00504 -0.00063
Al2 0.00133 -0.00107 -0.00143
Al3 0.01843 0.00464 -0.02586
Al4 0.00124 0.00183 0.00239
Al5 -0.02721 -0.01719 -0.00059
Al6 0.00012 0.00065 0.00090
Ca1 0.00924 0.00385 -0.01231
Ca2 -0.00294 0.00045 0.00291
Mn1 -0.01492 -0.00875 -0.00229
Mn2 0.00077 -0.00038 0.01223
Fe1 -0.00012 -0.00075 0.00238
Fe2 0.07262 0.02896 -0.02314
Fe3 -0.00165 0.00381 0.01437
Fe4 0.07181 -0.12665 0.00424
Fe5 -0.19755 0.22584 -0.01628
Hg1 0.00032 0.00157 0.00075

Fe5 moved by -0.00006 -0.00280 0.01474; energy -62332.571856
O1 0.00179 -0.00012 -0.00711
O2 0.00013 -0.00153 -0.01398
O3 0.00840 0.00939 0.03596
O4 -0.00656 0.00518 0.02218
O5 -0.01813 -0.01909 0.05381
O6 -0.00064 0.00052 -0.00949
O7 0.00132 0.00130 -0.00711
O8 -0.00227 0.00045 -0.00793
O9 0.02121 -0.01511 0.05818
O10 0.00320 0.01344 0.04602
O11 -0.00128 0.00141 -0.00628
O12 -0.00090 -0.00041 -0.00797
O13 0.00206 -0.00073 -0.01027
O14 0.00240 -0.00103 -0.00969
O15 0.03907 -0.02620 0.06322
O16 0.00105 0.00092 -0.01239
O17 -0.00007 -0.00097 -0.00631
O18 -0.00110 0.00098 -0.00487
O19 -0.01212 -0.02187 0.04533
O20 0.00383 -0.00203 0.01886
Al1 -0.00255 -0.00496 0.01109
Al2 0.00038 -0.00038 0.01039
Al3 -0.01892 0.01480 0.02352
Al4 0.00153 0.00326 0.01288
Al5 0.01029 -0.01685 0.00223
Al6 0.00110 -0.00101 0.01015
Ca1 -0.00698 0.00894 0.01128
Ca2 -0.00255 0.00064 0.01346
Mn1 0.00258 -0.00732 0.00390
Mn2 0.00568 -0.00303 0.01593
Fe1 -0.00229 0.00085 0.01560
Fe2 -0.00883 0.03390 -0.08464
Fe3 0.00388 -0.00218 0.01908
Fe4 -0.01183 -0.02662 -0.07447
Fe5 -0.01295 0.05462 -0.23543
Hg1 0.00010 0.00085 0.00491

Fe5 moved by 0.00006 0.00280 -0.01474; energy -62332.571919
O1 -0.00068 0.00032 0.00714
O2 -0.00062 -0.00061 0.00785
O3 -0.00686 -0.00842 -0.03518
O4 0.00554 -0.00483 -0.02131
O5 0.01448 0.01619 -0.04733
O6 -0.00012 -0.00090 0.00543
O7 -0.00056 -0.00062 0.00457
O8 0.00169 -0.00409 0.00217
O9 -0.02308 0.01582 -0.05434
O10 -0.00209 -0.01030 -0.04107
O11 0.00113 0.00171 0.00835
O12 -0.00109 0.00266 0.00692
O13 0.00170 -0.00178 0.00568
O14 0.00066 -0.00032 0.00776
O15 -0.03477 0.02329 -0.05940
O16 -0.00067 0.00263 0.01061
O17 0.00077 -0.00084 0.00826
O18 -0.00001 -0.00061 0.00978
O19 0.01440 0.02234 -0.04570
O20 -0.00334 0.00219 -0.01461
Al1 -0.00155 0.00027 -0.00850
Al2 0.00060 -0.00281 -0.00981
Al3 0.01740 -0.01870 -0.03124
Al4 0.00129 0.00081 -0.00814
Al5 -0.00775 0.01591 -0.00111
Al6 0.00073 -0.00094 -0.00780
Ca1 0.00869 -0.00403 -0.01464
Ca2 -0.00329 -0.00045 -0.00731
Mn1 -0.00351 0.00848 -0.00742
Mn2 -0.00528 0.00334 -0.01666
Fe1 -0.00008 0.00178 -0.01010
Fe2 0.00678 -0.03293 0.07981
Fe3 -0.00609 0.00189 -0.01943
Fe4 0.01083 0.02746 0.07029
Fe5 0.01431 -0.05578 0.23001
Hg1 0.00047 0.00188 -0.00352

Hg1 moved by 0.01500 -0.00002 -0.00002; energy -62332.573385
O1 0.00087 -0.00101 -0.00061
O2 0.00254 -0.00123 -0.00257
O3 0.00083 0.00083 0.00075
O4 -0.00056 0.00025 0.00052
O5 -0.00041 -0.00083 0.00219
O6 -0.00233 -0.00009 -0.00237
O7 0.00007 0.00027 -0.00105
O8 0.00249 -0.00187 -0.00067
O9 0.00022 -0.00027 0.00278
O10 0.00060 0.00093 0.00217
O11 -0.00019 0.00285 0.00167
O12 -0.00077 0.00132 -0.00006
O13 0.01060 -0.00160 -0.00238
O14 0.00325 -0.00457 -0.00100
O15 0.00063 -0.00063 0.00119
O16 0.00024 0.00161 -0.00108
O17 0.00068 -0.00081 0.00101
O18 0.00189 0.00375 0.00226
O19 0.00006 -0.00037 0.00076
O20 0.00025 0.00008 0.00219
Al1 0.00097 -0.00317 0.00130
Al2 0.00074 -0.00087 -0.00054
Al3 -0.00047 -0.00215 -0.00421
Al4 0.00994 0.00252 0.00345
Al5 0.00116 -0.00058 0.00034
Al6 0.00042 -0.00177 0.00184
Ca1 -0.00063 0.00321 0.00005
Ca2 0.01100 -0.00164 0.00387
Mn1 -0.00040 0.00062 -0.00182
Mn2 0.00006 0.00022 -0.00048
Fe1 -0.00302 0.00101 0.00213
Fe2 -0.00106 0.00047 -0.00251
Fe3 -0.00023 -0.00057 -0.00046
Fe4 -0.00049 0.00045 -0.00218
Fe5 0.00058 -0.00032 -0.00217
Hg1 -0.03947 0.00398 -0.00428

Hg1 moved by -0.01500 0.00002 0.00002; energy -62332.573376
O1 0.00019 0.00124 0.00067
O2 -0.00301 -0.00094 -0.00368
O3 0.00066 0.00087 0.00041
O4 -0.00046 0.00013 0.00038
O5 -0.00037 -0.00082 0.00197
O6 0.00157 -0.00035 -0.00158
O7 0.00069 0.00045 -0.00160
O8 -0.00296 -0.00175 -0.00505
O9 0.00036 -0.00036 0.00262
O10 0.00061 0.00090 0.00191
O11 0.00007 0.00032 0.00046
O12 -0.00125 0.00092 -0.00108
O13 -0.00688 -0.00107 -0.00228
O14 -0.00022 0.00336 -0.00090
O15 0.00061 -0.00062 0.00093
O16 0.00018 0.00196 -0.00069
O17 0.00002 -0.00104 0.00091
O18 -0.00301 -0.00333 0.00268
O19 -0.00004 -0.00037 0.00029
O20 0.00025 0.00010 0.00193
Al1 -0.00509 -0.00182 0.00159
Al2 0.00010 -0.00240 0.00114
Al3 -0.00066 -0.00210 -0.00367
Al4 -0.00712 0.00134 0.00087
Al5 0.00119 -0.00055 0.00068
Al6 0.00156 -0.00024 0.00057
Ca1 0.00220 0.00179 -0.00354
Ca2 -0.01686 0.00233 0.00213
Mn1 -0.00042 0.00061 -0.00154
Mn2 0.00017 0.00017 -0.00026
Fe1 0.00068 0.00183 0.00348
Fe2 -0.00094 0.00047 -0.00219
Fe3 -0.00182 0.00021 0.00024
Fe4 -0.00048 0.00037 -0.00189
Fe5 0.00046 -0.00031 -0.00178
Hg1 0.04009 -0.00132 0.00592

Hg1 moved by -0.00738 0.01306 0.00001; energy -62332.573422
O1 0.00049 0.00012 -0.00042
O2 -0.00194 -0.00010 -0.00662
O3 0.00060 0.00083 0.00095
O4 -0.00028 0.00000 0.00103
O5 -0.00037 -0.00080 0.00240
O6 0.00066 0.00007 -0.00223
O7 0.00052 -0.00018 -0.00104
O8 -0.00181 -0.00220 -0.00378
O9 0.00039 -0.00010 0.00253
O10 0.00060 0.00087 0.00233
O11 -0.00008 0.00032 0.00042
O12 -0.00069 0.00131 0.00007
O13 -0.00225 -0.00045 -0.00149
O14 -0.00622 0.01040 0.00110
O15 0.00061 -0.00060 0.00137
O16 -0.00025 0.00217 0.00016
O17 0.00023 -0.00082 0.00100
O18 0.00360 0.00482 0.00329
O19 -0.00011 -0.00018 0.00086
O20 0.00025 0.00006 0.00233
Al1 -0.00230 0.00119 0.00009
Al2 0.00190 -0.00015 -0.00041
Al3 -0.00062 -0.00194 -0.00465
Al4 -0.00241 0.00206 0.00399
Al5 0.00115 -0.00050 0.00041
Al6 -0.00037 0.00105 -0.00053
Ca1 0.00238 0.00317 0.00339
Ca2 -0.01198 0.00859 0.00282
Mn1 -0.00042 0.00061 -0.00200
Mn2 0.00016 0.00004 -0.00058
Fe1 -0.00046 -0.00136 0.00466
Fe2 -0.00117 0.00032 -0.00280
Fe3 -0.00219 -0.00070 0.00060
Fe4 -0.00043 0.00062 -0.00244
Fe5 0.00068 -0.00041 -0.00234
Hg1 0.02220 -0.02810 -0.00442

Hg1 moved by 0.00738 -0.01306 -0.00001; energy -62332.573391
O1 0.00060 0.00007 0.00042
O2 0.00144 -0.00200 0.00038
O3 0.00089 0.00088 0.00019
O4 -0.00074 0.00037 -0.00013
O5 -0.00041 -0.00086 0.00175
O6 -0.00142 -0.00045 -0.00181
O7 0.00025 0.00090 -0.00162
O8 0.00125 -0.00138 -0.00196
O9 0.00018 -0.00054 0.00287
O10 0.00061 0.00096 0.00174
O11 -0.00005 0.00281 0.00168
O12 -0.00132 0.00093 -0.00121
O13 0.00605 -0.00207 -0.00303
O14 0.00925 -0.01161 -0.00281
O15 0.00063 -0.00065 0.00075
O16 0.00066 0.00140 -0.00193
O17 0.00047 -0.00100 0.00090
O18 -0.00474 -0.00445 0.00171
O19 0.00012 -0.00055 0.00018
O20 0.00025 0.00012 0.00178
Al1 -0.00164 -0.00588 0.00250
Al2 -0.00101 -0.00311 0.00106
Al3 -0.00051 -0.00231 -0.00321
Al4 0.00538 0.00202 0.00065
Al5 0.00118 -0.00063 0.00061
Al6 0.00228 -0.00309 0.00293
Ca1 -0.00076 0.00184 -0.00668
Ca2 0.00578 -0.00852 0.00314
Mn1 -0.00040 0.00062 -0.00135
Mn2 0.00007 0.00035 -0.00015
Fe1 -0.00193 0.00417 0.00093
Fe2 -0.00083 0.00062 -0.00189
Fe3 0.00009 0.00035 -0.00080
Fe4 -0.00054 0.00019 -0.00162
Fe5 0.00036 -0.00022 -0.00159
Hg1 -0.02145 0.03073 0.00565

Hg1 moved by -0.00006 -0.00280 0.01474; energy -62332.573163
O1 0.00092 0.00102 0.00428
O2 0.00016 -0.00941 0.02691
O3 -0.00004 0.00049 -0.00280
O4 0.00030 -0.00034 -0.00270
O5 -0.00038 -0.00065 -0.00119
O6 -0.00051 -0.00018 0.00101
O7 0.00039 0.00260 -0.00621
O8 0.00062 -0.00222 -0.00580
O9 0.00033 -0.00050 -0.00205
O10 0.00043 0.00085 -0.00122
O11 -0.00042 0.00271 0.00526
O12 -0.00257 0.00057 -0.00530
O13 0.00219 0.00052 0.00636
O14 0.00351 -0.00216 -0.00303
O15 0.00056 -0.00059 -0.00200
O16 0.00182 0.00120 -0.00568
O17 0.00033 -0.00204 -0.00166
O18 -0.00247 -0.00147 -0.00037
O19 -0.00010 0.00086 -0.00271
O20 0.00040 0.00004 -0.00118
Al1 -0.00126 -0.00137 0.00098
Al2 -0.00659 -0.00615 0.00721
Al3 -0.00056 -0.00227 0.00303
Al4 0.00160 0.00164 -0.00782
Al5 0.00145 -0.00060 0.00622
Al6 0.00796 -0.00559 0.00836
Ca1 0.00369 0.01268 0.03180
Ca2 -0.00311 -0.00274 -0.01176
Mn1 -0.00039 0.00052 0.00200
Mn2 0.00012 0.00034 0.00290
Fe1 -0.00116 0.01331 0.01445
Fe2 -0.00094 0.00046 0.00167
Fe3 -0.00104 0.00005 0.00731
Fe4 -0.00045 0.00035 0.00200
Fe5 0.00052 -0.00033 0.00229
Hg1 -0.00523 -0.00156 -0.07052

Hg1 moved by 0.00006 0.00280 -0.01474; energy -62332.573140
O1 0.00017 -0.00086 -0.00436
O2 -0.00064 0.00787 -0.03544
O3 0.00154 0.00122 0.00404
O4 -0.00133 0.00072 0.00369
O5 -0.00041 -0.00101 0.00544
O6 -0.00024 -0.00019 -0.00515
O7 0.00038 -0.00195 0.00370
O8 -0.00111 -0.00138 0.00018
O9 0.00024 -0.00014 0.00756
O10 0.00078 0.00098 0.00538
O11 0.00029 0.00037 -0.00329
O12 0.00061 0.00169 0.00429
O13 0.00155 -0.00301 -0.01104
O14 -0.00041 0.00077 0.00113
O15 0.00068 -0.00066 0.00421
O16 -0.00145 0.00239 0.00403
O17 0.00037 0.00024 0.00362
O18 0.00129 0.00178 0.00534
O19 0.00011 -0.00160 0.00384
O20 0.00009 0.00014 0.00539
Al1 -0.00287 -0.00339 0.00152
Al2 0.00772 0.00303 -0.00681
Al3 -0.00057 -0.00198 -0.01109
Al4 0.00122 0.00245 0.01280
Al5 0.00088 -0.00052 -0.00531
Al6 -0.00627 0.00374 -0.00616
Ca1 -0.00197 -0.00716 -0.03427
Ca2 -0.00270 0.00294 0.01811
Mn1 -0.00043 0.00072 -0.00545
Mn2 0.00011 0.00005 -0.00372
Fe1 -0.00118 -0.01092 -0.00923
Fe2 -0.00106 0.00048 -0.00649
Fe3 -0.00100 -0.00040 -0.00760
Fe4 -0.00052 0.00048 -0.00618
Fe5 0.00053 -0.00030 -0.00634
Hg1 0.00566 0.00341 0.07370
```

The force constants are Φ(iα, jβ) = −ΔF(jβ)/Δu(iα), with the forces at rest taken off. In the first cell the force on O1 changes by -0.26092 eV/Å along its shift, so its spring that way is 0.26092/0.015 = 17.395 eV/Å² from this one sense. The two senses are averaged, and symmetry supplies the other atoms.

An exact Φ is symmetric, and each row sums to zero over the atoms, since moving the whole crystal costs nothing. The raw one is asymmetric by 0.00065 eV/Å² in root mean square and 0.014 at most, and its sums miss zero by up to 0.0023. Both faults were taken out. That repair, weighted by the masses and applied to a mode's eigenvector, measures the mode's noise, which is taken as no less than the root-mean-square asymmetry divided by the mode's mean mass, weighted by the squared displacements. For the lowest mode its size is 2.69e-05 eV/Å²/amu, which is worth 521.47 × √2.69e-05 = 2.7 cm⁻¹. A mode whose frequency is under its own noise can't be told from zero.

Each site's own block of Φ gives the springs that hold it when all other atoms stand still, and the frequencies at which it would rattle alone:

| Site | Atoms | Principal springs (eV/Å²) | Lone frequencies (cm⁻¹) |
| --- | --- | --- | --- |
| O1 | 1 | 6.93 10.69 23.46 | 343 426 632 |
| O2 | 1 | 12.44 14.46 15.66 | 460 496 516 |
| O3 | 1 | 7.24 9.16 23.42 | 351 395 631 |
| O4 | 1 | 8.47 11.57 27.89 | 379 444 689 |
| O5 | 1 | 11.05 12.32 18.93 | 433 458 567 |
| O6 | 1 | 9.81 11.34 25.59 | 408 439 660 |
| O7 | 1 | 10.40 13.17 21.55 | 420 473 605 |
| O8 | 1 | 3.38 12.38 36.18 | 240 459 784 |
| O9 | 1 | 8.26 9.89 19.51 | 375 410 576 |
| O10 | 1 | 10.94 12.59 19.35 | 431 463 574 |
| O11 | 1 | 6.91 10.89 23.28 | 343 430 629 |
| O12 | 1 | 10.16 13.60 21.86 | 416 481 610 |
| O13 | 1 | 2.97 10.09 41.59 | 225 414 841 |
| O14 | 1 | 4.55 10.52 21.65 | 278 423 607 |
| O15 | 1 | 12.08 12.94 19.41 | 453 469 574 |
| O16 | 1 | 10.16 13.91 22.24 | 415 486 615 |
| O17 | 1 | 11.75 13.35 21.59 | 447 476 606 |
| O18 | 1 | 4.94 7.62 25.67 | 290 360 661 |
| O19 | 1 | 6.55 10.20 23.86 | 334 416 637 |
| O20 | 1 | 11.47 11.85 19.52 | 441 449 576 |
| Al1 | 1 | 20.36 28.27 34.92 | 453 534 593 |
| Al2 | 1 | 15.51 17.21 21.30 | 395 416 463 |
| Al3 | 1 | 16.45 17.24 25.34 | 407 417 505 |
| Al4 | 1 | 22.34 23.82 31.79 | 475 490 566 |
| Al5 | 1 | 24.49 25.10 31.97 | 497 503 568 |
| Al6 | 1 | 15.25 17.05 21.68 | 392 414 467 |
| Ca1 | 1 | 4.17 5.77 10.59 | 168 198 268 |
| Ca2 | 1 | 2.35 3.31 6.82 | 126 150 215 |
| Mn1 | 1 | 11.56 11.92 14.07 | 239 243 264 |
| Mn2 | 1 | 12.42 13.00 13.24 | 248 254 256 |
| Fe1 | 1 | 13.38 14.83 23.53 | 255 269 338 |
| Fe2 | 1 | 15.32 16.24 22.30 | 273 281 330 |
| Fe3 | 1 | 3.25 15.11 20.11 | 126 271 313 |
| Fe4 | 1 | 15.10 16.30 22.44 | 271 282 331 |
| Fe5 | 1 | 13.21 15.72 22.33 | 254 277 330 |
| Hg1 | 1 | 1.96 2.70 5.15 | 52 60 84 |

### The modes

Dividing Φ by the square roots of the two masses gives the dynamical matrix, whose eigenvalues are the squared frequencies. Three are the crystal's rigid translations, which leaves 105 optical modes. The matrix was first split by the point group's representations, so that each mode has a label however close two frequencies lie. By symmetry the optical modes are 105A, allowed in both Raman and infrared spectra.

For the highest mode the eigenvalue is 3.3081 eV/Å²/amu, and 521.47 × √3.3081 = 948.5 cm⁻¹. These are transverse frequencies, without the field of a long polar wave. The number of atoms that take part is the inverse of the sum of the squares of their shares of the kinetic energy.

| Mode | cm⁻¹ | THz | Symmetry | Allowed in | Atoms taking part | Kinetic energy and motion |
| --- | --- | --- | --- | --- | --- | --- |
| 1 | 46.9 | 1.40 | A | Raman and infrared | 1.8 | Hg 73% |
| 2 | 51.7 | 1.55 | A | Raman and infrared | 2.2 | Hg 68% |
| 3 | 66.6 | 2.00 | A | Raman and infrared | 18.9 | O 30%, Fe 29%, Al 17% |
| 4 | 67.8 | 2.03 | A | Raman and infrared | 4.5 | Hg 44%, Fe 19% |
| 5 | 73.9 | 2.22 | A | Raman and infrared | 21.8 | O 35%, Fe 32%, Al 18% |
| 6 | 91.0 | 2.73 | A | Raman and infrared | 5.0 | Fe 42%, Hg 23%, O 18% |
| 7 | 97.9 | 2.94 | A | Raman and infrared | 6.4 | Fe 48%, O 17% |
| 8 | 106.6 | 3.19 | A | Raman and infrared | 6.4 | O 57%, Ca 18% |
| 9 | 108.4 | 3.25 | A | Raman and infrared | 2.6 | Ca 63% |
| 10 | 126.1 | 3.78 | A | Raman and infrared | 1.8 | Ca 75% |
| 11 | 133.4 | 4.00 | A | Raman and infrared | 3.9 | Fe 88% |
| 12 | 152.6 | 4.57 | A | Raman and infrared | 8.5 | O 37%, Fe 30%, Ca 24% |
| 13 | 153.9 | 4.61 | A | Raman and infrared | 8.3 | Ca 32%, O 31%, Fe 25% |
| 14 | 162.6 | 4.87 | A | Raman and infrared | 10.7 | Mn 36%, O 23%, Ca 17% |
| 15 | 166.1 | 4.98 | A | Raman and infrared | 13.1 | O 38%, Mn 27%, Fe 23% |
| 16 | 167.2 | 5.01 | A | Raman and infrared | 11.4 | Fe 30%, Mn 30%, O 26% |
| 17 | 176.5 | 5.29 | A | Raman and infrared | 9.0 | Fe 47%, O 24% |
| 18 | 179.1 | 5.37 | A | Raman and infrared | 11.0 | Fe 40%, Ca 27%, O 20% |
| 19 | 181.3 | 5.44 | A | Raman and infrared | 10.3 | O 39%, Fe 25%, Ca 18% |
| 20 | 183.9 | 5.51 | A | Raman and infrared | 8.5 | Ca 33%, Fe 31%, O 19% |
| 21 | 192.6 | 5.78 | A | Raman and infrared | 9.1 | Mn 34%, Fe 27%, O 21% |
| 22 | 196.9 | 5.90 | A | Raman and infrared | 9.5 | Fe 36%, Mn 28% |
| 23 | 198.0 | 5.94 | A | Raman and infrared | 7.7 | Mn 38%, Fe 28%, O 17% |
| 24 | 199.6 | 5.98 | A | Raman and infrared | 7.7 | Mn 40%, Fe 22%, O 18% |
| 25 | 204.7 | 6.14 | A | Raman and infrared | 9.6 | Mn 33%, O 27%, Al 20% |
| 26 | 211.8 | 6.35 | A | Raman and infrared | 4.5 | Mn 42%, Fe 36% |
| 27 | 218.7 | 6.56 | A | Raman and infrared | 9.7 | Fe 34%, O 29% |
| 28 | 226.7 | 6.80 | A | Raman and infrared | 15.1 | O 35%, Fe 23%, Al 17% |
| 29 | 229.6 | 6.88 | A | Raman and infrared | 16.9 | O 42%, Al 18%, Mn 17% |
| 30 | 236.5 | 7.09 | A | Raman and infrared | 14.3 | O 42%, Fe 27%, Al 20% |
| 31 | 242.7 | 7.28 | A | Raman and infrared | 9.9 | O 54%, Al 33% |
| 32 | 246.4 | 7.39 | A | Raman and infrared | 20.2 | Al 33%, O 33%, Fe 18% |
| 33 | 255.9 | 7.67 | A | Raman and infrared | 19.8 | O 41%, Al 20%, Ca 18% |
| 34 | 262.9 | 7.88 | A | Raman and infrared | 17.4 | O 54%, Al 24% |
| 35 | 275.0 | 8.24 | A | Raman and infrared | 12.9 | O 52%, Ca 17%, Al 16% |
| 36 | 283.9 | 8.51 | A | Raman and infrared | 16.3 | O 39%, Al 34%, Fe 19% |
| 37 | 291.5 | 8.74 | A | Raman and infrared | 17.8 | O 42%, Fe 27%, Al 19% |
| 38 | 295.6 | 8.86 | A | Raman and infrared | 14.7 | O 38%, Fe 29%, Al 17% |
| 39 | 310.7 | 9.31 | A | Raman and infrared | 6.4 | O 91% |
| 40 | 316.0 | 9.47 | A | Raman and infrared | 18.4 | O 63%, Al 17%, Fe 16% |
| 41 | 323.7 | 9.70 | A | Raman and infrared | 3.4 | O 87% |
| 42 | 330.4 | 9.90 | A | Raman and infrared | 21.0 | O 53%, Al 28%, Fe 16% |
| 43 | 336.6 | 10.09 | A | Raman and infrared | 20.7 | O 60%, Fe 20% |
| 44 | 338.2 | 10.14 | A | Raman and infrared | 19.9 | O 44%, Al 36%, Fe 17% |
| 45 | 341.3 | 10.23 | A | Raman and infrared | 16.7 | O 49%, Al 34% |
| 46 | 349.3 | 10.47 | A | Raman and infrared | 11.6 | O 70%, Al 18% |
| 47 | 355.1 | 10.65 | A | Raman and infrared | 17.1 | O 73%, Al 18% |
| 48 | 361.5 | 10.84 | A | Raman and infrared | 9.0 | O 94% |
| 49 | 366.3 | 10.98 | A | Raman and infrared | 15.1 | O 65%, Al 20% |
| 50 | 379.8 | 11.39 | A | Raman and infrared | 16.4 | O 80% |
| 51 | 381.6 | 11.44 | A | Raman and infrared | 14.6 | O 84% |
| 52 | 383.6 | 11.50 | A | Raman and infrared | 14.4 | O 77%, Al 17% |
| 53 | 385.8 | 11.57 | A | Raman and infrared | 14.8 | O 70%, Al 17% |
| 54 | 388.6 | 11.65 | A | Raman and infrared | 11.2 | O 83% |
| 55 | 395.6 | 11.86 | A | Raman and infrared | 8.4 | O 75% |
| 56 | 396.7 | 11.89 | A | Raman and infrared | 11.8 | Fe 44%, O 42% |
| 57 | 404.0 | 12.11 | A | Raman and infrared | 21.5 | O 66%, Al 18% |
| 58 | 407.7 | 12.22 | A | Raman and infrared | 8.0 | O 79%, Fe 15% |
| 59 | 415.0 | 12.44 | A | Raman and infrared | 14.1 | O 72%, Al 16% |
| 60 | 418.4 | 12.54 | A | Raman and infrared | 14.5 | O 77% |
| 61 | 426.8 | 12.80 | A | Raman and infrared | 14.2 | O 74%, Al 18% |
| 62 | 432.7 | 12.97 | A | Raman and infrared | 15.6 | O 61%, Al 22% |
| 63 | 439.9 | 13.19 | A | Raman and infrared | 14.4 | O 67%, Al 27% |
| 64 | 446.7 | 13.39 | A | Raman and infrared | 16.4 | O 48%, Al 36% |
| 65 | 449.8 | 13.49 | A | Raman and infrared | 13.0 | O 56%, Al 33% |
| 66 | 453.4 | 13.59 | A | Raman and infrared | 18.0 | O 60%, Al 28% |
| 67 | 457.8 | 13.72 | A | Raman and infrared | 18.0 | O 63%, Al 22% |
| 68 | 467.5 | 14.01 | A | Raman and infrared | 10.8 | O 76%, Al 18%; stretches Al–O |
| 69 | 471.6 | 14.14 | A | Raman and infrared | 18.5 | O 49%, Fe 26%, Al 22% |
| 70 | 476.7 | 14.29 | A | Raman and infrared | 11.3 | O 51%, Al 43%; stretches Al–O |
| 71 | 484.8 | 14.53 | A | Raman and infrared | 14.7 | O 54%, Al 37%; stretches Al–O |
| 72 | 495.2 | 14.85 | A | Raman and infrared | 14.1 | O 73%, Al 20% |
| 73 | 499.9 | 14.99 | A | Raman and infrared | 12.2 | O 84% |
| 74 | 506.3 | 15.18 | A | Raman and infrared | 12.2 | O 88% |
| 75 | 519.5 | 15.57 | A | Raman and infrared | 15.1 | O 77%, Al 18% |
| 76 | 523.0 | 15.68 | A | Raman and infrared | 13.9 | O 77%, Al 18% |
| 77 | 528.1 | 15.83 | A | Raman and infrared | 12.1 | O 79%, Al 16% |
| 78 | 535.4 | 16.05 | A | Raman and infrared | 11.5 | O 77% |
| 79 | 547.1 | 16.40 | A | Raman and infrared | 14.5 | O 80% |
| 80 | 552.3 | 16.56 | A | Raman and infrared | 14.3 | O 83% |
| 81 | 563.7 | 16.90 | A | Raman and infrared | 6.7 | Al 55%, O 37%; stretches Al–O |
| 82 | 574.9 | 17.24 | A | Raman and infrared | 8.1 | O 78%, Al 20%; stretches Al–O |
| 83 | 585.8 | 17.56 | A | Raman and infrared | 11.2 | O 63%, Al 35%; stretches Al–O |
| 84 | 588.2 | 17.63 | A | Raman and infrared | 6.3 | O 91% |
| 85 | 588.4 | 17.64 | A | Raman and infrared | 6.8 | O 92% |
| 86 | 602.3 | 18.06 | A | Raman and infrared | 6.0 | O 80% |
| 87 | 606.8 | 18.19 | A | Raman and infrared | 10.9 | O 83% |
| 88 | 610.6 | 18.30 | A | Raman and infrared | 7.9 | O 82%; stretches Al–O |
| 89 | 615.7 | 18.46 | A | Raman and infrared | 3.9 | O 91%; stretches Al–O |
| 90 | 620.7 | 18.61 | A | Raman and infrared | 13.4 | O 70%, Al 26% |
| 91 | 635.4 | 19.05 | A | Raman and infrared | 9.2 | O 58%, Al 41%; stretches Al–O |
| 92 | 637.9 | 19.13 | A | Raman and infrared | 12.3 | O 62%, Al 34%; stretches Al–O |
| 93 | 658.1 | 19.73 | A | Raman and infrared | 3.1 | O 67%, Al 32%; stretches Al–O |
| 94 | 671.6 | 20.13 | A | Raman and infrared | 13.1 | O 78%, Al 17%; stretches Al–O |
| 95 | 692.3 | 20.75 | A | Raman and infrared | 3.6 | O 71%, Al 29%; stretches Al–O |
| 96 | 693.8 | 20.80 | A | Raman and infrared | 6.8 | O 89% |
| 97 | 703.4 | 21.09 | A | Raman and infrared | 3.8 | O 69%, Al 31%; stretches Al–O |
| 98 | 705.7 | 21.16 | A | Raman and infrared | 6.8 | O 73%, Al 26%; stretches Al–O |
| 99 | 718.8 | 21.55 | A | Raman and infrared | 4.9 | O 68%, Al 31%; stretches Al–O |
| 100 | 734.5 | 22.02 | A | Raman and infrared | 4.2 | O 97% |
| 101 | 742.2 | 22.25 | A | Raman and infrared | 3.9 | O 85%; stretches Al–O |
| 102 | 766.2 | 22.97 | A | Raman and infrared | 9.3 | O 82%, Al 17%; stretches Al–O |
| 103 | 784.1 | 23.51 | A | Raman and infrared | 5.1 | O 82%, Al 16%; stretches Al–O |
| 104 | 894.1 | 26.80 | A | Raman and infrared | 2.0 | O 74%, Al 25%; stretches Al–O |
| 105 | 948.5 | 28.43 | A | Raman and infrared | 1.8 | O 77%, Al 23%; stretches Al–O |

The eigenvectors of the lowest and highest modes follow, weighted by mass and of unit length, with one partner of any degenerate set:

| Atom | 47 cm⁻¹ (A) | 52 cm⁻¹ (A) | 67 cm⁻¹ (A) | 894 cm⁻¹ (A) | 948 cm⁻¹ (A) |
| --- | --- | --- | --- | --- | --- |
| O1 | 0.028 0.049 -0.001 | 0.053 -0.017 0.023 | -0.153 0.021 -0.047 | -0.028 0.016 0.038 | -0.004 -0.001 0.006 |
| O2 | 0.034 0.050 0.009 | 0.072 -0.025 -0.005 | -0.168 0.022 -0.001 | 0.000 0.005 0.028 | 0.000 -0.003 0.027 |
| O3 | 0.027 0.064 -0.016 | 0.058 -0.047 -0.003 | 0.108 -0.028 -0.024 | -0.012 -0.014 -0.015 | -0.019 -0.010 -0.023 |
| O4 | 0.036 0.072 -0.020 | 0.056 -0.037 0.004 | 0.109 -0.055 0.004 | -0.070 0.042 0.066 | 0.013 -0.008 -0.021 |
| O5 | 0.040 0.073 -0.014 | 0.072 -0.043 -0.002 | 0.047 -0.026 -0.005 | -0.002 0.000 0.021 | 0.000 0.003 -0.015 |
| O6 | 0.030 0.041 0.003 | 0.065 -0.016 -0.008 | -0.151 0.029 -0.019 | 0.000 -0.041 0.058 | 0.000 0.069 -0.069 |
| O7 | 0.035 0.060 -0.003 | 0.074 -0.032 -0.007 | -0.129 0.010 -0.022 | 0.000 -0.007 0.034 | 0.000 -0.003 -0.016 |
| O8 | 0.016 -0.008 -0.018 | 0.017 0.003 0.001 | 0.106 -0.008 -0.008 | -0.019 -0.254 -0.791 | -0.001 -0.018 -0.131 |
| O9 | 0.038 0.074 -0.020 | 0.061 -0.043 -0.002 | 0.088 -0.045 -0.026 | -0.001 -0.001 -0.039 | 0.000 -0.002 -0.030 |
| O10 | 0.040 0.074 -0.011 | 0.075 -0.044 -0.008 | 0.026 -0.046 0.007 | 0.000 0.001 0.022 | -0.002 -0.001 -0.015 |
| O11 | 0.023 0.045 -0.027 | 0.059 -0.025 -0.027 | -0.148 0.028 0.021 | 0.028 0.015 0.037 | 0.005 0.000 0.008 |
| O12 | 0.036 0.061 -0.007 | 0.071 -0.027 -0.001 | -0.124 0.022 -0.042 | 0.005 0.000 0.036 | 0.002 0.003 -0.017 |
| O13 | -0.038 -0.003 -0.005 | -0.062 0.008 -0.011 | 0.039 0.044 -0.022 | 0.002 0.051 -0.082 | -0.032 -0.122 0.849 |
| O14 | 0.003 -0.031 0.005 | -0.047 0.028 -0.005 | 0.145 0.002 -0.036 | 0.042 0.030 -0.043 | -0.006 -0.003 0.015 |
| O15 | 0.039 0.071 -0.012 | 0.066 -0.041 -0.004 | 0.068 -0.037 -0.021 | 0.006 -0.002 0.020 | -0.001 0.001 -0.016 |
| O16 | 0.032 0.057 -0.008 | 0.074 -0.034 -0.004 | -0.119 0.006 0.021 | -0.005 0.000 0.036 | -0.002 0.003 -0.017 |
| O17 | 0.027 0.049 -0.004 | 0.058 -0.023 -0.005 | -0.127 0.024 -0.014 | 0.001 0.006 0.042 | 0.000 -0.005 -0.019 |
| O18 | -0.006 -0.039 -0.041 | -0.028 -0.001 -0.035 | 0.149 0.035 -0.051 | -0.036 0.016 -0.051 | -0.002 0.002 0.004 |
| O19 | 0.039 0.061 -0.004 | 0.067 -0.039 -0.015 | 0.087 -0.045 -0.034 | 0.004 0.018 -0.024 | -0.001 0.021 -0.027 |
| O20 | 0.040 0.072 -0.010 | 0.074 -0.044 0.000 | 0.021 -0.017 -0.054 | -0.001 -0.001 0.021 | 0.003 -0.002 -0.014 |
| Al1 | -0.012 -0.029 -0.015 | -0.048 0.007 -0.017 | 0.163 0.024 -0.041 | -0.059 0.133 0.289 | 0.022 0.179 -0.305 |
| Al2 | 0.039 0.067 -0.002 | 0.087 -0.034 -0.013 | -0.193 0.027 -0.002 | -0.003 0.004 -0.044 | 0.016 0.001 0.016 |
| Al3 | 0.049 0.089 -0.008 | 0.099 -0.052 -0.003 | -0.076 -0.008 -0.017 | 0.001 0.002 -0.042 | 0.000 -0.001 0.024 |
| Al4 | 0.019 0.043 -0.022 | 0.047 -0.015 -0.005 | -0.172 0.042 -0.023 | 0.000 -0.005 -0.035 | -0.001 -0.097 -0.285 |
| Al5 | 0.038 0.070 -0.018 | 0.065 -0.043 -0.013 | 0.148 -0.046 -0.019 | 0.118 -0.044 0.356 | 0.019 -0.001 0.092 |
| Al6 | 0.042 0.068 0.004 | 0.087 -0.032 0.000 | -0.186 0.027 -0.032 | 0.002 0.004 -0.044 | -0.016 0.001 0.015 |
| Ca1 | 0.001 -0.009 -0.019 | 0.031 0.007 0.030 | 0.267 0.078 0.022 | -0.001 -0.005 0.043 | -0.002 -0.009 0.011 |
| Ca2 | -0.083 -0.050 0.035 | -0.173 0.036 -0.012 | 0.024 0.089 -0.062 | 0.000 0.007 -0.003 | -0.001 -0.001 -0.034 |
| Mn1 | 0.078 0.140 -0.004 | 0.143 -0.083 -0.008 | 0.032 -0.055 -0.027 | 0.000 0.000 -0.019 | 0.000 0.000 0.010 |
| Mn2 | 0.069 0.116 -0.015 | 0.145 -0.062 -0.006 | -0.238 0.020 -0.032 | 0.000 -0.001 -0.016 | 0.000 0.001 0.012 |
| Fe1 | 0.058 0.103 -0.007 | 0.129 -0.049 0.002 | -0.307 0.047 -0.008 | 0.000 -0.003 -0.029 | 0.000 -0.008 0.007 |
| Fe2 | 0.076 0.135 -0.025 | 0.131 -0.080 0.006 | 0.147 -0.082 -0.043 | -0.004 -0.010 -0.010 | 0.000 0.000 0.013 |
| Fe3 | -0.018 0.012 -0.033 | -0.075 0.008 -0.018 | 0.308 0.064 -0.071 | 0.001 0.003 0.042 | 0.000 0.003 0.012 |
| Fe4 | 0.072 0.137 -0.015 | 0.130 -0.084 -0.002 | 0.152 -0.076 -0.049 | 0.004 0.010 -0.012 | -0.001 0.001 0.012 |
| Fe5 | 0.073 0.139 -0.024 | 0.129 -0.083 -0.017 | 0.136 -0.069 -0.009 | 0.004 -0.004 -0.007 | 0.000 -0.002 0.013 |
| Hg1 | -0.389 -0.750 0.138 | -0.709 0.411 0.065 | -0.101 -0.002 0.298 | 0.001 0.000 -0.002 | 0.000 0.000 -0.005 |

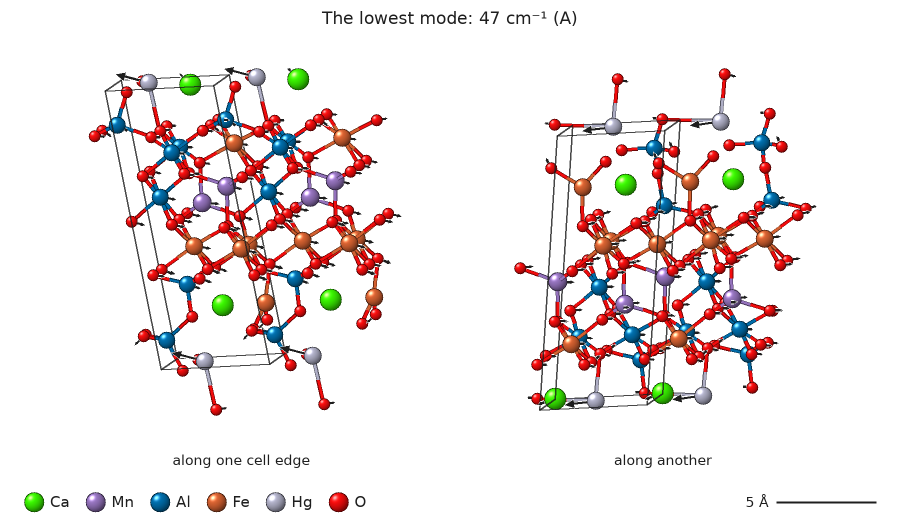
The lowest mode of ordering F1-2 (P1), at 47 cm⁻¹ (A). Its kinetic energy and motion: Hg 73%. The arrows give the atoms' displacements, much enlarged and seen along two edges of the cell. Those under 15% of the largest are left out.

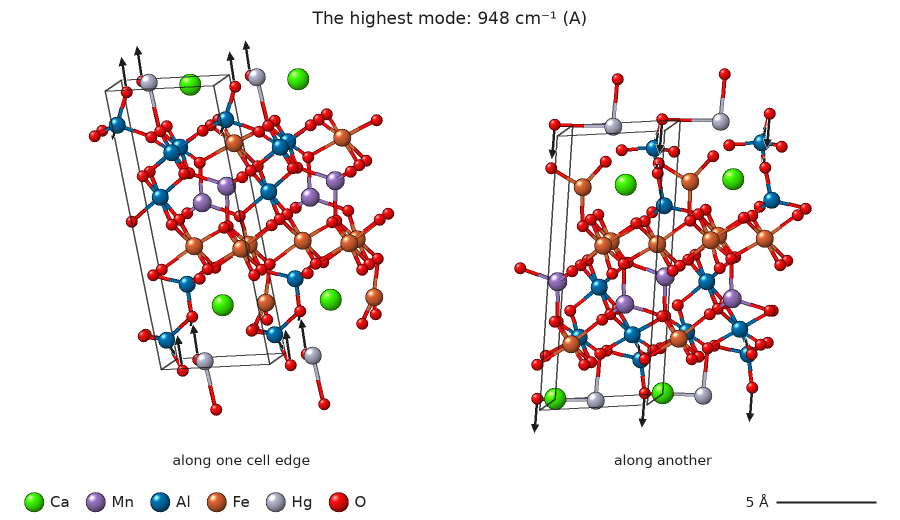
The highest mode of ordering F1-2 (P1), at 948 cm⁻¹ (A). Its kinetic energy and motion: O 77%, Al 23%; stretches Al–O. The arrows give the atoms' displacements, much enlarged and seen along two edges of the cell. Those under 15% of the largest are left out.

### Convergence and error bars

To test the settings, a mode was frozen in, by 0.03 Å for the atom that moves most, in both senses. The table has its normal coordinate Q in Å √amu, and the returned forces projected on it, in eV/(Å √amu). The frequency is 521.47 times the root of (F₋ − F₊)/2Q.

| Mode | k-mesh | Cutoff (eV) | Q | F₊ | F₋ | cm⁻¹ |
| --- | --- | --- | --- | --- | --- | --- |
| 107 cm⁻¹ (A) | 6×6×2 | 500 | 0.20687 | -0.008589 | 0.008745 | 106.74 |
| 107 cm⁻¹ (A) | 9×9×3 | 500 | 0.20687 | -0.008589 | 0.008745 | 106.74 |
| 107 cm⁻¹ (A) | 6×6×2 | 650 | 0.20687 | -0.008532 | 0.008815 | 106.78 |
| 948 cm⁻¹ (A) | 6×6×2 | 500 | 0.13978 | -0.470159 | 0.458540 | 950.45 |
| 948 cm⁻¹ (A) | 9×9×3 | 500 | 0.13978 | -0.470160 | 0.458540 | 950.45 |
| 948 cm⁻¹ (A) | 6×6×2 | 650 | 0.13978 | -0.470416 | 0.458512 | 950.57 |

So the mode at 107 cm⁻¹ (A) moves by 0.00 for the finer mesh, 0.04 for the higher cutoff, 0.17 for freezing the mode in place of single atoms and 0.20 for the noise in the force constants, which add in quadrature to ±0.3 cm⁻¹.

So the mode at 948 cm⁻¹ (A) moves by 0.00 for the finer mesh, 0.12 for the higher cutoff, 1.99 for freezing the mode in place of single atoms and 0.07 for the noise in the force constants, which add in quadrature to ±2.0 cm⁻¹.

The error bars are numerical, and rounded up. They leave out the functional's own error, which is usually the larger, and all effects of temperature.

### Against the learned potential

The search for structures calculated the same modes in its learned interatomic potential, which is neither PET-MAD nor PET-OMat, and returned the frequencies in the last column.

| Place | DFT (cm⁻¹) | Potential (cm⁻¹) |
| --- | --- | --- |
| 1 | 47 | 48 |
| 2 | 52 | 53 |
| 3 | 67 | 68 |
| 4 | 68 | 71 |
| 5 | 74 | 75 |
| 6 | 91 | 96 |
| 7 | 98 | 101 |
| 8 | 107 | 109 |
| 9 | 108 | 115 |
| 10 | 126 | 129 |
| 11 | 133 | 138 |
| 12 | 153 | 156 |
| 13 | 154 | 157 |
| 14 | 163 | 163 |
| 15 | 166 | 167 |
| 16 | 167 | 168 |
| 17 | 177 | 176 |
| 18 | 179 | 178 |
| 19 | 181 | 182 |
| 20 | 184 | 184 |
| 21 | 193 | 194 |
| 22 | 197 | 195 |
| 23 | 198 | 198 |
| 24 | 200 | 198 |
| 25 | 205 | 205 |
| 26 | 212 | 212 |
| 27 | 219 | 219 |
| 28 | 227 | 228 |
| 29 | 230 | 231 |
| 30 | 237 | 236 |
| 31 | 243 | 244 |
| 32 | 246 | 248 |
| 33 | 256 | 257 |
| 34 | 263 | 265 |
| 35 | 275 | 277 |
| 36 | 284 | 285 |
| 37 | 292 | 290 |
| 38 | 296 | 295 |
| 39 | 311 | 314 |
| 40 | 316 | 316 |
| 41 | 324 | 319 |
| 42 | 330 | 332 |
| 43 | 337 | 334 |
| 44 | 338 | 340 |
| 45 | 341 | 343 |
| 46 | 349 | 349 |
| 47 | 355 | 359 |
| 48 | 362 | 359 |
| 49 | 366 | 367 |
| 50 | 380 | 377 |
| 51 | 382 | 381 |
| 52 | 384 | 384 |
| 53 | 386 | 388 |
| 54 | 389 | 389 |
| 55 | 396 | 391 |
| 56 | 397 | 400 |
| 57 | 404 | 404 |
| 58 | 408 | 409 |
| 59 | 415 | 416 |
| 60 | 418 | 422 |
| 61 | 427 | 427 |
| 62 | 433 | 439 |
| 63 | 440 | 445 |
| 64 | 447 | 448 |
| 65 | 450 | 451 |
| 66 | 453 | 455 |
| 67 | 458 | 461 |
| 68 | 467 | 466 |
| 69 | 472 | 471 |
| 70 | 477 | 480 |
| 71 | 485 | 489 |
| 72 | 495 | 498 |
| 73 | 500 | 502 |
| 74 | 506 | 508 |
| 75 | 519 | 519 |
| 76 | 523 | 528 |
| 77 | 528 | 533 |
| 78 | 535 | 536 |
| 79 | 547 | 550 |
| 80 | 552 | 555 |
| 81 | 564 | 563 |
| 82 | 575 | 580 |
| 83 | 586 | 588 |
| 84 | 588 | 590 |
| 85 | 588 | 591 |
| 86 | 602 | 599 |
| 87 | 607 | 611 |
| 88 | 611 | 615 |
| 89 | 616 | 619 |
| 90 | 621 | 622 |
| 91 | 635 | 638 |
| 92 | 638 | 646 |
| 93 | 658 | 658 |
| 94 | 672 | 673 |
| 95 | 692 | 693 |
| 96 | 694 | 697 |
| 97 | 703 | 707 |
| 98 | 706 | 713 |
| 99 | 719 | 724 |
| 100 | 735 | 738 |
| 101 | 742 | 747 |
| 102 | 766 | 774 |
| 103 | 784 | 789 |
| 104 | 894 | 905 |
| 105 | 948 | 960 |

Paired in order of frequency, the learned potential's 105 optical modes differ from DFT's by 3 cm⁻¹ in root mean square, and by 12 at most. Above 100 cm⁻¹ the potential is 0.5% higher at the median. Its lowest is 48 cm⁻¹ and its highest 960. Each method is on its own relaxed cell.

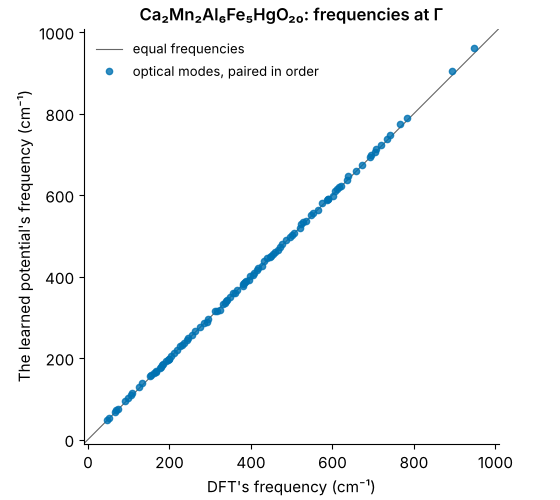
The optical frequencies at Γ of ordering F1-2 (P1), in the learned potential against DFT, paired in order of frequency and not by symmetry. An imaginary frequency is drawn as negative.


```
Our DFT code, r²SCAN+rVV10+U with spin, the search for a lower electronic state: 36 atoms (P1 at rest), 4×4×2 k-points, 500 eV, 38 s on one NVIDIA H100 GPU
Our DFT code, r²SCAN+rVV10+U with spin, a relaxation of the cell and the atoms: 36 atoms (P1 at rest), 6×6×2 k-points, 500 eV, 20 s on one NVIDIA H100 GPU
Our DFT code, r²SCAN+rVV10+U with spin, the forces and stress at rest: 36 atoms (P1 at rest), 6×6×2 k-points, 500 eV, 7 s on one NVIDIA H100 GPU
Our DFT code, r²SCAN+rVV10+U with spin, the forces of a displaced cell: 36 atoms (P1 at rest), 6×6×2 k-points, 500 eV, 6 s (median of 216 runs) on one NVIDIA H100 GPU
Our DFT code, r²SCAN+rVV10+U with spin, the forces of a frozen mode: 36 atoms (P1 at rest), 6×6×2 k-points, 500 eV, 7 s (median of 4 runs) on one NVIDIA H100 GPU
Our DFT code, r²SCAN+rVV10+U with spin, the forces of a frozen mode: 36 atoms (P1 at rest), 9×9×3 k-points, 500 eV, 14 s (median of 4 runs) on one NVIDIA H100 GPU
Our DFT code, r²SCAN+rVV10+U with spin, the forces of a frozen mode: 36 atoms (P1 at rest), 6×6×2 k-points, 650 eV, 8 s (median of 4 runs) on one NVIDIA H100 GPU
```

### Limits

Only Γ was calculated, so these modes say nothing of distortions that enlarge the cell. They are harmonic, at 0 K.

## The vibrations under pressure: polymorph F1 of Ca2Mn2Al6Fe5HgO20

### Ordering F1-2 (P1)

It stands for 95% of the polymorph at 300 K. Its modes are its own, so what follows isn't averaged with other orderings.

The modes are from r²SCAN+rVV10 with a Hubbard U of 4.05 eV on Fe and 3.64 eV on Mn, in our DFT code. The log of the vibrations tells of the spins and the U.

Pressure shortens bonds and usually raises their frequencies, and a mode that falls instead may point to a coming distortion. The elastic constants and the atoms' shifts under strain, from strained cells, gave the cell and the atoms for a small pressure of each sign. Each of those cells then had its force constants calculated as the relaxed one had, by displacements of 0.015 Å in r²SCAN+rVV10 with a Hubbard U of 4.05 eV on Fe and 3.64 eV on Mn, in our DFT code.

### The squeezed cell

Its vectors, as rows in Å, are:

```
 5.7969  -0.0066  -0.0039
-2.8682   5.0792   0.0022
-0.0468  -2.6591  13.9925
```

It returned this stress in GPa, positive in tension:

```
-1.7223  -0.0031  -0.0008
-0.0031  -1.7203   0.0025
-0.0008   0.0025  -1.7226
```

So its pressure is +1.7183 GPa from the relaxed cell's 0.0035, at a volume -1.20% from it. The largest force left on an atom is 7.3 meV/Å. Its displaced cells returned these forces in eV/Å, with the shifts in Å:

```
at rest
O1 -0.00051 0.00086 0.00026
O2 -0.00036 -0.00066 -0.00354
O3 0.00022 0.00061 0.00082
O4 -0.00015 -0.00003 0.00033
O5 -0.00036 -0.00035 0.00185
O6 -0.00043 -0.00162 -0.00084
O7 0.00029 0.00003 -0.00097
O8 0.00043 -0.00240 -0.00220
O9 0.00028 -0.00038 0.00305
O10 0.00028 0.00051 0.00210
O11 0.00059 0.00198 0.00138
O12 -0.00064 0.00134 -0.00035
O13 0.00320 -0.00210 -0.00187
O14 0.00215 -0.00070 -0.00098
O15 0.00049 -0.00025 0.00071
O16 -0.00018 0.00193 -0.00100
O17 0.00041 -0.00131 0.00157
O18 -0.00459 0.00095 0.00565
O19 0.00007 -0.00029 -0.00022
O20 0.00069 -0.00023 0.00230
Al1 -0.00223 -0.00339 0.00186
Al2 -0.00106 -0.00148 -0.00084
Al3 -0.00056 -0.00175 -0.00424
Al4 0.00039 0.00135 0.00210
Al5 0.00152 -0.00090 0.00016
Al6 0.00226 -0.00063 0.00057
Ca1 0.00119 0.00432 0.00028
Ca2 0.00009 -0.00192 -0.00147
Mn1 -0.00056 0.00062 -0.00193
Mn2 0.00015 -0.00006 -0.00053
Fe1 -0.00099 0.00213 0.00280
Fe2 -0.00109 0.00122 -0.00208
Fe3 -0.00115 0.00069 -0.00079
Fe4 -0.00101 0.00033 -0.00166
Fe5 0.00043 0.00003 -0.00208
Hg1 0.00078 0.00154 -0.00019

O1 moved by 0.01500 -0.00002 -0.00001
O1 -0.26860 0.06577 0.07927
O2 0.00897 0.02823 0.00153
O3 0.00002 0.00051 -0.00010
O4 0.00005 -0.00016 -0.00068
O5 -0.00058 0.00021 0.00061
O6 0.01030 -0.02854 0.00131
O7 0.00598 0.00797 0.01340
O8 0.00073 -0.00252 -0.00465
O9 0.00028 -0.00039 0.00186
O10 -0.00069 0.00085 0.00135
O11 0.05858 0.00112 0.00541
O12 -0.00263 0.00358 -0.00049
O13 0.00827 -0.01284 -0.01249
O14 0.00308 0.00046 -0.00144
O15 0.00055 -0.00043 0.00048
O16 0.00356 0.00648 -0.00437
O17 0.01471 -0.01218 -0.02245
O18 -0.00535 0.00200 0.00440
O19 0.00007 -0.00001 -0.00110
O20 0.00185 -0.00019 0.00214
Al1 -0.00286 -0.00603 0.00785
Al2 0.02350 -0.00845 -0.00857
Al3 0.00151 -0.00634 -0.00472
Al4 0.11569 -0.05991 -0.02908
Al5 0.00168 -0.00092 0.00175
Al6 -0.00571 -0.00157 -0.00513
Ca1 0.00103 0.00427 0.00122
Ca2 0.00213 0.00202 -0.00532
Mn1 -0.00029 0.00028 0.00176
Mn2 -0.00155 0.00400 -0.00381
Fe1 0.02716 0.00892 -0.01800
Fe2 -0.00065 0.00122 -0.00096
Fe3 -0.00101 0.00077 0.00032
Fe4 -0.00092 0.00003 -0.00080
Fe5 0.00002 0.00012 -0.00080
Hg1 0.00120 0.00169 0.00031

O1 moved by -0.01500 0.00002 0.00001
O1 0.27415 -0.07361 -0.08006
O2 -0.00958 -0.02949 -0.00860
O3 0.00042 0.00071 0.00175
O4 -0.00035 0.00009 0.00134
O5 -0.00015 -0.00092 0.00310
O6 -0.01119 0.02529 -0.00300
O7 -0.00530 -0.00794 -0.01539
O8 0.00012 -0.00228 0.00026
O9 0.00028 -0.00036 0.00425
O10 0.00125 0.00019 0.00284
O11 -0.05756 0.00285 -0.00267
O12 0.00130 -0.00091 -0.00017
O13 -0.00180 0.00873 0.00880
O14 0.00122 -0.00185 -0.00052
O15 0.00043 -0.00007 0.00095
O16 -0.00387 -0.00257 0.00233
O17 -0.01400 0.00940 0.02519
O18 -0.00383 -0.00009 0.00688
O19 0.00007 -0.00058 0.00066
O20 -0.00046 -0.00027 0.00248
Al1 -0.00162 -0.00076 -0.00414
Al2 -0.02558 0.00546 0.00689
Al3 -0.00260 0.00281 -0.00378
Al4 -0.12418 0.07034 0.03666
Al5 0.00137 -0.00089 -0.00143
Al6 0.01024 0.00047 0.00640
Ca1 0.00135 0.00437 -0.00067
Ca2 -0.00168 -0.00600 0.00263
Mn1 -0.00083 0.00096 -0.00563
Mn2 0.00181 -0.00409 0.00277
Fe1 -0.02666 -0.00278 0.02159
Fe2 -0.00154 0.00122 -0.00320
Fe3 -0.00129 0.00061 -0.00191
Fe4 -0.00110 0.00064 -0.00252
Fe5 0.00085 -0.00006 -0.00336
Hg1 0.00037 0.00139 -0.00068

O1 moved by -0.00738 0.01306 0.00001
O1 0.19963 -0.21796 -0.08970
O2 0.01873 0.02099 -0.00367
O3 0.00039 0.00070 0.00155
O4 -0.00033 0.00010 0.00117
O5 -0.00010 -0.00100 0.00237
O6 -0.02944 0.04825 -0.00120
O7 0.00282 -0.00177 -0.00034
O8 0.00030 -0.00237 0.00039
O9 0.00026 -0.00036 0.00390
O10 0.00075 0.00077 0.00286
O11 -0.02730 -0.00373 0.00025
O12 0.00153 0.00676 -0.00626
O13 -0.00650 0.00740 0.01254
O14 0.00034 -0.00176 -0.00112
O15 0.00042 -0.00030 0.00061
O16 -0.00059 0.00367 0.00001
O17 -0.01649 0.00260 0.02531
O18 -0.00339 0.00032 0.00596
O19 0.00010 -0.00050 0.00049
O20 0.00015 0.00055 0.00284
Al1 -0.00223 0.00064 -0.00382
Al2 -0.01293 0.02342 0.00776
Al3 -0.00253 -0.00266 -0.00348
Al4 -0.12721 0.10057 0.04084
Al5 0.00137 -0.00082 -0.00120
Al6 0.00581 -0.00433 0.00351
Ca1 0.00140 0.00411 -0.00091
Ca2 0.00365 -0.00431 0.00741
Mn1 -0.00099 0.00088 -0.00577
Mn2 0.00239 0.00042 0.00205
Fe1 -0.00663 0.01655 0.00501
Fe2 -0.00143 0.00096 -0.00280
Fe3 -0.00117 0.00072 -0.00137
Fe4 -0.00103 0.00080 -0.00256
Fe5 0.00076 -0.00023 -0.00295
Hg1 -0.00045 0.00092 0.00036

O1 moved by 0.00738 -0.01306 -0.00001
O1 -0.18813 0.21697 0.08869
O2 -0.01951 -0.02234 -0.00349
O3 0.00005 0.00053 0.00012
O4 0.00002 -0.00016 -0.00049
O5 -0.00062 0.00029 0.00135
O6 0.02875 -0.05174 -0.00064
O7 -0.00211 0.00192 -0.00141
O8 0.00055 -0.00242 -0.00474
O9 0.00031 -0.00039 0.00223
O10 -0.00019 0.00026 0.00136
O11 0.02846 0.00769 0.00249
O12 -0.00271 -0.00407 0.00545
O13 0.01278 -0.01161 -0.01603
O14 0.00398 0.00036 -0.00080
O15 0.00056 -0.00021 0.00084
O16 0.00013 0.00011 -0.00199
O17 0.01734 -0.00502 -0.02256
O18 -0.00579 0.00158 0.00534
O19 0.00005 -0.00009 -0.00091
O20 0.00124 -0.00100 0.00180
Al1 -0.00226 -0.00739 0.00750
Al2 0.01072 -0.03014 -0.01215
Al3 0.00140 -0.00089 -0.00505
Al4 0.11568 -0.09068 -0.03270
Al5 0.00167 -0.00099 0.00150
Al6 -0.00149 0.00290 -0.00214
Ca1 0.00098 0.00453 0.00145
Ca2 -0.00325 0.00014 -0.01019
Mn1 -0.00012 0.00037 0.00189
Mn2 -0.00208 -0.00049 -0.00306
Fe1 0.00441 -0.01247 0.00079
Fe2 -0.00075 0.00148 -0.00138
Fe3 -0.00113 0.00065 -0.00025
Fe4 -0.00100 -0.00013 -0.00079
Fe5 0.00011 0.00030 -0.00124
Hg1 0.00200 0.00216 -0.00074

O1 moved by -0.00005 -0.00280 0.01474
O1 0.06376 -0.01602 -0.13859
O2 -0.00503 -0.01191 -0.02185
O3 0.00120 0.00110 0.00660
O4 -0.00119 0.00059 0.00607
O5 -0.00056 -0.00082 0.00685
O6 0.00468 -0.00759 -0.01853
O7 0.01003 0.00891 0.01090
O8 0.00046 -0.00168 0.00594
O9 0.00021 -0.00020 0.01077
O10 0.00048 0.00094 0.00747
O11 -0.00366 0.00424 -0.01909
O12 -0.00231 -0.00586 0.00557
O13 -0.00964 0.00944 0.00681
O14 0.00160 0.00030 0.00564
O15 0.00061 -0.00040 0.00568
O16 -0.00236 0.00071 -0.00085
O17 -0.02368 0.01210 0.02154
O18 -0.00327 0.00098 0.01418
O19 0.00009 -0.00157 0.00579
O20 0.00042 0.00017 0.00921
Al1 -0.00033 -0.00197 -0.00958
Al2 0.00035 0.00269 0.04647
Al3 0.00226 -0.00467 -0.01509
Al4 -0.01001 0.00618 0.04844
Al5 0.00101 -0.00088 -0.00850
Al6 0.00230 -0.00204 0.02185
Ca1 0.00167 0.00540 -0.00881
Ca2 -0.00872 0.00118 0.00112
Mn1 -0.00124 0.00128 -0.01023
Mn2 -0.00269 0.00271 -0.00655
Fe1 -0.01350 -0.00554 0.04436
Fe2 -0.00153 0.00059 -0.00937
Fe3 -0.00175 -0.00005 -0.00984
Fe4 -0.00067 0.00105 -0.00901
Fe5 0.00074 -0.00011 -0.00935
Hg1 0.00034 0.00077 0.00400

O1 moved by 0.00005 0.00280 -0.01474
O1 -0.06822 0.01864 0.14144
O2 0.00439 0.01079 0.01479
O3 -0.00076 0.00013 -0.00494
O4 0.00089 -0.00065 -0.00540
O5 -0.00015 0.00011 -0.00312
O6 -0.00553 0.00434 0.01684
O7 -0.00965 -0.00902 -0.01297
O8 0.00040 -0.00312 -0.01032
O9 0.00036 -0.00055 -0.00465
O10 0.00009 0.00009 -0.00325
O11 0.00497 -0.00030 0.02183
O12 0.00105 0.00876 -0.00642
O13 0.01587 -0.01345 -0.01055
O14 0.00271 -0.00168 -0.00758
O15 0.00037 -0.00010 -0.00422
O16 0.00199 0.00315 -0.00109
O17 0.02502 -0.01506 -0.01872
O18 -0.00591 0.00094 -0.00284
O19 0.00005 0.00098 -0.00621
O20 0.00096 -0.00063 -0.00459
Al1 -0.00411 -0.00485 0.01329
Al2 -0.00242 -0.00715 -0.04895
Al3 -0.00344 0.00118 0.00657
Al4 0.01148 -0.00387 -0.04451
Al5 0.00204 -0.00093 0.00881
Al6 0.00222 0.00076 -0.02096
Ca1 0.00072 0.00325 0.00934
Ca2 0.00918 -0.00524 -0.00349
Mn1 0.00013 -0.00004 0.00636
Mn2 0.00304 -0.00284 0.00546
Fe1 0.01354 0.01099 -0.03984
Fe2 -0.00066 0.00185 0.00519
Fe3 -0.00056 0.00142 0.00822
Fe4 -0.00136 -0.00038 0.00566
Fe5 0.00013 0.00017 0.00516
Hg1 0.00123 0.00229 -0.00430

O2 moved by 0.01500 -0.00002 -0.00001
O1 0.00879 0.02809 0.00065
O2 -0.19032 -0.00178 -0.00140
O3 0.00016 0.00061 0.00084
O4 -0.00014 -0.00006 0.00018
O5 -0.00203 -0.00034 0.00183
O6 0.05822 -0.00160 -0.00103
O7 -0.00879 0.00018 -0.00128
O8 -0.00030 -0.00226 -0.00267
O9 0.00029 -0.00037 0.00304
O10 0.00007 0.00129 0.00122
O11 0.00938 -0.02560 0.00091
O12 0.00759 0.01108 0.02743
O13 0.00075 -0.00211 -0.00188
O14 0.00175 0.00059 -0.00087
O15 0.00107 -0.00024 0.00065
O16 0.00828 -0.00824 -0.02968
O17 0.00471 -0.00124 0.00154
O18 -0.00502 -0.00014 0.00581
O19 0.00004 -0.00026 -0.00030
O20 0.00045 -0.00104 0.00310
Al1 -0.00095 -0.00361 0.00181
Al2 0.04731 0.01031 -0.02195
Al3 0.00777 -0.00175 -0.00406
Al4 -0.00278 0.00147 0.00201
Al5 0.00147 -0.00090 0.00032
Al6 0.04936 -0.01137 0.02047
Ca1 0.00052 0.00449 0.00053
Ca2 -0.00461 -0.00199 -0.00168
Mn1 -0.00058 0.00059 -0.00191
Mn2 -0.00684 -0.00007 -0.00044
Fe1 0.01340 0.00290 0.00322
Fe2 -0.00109 0.00100 -0.00248
Fe3 -0.00126 0.00063 -0.00085
Fe4 -0.00064 0.00032 -0.00161
Fe5 0.00042 0.00027 -0.00165
Hg1 0.00358 0.00115 0.00020

O2 moved by -0.01500 0.00002 0.00001
O1 -0.00976 -0.02624 -0.00020
O2 0.18967 -0.00628 0.00156
O3 0.00028 0.00062 0.00080
O4 -0.00017 0.00000 0.00047
O5 0.00131 -0.00037 0.00185
O6 -0.05910 -0.00163 -0.00081
O7 0.00936 -0.00039 -0.00027
O8 0.00114 -0.00253 -0.00170
O9 0.00027 -0.00038 0.00306
O10 0.00049 -0.00025 0.00298
O11 -0.00825 0.02967 0.00180
O12 -0.00871 -0.00848 -0.02847
O13 0.00565 -0.00215 -0.00171
O14 0.00255 -0.00199 -0.00104
O15 -0.00009 -0.00026 0.00078
O16 -0.00881 0.01201 0.02733
O17 -0.00389 -0.00117 0.00152
O18 -0.00413 0.00204 0.00553
O19 0.00010 -0.00033 -0.00015
O20 0.00094 0.00058 0.00151
Al1 -0.00351 -0.00313 0.00181
Al2 -0.04477 -0.01053 0.01695
Al3 -0.00889 -0.00181 -0.00443
Al4 0.00357 0.00163 0.00211
Al5 0.00157 -0.00091 0.00001
Al6 -0.04957 0.01295 -0.02277
Ca1 0.00186 0.00417 0.00004
Ca2 0.00478 -0.00200 -0.00149
Mn1 -0.00054 0.00066 -0.00192
Mn2 0.00714 0.00001 -0.00057
Fe1 -0.01537 0.00221 0.00293
Fe2 -0.00109 0.00145 -0.00167
Fe3 -0.00105 0.00072 -0.00075
Fe4 -0.00138 0.00035 -0.00171
Fe5 0.00044 -0.00021 -0.00251
Hg1 -0.00203 0.00198 -0.00081

O2 moved by -0.00738 0.01306 0.00001
O1 0.02008 0.02327 -0.00307
O2 0.09771 -0.19463 -0.00416
O3 0.00030 0.00060 0.00085
O4 -0.00023 0.00002 0.00043
O5 0.00043 -0.00062 0.00301
O6 -0.02928 -0.00497 -0.00237
O7 0.00513 0.01657 -0.03983
O8 0.00048 -0.00224 -0.00166
O9 0.00027 -0.00037 0.00326
O10 0.00160 -0.00093 0.00187
O11 -0.02941 0.05299 -0.00152
O12 0.00335 -0.00818 -0.00118
O13 0.00440 -0.00185 -0.00067
O14 0.00325 -0.00264 -0.00014
O15 0.00021 0.00036 0.00054
O16 -0.01256 0.00223 0.02576
O17 -0.00164 0.00738 0.00257
O18 -0.00490 0.00060 0.00655
O19 0.00010 -0.00043 -0.00022
O20 -0.00041 -0.00089 0.00128
Al1 -0.00286 -0.00328 0.00024
Al2 -0.02415 0.01663 0.00654
Al3 -0.00461 0.00743 -0.00274
Al4 0.00181 -0.00419 0.00106
Al5 0.00152 -0.00100 -0.00013
Al6 -0.02590 0.03046 -0.01527
Ca1 0.00167 0.00467 0.00087
Ca2 0.00241 -0.00130 -0.00434
Mn1 -0.00060 0.00066 -0.00293
Mn2 0.00352 -0.00763 0.00048
Fe1 -0.00787 0.06589 0.04112
Fe2 -0.00149 0.00163 -0.00221
Fe3 -0.00117 0.00061 -0.00147
Fe4 -0.00119 0.00025 -0.00116
Fe5 0.00083 0.00020 -0.00261
Hg1 -0.00077 0.00270 -0.00877

O2 moved by 0.00738 -0.01306 -0.00001
O1 -0.02110 -0.02173 0.00367
O2 -0.09258 0.19638 0.00420
O3 0.00013 0.00062 0.00076
O4 -0.00007 -0.00008 0.00020
O5 -0.00116 -0.00008 0.00067
O6 0.02840 0.00176 0.00070
O7 -0.00438 -0.01664 0.03765
O8 0.00036 -0.00256 -0.00276
O9 0.00029 -0.00038 0.00281
O10 -0.00104 0.00196 0.00228
O11 0.03031 -0.04858 0.00438
O12 -0.00452 0.01111 0.00074
O13 0.00204 -0.00231 -0.00297
O14 0.00103 0.00127 -0.00179
O15 0.00077 -0.00087 0.00087
O16 0.01223 0.00193 -0.02805
O17 0.00244 -0.01016 0.00046
O18 -0.00425 0.00134 0.00475
O19 0.00004 -0.00015 -0.00025
O20 0.00181 0.00042 0.00330
Al1 -0.00161 -0.00350 0.00343
Al2 0.02189 -0.01955 -0.00816
Al3 0.00353 -0.01095 -0.00574
Al4 -0.00127 0.00672 0.00307
Al5 0.00152 -0.00080 0.00049
Al6 0.02549 -0.02950 0.01289
Ca1 0.00071 0.00400 -0.00027
Ca2 -0.00212 -0.00252 0.00130
Mn1 -0.00053 0.00057 -0.00085
Mn2 -0.00325 0.00752 -0.00151
Fe1 0.00528 -0.06752 -0.03883
Fe2 -0.00070 0.00082 -0.00192
Fe3 -0.00113 0.00074 -0.00009
Fe4 -0.00083 0.00041 -0.00212
Fe5 0.00003 -0.00013 -0.00152
Hg1 0.00228 0.00041 0.00825

O2 moved by -0.00005 -0.00280 0.01474
O1 -0.00101 -0.00432 -0.01691
O2 -0.00169 0.03438 -0.23450
O3 0.00134 0.00156 0.00970
O4 -0.00122 0.00065 0.00901
O5 -0.00038 -0.00038 0.00978
O6 -0.00062 0.00100 -0.01642
O7 -0.00011 -0.03474 0.04486
O8 0.00322 -0.00257 0.00657
O9 0.00013 -0.00080 0.01466
O10 -0.00008 0.00093 0.01057
O11 0.00097 -0.00329 -0.01591
O12 0.01940 0.01548 0.02638
O13 0.00316 -0.00325 -0.01084
O14 0.00290 -0.00105 0.00127
O15 0.00065 -0.00057 0.00962
O16 -0.02070 0.01642 0.02618
O17 0.00040 -0.00154 -0.00088
O18 -0.00720 -0.00162 0.00906
O19 -0.00003 -0.00178 0.00842
O20 0.00109 0.00015 0.01068
Al1 -0.00276 -0.00370 0.00179
Al2 -0.01530 -0.01690 0.05179
Al3 -0.00057 -0.00498 -0.02350
Al4 0.00039 0.00602 0.01888
Al5 0.00107 -0.00061 -0.01175
Al6 0.01853 -0.01733 0.05451
Ca1 0.00080 0.00169 -0.01477
Ca2 0.00027 -0.00234 0.00877
Mn1 -0.00057 0.00084 -0.00847
Mn2 0.00017 0.00265 -0.00495
Fe1 -0.00093 0.01784 0.04218
Fe2 -0.00111 0.00094 -0.01288
Fe3 -0.00110 0.00386 -0.01219
Fe4 -0.00092 0.00064 -0.01294
Fe5 0.00033 -0.00003 -0.01323
Hg1 0.00152 -0.00327 0.03547

O2 moved by 0.00005 0.00280 -0.01474
O1 -0.00009 0.00583 0.01731
O2 0.00103 -0.03803 0.22950
O3 -0.00090 -0.00033 -0.00798
O4 0.00092 -0.00071 -0.00828
O5 -0.00034 -0.00034 -0.00597
O6 -0.00024 -0.00423 0.01464
O7 0.00070 0.03584 -0.04794
O8 -0.00232 -0.00223 -0.01092
O9 0.00043 0.00004 -0.00847
O10 0.00065 0.00009 -0.00628
O11 0.00028 0.00704 0.01855
O12 -0.02113 -0.01311 -0.02738
O13 0.00324 -0.00095 0.00690
O14 0.00144 -0.00038 -0.00331
O15 0.00033 0.00007 -0.00811
O16 0.02079 -0.01289 -0.02848
O17 0.00042 -0.00100 0.00416
O18 -0.00205 0.00346 0.00218
O19 0.00018 0.00118 -0.00879
O20 0.00029 -0.00062 -0.00598
Al1 -0.00171 -0.00309 0.00205
Al2 0.01614 0.01551 -0.05488
Al3 -0.00055 0.00154 0.01480
Al4 0.00040 -0.00330 -0.01440
Al5 0.00197 -0.00119 0.01198
Al6 -0.01704 0.01766 -0.05479
Ca1 0.00158 0.00690 0.01524
Ca2 -0.00008 -0.00148 -0.01141
Mn1 -0.00055 0.00041 0.00450
Mn2 0.00013 -0.00283 0.00373
Fe1 -0.00105 -0.01398 -0.03621
Fe2 -0.00109 0.00149 0.00863
Fe3 -0.00120 -0.00237 0.01051
Fe4 -0.00110 0.00005 0.00952
Fe5 0.00056 0.00009 0.00896
Hg1 0.00002 0.00582 -0.03357

O3 moved by 0.01500 -0.00002 -0.00001
O1 -0.00070 0.00094 0.00126
O2 -0.00042 -0.00059 -0.00240
O3 -0.28084 -0.06844 -0.07867
O4 0.05789 0.00127 -0.00429
O5 0.00260 -0.00500 -0.00605
O6 -0.00039 -0.00179 0.00013
O7 0.00003 -0.00039 0.00006
O8 0.01295 0.00398 0.01135
O9 0.00865 -0.02526 -0.00248
O10 0.00617 -0.00477 0.00538
O11 0.00078 0.00205 0.00244
O12 0.00017 0.00122 0.00009
O13 0.00282 -0.00175 0.00062
O14 0.00132 0.00100 0.00006
O15 0.00770 0.00862 0.01451
O16 -0.00098 0.00151 0.00002
O17 0.00049 -0.00112 0.00235
O18 -0.00323 0.00412 0.00476
O19 0.00973 0.02577 -0.00255
O20 -0.00335 -0.00285 0.00295
Al1 0.00051 -0.00842 -0.00246
Al2 -0.00136 -0.00148 -0.00217
Al3 0.00143 0.00141 -0.00438
Al4 0.00036 0.00099 0.00033
Al5 0.13562 0.06098 0.03643
Al6 0.00257 -0.00051 -0.00062
Ca1 0.00891 0.00447 -0.00273
Ca2 -0.00014 -0.00134 -0.00314
Mn1 -0.00223 -0.00221 0.00050
Mn2 0.00020 0.00008 -0.00287
Fe1 -0.00087 0.00232 0.00148
Fe2 -0.00622 0.00209 0.00332
Fe3 -0.00223 0.00345 -0.00069
Fe4 0.02730 -0.00772 0.02169
Fe5 0.01395 0.00597 0.00682
Hg1 0.00087 0.00140 -0.00101

O3 moved by -0.01500 0.00002 0.00001
O1 -0.00031 0.00078 -0.00076
O2 -0.00031 -0.00073 -0.00470
O3 0.29005 0.07927 0.08291
O4 -0.05824 -0.00131 0.00508
O5 -0.00323 0.00433 0.00979
O6 -0.00047 -0.00146 -0.00183
O7 0.00055 0.00045 -0.00201
O8 -0.01212 -0.00888 -0.01593
O9 -0.00804 0.02443 0.00862
O10 -0.00550 0.00566 -0.00121
O11 0.00039 0.00192 0.00032
O12 -0.00145 0.00146 -0.00081
O13 0.00359 -0.00244 -0.00438
O14 0.00297 -0.00241 -0.00201
O15 -0.00684 -0.00899 -0.01285
O16 0.00061 0.00235 -0.00202
O17 0.00033 -0.00150 0.00076
O18 -0.00591 -0.00218 0.00652
O19 -0.00959 -0.02635 0.00211
O20 0.00469 0.00243 0.00161
Al1 -0.00496 0.00165 0.00619
Al2 -0.00077 -0.00148 0.00051
Al3 -0.00255 -0.00491 -0.00407
Al4 0.00043 0.00172 0.00390
Al5 -0.14425 -0.07058 -0.04021
Al6 0.00195 -0.00077 0.00179
Ca1 -0.00584 0.00435 0.00260
Ca2 0.00031 -0.00251 0.00022
Mn1 0.00110 0.00345 -0.00438
Mn2 0.00010 -0.00020 0.00181
Fe1 -0.00111 0.00194 0.00413
Fe2 0.00404 0.00015 -0.00762
Fe3 -0.00010 -0.00210 -0.00093
Fe4 -0.02707 0.00687 -0.02272
Fe5 -0.01309 -0.00609 -0.01106
Hg1 0.00069 0.00168 0.00064

O3 moved by -0.00738 0.01306 0.00001
O1 -0.00050 0.00086 0.00021
O2 -0.00034 -0.00071 -0.00325
O3 0.07406 -0.11931 0.00446
O4 -0.02942 -0.00589 0.00258
O5 -0.00746 0.00304 0.01089
O6 -0.00044 -0.00162 -0.00081
O7 -0.00016 -0.00011 -0.00106
O8 0.00099 -0.00693 -0.00450
O9 -0.02572 0.04445 0.00354
O10 -0.00695 0.01293 0.00237
O11 0.00056 0.00201 0.00133
O12 -0.00103 0.00226 -0.00031
O13 0.00349 -0.00198 -0.00213
O14 0.00292 -0.00008 -0.00298
O15 0.00523 -0.00686 0.00193
O16 0.00007 0.00230 -0.00081
O17 0.00054 -0.00147 0.00159
O18 -0.00525 0.00061 0.00661
O19 0.01941 0.02225 -0.00277
O20 0.00178 0.00775 -0.00745
Al1 -0.00438 -0.00345 0.00183
Al2 -0.00093 -0.00157 -0.00090
Al3 0.00129 -0.00508 -0.00414
Al4 0.00033 0.00141 0.00219
Al5 -0.01018 0.01775 0.00035
Al6 0.00215 -0.00065 0.00067
Ca1 -0.00195 0.00955 0.00025
Ca2 0.00049 -0.00197 -0.00119
Mn1 -0.00222 0.00375 -0.00192
Mn2 0.00028 -0.00024 -0.00066
Fe1 -0.00092 0.00206 0.00256
Fe2 0.00232 -0.00571 -0.00152
Fe3 0.00179 -0.00437 -0.00047
Fe4 -0.01551 0.01616 -0.01358
Fe5 -0.00503 0.01730 0.00726
Hg1 0.00072 0.00158 -0.00012

O3 moved by 0.00738 -0.01306 -0.00001
O1 -0.00052 0.00086 0.00033
O2 -0.00038 -0.00062 -0.00379
O3 -0.07776 0.11830 -0.00818
O4 0.02924 0.00581 -0.00199
O5 0.00665 -0.00380 -0.00705
O6 -0.00042 -0.00163 -0.00086
O7 0.00074 0.00017 -0.00084
O8 0.00008 0.00219 0.00024
O9 0.02627 -0.04530 0.00256
O10 0.00754 -0.01186 0.00190
O11 0.00062 0.00196 0.00146
O12 -0.00025 0.00042 -0.00037
O13 0.00291 -0.00220 -0.00157
O14 0.00142 -0.00131 0.00099
O15 -0.00430 0.00630 -0.00058
O16 -0.00044 0.00156 -0.00116
O17 0.00028 -0.00114 0.00157
O18 -0.00399 0.00127 0.00466
O19 -0.01918 -0.02271 0.00225
O20 -0.00049 -0.00824 0.01217
Al1 -0.00007 -0.00341 0.00183
Al2 -0.00120 -0.00138 -0.00081
Al3 -0.00241 0.00159 -0.00439
Al4 0.00046 0.00128 0.00199
Al5 0.01433 -0.01896 0.00038
Al6 0.00238 -0.00062 0.00044
Ca1 0.00437 -0.00082 0.00030
Ca2 -0.00031 -0.00186 -0.00176
Mn1 0.00107 -0.00252 -0.00192
Mn2 0.00002 0.00012 -0.00043
Fe1 -0.00106 0.00219 0.00299
Fe2 -0.00435 0.00824 -0.00264
Fe3 -0.00410 0.00572 -0.00092
Fe4 0.01600 -0.01668 0.01273
Fe5 0.00603 -0.01445 -0.00923
Hg1 0.00085 0.00151 -0.00026

O3 moved by -0.00005 -0.00280 0.01474
O1 -0.00139 0.00115 0.00597
O2 -0.00033 -0.00060 0.00512
O3 -0.06674 -0.00362 -0.14005
O4 0.00362 0.00138 -0.01897
O5 -0.00639 0.00416 0.00815
O6 -0.00049 -0.00233 0.00474
O7 0.00031 -0.00056 0.00500
O8 0.01770 0.00707 0.00595
O9 0.00314 -0.00844 -0.02057
O10 0.00250 -0.00179 0.00586
O11 0.00154 0.00228 0.00712
O12 0.00006 0.00104 0.00675
O13 0.00280 -0.00211 0.00468
O14 0.00316 -0.00168 0.00428
O15 0.01611 0.01090 0.01482
O16 -0.00084 0.00167 0.00502
O17 0.00048 -0.00082 0.00807
O18 -0.00666 -0.00251 0.00843
O19 -0.00295 -0.00386 -0.01859
O20 0.00089 -0.01168 0.01326
Al1 -0.00010 -0.00604 -0.00530
Al2 -0.00106 -0.00111 -0.00839
Al3 -0.00226 -0.00148 -0.01502
Al4 0.00041 0.00018 -0.00613
Al5 0.01562 0.00294 0.04724
Al6 0.00228 -0.00050 -0.00718
Ca1 0.00094 0.00617 0.01355
Ca2 -0.00033 -0.00182 -0.00916
Mn1 0.00128 0.00084 -0.00870
Mn2 0.00053 0.00008 -0.00722
Fe1 -0.00123 0.00175 -0.00670
Fe2 -0.00150 0.00224 0.01611
Fe3 -0.00353 0.00536 0.00699
Fe4 0.01989 -0.01193 0.04382
Fe5 0.00166 0.01159 0.03464
Hg1 0.00095 0.00211 -0.00353

O3 moved by 0.00005 0.00280 -0.01474
O1 0.00038 0.00057 -0.00548
O2 -0.00039 -0.00072 -0.01222
O3 0.06265 0.00466 0.13948
O4 -0.00373 -0.00144 0.01958
O5 0.00559 -0.00479 -0.00438
O6 -0.00038 -0.00092 -0.00644
O7 0.00028 0.00063 -0.00695
O8 -0.01707 -0.01199 -0.01039
O9 -0.00258 0.00768 0.02669
O10 -0.00189 0.00275 -0.00168
O11 -0.00037 0.00168 -0.00437
O12 -0.00134 0.00163 -0.00746
O13 0.00361 -0.00207 -0.00843
O14 0.00114 0.00034 -0.00632
O15 -0.01481 -0.01112 -0.01315
O16 0.00048 0.00219 -0.00705
O17 0.00034 -0.00179 -0.00496
O18 -0.00250 0.00446 0.00284
O19 0.00313 0.00335 0.01814
O20 0.00050 0.01094 -0.00839
Al1 -0.00438 -0.00077 0.00901
Al2 -0.00106 -0.00185 0.00674
Al3 0.00108 -0.00202 0.00657
Al4 0.00038 0.00253 0.01037
Al5 -0.01193 -0.00445 -0.04650
Al6 0.00225 -0.00078 0.00836
Ca1 0.00228 0.00275 -0.01386
Ca2 0.00052 -0.00202 0.00625
Mn1 -0.00236 0.00039 0.00485
Mn2 -0.00022 -0.00020 0.00616
Fe1 -0.00075 0.00251 0.01233
Fe2 -0.00070 0.00025 -0.02003
Fe3 0.00128 -0.00407 -0.00868
Fe4 -0.01929 0.01124 -0.04541
Fe5 -0.00071 -0.01052 -0.03833
Hg1 0.00061 0.00098 0.00318

O4 moved by 0.01500 -0.00002 -0.00001
O1 -0.00031 0.00077 -0.00082
O2 -0.00035 -0.00074 -0.00465
O3 0.05832 -0.00027 0.00454
O4 -0.29552 0.07537 0.12043
O5 0.00490 0.00807 0.01557
O6 -0.00041 -0.00144 -0.00182
O7 0.00003 0.00056 -0.00209
O8 0.00356 -0.01314 -0.02457
O9 0.00826 0.02358 0.00883
O10 -0.00485 0.00437 0.00026
O11 0.00037 0.00191 0.00036
O12 -0.00167 0.00187 -0.00120
O13 0.00343 -0.00251 -0.00492
O14 0.00321 -0.00291 -0.00130
O15 0.01250 -0.01358 -0.01936
O16 0.00092 0.00218 -0.00135
O17 0.00049 -0.00153 0.00087
O18 -0.00507 -0.00090 0.00554
O19 0.00900 -0.02572 0.00159
O20 0.00752 0.00579 -0.00190
Al1 -0.00309 0.00138 0.00545
Al2 -0.00065 -0.00164 0.00039
Al3 0.00127 -0.00622 -0.00457
Al4 0.00041 0.00176 0.00397
Al5 0.13217 -0.06852 -0.05789
Al6 0.00187 -0.00068 0.00192
Ca1 0.01614 0.00153 0.01205
Ca2 0.00005 -0.00257 0.00020
Mn1 -0.00226 0.00464 -0.00593
Mn2 0.00031 -0.00021 0.00241
Fe1 -0.00087 0.00188 0.00402
Fe2 0.01204 -0.00917 -0.01410
Fe3 -0.00109 -0.00098 -0.00073
Fe4 0.04614 0.01705 -0.03311
Fe5 -0.00742 -0.00178 -0.00880
Hg1 0.00072 0.00179 0.00071

O4 moved by -0.01500 0.00002 0.00001
O1 -0.00071 0.00095 0.00134
O2 -0.00038 -0.00058 -0.00243
O3 -0.05781 0.00151 -0.00301
O4 0.29017 -0.06527 -0.11655
O5 -0.00573 -0.00868 -0.01176
O6 -0.00045 -0.00181 0.00013
O7 0.00055 -0.00050 0.00015
O8 -0.00293 0.00831 0.02020
O9 -0.00776 -0.02441 -0.00272
O10 0.00549 -0.00327 0.00387
O11 0.00080 0.00205 0.00240
O12 0.00038 0.00081 0.00050
O13 0.00298 -0.00167 0.00119
O14 0.00110 0.00151 -0.00068
O15 -0.01144 0.01332 0.02121
O16 -0.00130 0.00168 -0.00065
O17 0.00034 -0.00109 0.00225
O18 -0.00411 0.00282 0.00575
O19 -0.00882 0.02511 -0.00204
O20 -0.00629 -0.00645 0.00651
Al1 -0.00138 -0.00820 -0.00174
Al2 -0.00148 -0.00132 -0.00206
Al3 -0.00240 0.00272 -0.00388
Al4 0.00038 0.00094 0.00024
Al5 -0.11966 0.05960 0.05264
Al6 0.00266 -0.00060 -0.00078
Ca1 -0.01410 0.00731 -0.01222
Ca2 0.00013 -0.00127 -0.00313
Mn1 0.00116 -0.00341 0.00204
Mn2 -0.00001 0.00010 -0.00348
Fe1 -0.00110 0.00238 0.00158
Fe2 -0.01409 0.01113 0.00973
Fe3 -0.00121 0.00233 -0.00085
Fe4 -0.05200 -0.01898 0.03285
Fe5 0.00825 0.00163 0.00449
Hg1 0.00084 0.00129 -0.00108

O4 moved by -0.00738 0.01306 0.00001
O1 -0.00071 0.00097 0.00135
O2 -0.00039 -0.00058 -0.00239
O3 -0.02719 -0.00417 -0.00078
O4 0.19902 -0.22782 -0.12294
O5 0.00555 -0.00314 0.00379
O6 -0.00046 -0.00182 0.00028
O7 0.00113 -0.00062 -0.00011
O8 -0.00923 0.00132 0.02278
O9 0.01757 0.01909 -0.00224
O10 0.00466 0.00916 -0.01096
O11 0.00083 0.00207 0.00236
O12 -0.00005 0.00131 0.00085
O13 0.00298 -0.00139 0.00154
O14 0.00153 0.00129 -0.00081
O15 -0.01693 0.00293 0.02097
O16 -0.00063 0.00295 -0.00060
O17 0.00017 -0.00134 0.00226
O18 -0.00464 0.00303 0.00497
O19 -0.02827 0.04833 -0.00428
O20 0.00285 0.00909 0.00647
Al1 -0.00116 -0.00988 -0.00233
Al2 -0.00139 -0.00142 -0.00190
Al3 -0.00513 -0.00225 -0.00393
Al4 0.00042 0.00100 0.00018
Al5 -0.11079 0.07932 0.05424
Al6 0.00255 -0.00079 -0.00082
Ca1 -0.01050 0.01215 -0.01083
Ca2 0.00004 -0.00113 -0.00316
Mn1 0.00373 0.00112 0.00197
Mn2 -0.00015 -0.00010 -0.00352
Fe1 -0.00119 0.00244 0.00128
Fe2 -0.01023 0.05755 0.03370
Fe3 -0.00279 -0.00012 -0.00018
Fe4 -0.01514 0.00703 0.00980
Fe5 0.00313 -0.00678 0.00416
Hg1 0.00087 0.00124 -0.00114

O4 moved by 0.00738 -0.01306 -0.00001
O1 -0.00030 0.00075 -0.00083
O2 -0.00033 -0.00074 -0.00469
O3 0.02767 0.00539 0.00241
O4 -0.21086 0.22773 0.12682
O5 -0.00629 0.00232 -0.00015
O6 -0.00041 -0.00143 -0.00196
O7 -0.00056 0.00068 -0.00181
O8 0.01006 -0.00585 -0.02723
O9 -0.01697 -0.01974 0.00833
O10 -0.00423 -0.00809 0.01526
O11 0.00035 0.00190 0.00041
O12 -0.00123 0.00138 -0.00157
O13 0.00343 -0.00281 -0.00527
O14 0.00279 -0.00270 -0.00116
O15 0.01774 -0.00363 -0.01914
O16 0.00025 0.00091 -0.00140
O17 0.00065 -0.00128 0.00086
O18 -0.00455 -0.00113 0.00631
O19 0.02839 -0.04895 0.00374
O20 -0.00137 -0.00933 -0.00187
Al1 -0.00330 0.00308 0.00607
Al2 -0.00074 -0.00154 0.00022
Al3 0.00400 -0.00124 -0.00452
Al4 0.00037 0.00170 0.00403
Al5 0.12493 -0.08652 -0.05971
Al6 0.00198 -0.00047 0.00197
Ca1 0.01259 -0.00343 0.01083
Ca2 0.00014 -0.00272 0.00023
Mn1 -0.00484 0.00011 -0.00587
Mn2 0.00044 -0.00002 0.00245
Fe1 -0.00078 0.00182 0.00432
Fe2 0.00835 -0.05029 -0.03464
Fe3 0.00049 0.00151 -0.00138
Fe4 0.01358 -0.00621 -0.01331
Fe5 -0.00209 0.00698 -0.00847
Hg1 0.00069 0.00184 0.00076

O4 moved by -0.00005 -0.00280 0.01474
O1 -0.00147 0.00122 0.00594
O2 -0.00049 -0.00061 0.00497
O3 -0.00489 0.00171 -0.01851
O4 0.10575 -0.03359 -0.20604
O5 0.00819 0.00686 0.01148
O6 -0.00037 -0.00241 0.00476
O7 0.00016 -0.00048 0.00489
O8 -0.02208 0.01864 0.03401
O9 -0.00247 -0.00844 -0.01774
O10 -0.00134 -0.01441 0.01631
O11 0.00156 0.00231 0.00706
O12 -0.00013 0.00115 0.00554
O13 0.00303 -0.00147 0.00636
O14 0.00581 -0.00196 0.00213
O15 -0.01971 0.01374 0.01620
O16 -0.00077 0.00158 0.00629
O17 0.00043 -0.00086 0.00801
O18 -0.00790 -0.00046 0.00817
O19 0.00318 -0.00391 -0.01784
O20 -0.00126 -0.00270 0.00551
Al1 -0.00208 -0.00870 -0.00524
Al2 -0.00109 -0.00140 -0.00853
Al3 0.00207 -0.00213 -0.01527
Al4 0.00033 0.00009 -0.00619
Al5 -0.03166 0.01507 0.05485
Al6 0.00227 -0.00027 -0.00687
Ca1 0.00737 0.00379 0.02546
Ca2 0.00001 -0.00138 -0.00887
Mn1 -0.00321 0.00139 -0.00973
Mn2 -0.00038 0.00011 -0.00728
Fe1 -0.00075 0.00178 -0.00662
Fe2 -0.00330 0.02711 0.03809
Fe3 -0.00076 0.00353 0.00661
Fe4 -0.03572 -0.01886 0.04584
Fe5 0.00091 0.00170 0.01946
Hg1 0.00083 0.00231 -0.00321

O4 moved by 0.00005 0.00280 -0.01474
O1 0.00046 0.00050 -0.00544
O2 -0.00023 -0.00070 -0.01209
O3 0.00519 -0.00050 0.02021
O4 -0.10221 0.03423 0.20704
O5 -0.00877 -0.00743 -0.00767
O6 -0.00050 -0.00083 -0.00648
O7 0.00042 0.00055 -0.00684
O8 0.02345 -0.02388 -0.03913
O9 0.00304 0.00771 0.02390
O10 0.00186 0.01505 -0.01177
O11 -0.00039 0.00165 -0.00432
O12 -0.00116 0.00153 -0.00629
O13 0.00337 -0.00272 -0.01013
O14 -0.00158 0.00063 -0.00412
O15 0.02028 -0.01391 -0.01453
O16 0.00040 0.00227 -0.00830
O17 0.00040 -0.00176 -0.00492
O18 -0.00124 0.00240 0.00310
O19 -0.00308 0.00343 0.01746
O20 0.00261 0.00218 -0.00092
Al1 -0.00237 0.00187 0.00893
Al2 -0.00103 -0.00156 0.00689
Al3 -0.00314 -0.00136 0.00683
Al4 0.00046 0.00261 0.01044
Al5 0.03525 -0.01736 -0.05399
Al6 0.00225 -0.00100 0.00806
Ca1 -0.00645 0.00540 -0.02701
Ca2 0.00017 -0.00246 0.00597
Mn1 0.00205 -0.00015 0.00589
Mn2 0.00068 -0.00022 0.00623
Fe1 -0.00122 0.00248 0.01227
Fe2 0.00102 -0.02377 -0.04224
Fe3 -0.00157 -0.00222 -0.00833
Fe4 0.03095 0.01822 -0.04813
Fe5 -0.00001 -0.00161 -0.02342
Hg1 0.00073 0.00077 0.00286

O5 moved by 0.01500 -0.00002 -0.00001
O1 -0.00072 0.00104 0.00006
O2 -0.00203 -0.00070 -0.00359
O3 0.00313 -0.00589 -0.00656
O4 0.00517 0.00969 0.01075
O5 -0.17284 -0.00504 -0.00180
O6 0.00113 -0.00162 -0.00092
O7 -0.00149 -0.00007 -0.00086
O8 -0.00104 -0.00240 -0.00130
O9 -0.00755 0.00030 0.00259
O10 0.01079 0.04119 0.00362
O11 0.00033 0.00182 0.00153
O12 0.00264 -0.00307 -0.01394
O13 0.00320 -0.00204 -0.00182
O14 0.00229 -0.00072 -0.00098
O15 0.05124 -0.00032 0.00113
O16 0.00273 0.00626 0.01231
O17 0.00021 -0.00127 0.00147
O18 -0.00467 0.00095 0.00535
O19 0.01520 -0.00038 0.00041
O20 0.01057 -0.03982 0.00113
Al1 -0.00209 -0.00364 0.00182
Al2 -0.00112 -0.00423 -0.00258
Al3 0.02741 -0.00139 -0.00446
Al4 -0.00001 0.00134 0.00213
Al5 0.00903 -0.00091 -0.00022
Al6 0.00240 0.00227 0.00239
Ca1 -0.00041 0.00453 -0.00023
Ca2 0.00015 -0.00188 -0.00141
Mn1 -0.00435 0.00299 -0.00315
Mn2 -0.00867 -0.00010 -0.00127
Fe1 0.00379 0.00209 0.00296
Fe2 0.02869 -0.00953 0.01745
Fe3 -0.00161 0.00069 -0.00047
Fe4 0.00130 0.00052 -0.00103
Fe5 0.02650 0.00781 -0.02035
Hg1 0.00076 0.00155 -0.00015

O5 moved by -0.01500 0.00002 0.00001
O1 -0.00029 0.00069 0.00042
O2 0.00131 -0.00063 -0.00352
O3 -0.00270 0.00703 0.00809
O4 -0.00546 -0.00989 -0.01024
O5 0.17248 0.00001 0.01237
O6 -0.00200 -0.00162 -0.00082
O7 0.00207 0.00009 -0.00106
O8 0.00190 -0.00240 -0.00315
O9 0.00811 -0.00105 0.00354
O10 -0.01034 -0.03985 0.00074
O11 0.00083 0.00215 0.00121
O12 -0.00383 0.00577 0.01329
O13 0.00321 -0.00215 -0.00196
O14 0.00201 -0.00068 -0.00103
O15 -0.05012 -0.00031 0.00025
O16 -0.00320 -0.00238 -0.01428
O17 0.00061 -0.00133 0.00157
O18 -0.00451 0.00096 0.00591
O19 -0.01508 -0.00018 -0.00086
O20 -0.00909 0.03968 0.00364
Al1 -0.00238 -0.00314 0.00195
Al2 -0.00104 0.00129 0.00095
Al3 -0.02857 -0.00200 -0.00408
Al4 0.00080 0.00136 0.00213
Al5 -0.00599 -0.00090 0.00056
Al6 0.00217 -0.00352 -0.00120
Ca1 0.00279 0.00411 0.00084
Ca2 0.00004 -0.00196 -0.00147
Mn1 0.00329 -0.00102 -0.00111
Mn2 0.00898 -0.00005 0.00000
Fe1 -0.00577 0.00218 0.00273
Fe2 -0.03392 0.01357 -0.02493
Fe3 -0.00070 0.00069 -0.00107
Fe4 -0.00333 0.00038 -0.00234
Fe5 -0.02301 -0.00643 0.01311
Hg1 0.00080 0.00153 -0.00020

O5 moved by -0.00738 0.01306 0.00001
O1 0.00009 0.00041 -0.00014
O2 0.00047 -0.00091 -0.00360
O3 -0.00524 0.00494 0.00851
O4 0.00456 -0.00344 0.00182
O5 0.08404 -0.24160 0.03538
O6 -0.00121 -0.00040 -0.00119
O7 0.00118 0.00148 0.00060
O8 0.00109 -0.00184 -0.00239
O9 0.00445 0.00398 -0.00865
O10 0.02726 0.02884 0.00265
O11 0.00021 0.00170 0.00082
O12 -0.00495 0.00223 0.01130
O13 0.00320 -0.00210 -0.00228
O14 0.00244 -0.00089 -0.00143
O15 -0.02508 -0.00326 0.00252
O16 0.00091 -0.00152 -0.00291
O17 0.00051 0.00069 -0.00564
O18 -0.00499 0.00075 0.00529
O19 -0.00761 0.00240 -0.00139
O20 -0.03529 0.06757 0.00396
Al1 -0.00228 -0.00363 0.00226
Al2 -0.00311 -0.00187 0.00064
Al3 -0.01413 0.03660 0.01152
Al4 0.00060 0.00152 0.00212
Al5 -0.00209 -0.00516 -0.00322
Al6 0.00427 -0.00388 0.00027
Ca1 0.00200 0.00491 -0.00016
Ca2 0.00007 -0.00190 -0.00098
Mn1 0.00258 0.07033 -0.03160
Mn2 0.00456 0.00097 0.00111
Fe1 -0.00336 0.00614 0.00404
Fe2 -0.03269 0.02701 -0.02704
Fe3 -0.00108 0.00140 0.00105
Fe4 -0.00275 -0.00838 0.00312
Fe5 0.00065 0.01537 -0.00629
Hg1 0.00079 0.00157 -0.00003

O5 moved by 0.00738 -0.01306 -0.00001
O1 -0.00111 0.00131 0.00065
O2 -0.00119 -0.00042 -0.00350
O3 0.00574 -0.00367 -0.00702
O4 -0.00480 0.00342 -0.00109
O5 -0.08079 0.24114 -0.03480
O6 0.00034 -0.00286 -0.00053
O7 -0.00058 -0.00144 -0.00250
O8 -0.00024 -0.00296 -0.00202
O9 -0.00377 -0.00479 0.01468
O10 -0.02644 -0.02791 0.00165
O11 0.00096 0.00227 0.00193
O12 0.00372 0.00037 -0.01200
O13 0.00321 -0.00208 -0.00148
O14 0.00186 -0.00051 -0.00056
O15 0.02617 0.00280 -0.00109
O16 -0.00139 0.00532 0.00069
O17 0.00028 -0.00332 0.00880
O18 -0.00419 0.00116 0.00598
O19 0.00767 -0.00300 0.00095
O20 0.03579 -0.06643 0.00069
Al1 -0.00219 -0.00316 0.00149
Al2 0.00096 -0.00102 -0.00229
Al3 0.01320 -0.03677 -0.01697
Al4 0.00020 0.00117 0.00212
Al5 0.00517 0.00338 0.00363
Al6 0.00028 0.00265 0.00088
Ca1 0.00037 0.00373 0.00074
Ca2 0.00011 -0.00194 -0.00192
Mn1 -0.00433 -0.07455 0.03008
Mn2 -0.00428 -0.00114 -0.00224
Fe1 0.00137 -0.00193 0.00161
Fe2 0.02802 -0.02387 0.02047
Fe3 -0.00122 -0.00003 -0.00261
Fe4 0.00050 0.00905 -0.00640
Fe5 -0.00010 -0.01548 0.00235
Hg1 0.00078 0.00151 -0.00033

O5 moved by -0.00005 -0.00280 0.01474
O1 -0.00184 0.00082 0.00531
O2 -0.00036 0.00071 0.00459
O3 -0.00662 0.00605 0.00724
O4 0.01159 0.00934 0.01031
O5 -0.00620 0.08613 -0.19927
O6 -0.00045 -0.00216 0.00683
O7 0.00034 0.00236 -0.00318
O8 0.00056 -0.00238 0.00411
O9 0.00023 -0.01688 0.02345
O10 -0.00733 -0.01230 -0.01944
O11 0.00196 0.00193 0.00642
O12 -0.01184 0.01091 0.01916
O13 0.00313 -0.00252 0.00463
O14 0.00178 -0.00028 0.00464
O15 -0.00080 0.00408 -0.01587
O16 0.01089 0.01143 0.01812
O17 0.00034 -0.00410 0.00872
O18 -0.00415 0.00044 0.01119
O19 -0.00022 -0.00515 0.00415
O20 0.00795 -0.01232 -0.01922
Al1 -0.00223 -0.00251 -0.00541
Al2 0.00222 -0.00538 -0.00675
Al3 -0.00107 -0.00807 0.03679
Al4 0.00038 0.00150 -0.00577
Al5 0.00147 -0.00027 -0.00477
Al6 -0.00104 -0.00459 -0.00542
Ca1 0.00112 0.00502 -0.00742
Ca2 -0.00006 -0.00246 -0.00959
Mn1 -0.00167 -0.04362 0.02807
Mn2 0.00020 0.00394 0.00648
Fe1 -0.00107 0.00375 -0.01073
Fe2 0.02923 -0.01235 0.05200
Fe3 -0.00085 -0.00045 -0.00990
Fe4 -0.00219 -0.00100 0.01440
Fe5 -0.02423 -0.01162 0.04969
Hg1 0.00088 0.00198 -0.00352

O5 moved by 0.00005 0.00280 -0.01474
O1 0.00082 0.00090 -0.00482
O2 -0.00037 -0.00203 -0.01169
O3 0.00720 -0.00497 -0.00568
O4 -0.01214 -0.00963 -0.00976
O5 0.00574 -0.08936 0.20584
O6 -0.00042 -0.00108 -0.00852
O7 0.00024 -0.00229 0.00120
O8 0.00030 -0.00241 -0.00852
O9 0.00033 0.01665 -0.01794
O10 0.00778 0.01301 0.02392
O11 -0.00078 0.00203 -0.00368
O12 0.01033 -0.00805 -0.01958
O13 0.00328 -0.00167 -0.00839
O14 0.00253 -0.00112 -0.00664
O15 0.00177 -0.00464 0.01750
O16 -0.01104 -0.00739 -0.01983
O17 0.00048 0.00142 -0.00561
O18 -0.00504 0.00146 0.00007
O19 0.00040 0.00459 -0.00461
O20 -0.00646 0.01154 0.02409
Al1 -0.00224 -0.00427 0.00916
Al2 -0.00434 0.00241 0.00512
Al3 -0.00005 0.00664 -0.04382
Al4 0.00041 0.00121 0.01001
Al5 0.00160 -0.00154 0.00506
Al6 0.00556 0.00330 0.00661
Ca1 0.00125 0.00361 0.00799
Ca2 0.00024 -0.00138 0.00669
Mn1 0.00051 0.04282 -0.03184
Mn2 0.00010 -0.00406 -0.00749
Fe1 -0.00091 0.00052 0.01633
Fe2 -0.03460 0.01613 -0.05833
Fe3 -0.00146 0.00185 0.00838
Fe4 0.00017 0.00172 -0.01812
Fe5 0.02819 0.01298 -0.05625
Hg1 0.00068 0.00110 0.00316

O6 moved by 0.01500 -0.00002 -0.00001
O1 0.01023 -0.02651 0.00031
O2 0.05831 -0.00068 -0.00354
O3 0.00026 0.00063 0.00076
O4 -0.00013 -0.00005 0.00039
O5 0.00121 -0.00037 0.00183
O6 -0.17878 -0.00407 0.00194
O7 0.00304 0.00004 -0.00099
O8 0.00059 -0.00239 -0.00208
O9 0.00030 -0.00038 0.00302
O10 0.00037 -0.00002 0.00291
O11 0.01166 0.02888 0.00143
O12 0.01368 -0.00447 -0.01951
O13 -0.00731 -0.00208 -0.00221
O14 0.00171 -0.00113 -0.00110
O15 0.00022 -0.00025 0.00072
O16 0.01445 0.00772 0.01818
O17 -0.00920 -0.00134 0.00153
O18 -0.00499 0.00143 0.00548
O19 0.00008 -0.00030 -0.00023
O20 0.00078 0.00032 0.00147
Al1 -0.00346 -0.00342 0.00206
Al2 0.02987 -0.00326 0.00713
Al3 -0.00766 -0.00168 -0.00431
Al4 0.02921 0.00272 0.00139
Al5 0.00158 -0.00090 0.00018
Al6 0.03509 0.00248 -0.00896
Ca1 0.00123 0.00428 0.00027
Ca2 0.00855 -0.00207 -0.00158
Mn1 -0.00065 0.00064 -0.00191
Mn2 0.00648 -0.00010 -0.00061
Fe1 -0.01228 0.00238 0.00295
Fe2 -0.00108 0.00145 -0.00170
Fe3 -0.00111 0.00070 -0.00074
Fe4 -0.00139 0.00033 -0.00164
Fe5 0.00044 -0.00020 -0.00237
Hg1 -0.00123 0.00165 -0.00042

O6 moved by -0.01500 0.00002 0.00001
O1 -0.01126 0.02829 0.00022
O2 -0.05901 -0.00068 -0.00356
O3 0.00018 0.00060 0.00088
O4 -0.00017 -0.00002 0.00026
O5 -0.00193 -0.00036 0.00186
O6 0.17798 -0.00567 0.00348
O7 -0.00246 0.00006 -0.00100
O8 0.00028 -0.00242 -0.00235
O9 0.00027 -0.00038 0.00308
O10 0.00020 0.00106 0.00128
O11 -0.01046 -0.02485 0.00134
O12 -0.01494 0.00703 0.01848
O13 0.01372 -0.00184 -0.00200
O14 0.00260 -0.00026 -0.00089
O15 0.00076 -0.00025 0.00070
O16 -0.01485 -0.00398 -0.02052
O17 0.01002 -0.00175 0.00201
O18 -0.00421 0.00049 0.00579
O19 0.00007 -0.00028 -0.00022
O20 0.00060 -0.00078 0.00313
Al1 -0.00102 -0.00338 0.00172
Al2 -0.03608 0.00293 -0.01161
Al3 0.00654 -0.00180 -0.00414
Al4 -0.02840 0.00130 0.00220
Al5 0.00147 -0.00091 0.00016
Al6 -0.02658 -0.00120 0.00737
Ca1 0.00115 0.00435 0.00028
Ca2 -0.00836 -0.00177 -0.00148
Mn1 -0.00047 0.00059 -0.00200
Mn2 -0.00618 -0.00004 -0.00050
Fe1 0.01030 0.00222 0.00283
Fe2 -0.00111 0.00099 -0.00244
Fe3 -0.00120 0.00068 -0.00083
Fe4 -0.00063 0.00034 -0.00167
Fe5 0.00043 0.00026 -0.00179
Hg1 0.00280 0.00145 -0.00005

O6 moved by -0.00738 0.01306 0.00001
O1 -0.02922 0.05120 0.00188
O2 -0.02923 -0.00400 -0.00186
O3 0.00006 0.00053 0.00021
O4 0.00000 -0.00013 -0.00042
O5 -0.00112 0.00088 0.00163
O6 0.09058 -0.26859 0.10283
O7 -0.00109 -0.00014 -0.00150
O8 0.00067 -0.00257 -0.00465
O9 0.00029 -0.00038 0.00229
O10 -0.00038 0.00012 0.00118
O11 0.01824 0.02418 0.00304
O12 -0.01395 0.00279 0.01624
O13 0.00836 0.00674 -0.02774
O14 0.00445 0.00077 -0.00067
O15 0.00065 -0.00023 0.00118
O16 -0.00075 -0.00242 -0.00287
O17 0.00531 0.03051 -0.03840
O18 -0.00610 0.00216 0.00526
O19 0.00005 -0.00012 -0.00082
O20 0.00129 -0.00119 0.00219
Al1 -0.00215 -0.00676 0.00655
Al2 -0.02432 0.02807 -0.01564
Al3 0.00290 0.00022 -0.00586
Al4 -0.01346 0.10912 -0.03687
Al5 0.00167 -0.00102 0.00142
Al6 -0.00931 0.02458 -0.00337
Ca1 0.00100 0.00455 0.00110
Ca2 -0.00472 0.00877 0.00101
Mn1 -0.00047 0.00104 0.00339
Mn2 -0.00293 -0.00272 -0.00467
Fe1 0.00442 -0.01007 -0.00179
Fe2 -0.00067 0.00147 -0.00161
Fe3 -0.00110 0.00062 -0.00046
Fe4 -0.00086 -0.00024 -0.00088
Fe5 -0.00001 0.00047 -0.00126
Hg1 0.00193 0.00182 -0.00003

O6 moved by 0.00738 -0.01306 -0.00001
O1 0.02812 -0.04927 -0.00131
O2 0.02842 0.00271 -0.00521
O3 0.00038 0.00070 0.00143
O4 -0.00030 0.00007 0.00108
O5 0.00041 -0.00159 0.00210
O6 -0.08571 0.27269 -0.10636
O7 0.00163 0.00016 -0.00046
O8 0.00018 -0.00223 0.00026
O9 0.00028 -0.00037 0.00382
O10 0.00094 0.00091 0.00302
O11 -0.01711 -0.02034 -0.00026
O12 0.01272 0.00002 -0.01710
O13 -0.00211 -0.01077 0.02407
O14 -0.00014 -0.00216 -0.00128
O15 0.00033 -0.00026 0.00025
O16 0.00057 0.00637 0.00107
O17 -0.00425 -0.03306 0.04092
O18 -0.00307 -0.00026 0.00603
O19 0.00009 -0.00047 0.00039
O20 0.00009 0.00072 0.00241
Al1 -0.00233 -0.00002 -0.00283
Al2 0.01771 -0.02862 0.01110
Al3 -0.00405 -0.00365 -0.00265
Al4 0.01328 -0.11677 0.04556
Al5 0.00138 -0.00078 -0.00110
Al6 0.01375 -0.02588 0.00454
Ca1 0.00138 0.00409 -0.00055
Ca2 0.00486 -0.01240 -0.00350
Mn1 -0.00065 0.00021 -0.00728
Mn2 0.00327 0.00255 0.00366
Fe1 -0.00665 0.01422 0.00759
Fe2 -0.00152 0.00097 -0.00255
Fe3 -0.00121 0.00075 -0.00113
Fe4 -0.00117 0.00091 -0.00244
Fe5 0.00088 -0.00041 -0.00292
Hg1 -0.00037 0.00125 -0.00034

O6 moved by -0.00005 -0.00280 0.01474
O1 0.00659 -0.00609 -0.01763
O2 -0.00068 -0.00171 -0.01977
O3 0.00122 0.00120 0.00667
O4 -0.00114 0.00072 0.00625
O5 -0.00041 -0.00102 0.00952
O6 -0.00070 0.17428 -0.25632
O7 0.00030 -0.00132 -0.00462
O8 -0.00012 -0.00114 0.00730
O9 0.00023 -0.00032 0.01073
O10 0.00101 0.00044 0.00705
O11 -0.00669 -0.00503 -0.01624
O12 -0.01706 0.00715 0.01379
O13 0.00293 -0.03750 0.04913
O14 0.00184 -0.00130 0.00707
O15 0.00054 -0.00019 0.00521
O16 0.01663 0.00793 0.01321
O17 0.00031 -0.05301 0.04062
O18 -0.00293 -0.00046 0.01383
O19 0.00011 -0.00177 0.00580
O20 -0.00005 -0.00030 0.00724
Al1 -0.00131 0.00012 -0.01037
Al2 0.00880 -0.01276 0.04585
Al3 -0.00048 0.00409 -0.01396
Al4 -0.00014 -0.06397 0.06776
Al5 0.00086 -0.00080 -0.00893
Al6 -0.00627 -0.01104 0.04621
Ca1 0.00156 0.00545 -0.00808
Ca2 -0.00091 -0.00527 0.01498
Mn1 -0.00065 -0.00039 -0.01205
Mn2 0.00009 -0.00564 -0.00673
Fe1 -0.00090 0.00693 0.03151
Fe2 -0.00220 0.00116 -0.00951
Fe3 -0.00109 -0.00054 -0.01002
Fe4 -0.00094 0.00094 -0.00852
Fe5 0.00145 0.00012 -0.00975
Hg1 0.00024 0.00102 0.00282

O6 moved by 0.00005 0.00280 -0.01474
O1 -0.00759 0.00773 0.01808
O2 -0.00005 0.00043 0.01270
O3 -0.00077 0.00003 -0.00501
O4 0.00084 -0.00078 -0.00557
O5 -0.00031 0.00031 -0.00579
O6 -0.00012 -0.17684 0.25506
O7 0.00028 0.00138 0.00276
O8 0.00096 -0.00364 -0.01165
O9 0.00034 -0.00043 -0.00460
O10 -0.00045 0.00059 -0.00282
O11 0.00786 0.00892 0.01894
O12 0.01608 -0.00462 -0.01466
O13 0.00348 0.03230 -0.05145
O14 0.00246 -0.00012 -0.00899
O15 0.00044 -0.00031 -0.00375
O16 -0.01731 -0.00422 -0.01536
O17 0.00051 0.05184 -0.03849
O18 -0.00623 0.00234 -0.00248
O19 0.00004 0.00117 -0.00622
O20 0.00144 -0.00017 -0.00260
Al1 -0.00315 -0.00691 0.01407
Al2 -0.01328 0.01122 -0.04868
Al3 -0.00065 -0.00761 0.00541
Al4 0.00090 0.06247 -0.06289
Al5 0.00219 -0.00101 0.00922
Al6 0.01315 0.01118 -0.04625
Ca1 0.00082 0.00320 0.00861
Ca2 0.00108 0.00224 -0.01651
Mn1 -0.00047 0.00165 0.00820
Mn2 0.00021 0.00554 0.00560
Fe1 -0.00108 -0.00280 -0.02618
Fe2 0.00001 0.00128 0.00533
Fe3 -0.00122 0.00190 0.00840
Fe4 -0.00108 -0.00027 0.00517
Fe5 -0.00059 -0.00006 0.00555
Hg1 0.00131 0.00205 -0.00310

O7 moved by 0.01500 -0.00002 -0.00001
O1 0.00512 0.00691 0.01151
O2 -0.00943 -0.00014 -0.00410
O3 -0.00004 -0.00006 0.00070
O4 -0.00041 0.00079 0.00035
O5 -0.00214 -0.00033 0.00189
O6 0.00232 -0.00166 -0.00080
O7 -0.15977 0.00287 -0.00510
O8 0.00039 -0.00242 -0.00217
O9 -0.00078 -0.00036 0.00300
O10 0.00302 -0.00392 -0.01169
O11 0.00622 -0.00414 -0.00973
O12 0.01388 0.04569 -0.00112
O13 0.00215 -0.00209 -0.00183
O14 0.00220 -0.00074 -0.00113
O15 0.00060 -0.00034 0.00080
O16 0.01354 -0.04311 0.00003
O17 0.05406 -0.00120 0.00178
O18 -0.00457 0.00099 0.00573
O19 0.00109 -0.00026 -0.00018
O20 0.00383 0.00398 0.01620
Al1 -0.00208 -0.00336 0.00188
Al2 0.02419 -0.00419 0.00205
Al3 0.02945 -0.00175 -0.00426
Al4 0.00697 0.00136 0.00206
Al5 0.00150 -0.00090 0.00013
Al6 0.02234 -0.00024 0.00166
Ca1 0.00124 0.00433 0.00029
Ca2 -0.00128 -0.00192 -0.00152
Mn1 -0.01086 0.00058 -0.00167
Mn2 -0.00481 0.00018 -0.00054
Fe1 -0.00007 0.00181 0.00264
Fe2 -0.00116 -0.00172 -0.00361
Fe3 -0.00130 0.00069 -0.00074
Fe4 0.00384 0.00030 -0.00173
Fe5 0.00033 0.00286 -0.00059
Hg1 0.00046 0.00151 -0.00018

O7 moved by -0.01500 0.00002 0.00001
O1 -0.00616 -0.00512 -0.01081
O2 0.00871 -0.00083 -0.00336
O3 0.00048 0.00128 0.00094
O4 0.00010 -0.00086 0.00031
O5 0.00142 -0.00034 0.00180
O6 -0.00318 -0.00165 -0.00084
O7 0.16033 0.00153 -0.00313
O8 0.00046 -0.00238 -0.00222
O9 0.00134 -0.00039 0.00311
O10 -0.00256 0.00491 0.01581
O11 -0.00502 0.00818 0.01269
O12 -0.01508 -0.04338 0.00036
O13 0.00426 -0.00210 -0.00187
O14 0.00211 -0.00066 -0.00082
O15 0.00038 -0.00019 0.00070
O16 -0.01401 0.04661 -0.00207
O17 -0.05323 -0.00132 0.00155
O18 -0.00461 0.00091 0.00558
O19 -0.00094 -0.00033 -0.00025
O20 -0.00234 -0.00448 -0.01168
Al1 -0.00239 -0.00341 0.00182
Al2 -0.02308 -0.00027 -0.00095
Al3 -0.03058 -0.00156 -0.00397
Al4 -0.00618 0.00134 0.00213
Al5 0.00154 -0.00091 0.00019
Al6 -0.02102 -0.00248 0.00219
Ca1 0.00114 0.00432 0.00026
Ca2 0.00146 -0.00192 -0.00145
Mn1 0.00974 0.00068 -0.00191
Mn2 0.00509 -0.00123 -0.00006
Fe1 -0.00191 0.00207 0.00282
Fe2 -0.00100 0.00416 -0.00056
Fe3 -0.00101 0.00068 -0.00086
Fe4 -0.00586 0.00035 -0.00164
Fe5 0.00050 -0.00279 -0.00359
Hg1 0.00111 0.00157 -0.00018

O7 moved by -0.00738 0.01306 0.00001
O1 0.00359 -0.00010 0.00305
O2 0.00428 0.01605 -0.03136
O3 -0.00002 0.00059 0.00028
O4 0.00044 -0.00083 -0.00022
O5 0.00044 0.00107 0.00416
O6 -0.00178 -0.00176 -0.00206
O7 0.07734 -0.28178 0.02905
O8 0.00021 -0.00236 -0.00296
O9 0.00078 -0.00022 0.00198
O10 -0.00360 0.00164 0.01350
O11 -0.00915 0.00716 0.01532
O12 0.02865 0.03397 0.00220
O13 0.00373 -0.00148 -0.00147
O14 0.00208 -0.00062 -0.00102
O15 0.00026 0.00215 -0.00633
O16 -0.04319 0.07895 0.00049
O17 -0.02602 -0.00308 0.00327
O18 -0.00441 0.00117 0.00538
O19 -0.00039 0.00042 -0.00091
O20 0.00170 -0.00352 0.00012
Al1 -0.00228 -0.00345 0.00186
Al2 -0.01374 0.02385 -0.00446
Al3 -0.01547 0.03677 0.00724
Al4 -0.00283 -0.00333 -0.00230
Al5 0.00157 -0.00093 0.00075
Al6 -0.00669 0.02334 -0.00283
Ca1 0.00119 0.00451 0.00144
Ca2 0.00076 -0.00080 -0.00205
Mn1 0.00446 0.00164 -0.00112
Mn2 0.00374 0.08020 -0.03566
Fe1 -0.00143 -0.01178 0.00671
Fe2 -0.00347 0.00084 -0.00090
Fe3 -0.00108 0.00040 0.00012
Fe4 -0.00339 0.00361 -0.00069
Fe5 0.00289 -0.00324 -0.00230
Hg1 0.00085 0.00094 0.00177

O7 moved by 0.00738 -0.01306 -0.00001
O1 -0.00473 0.00169 -0.00269
O2 -0.00515 -0.01710 0.02441
O3 0.00045 0.00062 0.00135
O4 -0.00073 0.00076 0.00086
O5 -0.00118 -0.00176 -0.00046
O6 0.00095 -0.00145 0.00040
O7 -0.08056 0.28191 -0.02764
O8 0.00065 -0.00244 -0.00146
O9 -0.00022 -0.00052 0.00409
O10 0.00412 -0.00058 -0.00933
O11 0.01024 -0.00327 -0.01232
O12 -0.03008 -0.03102 -0.00291
O13 0.00269 -0.00271 -0.00228
O14 0.00222 -0.00078 -0.00097
O15 0.00074 -0.00262 0.00770
O16 0.04379 -0.07696 -0.00245
O17 0.02669 0.00043 -0.00005
O18 -0.00477 0.00074 0.00589
O19 0.00054 -0.00099 0.00045
O20 -0.00020 0.00309 0.00472
Al1 -0.00219 -0.00333 0.00189
Al2 0.01442 -0.02793 0.00502
Al3 0.01417 -0.04370 -0.01901
Al4 0.00356 0.00606 0.00641
Al5 0.00147 -0.00088 -0.00040
Al6 0.01106 -0.02457 0.00402
Ca1 0.00119 0.00413 -0.00085
Ca2 -0.00057 -0.00305 -0.00086
Mn1 -0.00557 -0.00034 -0.00272
Mn2 -0.00279 -0.07441 0.03205
Fe1 -0.00031 0.01598 -0.00129
Fe2 0.00126 0.00153 -0.00325
Fe3 -0.00122 0.00097 -0.00167
Fe4 0.00139 -0.00288 -0.00265
Fe5 -0.00201 0.00327 -0.00184
Hg1 0.00071 0.00214 -0.00212

O7 moved by -0.00005 -0.00280 0.01474
O1 0.01228 0.00907 0.01212
O2 -0.00091 -0.04888 0.04114
O3 0.00132 0.00114 0.00701
O4 -0.00134 0.00039 0.00637
O5 -0.00024 0.00114 -0.00044
O6 -0.00044 -0.00217 -0.00443
O7 -0.00034 0.09326 -0.21404
O8 0.00118 -0.00188 0.00565
O9 0.00022 0.00004 0.01141
O10 -0.00935 0.00882 0.01995
O11 -0.01222 0.01034 0.01338
O12 -0.01036 -0.00793 -0.02182
O13 0.00310 -0.00178 0.00318
O14 0.00163 -0.00010 0.00523
O15 0.00053 -0.00379 0.00743
O16 0.00968 -0.00755 -0.02255
O17 0.00009 -0.00237 -0.01558
O18 -0.00437 0.00028 0.01166
O19 0.00008 -0.00105 0.00693
O20 0.01059 0.00784 0.02010
Al1 -0.00222 -0.00273 -0.00583
Al2 0.00297 -0.00727 0.04183
Al3 -0.00080 -0.00108 0.04069
Al4 0.00035 -0.00532 -0.00219
Al5 0.00103 -0.00032 -0.00901
Al6 -0.00048 -0.00582 0.04217
Ca1 0.00119 0.00435 -0.00994
Ca2 -0.00003 -0.00084 -0.00819
Mn1 -0.00040 0.00329 0.00573
Mn2 -0.00026 -0.04607 0.02981
Fe1 -0.00082 0.00643 0.02861
Fe2 0.00106 -0.00225 -0.00841
Fe3 -0.00098 0.00103 -0.01014
Fe4 -0.00097 0.00292 -0.01332
Fe5 -0.00181 -0.00329 -0.00889
Hg1 0.00107 0.00216 -0.00560

O7 moved by 0.00005 0.00280 -0.01474
O1 -0.01304 -0.00720 -0.01145
O2 0.00018 0.04635 -0.04698
O3 -0.00088 0.00009 -0.00538
O4 0.00104 -0.00045 -0.00571
O5 -0.00048 -0.00186 0.00425
O6 -0.00042 -0.00107 0.00264
O7 0.00088 -0.09041 0.20862
O8 -0.00032 -0.00291 -0.01006
O9 0.00035 -0.00080 -0.00532
O10 0.01014 -0.00799 -0.01607
O11 0.01313 -0.00623 -0.01045
O12 0.00927 0.01112 0.02102
O13 0.00331 -0.00241 -0.00696
O14 0.00267 -0.00129 -0.00722
O15 0.00045 0.00337 -0.00601
O16 -0.01024 0.01191 0.02046
O17 0.00073 -0.00028 0.01865
O18 -0.00481 0.00163 -0.00039
O19 0.00007 0.00046 -0.00739
O20 -0.00944 -0.00849 -0.01582
Al1 -0.00225 -0.00405 0.00958
Al2 -0.00242 0.00308 -0.04144
Al3 -0.00032 -0.00439 -0.05064
Al4 0.00044 0.00799 0.00645
Al5 0.00201 -0.00150 0.00934
Al6 0.00238 0.00335 -0.03898
Ca1 0.00119 0.00429 0.01051
Ca2 0.00022 -0.00299 0.00530
Mn1 -0.00072 -0.00205 -0.00977
Mn2 0.00057 0.04780 -0.03090
Fe1 -0.00116 -0.00213 -0.02260
Fe2 -0.00328 0.00473 0.00423
Fe3 -0.00133 0.00036 0.00857
Fe4 -0.00106 -0.00228 0.01003
Fe5 0.00271 0.00339 0.00470
Hg1 0.00049 0.00091 0.00519

O8 moved by 0.01500 -0.00002 -0.00001
O1 -0.00021 0.00089 0.00029
O2 -0.00108 -0.00100 -0.00082
O3 0.01278 0.00827 0.02015
O4 0.00319 -0.00928 -0.02463
O5 -0.00184 -0.00042 0.00196
O6 -0.00028 -0.00126 -0.00132
O7 0.00025 -0.00024 -0.00026
O8 -0.07555 0.04731 -0.02553
O9 0.00110 0.00024 0.00029
O10 0.00028 0.00132 0.00277
O11 0.00026 0.00173 0.00135
O12 -0.00043 0.00141 0.00024
O13 0.00028 -0.00365 -0.01044
O14 0.00419 0.01399 0.00660
O15 0.00317 -0.00050 0.00174
O16 -0.00044 0.00198 -0.00043
O17 0.00042 -0.00114 0.00190
O18 0.00675 -0.01953 0.00103
O19 -0.00437 -0.00577 0.00489
O20 0.00080 -0.00115 0.00239
Al1 0.03073 -0.02775 -0.01950
Al2 -0.00034 -0.00121 -0.00136
Al3 -0.00051 -0.00168 -0.00508
Al4 -0.00007 0.00183 0.00349
Al5 0.04199 -0.00840 0.05003
Al6 0.00158 -0.00040 -0.00004
Ca1 -0.00534 0.00935 0.00041
Ca2 -0.00118 -0.00346 0.00029
Mn1 -0.00042 0.00052 -0.00234
Mn2 0.00022 -0.00005 -0.00104
Fe1 -0.00100 0.00123 0.00180
Fe2 -0.00273 0.00577 -0.00041
Fe3 -0.01045 -0.00731 -0.00245
Fe4 -0.00835 0.00162 -0.00167
Fe5 0.00303 -0.00458 -0.00498
Hg1 0.00361 0.00130 0.00075

O8 moved by -0.01500 0.00002 0.00001
O1 -0.00082 0.00084 0.00023
O2 0.00036 -0.00031 -0.00631
O3 -0.01231 -0.00694 -0.01818
O4 -0.00330 0.00923 0.02531
O5 0.00111 -0.00029 0.00175
O6 -0.00058 -0.00200 -0.00035
O7 0.00033 0.00031 -0.00168
O8 0.07912 -0.05339 0.02056
O9 -0.00056 -0.00102 0.00589
O10 0.00029 -0.00028 0.00142
O11 0.00093 0.00224 0.00142
O12 -0.00086 0.00127 -0.00095
O13 0.00607 -0.00050 0.00690
O14 0.00028 -0.01532 -0.00866
O15 -0.00217 0.00001 -0.00033
O16 0.00007 0.00188 -0.00158
O17 0.00040 -0.00148 0.00123
O18 -0.01594 0.02126 0.01013
O19 0.00443 0.00534 -0.00548
O20 0.00058 0.00067 0.00221
Al1 -0.03610 0.02133 0.02349
Al2 -0.00179 -0.00175 -0.00031
Al3 -0.00061 -0.00182 -0.00338
Al4 0.00085 0.00085 0.00068
Al5 -0.03990 0.00667 -0.04971
Al6 0.00296 -0.00087 0.00119
Ca1 0.00668 -0.00027 0.00027
Ca2 0.00137 -0.00034 -0.00326
Mn1 -0.00070 0.00072 -0.00150
Mn2 0.00009 -0.00007 -0.00002
Fe1 -0.00097 0.00304 0.00382
Fe2 0.00060 -0.00330 -0.00371
Fe3 0.00818 0.00889 0.00094
Fe4 0.00627 -0.00098 -0.00167
Fe5 -0.00221 0.00460 0.00081
Hg1 -0.00208 0.00178 -0.00113

O8 moved by -0.00738 0.01306 0.00001
O1 -0.00077 0.00082 0.00087
O2 0.00011 -0.00026 -0.00501
O3 -0.00044 -0.00455 -0.00046
O4 -0.01106 0.00271 0.03115
O5 0.00036 0.00023 0.00191
O6 -0.00049 -0.00198 0.00047
O7 0.00029 0.00019 -0.00086
O8 0.08219 -0.20160 -0.08838
O9 0.00045 -0.00039 0.00462
O10 0.00102 -0.00097 0.00257
O11 0.00088 0.00212 0.00218
O12 -0.00073 0.00124 -0.00005
O13 0.00326 -0.00480 0.00464
O14 0.01554 0.01839 0.00394
O15 -0.00117 0.00234 0.00060
O16 -0.00007 0.00182 -0.00067
O17 0.00043 -0.00140 0.00212
O18 -0.02816 0.03159 0.00842
O19 -0.00141 0.01351 -0.02107
O20 -0.00023 -0.00071 0.00285
Al1 -0.04431 0.12529 0.09804
Al2 -0.00175 -0.00163 -0.00136
Al3 -0.00052 -0.00165 -0.00482
Al4 0.00071 0.00052 -0.00009
Al5 -0.02381 0.02912 -0.04106
Al6 0.00292 -0.00082 0.00008
Ca1 0.00849 -0.00218 0.00290
Ca2 -0.00077 -0.00365 -0.00049
Mn1 -0.00074 0.00077 -0.00244
Mn2 0.00012 -0.00005 -0.00091
Fe1 -0.00104 0.00289 0.00248
Fe2 0.00350 -0.00616 -0.00232
Fe3 -0.00129 -0.00344 0.00558
Fe4 0.00378 0.00294 -0.00502
Fe5 -0.00462 -0.00141 0.00068
Hg1 -0.00062 0.00116 -0.00108

O8 moved by 0.00738 -0.01306 -0.00001
O1 -0.00026 0.00091 -0.00036
O2 -0.00083 -0.00106 -0.00209
O3 0.00070 0.00572 0.00200
O4 0.01078 -0.00301 -0.03036
O5 -0.00108 -0.00095 0.00179
O6 -0.00037 -0.00128 -0.00216
O7 0.00029 -0.00013 -0.00108
O8 -0.08096 0.20330 0.09405
O9 0.00015 -0.00033 0.00153
O10 -0.00045 0.00200 0.00162
O11 0.00030 0.00185 0.00058
O12 -0.00056 0.00144 -0.00067
O13 0.00309 0.00070 -0.00819
O14 -0.01139 -0.01978 -0.00604
O15 0.00215 -0.00285 0.00080
O16 -0.00029 0.00203 -0.00134
O17 0.00040 -0.00122 0.00101
O18 0.01916 -0.02977 0.00253
O19 0.00148 -0.01412 0.02089
O20 0.00161 0.00025 0.00175
Al1 0.04127 -0.13972 -0.10366
Al2 -0.00038 -0.00133 -0.00030
Al3 -0.00060 -0.00184 -0.00364
Al4 0.00008 0.00217 0.00428
Al5 0.02631 -0.03000 0.04054
Al6 0.00161 -0.00045 0.00108
Ca1 -0.00697 0.01147 -0.00227
Ca2 0.00092 -0.00016 -0.00240
Mn1 -0.00038 0.00047 -0.00140
Mn2 0.00019 -0.00007 -0.00015
Fe1 -0.00094 0.00137 0.00314
Fe2 -0.00568 0.00864 -0.00184
Fe3 -0.00115 0.00462 -0.00722
Fe4 -0.00581 -0.00232 0.00174
Fe5 0.00549 0.00151 -0.00483
Hg1 0.00219 0.00192 0.00074

O8 moved by -0.00005 -0.00280 0.01474
O1 -0.00288 0.00239 0.00854
O2 -0.00085 -0.00035 0.00532
O3 0.01244 0.00580 0.00812
O4 -0.02032 0.01634 0.03632
O5 0.00056 -0.00017 0.00821
O6 -0.00030 -0.00428 0.00789
O7 0.00032 -0.00081 0.00664
O8 -0.03599 -0.07661 -0.49400
O9 0.00008 -0.00119 -0.00346
O10 0.00024 -0.00015 0.00812
O11 0.00291 0.00322 0.00926
O12 0.00007 0.00126 0.00758
O13 -0.00155 0.01048 0.03927
O14 0.00494 0.00592 -0.01247
O15 -0.00102 -0.00010 0.00845
O16 -0.00092 0.00190 0.00701
O17 0.00039 -0.00103 0.01046
O18 -0.00635 0.00133 -0.00703
O19 0.00460 -0.01822 0.01513
O20 0.00078 0.00014 0.00871
Al1 -0.02539 0.07129 0.11094
Al2 -0.00215 -0.00132 -0.01080
Al3 -0.00060 -0.00154 -0.01744
Al4 -0.00035 -0.00207 -0.01350
Al5 0.06239 -0.03172 0.28259
Al6 0.00336 -0.00039 -0.00939
Ca1 0.00174 0.00192 0.02933
Ca2 0.00047 0.00677 -0.01048
Mn1 -0.00069 0.00089 -0.01042
Mn2 0.00009 -0.00038 -0.00872
Fe1 -0.00091 0.00261 -0.00907
Fe2 -0.00747 -0.00529 -0.01027
Fe3 -0.00004 0.00521 0.01910
Fe4 0.00293 0.00795 -0.00904
Fe5 0.00640 -0.00166 -0.00787
Hg1 0.00311 0.00184 -0.00301

O8 moved by 0.00005 0.00280 -0.01474
O1 0.00188 -0.00069 -0.00802
O2 0.00013 -0.00097 -0.01234
O3 -0.01190 -0.00453 -0.00653
O4 0.01960 -0.01604 -0.03492
O5 -0.00127 -0.00054 -0.00448
O6 -0.00056 0.00105 -0.00957
O7 0.00026 0.00087 -0.00854
O8 0.02861 0.07876 0.46737
O9 0.00048 0.00042 0.00942
O10 0.00033 0.00118 -0.00391
O11 -0.00175 0.00073 -0.00648
O12 -0.00136 0.00142 -0.00826
O13 0.00816 -0.01500 -0.04386
O14 -0.00053 -0.00711 0.01077
O15 0.00197 -0.00040 -0.00699
O16 0.00055 0.00196 -0.00899
O17 0.00043 -0.00159 -0.00731
O18 -0.00294 0.00073 0.01845
O19 -0.00436 0.01734 -0.01534
O20 0.00060 -0.00059 -0.00407
Al1 0.02220 -0.08294 -0.10941
Al2 0.00004 -0.00163 0.00910
Al3 -0.00052 -0.00195 0.00891
Al4 0.00116 0.00477 0.01769
Al5 -0.05240 0.02787 -0.25846
Al6 0.00115 -0.00088 0.01051
Ca1 0.00071 0.00671 -0.02861
Ca2 -0.00031 -0.01073 0.00750
Mn1 -0.00043 0.00035 0.00654
Mn2 0.00021 0.00026 0.00762
Fe1 -0.00106 0.00162 0.01463
Fe2 0.00522 0.00767 0.00609
Fe3 -0.00232 -0.00386 -0.02052
Fe4 -0.00490 -0.00723 0.00572
Fe5 -0.00548 0.00174 0.00371
Hg1 -0.00156 0.00124 0.00259

O9 moved by 0.01500 -0.00002 -0.00001
O1 -0.00051 0.00083 0.00018
O2 -0.00035 -0.00067 -0.00368
O3 0.00859 -0.02460 -0.00103
O4 0.00783 0.02426 0.00218
O5 -0.00819 -0.00006 0.00185
O6 -0.00042 -0.00161 -0.00089
O7 -0.00077 0.00001 -0.00103
O8 0.00126 -0.00173 -0.00231
O9 -0.14518 0.01209 -0.00448
O10 0.00185 0.00669 0.01584
O11 0.00056 0.00200 0.00132
O12 -0.00079 0.00193 -0.00085
O13 0.00358 -0.00227 -0.00190
O14 0.00465 -0.00148 -0.00462
O15 0.01745 -0.00090 0.00114
O16 -0.00037 0.00140 -0.00070
O17 0.00077 -0.00132 0.00144
O18 -0.00154 0.00124 0.01029
O19 0.05401 -0.00053 -0.00005
O20 0.00291 -0.00601 -0.01149
Al1 -0.00455 -0.00283 0.00212
Al2 -0.00108 -0.00162 -0.00096
Al3 0.00418 -0.00175 -0.00390
Al4 0.00027 0.00135 0.00215
Al5 -0.00208 -0.00140 -0.00082
Al6 0.00233 -0.00052 0.00089
Ca1 -0.00122 0.00270 -0.00049
Ca2 0.00072 -0.00198 -0.00138
Mn1 -0.00454 0.00062 -0.00174
Mn2 0.00020 -0.00008 -0.00040
Fe1 -0.00074 0.00217 0.00293
Fe2 0.01419 0.00248 -0.01268
Fe3 0.00242 0.00111 -0.00718
Fe4 0.01153 0.00137 -0.00090
Fe5 0.03234 -0.01253 0.02129
Hg1 0.00070 0.00164 -0.00012

O9 moved by -0.01500 0.00002 0.00001
O1 -0.00051 0.00089 0.00036
O2 -0.00037 -0.00066 -0.00336
O3 -0.00810 0.02578 0.00261
O4 -0.00819 -0.02440 -0.00157
O5 0.00747 -0.00065 0.00189
O6 -0.00045 -0.00164 -0.00077
O7 0.00135 0.00006 -0.00087
O8 -0.00041 -0.00302 -0.00216
O9 0.14539 -0.00915 0.00445
O10 -0.00139 -0.00554 -0.01150
O11 0.00062 0.00196 0.00147
O12 -0.00050 0.00074 0.00017
O13 0.00283 -0.00193 -0.00183
O14 -0.00041 0.00011 0.00268
O15 -0.01646 0.00020 0.00034
O16 0.00001 0.00246 -0.00127
O17 0.00005 -0.00129 0.00172
O18 -0.00754 0.00067 0.00100
O19 -0.05391 -0.00007 -0.00043
O20 -0.00142 0.00567 0.01625
Al1 0.00009 -0.00390 0.00164
Al2 -0.00105 -0.00133 -0.00075
Al3 -0.00531 -0.00175 -0.00465
Al4 0.00052 0.00135 0.00203
Al5 0.00512 -0.00069 0.00126
Al6 0.00220 -0.00075 0.00022
Ca1 0.00362 0.00605 0.00115
Ca2 -0.00054 -0.00187 -0.00158
Mn1 0.00342 0.00063 -0.00216
Mn2 0.00010 -0.00004 -0.00072
Fe1 -0.00124 0.00207 0.00263
Fe2 -0.01846 -0.00144 0.01061
Fe3 -0.00494 0.00029 0.00666
Fe4 -0.01356 -0.00089 -0.00240
Fe5 -0.02889 0.01064 -0.02280
Hg1 0.00086 0.00144 -0.00027

O9 moved by -0.00738 0.01306 0.00001
O1 -0.00052 0.00089 0.00047
O2 -0.00036 -0.00065 -0.00381
O3 -0.02551 0.04573 0.00068
O4 0.01684 0.01927 -0.00176
O5 0.00400 0.00423 -0.01200
O6 -0.00044 -0.00164 -0.00076
O7 0.00082 0.00021 -0.00051
O8 0.00054 -0.00244 -0.00285
O9 0.07912 -0.12314 -0.00871
O10 0.00479 -0.00651 0.00265
O11 0.00062 0.00198 0.00160
O12 -0.00019 0.00027 -0.00031
O13 0.00300 -0.00231 -0.00151
O14 -0.00068 -0.00195 0.00274
O15 -0.00828 0.01518 0.00021
O16 -0.00047 0.00143 -0.00131
O17 0.00024 -0.00104 0.00174
O18 -0.00561 -0.00104 0.00456
O19 -0.02658 -0.00601 0.00136
O20 -0.00573 -0.00151 0.01658
Al1 -0.00115 -0.00301 0.00160
Al2 -0.00129 -0.00129 -0.00095
Al3 -0.00287 0.00265 -0.00462
Al4 0.00047 0.00125 0.00181
Al5 0.00325 -0.00259 0.00137
Al6 0.00247 -0.00057 0.00025
Ca1 0.00137 0.00099 0.00206
Ca2 -0.00031 -0.00193 -0.00226
Mn1 0.00138 -0.00301 -0.00216
Mn2 0.00011 -0.00008 -0.00066
Fe1 -0.00111 0.00218 0.00292
Fe2 -0.00604 0.01313 -0.00278
Fe3 -0.00225 0.01018 0.01548
Fe4 -0.00749 0.01804 0.01220
Fe5 -0.02299 0.02134 -0.02297
Hg1 0.00086 0.00177 -0.00036

O9 moved by 0.00738 -0.01306 -0.00001
O1 -0.00050 0.00084 0.00007
O2 -0.00036 -0.00067 -0.00323
O3 0.02588 -0.04436 0.00091
O4 -0.01711 -0.01923 0.00239
O5 -0.00487 -0.00491 0.01587
O6 -0.00043 -0.00161 -0.00091
O7 -0.00025 -0.00014 -0.00140
O8 0.00026 -0.00237 -0.00161
O9 -0.08196 0.12053 0.00860
O10 -0.00424 0.00753 0.00156
O11 0.00056 0.00198 0.00119
O12 -0.00110 0.00241 -0.00036
O13 0.00341 -0.00189 -0.00222
O14 0.00497 0.00057 -0.00468
O15 0.00944 -0.01558 0.00127
O16 0.00011 0.00242 -0.00066
O17 0.00059 -0.00157 0.00142
O18 -0.00348 0.00296 0.00681
O19 0.02681 0.00540 -0.00186
O20 0.00706 0.00089 -0.01183
Al1 -0.00332 -0.00372 0.00214
Al2 -0.00083 -0.00167 -0.00076
Al3 0.00174 -0.00615 -0.00393
Al4 0.00032 0.00145 0.00237
Al5 0.00004 0.00092 -0.00094
Al6 0.00206 -0.00070 0.00087
Ca1 0.00091 0.00759 -0.00136
Ca2 0.00049 -0.00192 -0.00070
Mn1 -0.00250 0.00426 -0.00174
Mn2 0.00020 -0.00004 -0.00046
Fe1 -0.00087 0.00207 0.00264
Fe2 0.00397 -0.01062 -0.00136
Fe3 -0.00023 -0.00854 -0.01624
Fe4 0.00566 -0.01475 -0.01335
Fe5 0.02689 -0.02272 0.02153
Hg1 0.00070 0.00131 -0.00003

O9 moved by -0.00005 -0.00280 0.01474
O1 -0.00168 0.00114 0.00797
O2 -0.00036 -0.00041 0.00813
O3 -0.00064 -0.00885 -0.02305
O4 0.00099 -0.00959 -0.02076
O5 -0.00093 -0.01503 0.02327
O6 -0.00045 -0.00250 0.00663
O7 0.00024 -0.00122 0.00707
O8 -0.00241 -0.00227 -0.00843
O9 -0.00641 0.01416 -0.28762
O10 0.01100 0.00861 0.01933
O11 0.00182 0.00229 0.00911
O12 0.00036 0.00158 0.00800
O13 0.00325 -0.00338 0.00497
O14 -0.00465 0.00217 0.00956
O15 0.00008 -0.00332 0.00259
O16 -0.00120 0.00213 0.00736
O17 0.00046 -0.00078 0.01072
O18 0.00603 0.00306 0.01716
O19 -0.00048 0.00732 -0.02286
O20 -0.00962 0.00740 0.01851
Al1 -0.00266 0.00453 -0.00110
Al2 -0.00095 -0.00103 -0.01118
Al3 -0.00048 -0.00252 -0.01735
Al4 0.00041 0.00008 -0.00862
Al5 0.00180 -0.00199 0.01983
Al6 0.00214 -0.00019 -0.00978
Ca1 0.00018 0.00629 0.01055
Ca2 -0.00024 -0.00328 -0.01240
Mn1 -0.00054 0.00155 -0.00666
Mn2 0.00013 -0.00040 -0.00786
Fe1 -0.00103 0.00134 -0.01007
Fe2 -0.01780 -0.01087 0.04627
Fe3 -0.00694 0.00628 0.11628
Fe4 -0.00043 0.01593 0.04379
Fe5 0.03022 -0.01957 0.05580
Hg1 0.00084 0.00128 -0.00510

O9 moved by 0.00005 0.00280 -0.01474
O1 0.00066 0.00058 -0.00748
O2 -0.00036 -0.00091 -0.01525
O3 0.00109 0.01005 0.02476
O4 -0.00130 0.00948 0.02140
O5 0.00020 0.01387 -0.01900
O6 -0.00041 -0.00075 -0.00835
O7 0.00034 0.00129 -0.00903
O8 0.00334 -0.00252 0.00411
O9 0.00569 -0.01128 0.30041
O10 -0.01016 -0.00735 -0.01484
O11 -0.00065 0.00167 -0.00638
O12 -0.00166 0.00110 -0.00874
O13 0.00316 -0.00081 -0.00873
O14 0.00904 -0.00364 -0.01162
O15 0.00090 0.00273 -0.00109
O16 0.00085 0.00173 -0.00939
O17 0.00037 -0.00184 -0.00760
O18 -0.01532 -0.00123 -0.00595
O19 0.00064 -0.00787 0.02241
O20 0.01074 -0.00765 -0.01363
Al1 -0.00183 -0.01133 0.00482
Al2 -0.00116 -0.00192 0.00954
Al3 -0.00064 -0.00101 0.00889
Al4 0.00038 0.00263 0.01287
Al5 0.00123 0.00019 -0.01978
Al6 0.00237 -0.00108 0.01096
Ca1 0.00219 0.00229 -0.01016
Ca2 0.00043 -0.00055 0.00952
Mn1 -0.00058 -0.00028 0.00286
Mn2 0.00017 0.00028 0.00681
Fe1 -0.00094 0.00290 0.01571
Fe2 0.01331 0.01208 -0.04872
Fe3 0.00532 -0.00664 -0.12934
Fe4 -0.00160 -0.01412 -0.04648
Fe5 -0.02653 0.01807 -0.05822
Hg1 0.00073 0.00181 0.00474

O10 moved by 0.01500 -0.00002 -0.00001
O1 -0.00148 0.00085 0.00044
O2 -0.00057 0.00074 -0.00366
O3 0.00604 -0.00439 0.00211
O4 -0.00532 0.00212 -0.00086
O5 0.01031 0.03633 0.00127
O6 -0.00035 -0.00234 -0.00025
O7 0.00313 -0.00283 -0.01144
O8 0.00042 -0.00155 -0.00210
O9 0.00196 0.00569 0.01492
O10 -0.25528 -0.04892 -0.03811
O11 0.00172 0.00194 0.00165
O12 0.00023 0.00303 -0.00224
O13 0.00319 -0.00213 -0.00145
O14 0.00171 -0.00064 -0.00059
O15 0.00998 -0.02308 -0.00087
O16 -0.00362 0.00123 0.00075
O17 0.00234 0.00027 0.00879
O18 -0.00391 0.00093 0.00581
O19 0.00696 -0.00349 -0.00845
O20 0.07821 0.00143 0.00086
Al1 -0.00210 -0.00331 0.00193
Al2 0.00260 -0.00189 -0.00128
Al3 0.03707 0.00361 -0.01778
Al4 0.00035 0.00154 0.00215
Al5 -0.00037 -0.00625 0.00377
Al6 -0.00155 -0.00057 0.00114
Ca1 0.00139 0.00543 0.00058
Ca2 0.00006 -0.00199 -0.00197
Mn1 0.06521 0.04358 0.03132
Mn2 -0.00113 0.00417 -0.00198
Fe1 -0.00023 -0.00073 0.00111
Fe2 -0.00791 -0.00420 -0.00714
Fe3 -0.00099 0.00066 -0.00264
Fe4 0.03730 -0.01467 0.02253
Fe5 0.01388 0.00793 0.00207
Hg1 0.00078 0.00153 -0.00036

O10 moved by -0.01500 0.00002 0.00001
O1 0.00046 0.00087 0.00007
O2 -0.00014 -0.00205 -0.00344
O3 -0.00564 0.00569 -0.00047
O4 0.00502 -0.00225 0.00158
O5 -0.01081 -0.03719 0.00254
O6 -0.00052 -0.00092 -0.00146
O7 -0.00246 0.00289 0.00951
O8 0.00043 -0.00324 -0.00232
O9 -0.00128 -0.00651 -0.00890
O10 0.25760 0.04627 0.03925
O11 -0.00054 0.00202 0.00109
O12 -0.00149 -0.00036 0.00157
O13 0.00321 -0.00205 -0.00231
O14 0.00260 -0.00075 -0.00140
O15 -0.00899 0.02249 0.00231
O16 0.00324 0.00279 -0.00298
O17 -0.00153 -0.00285 -0.00563
O18 -0.00527 0.00098 0.00546
O19 -0.00682 0.00281 0.00785
O20 -0.07874 -0.00190 0.00380
Al1 -0.00236 -0.00348 0.00182
Al2 -0.00471 -0.00104 -0.00033
Al3 -0.04094 -0.00891 0.01234
Al4 0.00045 0.00116 0.00209
Al5 0.00341 0.00441 -0.00335
Al6 0.00606 -0.00073 0.00001
Ca1 0.00099 0.00321 0.00001
Ca2 0.00012 -0.00185 -0.00093
Mn1 -0.06189 -0.03900 -0.03279
Mn2 0.00147 -0.00425 0.00084
Fe1 -0.00181 0.00496 0.00451
Fe2 0.00560 0.00684 0.00301
Fe3 -0.00132 0.00071 0.00107
Fe4 -0.04118 0.01726 -0.02836
Fe5 -0.01299 -0.00754 -0.00605
Hg1 0.00079 0.00155 0.00000

O10 moved by -0.00738 0.01306 0.00001
O1 0.00026 0.00129 0.00060
O2 0.00041 -0.00242 -0.00333
O3 -0.00720 0.01293 0.00002
O4 0.00578 0.00943 -0.01018
O5 0.02959 0.02983 0.00033
O6 -0.00095 -0.00193 -0.00135
O7 -0.00491 0.00033 0.01143
O8 0.00112 -0.00391 -0.00307
O9 0.00481 -0.00739 0.00354
O10 0.08679 -0.14976 0.01725
O11 -0.00003 0.00280 0.00173
O12 0.00018 -0.00041 -0.00018
O13 0.00323 -0.00206 -0.00205
O14 0.00218 -0.00059 -0.00106
O15 -0.02317 0.04247 0.00022
O16 0.00193 0.00731 -0.01461
O17 0.00051 -0.00150 0.00192
O18 -0.00471 0.00113 0.00596
O19 -0.00774 -0.00090 0.00756
O20 -0.04037 -0.01182 0.00354
Al1 -0.00244 -0.00309 0.00164
Al2 -0.00330 0.00239 -0.00129
Al3 -0.01405 0.02320 -0.00399
Al4 0.00056 0.00086 0.00215
Al5 -0.00205 0.00601 0.00065
Al6 0.00491 0.00117 -0.00147
Ca1 0.00207 0.00294 0.00114
Ca2 0.00011 -0.00187 -0.00134
Mn1 0.00391 -0.00173 -0.00075
Mn2 0.00436 -0.00777 -0.00028
Fe1 -0.00354 0.00041 0.00451
Fe2 -0.00210 0.00302 -0.00244
Fe3 -0.00092 0.00015 -0.00096
Fe4 -0.03093 0.02551 -0.02682
Fe5 -0.00510 0.02247 0.01116
Hg1 0.00080 0.00150 -0.00015

O10 moved by 0.00738 -0.01306 -0.00001
O1 -0.00127 0.00043 -0.00012
O2 -0.00113 0.00110 -0.00378
O3 0.00760 -0.01169 0.00161
O4 -0.00596 -0.00943 0.01069
O5 -0.03065 -0.03062 0.00353
O6 0.00008 -0.00131 -0.00037
O7 0.00552 -0.00035 -0.01333
O8 -0.00027 -0.00090 -0.00137
O9 -0.00424 0.00664 0.00260
O10 -0.08221 0.15264 -0.00603
O11 0.00120 0.00116 0.00099
O12 -0.00143 0.00311 -0.00051
O13 0.00318 -0.00213 -0.00173
O14 0.00213 -0.00081 -0.00095
O15 0.02428 -0.04301 0.00117
O16 -0.00236 -0.00336 0.01264
O17 0.00029 -0.00114 0.00111
O18 -0.00447 0.00077 0.00529
O19 0.00796 0.00036 -0.00811
O20 0.04151 0.01109 0.00123
Al1 -0.00203 -0.00370 0.00213
Al2 0.00117 -0.00535 -0.00029
Al3 0.01283 -0.02672 -0.00456
Al4 0.00023 0.00185 0.00211
Al5 0.00510 -0.00781 -0.00032
Al6 -0.00038 -0.00248 0.00266
Ca1 0.00031 0.00570 -0.00052
Ca2 0.00008 -0.00197 -0.00155
Mn1 -0.00566 0.00252 -0.00352
Mn2 -0.00403 0.00766 -0.00100
Fe1 0.00153 0.00388 0.00114
Fe2 -0.00029 -0.00069 -0.00177
Fe3 -0.00138 0.00122 -0.00058
Fe4 0.02590 -0.02286 0.02001
Fe5 0.00614 -0.02533 -0.01830
Hg1 0.00077 0.00158 -0.00020

O10 moved by -0.00005 -0.00280 0.01474
O1 -0.00130 0.00120 0.00560
O2 -0.00137 -0.00116 0.00470
O3 0.00441 0.00065 0.00504
O4 -0.00259 -0.01785 0.01355
O5 -0.00647 -0.00934 -0.01913
O6 0.00048 -0.00206 0.00402
O7 -0.01250 0.00559 0.01662
O8 0.00095 -0.00127 0.00416
O9 0.01243 0.00854 0.02017
O10 -0.02472 0.03041 -0.19366
O11 0.00078 0.00230 0.00830
O12 -0.00319 0.00013 -0.00263
O13 0.00322 -0.00225 0.00431
O14 0.00179 -0.00041 0.00450
O15 0.00101 -0.00765 -0.01475
O16 -0.00199 -0.01613 0.02294
O17 0.00349 0.00067 0.00661
O18 -0.00415 0.00031 0.01138
O19 -0.00851 0.00465 0.00703
O20 0.00266 0.00239 -0.01976
Al1 -0.00232 -0.00250 -0.00524
Al2 -0.00320 -0.00287 -0.01169
Al3 -0.00614 -0.00904 0.04299
Al4 -0.00045 -0.00026 -0.00584
Al5 0.00270 -0.00174 -0.00619
Al6 0.00467 0.00369 -0.00507
Ca1 0.00061 0.00450 -0.00787
Ca2 0.00011 -0.00209 -0.00925
Mn1 0.01641 0.01193 0.01806
Mn2 -0.00389 -0.00100 0.00709
Fe1 0.00451 0.00206 -0.00456
Fe2 0.00217 0.00384 0.01576
Fe3 -0.00019 0.00102 -0.00922
Fe4 0.02361 -0.02364 0.05317
Fe5 -0.00391 0.01546 0.04237
Hg1 0.00089 0.00197 -0.00347

O10 moved by 0.00005 0.00280 -0.01474
O1 0.00028 0.00052 -0.00508
O2 0.00064 -0.00016 -0.01179
O3 -0.00399 0.00064 -0.00338
O4 0.00237 0.01829 -0.01325
O5 0.00594 0.00889 0.02287
O6 -0.00133 -0.00118 -0.00572
O7 0.01285 -0.00539 -0.01826
O8 -0.00009 -0.00354 -0.00856
O9 -0.01218 -0.00955 -0.01442
O10 0.03198 -0.02820 0.19820
O11 0.00038 0.00166 -0.00553
O12 0.00188 0.00254 0.00187
O13 0.00319 -0.00194 -0.00805
O14 0.00252 -0.00098 -0.00647
O15 -0.00005 0.00724 0.01632
O16 0.00158 0.01956 -0.02437
O17 -0.00261 -0.00325 -0.00353
O18 -0.00504 0.00160 -0.00010
O19 0.00884 -0.00534 -0.00757
O20 -0.00097 -0.00283 0.02452
Al1 -0.00215 -0.00428 0.00897
Al2 0.00106 -0.00012 0.01000
Al3 0.00142 0.00360 -0.04837
Al4 0.00123 0.00296 0.01005
Al5 0.00028 -0.00005 0.00651
Al6 -0.00013 -0.00494 0.00626
Ca1 0.00179 0.00414 0.00844
Ca2 0.00007 -0.00176 0.00633
Mn1 -0.01771 -0.01071 -0.02224
Mn2 0.00415 0.00090 -0.00807
Fe1 -0.00643 0.00223 0.01019
Fe2 -0.00440 -0.00148 -0.02029
Fe3 -0.00213 0.00035 0.00765
Fe4 -0.02875 0.02642 -0.05876
Fe5 0.00486 -0.01693 -0.04741
Hg1 0.00067 0.00111 0.00309

O11 moved by 0.01500 -0.00002 -0.00001
O1 0.05764 0.00164 -0.00380
O2 0.00838 -0.03000 -0.00872
O3 0.00041 0.00069 0.00181
O4 -0.00036 0.00012 0.00135
O5 -0.00061 -0.00092 0.00314
O6 0.01064 0.02489 -0.00315
O7 0.00586 -0.00797 -0.01541
O8 0.00009 -0.00226 0.00019
O9 0.00025 -0.00036 0.00431
O10 0.00141 0.00045 0.00230
O11 -0.27451 -0.06737 -0.07996
O12 0.00301 -0.00317 0.00312
O13 0.00839 0.00842 0.00867
O14 0.00142 -0.00179 0.00001
O15 0.00054 -0.00007 0.00098
O16 -0.00236 -0.00026 -0.00096
O17 0.01505 0.00935 0.02487
O18 -0.00370 -0.00009 0.00666
O19 0.00011 -0.00057 0.00070
O20 -0.00030 -0.00055 0.00310
Al1 -0.00195 -0.00089 -0.00428
Al2 -0.00900 -0.00030 0.00514
Al3 0.00158 0.00279 -0.00382
Al4 0.12403 0.06885 0.03602
Al5 0.00132 -0.00088 -0.00150
Al6 0.02682 0.00612 0.00835
Ca1 0.00134 0.00438 -0.00076
Ca2 0.00134 -0.00668 0.00329
Mn1 -0.00039 0.00095 -0.00568
Mn2 -0.00165 -0.00408 0.00279
Fe1 0.02720 -0.00420 0.02322
Fe2 -0.00152 0.00109 -0.00339
Fe3 -0.00109 0.00055 -0.00200
Fe4 -0.00087 0.00064 -0.00257
Fe5 0.00087 0.00007 -0.00329
Hg1 0.00061 0.00143 -0.00068

O11 moved by -0.01500 0.00002 0.00001
O1 -0.05849 0.00009 0.00429
O2 -0.00923 0.02875 0.00165
O3 0.00003 0.00054 -0.00016
O4 0.00006 -0.00018 -0.00069
O5 -0.00011 0.00022 0.00057
O6 -0.01147 -0.02814 0.00146
O7 -0.00537 0.00799 0.01342
O8 0.00076 -0.00254 -0.00458
O9 0.00032 -0.00040 0.00180
O10 -0.00085 0.00058 0.00191
O11 0.26922 0.06175 0.08158
O12 -0.00435 0.00591 -0.00386
O13 -0.00203 -0.01253 -0.01235
O14 0.00288 0.00040 -0.00199
O15 0.00044 -0.00043 0.00045
O16 0.00204 0.00410 -0.00099
O17 -0.01412 -0.01214 -0.02212
O18 -0.00548 0.00200 0.00465
O19 0.00003 -0.00001 -0.00114
O20 0.00169 0.00009 0.00150
Al1 -0.00250 -0.00589 0.00798
Al2 0.00687 -0.00248 -0.00668
Al3 -0.00274 -0.00632 -0.00468
Al4 -0.11394 -0.05852 -0.02846
Al5 0.00172 -0.00093 0.00182
Al6 -0.02235 -0.00744 -0.00722
Ca1 0.00104 0.00426 0.00131
Ca2 -0.00144 0.00271 -0.00602
Mn1 -0.00073 0.00029 0.00181
Mn2 0.00199 0.00398 -0.00384
Fe1 -0.03173 0.01044 -0.01974
Fe2 -0.00067 0.00135 -0.00077
Fe3 -0.00123 0.00082 0.00041
Fe4 -0.00116 0.00003 -0.00075
Fe5 -0.00001 0.00000 -0.00088
Hg1 0.00095 0.00165 0.00031

O11 moved by -0.00738 0.01306 0.00001
O1 -0.02988 -0.00566 0.00312
O2 -0.02855 0.05078 0.00139
O3 0.00018 0.00063 0.00061
O4 -0.00011 -0.00006 0.00012
O5 -0.00038 -0.00044 0.00110
O6 0.01754 0.02079 0.00094
O7 -0.00781 0.00619 0.01381
O8 0.00038 -0.00246 -0.00229
O9 0.00032 -0.00038 0.00270
O10 -0.00031 0.00135 0.00243
O11 0.07993 -0.14583 -0.00293
O12 -0.00390 0.00760 -0.00279
O13 0.00741 -0.00328 0.00142
O14 0.00144 0.00010 -0.00213
O15 0.00048 -0.00047 0.00036
O16 -0.00016 0.00985 -0.00737
O17 0.00321 -0.00806 0.00222
O18 -0.00413 0.00089 0.00522
O19 0.00004 -0.00021 -0.00041
O20 0.00118 0.00036 0.00228
Al1 -0.00161 -0.00207 0.00229
Al2 0.00309 -0.00637 -0.00371
Al3 -0.00064 -0.00721 -0.00384
Al4 0.00275 0.03207 0.00616
Al5 0.00152 -0.00084 0.00043
Al6 -0.00993 0.01607 0.00064
Ca1 0.00112 0.00409 0.00012
Ca2 -0.00524 -0.00059 0.00333
Mn1 -0.00035 0.00054 -0.00212
Mn2 -0.00036 0.00444 -0.00123
Fe1 -0.02613 0.02502 -0.01770
Fe2 -0.00099 0.00105 -0.00165
Fe3 -0.00130 0.00086 -0.00026
Fe4 -0.00108 0.00049 -0.00167
Fe5 0.00033 -0.00021 -0.00166
Hg1 0.00198 0.00098 0.00110

O11 moved by 0.00738 -0.01306 -0.00001
O1 0.02873 0.00737 -0.00254
O2 0.02814 -0.05249 -0.00852
O3 0.00025 0.00060 0.00102
O4 -0.00019 -0.00001 0.00052
O5 -0.00034 -0.00027 0.00259
O6 -0.01843 -0.02407 -0.00261
O7 0.00842 -0.00603 -0.01584
O8 0.00049 -0.00234 -0.00215
O9 0.00025 -0.00038 0.00338
O10 0.00087 -0.00031 0.00175
O11 -0.07467 0.15303 0.01176
O12 0.00254 -0.00485 0.00200
O13 -0.00109 -0.00108 -0.00531
O14 0.00286 -0.00148 0.00012
O15 0.00050 -0.00003 0.00106
O16 -0.00012 -0.00589 0.00519
O17 -0.00216 0.00541 0.00113
O18 -0.00506 0.00102 0.00605
O19 0.00010 -0.00037 -0.00004
O20 0.00020 -0.00082 0.00231
Al1 -0.00285 -0.00475 0.00153
Al2 -0.00535 0.00328 0.00209
Al3 -0.00049 0.00366 -0.00460
Al4 -0.00288 -0.03020 -0.00234
Al5 0.00152 -0.00097 -0.00008
Al6 0.01420 -0.02108 -0.00240
Ca1 0.00125 0.00455 0.00044
Ca2 0.00536 -0.00332 -0.00622
Mn1 -0.00076 0.00071 -0.00174
Mn2 0.00069 -0.00451 0.00013
Fe1 0.02106 -0.01889 0.02081
Fe2 -0.00119 0.00140 -0.00249
Fe3 -0.00101 0.00053 -0.00131
Fe4 -0.00095 0.00018 -0.00163
Fe5 0.00053 0.00028 -0.00248
Hg1 -0.00041 0.00213 -0.00155

O11 moved by -0.00005 -0.00280 0.01474
O1 0.00335 0.00315 -0.02018
O2 0.00426 -0.01201 -0.02194
O3 0.00125 0.00112 0.00661
O4 -0.00113 0.00049 0.00605
O5 -0.00017 -0.00081 0.00684
O6 -0.00547 -0.00743 -0.01820
O7 -0.00948 0.00889 0.01101
O8 0.00045 -0.00152 0.00560
O9 0.00021 -0.00019 0.01078
O10 0.00057 0.00092 0.00903
O11 -0.06414 -0.01165 -0.13634
O12 0.00147 0.00014 -0.00009
O13 0.01539 0.00882 0.00621
O14 0.00077 0.00020 0.00865
O15 0.00051 -0.00039 0.00564
O16 0.00136 -0.00576 0.00528
O17 0.02407 0.01176 0.02069
O18 -0.00358 0.00092 0.01172
O19 0.00011 -0.00154 0.00571
O20 0.00051 0.00018 0.00763
Al1 -0.00370 -0.00263 -0.00977
Al2 -0.00097 -0.00273 0.02049
Al3 -0.00343 -0.00464 -0.01514
Al4 0.00978 0.00538 0.04775
Al5 0.00096 -0.00082 -0.00844
Al6 0.00089 0.00284 0.04721
Ca1 0.00092 0.00531 -0.00868
Ca2 0.00957 0.00228 0.00060
Mn1 0.00003 0.00128 -0.01014
Mn2 0.00301 0.00267 -0.00656
Fe1 0.01349 -0.00688 0.04556
Fe2 -0.00147 0.00095 -0.00905
Fe3 0.00000 -0.00025 -0.00998
Fe4 -0.00124 0.00104 -0.00899
Fe5 0.00078 -0.00045 -0.00961
Hg1 0.00109 0.00137 0.00406

O11 moved by 0.00005 0.00280 -0.01474
O1 -0.00450 -0.00144 0.02067
O2 -0.00507 0.01090 0.01488
O3 -0.00081 0.00011 -0.00496
O4 0.00083 -0.00055 -0.00539
O5 -0.00055 0.00010 -0.00311
O6 0.00459 0.00419 0.01651
O7 0.01025 -0.00899 -0.01309
O8 0.00041 -0.00328 -0.00999
O9 0.00035 -0.00056 -0.00466
O10 0.00000 0.00011 -0.00483
O11 0.06881 0.01638 0.14150
O12 -0.00275 0.00254 -0.00056
O13 -0.00881 -0.01285 -0.00996
O14 0.00353 -0.00159 -0.01054
O15 0.00047 -0.00011 -0.00419
O16 -0.00175 0.00985 -0.00743
O17 -0.02374 -0.01471 -0.01785
O18 -0.00560 0.00100 -0.00041
O19 0.00003 0.00095 -0.00613
O20 0.00087 -0.00064 -0.00300
Al1 -0.00080 -0.00419 0.01348
Al2 -0.00115 -0.00024 -0.02241
Al3 0.00236 0.00115 0.00663
Al4 -0.00969 -0.00308 -0.04380
Al5 0.00208 -0.00099 0.00874
Al6 0.00356 -0.00558 -0.04687
Ca1 0.00145 0.00334 0.00922
Ca2 -0.00961 -0.00628 -0.00302
Mn1 -0.00115 -0.00004 0.00627
Mn2 -0.00276 -0.00280 0.00547
Fe1 -0.01755 0.01236 -0.04106
Fe2 -0.00072 0.00149 0.00487
Fe3 -0.00229 0.00162 0.00836
Fe4 -0.00078 -0.00037 0.00565
Fe5 0.00009 0.00052 0.00542
Hg1 0.00047 0.00170 -0.00436

O12 moved by 0.01500 -0.00002 -0.00001
O1 -0.00248 0.00219 -0.00122
O2 0.00766 0.00852 0.01888
O3 0.00103 0.00061 0.00153
O4 -0.00117 0.00006 0.00086
O5 0.00285 -0.00351 -0.01006
O6 0.01387 -0.00879 -0.01889
O7 0.01463 0.04193 -0.00294
O8 0.00064 -0.00238 -0.00148
O9 0.00013 0.00007 0.00414
O10 0.00113 0.00193 -0.00021
O11 0.00429 0.00034 0.00323
O12 -0.29199 -0.07214 -0.01380
O13 0.00326 -0.00079 -0.00323
O14 0.00206 -0.00074 -0.00068
O15 0.00270 0.00079 0.00795
O16 0.07607 0.00241 -0.00275
O17 0.01073 -0.02592 -0.00182
O18 -0.00476 0.00072 0.00594
O19 0.00019 -0.00055 0.00030
O20 -0.00272 -0.00074 0.00400
Al1 -0.00232 -0.00350 0.00157
Al2 -0.01056 -0.00552 -0.00485
Al3 0.05486 0.01346 -0.03054
Al4 -0.00308 -0.00612 0.00671
Al5 0.00148 -0.00088 -0.00041
Al6 0.02680 0.00505 0.00417
Ca1 0.00114 0.00417 -0.00093
Ca2 0.00076 -0.00046 0.00005
Mn1 -0.00209 0.00500 -0.00355
Mn2 0.06922 0.04513 0.03166
Fe1 0.02675 -0.00280 0.01762
Fe2 0.00295 0.00088 -0.00301
Fe3 -0.00114 0.00097 -0.00177
Fe4 -0.00019 -0.00204 -0.00284
Fe5 -0.00368 0.00058 -0.00189
Hg1 0.00104 0.00206 -0.00173

O12 moved by -0.01500 0.00002 0.00001
O1 0.00145 -0.00046 0.00170
O2 -0.00863 -0.00973 -0.02582
O3 -0.00060 0.00060 0.00011
O4 0.00088 -0.00013 -0.00021
O5 -0.00363 0.00281 0.01373
O6 -0.01475 0.00569 0.01753
O7 -0.01433 -0.04178 0.00098
O8 0.00021 -0.00242 -0.00293
O9 0.00042 -0.00082 0.00194
O10 -0.00059 -0.00089 0.00441
O11 -0.00307 0.00359 -0.00047
O12 0.28950 0.07756 0.01728
O13 0.00315 -0.00341 -0.00052
O14 0.00225 -0.00066 -0.00129
O15 -0.00172 -0.00132 -0.00655
O16 -0.07465 0.00148 0.00077
O17 -0.00990 0.02341 0.00501
O18 -0.00443 0.00118 0.00535
O19 -0.00004 -0.00003 -0.00074
O20 0.00412 0.00015 0.00086
Al1 -0.00215 -0.00328 0.00216
Al2 0.00855 0.00244 0.00312
Al3 -0.05244 -0.01471 0.01811
Al4 0.00384 0.00882 -0.00255
Al5 0.00157 -0.00093 0.00074
Al6 -0.02231 -0.00620 -0.00291
Ca1 0.00124 0.00447 0.00150
Ca2 -0.00057 -0.00338 -0.00297
Mn1 0.00092 -0.00377 -0.00030
Mn2 -0.07386 -0.04911 -0.03519
Fe1 -0.02738 0.00564 -0.01040
Fe2 -0.00517 0.00151 -0.00118
Fe3 -0.00117 0.00041 0.00019
Fe4 -0.00178 0.00275 -0.00050
Fe5 0.00458 -0.00051 -0.00227
Hg1 0.00052 0.00103 0.00137

O12 moved by -0.00738 0.01306 0.00001
O1 0.00237 0.00669 -0.00418
O2 0.00404 -0.00997 -0.00289
O3 -0.00028 0.00147 0.00038
O4 0.00082 0.00015 -0.00005
O5 -0.00581 0.00001 0.01581
O6 -0.01249 0.00045 0.01311
O7 0.03215 0.03388 0.00200
O8 0.00039 -0.00247 -0.00262
O9 0.00087 -0.00137 0.00259
O10 0.00131 -0.00111 0.00198
O11 -0.00514 0.00676 0.00017
O12 0.07568 -0.13635 -0.01191
O13 0.00338 -0.00362 -0.00124
O14 0.00224 -0.00070 -0.00136
O15 0.00035 -0.00020 0.00034
O16 -0.03767 -0.00871 0.00004
O17 -0.02420 0.04247 0.00627
O18 -0.00460 0.00098 0.00530
O19 -0.00046 -0.00085 -0.00049
O20 0.00293 0.00525 -0.01366
Al1 -0.00221 -0.00329 0.00238
Al2 -0.00037 0.00104 -0.00300
Al3 -0.01935 0.02158 0.00007
Al4 0.00017 0.00910 0.00128
Al5 0.00159 -0.00090 0.00074
Al6 -0.00771 0.02243 0.00214
Ca1 0.00119 0.00431 0.00090
Ca2 0.00002 -0.00368 -0.00186
Mn1 0.00455 -0.00820 -0.00034
Mn2 0.00879 -0.00155 0.00257
Fe1 -0.01789 0.01852 -0.00986
Fe2 -0.00346 0.00565 -0.00153
Fe3 -0.00113 0.00061 -0.00028
Fe4 -0.00382 -0.00132 0.00032
Fe5 0.00296 0.00137 -0.00324
Hg1 0.00083 0.00159 0.00013

O12 moved by 0.00738 -0.01306 -0.00001
O1 -0.00348 -0.00504 0.00485
O2 -0.00498 0.00867 -0.00445
O3 0.00073 -0.00024 0.00128
O4 -0.00112 -0.00021 0.00072
O5 0.00507 -0.00061 -0.01218
O6 0.01158 -0.00379 -0.01464
O7 -0.03124 -0.03374 -0.00398
O8 0.00047 -0.00232 -0.00175
O9 -0.00030 0.00062 0.00353
O10 -0.00079 0.00212 0.00220
O11 0.00638 -0.00282 0.00263
O12 -0.07962 0.13610 0.00477
O13 0.00302 -0.00056 -0.00246
O14 0.00206 -0.00069 -0.00058
O15 0.00066 -0.00029 0.00117
O16 0.03753 0.01282 -0.00215
O17 0.02478 -0.04485 -0.00299
O18 -0.00457 0.00093 0.00601
O19 0.00060 0.00025 0.00006
O20 -0.00146 -0.00578 0.01817
Al1 -0.00225 -0.00348 0.00131
Al2 -0.00156 -0.00387 0.00129
Al3 0.01799 -0.02512 -0.00826
Al4 0.00063 -0.00644 0.00292
Al5 0.00145 -0.00090 -0.00043
Al6 0.01198 -0.02009 0.00219
Ca1 0.00119 0.00434 -0.00037
Ca2 0.00017 -0.00015 -0.00112
Mn1 -0.00568 0.00942 -0.00325
Mn2 -0.00774 0.00199 -0.00320
Fe1 0.01801 -0.01601 0.01790
Fe2 0.00128 -0.00319 -0.00269
Fe3 -0.00118 0.00076 -0.00134
Fe4 0.00182 0.00195 -0.00367
Fe5 -0.00211 -0.00127 -0.00095
Hg1 0.00073 0.00149 -0.00050

O12 moved by -0.00005 -0.00280 0.01474
O1 -0.00110 -0.00738 0.00620
O2 0.02557 0.01499 0.02383
O3 0.00069 0.00072 0.00800
O4 -0.00107 0.00082 0.00643
O5 -0.01277 0.00544 0.02038
O6 -0.01824 0.00711 0.01400
O7 -0.00895 -0.00948 -0.02233
O8 0.00100 -0.00171 0.00587
O9 -0.00032 -0.00047 0.01135
O10 -0.00190 -0.00016 -0.00001
O11 0.00486 0.00035 0.00152
O12 -0.00446 0.01950 -0.20455
O13 0.00295 -0.00310 0.00510
O14 0.00192 -0.00032 0.00567
O15 0.00320 0.00125 0.00565
O16 0.00175 0.00449 -0.02401
O17 0.00390 -0.01109 -0.01815
O18 -0.00440 0.00004 0.01215
O19 0.00035 -0.00148 0.00607
O20 -0.00106 -0.01584 0.02640
Al1 -0.00201 -0.00258 -0.00661
Al2 0.00206 -0.00455 0.02351
Al3 -0.01638 -0.01606 0.05004
Al4 0.00368 0.00403 -0.00413
Al5 0.00055 -0.00103 -0.00923
Al6 -0.00161 0.00323 0.04999
Ca1 0.00129 0.00464 -0.00979
Ca2 -0.00117 -0.00320 -0.01089
Mn1 -0.00433 0.00005 0.00688
Mn2 0.01612 0.01262 0.01841
Fe1 0.00682 -0.00755 0.04859
Fe2 -0.00388 -0.00133 -0.01407
Fe3 -0.00106 0.00082 -0.01036
Fe4 0.00402 0.00128 -0.00836
Fe5 0.00279 0.00343 -0.00873
Hg1 0.00125 0.00252 -0.00480

O12 moved by 0.00005 0.00280 -0.01474
O1 0.00005 0.00883 -0.00550
O2 -0.02572 -0.01588 -0.03041
O3 -0.00025 0.00052 -0.00637
O4 0.00078 -0.00087 -0.00578
O5 0.01232 -0.00630 -0.01698
O6 0.01700 -0.01012 -0.01549
O7 0.00927 0.00919 0.02043
O8 -0.00015 -0.00309 -0.01027
O9 0.00089 -0.00029 -0.00525
O10 0.00248 0.00120 0.00429
O11 -0.00366 0.00359 0.00120
O12 -0.00361 -0.01921 0.20340
O13 0.00345 -0.00108 -0.00886
O14 0.00239 -0.00107 -0.00764
O15 -0.00227 -0.00180 -0.00417
O16 -0.00241 -0.00062 0.02189
O17 -0.00299 0.00827 0.02118
O18 -0.00479 0.00186 -0.00087
O19 -0.00020 0.00089 -0.00651
O20 0.00248 0.01582 -0.02239
Al1 -0.00245 -0.00420 0.01034
Al2 -0.00416 0.00162 -0.02479
Al3 0.01943 0.01464 -0.06171
Al4 -0.00281 -0.00133 0.00836
Al5 0.00250 -0.00078 0.00957
Al6 0.00604 -0.00281 -0.04762
Ca1 0.00108 0.00400 0.01036
Ca2 0.00133 -0.00064 0.00796
Mn1 0.00325 0.00117 -0.01090
Mn2 -0.01537 -0.01255 -0.01907
Fe1 -0.00663 0.01015 -0.04105
Fe2 0.00173 0.00382 0.00994
Fe3 -0.00125 0.00056 0.00877
Fe4 -0.00611 -0.00064 0.00501
Fe5 -0.00196 -0.00340 0.00452
Hg1 0.00032 0.00057 0.00442

O13 moved by 0.01500 -0.00002 -0.00001
O1 0.00450 -0.00743 -0.01435
O2 -0.00281 -0.00069 -0.00362
O3 -0.00017 0.00073 0.00044
O4 0.00008 -0.00017 0.00012
O5 -0.00036 -0.00036 0.00178
O6 -0.01095 -0.00164 -0.00099
O7 -0.00076 0.00003 -0.00108
O8 -0.00242 -0.00394 -0.00753
O9 0.00066 -0.00040 0.00310
O10 0.00027 0.00054 0.00212
O11 0.00582 0.00975 0.01512
O12 -0.00059 0.00158 -0.00056
O13 -0.04104 -0.01050 0.01731
O14 0.00801 0.00340 -0.01273
O15 0.00051 -0.00028 0.00062
O16 -0.00012 0.00166 -0.00099
O17 0.00323 -0.00133 0.00146
O18 0.00202 -0.00560 0.01998
O19 -0.00035 -0.00009 -0.00024
O20 0.00070 -0.00023 0.00211
Al1 0.01610 0.00763 -0.01630
Al2 -0.00044 0.00232 0.00153
Al3 -0.00075 -0.00175 -0.00406
Al4 0.02346 0.00256 0.00524
Al5 0.00169 -0.00136 0.00057
Al6 0.00295 -0.00442 -0.00152
Ca1 0.00466 0.00459 -0.00072
Ca2 -0.00686 -0.00211 -0.00162
Mn1 -0.00050 0.00062 -0.00182
Mn2 0.00048 -0.00007 -0.00042
Fe1 -0.00775 0.00220 0.00293
Fe2 -0.00107 0.00127 -0.00210
Fe3 -0.00775 0.00137 -0.00044
Fe4 -0.00095 0.00022 -0.00154
Fe5 0.00039 0.00016 -0.00190
Hg1 0.01017 0.00172 0.00015

O13 moved by -0.01500 0.00002 0.00001
O1 -0.00557 0.00905 0.01474
O2 0.00209 -0.00063 -0.00352
O3 0.00060 0.00050 0.00122
O4 -0.00037 0.00010 0.00053
O5 -0.00036 -0.00035 0.00194
O6 0.01009 -0.00180 -0.00040
O7 0.00134 0.00003 -0.00086
O8 0.00337 -0.00087 0.00304
O9 -0.00009 -0.00035 0.00302
O10 0.00029 0.00049 0.00209
O11 -0.00461 -0.00589 -0.01249
O12 -0.00071 0.00110 -0.00014
O13 0.04684 0.00521 -0.02122
O14 -0.00366 -0.00484 0.01087
O15 0.00047 -0.00023 0.00081
O16 -0.00023 0.00219 -0.00100
O17 -0.00241 -0.00132 0.00172
O18 -0.01125 0.00743 -0.00858
O19 0.00049 -0.00049 -0.00019
O20 0.00068 -0.00024 0.00251
Al1 -0.02012 -0.01333 0.01826
Al2 -0.00179 -0.00528 -0.00322
Al3 -0.00037 -0.00174 -0.00443
Al4 -0.02262 0.00074 0.00076
Al5 0.00138 -0.00045 -0.00023
Al6 0.00167 0.00316 0.00265
Ca1 -0.00229 0.00404 0.00122
Ca2 0.00706 -0.00174 -0.00122
Mn1 -0.00062 0.00062 -0.00205
Mn2 -0.00018 -0.00006 -0.00066
Fe1 0.00577 0.00211 0.00270
Fe2 -0.00112 0.00118 -0.00206
Fe3 0.00545 0.00001 -0.00117
Fe4 -0.00108 0.00045 -0.00179
Fe5 0.00047 -0.00010 -0.00228
Hg1 -0.00858 0.00129 -0.00055

O13 moved by -0.00738 0.01306 0.00001
O1 -0.01232 0.00912 0.01816
O2 0.00086 -0.00040 -0.00449
O3 0.00071 0.00083 0.00105
O4 -0.00062 0.00053 0.00106
O5 -0.00031 -0.00034 0.00153
O6 0.00470 0.00697 -0.03002
O7 0.00081 0.00065 -0.00051
O8 0.00050 -0.00520 0.01096
O9 -0.00005 -0.00066 0.00185
O10 0.00025 0.00052 0.00196
O11 0.00720 0.00226 0.00503
O12 0.00047 0.00034 -0.00131
O13 0.01839 -0.14777 0.04771
O14 0.01081 0.00651 -0.00419
O15 0.00042 -0.00026 0.00066
O16 -0.00138 0.00116 -0.00206
O17 -0.00098 0.00242 0.00172
O18 -0.01904 0.01178 -0.01323
O19 0.00049 -0.00091 -0.00006
O20 0.00072 -0.00017 0.00230
Al1 -0.00418 0.06542 -0.07855
Al2 0.00292 -0.00958 0.00042
Al3 -0.00048 -0.00232 -0.00392
Al4 -0.01008 0.04388 0.05028
Al5 0.00061 -0.00072 -0.00140
Al6 -0.00239 -0.00496 0.00400
Ca1 -0.00007 0.00159 0.00048
Ca2 0.00302 0.00538 -0.00479
Mn1 -0.00059 0.00074 -0.00187
Mn2 -0.00001 0.00078 -0.00007
Fe1 0.00234 0.00699 0.00071
Fe2 -0.00136 0.00084 -0.00175
Fe3 0.00297 0.00203 0.00031
Fe4 -0.00092 0.00083 -0.00155
Fe5 0.00071 -0.00026 -0.00178
Hg1 -0.00408 0.00198 0.00139

O13 moved by 0.00738 -0.01306 -0.00001
O1 0.01138 -0.00739 -0.01796
O2 -0.00159 -0.00092 -0.00259
O3 -0.00028 0.00039 0.00059
O4 0.00033 -0.00061 -0.00042
O5 -0.00041 -0.00037 0.00219
O6 -0.00542 -0.01035 0.02819
O7 -0.00024 -0.00059 -0.00142
O8 0.00039 0.00035 -0.01545
O9 0.00062 -0.00009 0.00428
O10 0.00031 0.00051 0.00224
O11 -0.00593 0.00185 -0.00218
O12 -0.00175 0.00235 0.00060
O13 -0.01086 0.14028 -0.05368
O14 -0.00645 -0.00779 0.00222
O15 0.00056 -0.00024 0.00077
O16 0.00102 0.00271 0.00007
O17 0.00183 -0.00505 0.00144
O18 0.00997 -0.01003 0.02495
O19 -0.00035 0.00033 -0.00038
O20 0.00066 -0.00029 0.00231
Al1 -0.00134 -0.07189 0.08471
Al2 -0.00509 0.00666 -0.00208
Al3 -0.00065 -0.00117 -0.00456
Al4 0.01039 -0.04024 -0.04610
Al5 0.00246 -0.00111 0.00177
Al6 0.00697 0.00367 -0.00288
Ca1 0.00246 0.00708 0.00006
Ca2 -0.00283 -0.00703 0.00171
Mn1 -0.00053 0.00050 -0.00199
Mn2 0.00032 -0.00090 -0.00100
Fe1 -0.00437 -0.00273 0.00489
Fe2 -0.00083 0.00161 -0.00242
Fe3 -0.00534 -0.00066 -0.00193
Fe4 -0.00111 -0.00017 -0.00177
Fe5 0.00015 0.00033 -0.00239
Hg1 0.00559 0.00105 -0.00177

O13 moved by -0.00005 -0.00280 0.01474
O1 -0.00895 0.01017 0.00860
O2 -0.00044 0.00055 -0.01194
O3 0.00263 0.00163 0.00759
O4 -0.00308 0.00202 0.00884
O5 -0.00030 -0.00077 0.00837
O6 -0.00049 -0.03236 0.04941
O7 0.00032 0.00037 0.00412
O8 -0.00788 0.00085 0.03795
O9 0.00028 0.00007 0.01022
O10 0.00072 0.00057 0.00832
O11 0.00895 0.01069 0.00912
O12 -0.00221 0.00145 0.00684
O13 0.02469 0.10782 -0.63362
O14 -0.00779 -0.01264 0.00223
O15 0.00044 -0.00023 0.00652
O16 0.00140 0.00206 0.00618
O17 0.00038 -0.00582 0.01409
O18 0.00927 -0.01336 0.01612
O19 0.00043 -0.00336 0.00667
O20 0.00028 -0.00009 0.00854
Al1 -0.02172 -0.13667 0.26730
Al2 -0.01376 -0.00020 -0.01103
Al3 -0.00055 -0.00098 -0.01642
Al4 0.00291 0.05289 0.23489
Al5 -0.00158 0.00015 -0.01439
Al6 0.01494 0.00072 -0.00955
Ca1 0.00398 0.00564 -0.00285
Ca2 0.00099 -0.00144 0.02968
Mn1 -0.00062 0.00073 -0.01045
Mn2 0.00011 -0.00118 -0.00890
Fe1 -0.00084 0.00944 -0.00336
Fe2 -0.00208 0.00035 -0.01014
Fe3 -0.00193 -0.00258 -0.00742
Fe4 -0.00061 0.00152 -0.00959
Fe5 0.00128 -0.00027 -0.01021
Hg1 0.00086 0.00224 0.00832

O13 moved by 0.00005 0.00280 -0.01474
O1 0.00794 -0.00852 -0.00798
O2 -0.00028 -0.00186 0.00490
O3 -0.00217 -0.00040 -0.00594
O4 0.00275 -0.00206 -0.00816
O5 -0.00042 0.00006 -0.00466
O6 -0.00039 0.03000 -0.05258
O7 0.00026 -0.00030 -0.00603
O8 0.00849 -0.00553 -0.04152
O9 0.00028 -0.00082 -0.00414
O10 -0.00015 0.00046 -0.00412
O11 -0.00777 -0.00678 -0.00624
O12 0.00094 0.00121 -0.00754
O13 -0.01583 -0.09175 0.62801
O14 0.01204 0.01108 -0.00429
O15 0.00054 -0.00027 -0.00508
O16 -0.00179 0.00178 -0.00818
O17 0.00044 0.00328 -0.01097
O18 -0.01831 0.01501 -0.00480
O19 -0.00028 0.00275 -0.00711
O20 0.00111 -0.00037 -0.00392
Al1 0.01519 0.11679 -0.24249
Al2 0.01172 -0.00283 0.00936
Al3 -0.00058 -0.00253 0.00792
Al4 -0.00238 -0.05768 -0.24937
Al5 0.00461 -0.00195 0.01469
Al6 -0.01050 -0.00206 0.01070
Ca1 -0.00157 0.00301 0.00350
Ca2 -0.00079 -0.00242 -0.03263
Mn1 -0.00050 0.00051 0.00659
Mn2 0.00020 0.00108 0.00782
Fe1 -0.00114 -0.00516 0.00890
Fe2 -0.00012 0.00209 0.00599
Fe3 -0.00038 0.00394 0.00589
Fe4 -0.00141 -0.00084 0.00627
Fe5 -0.00041 0.00033 0.00604
Hg1 0.00070 0.00077 -0.00882

O14 moved by 0.01500 -0.00002 -0.00001
O1 0.00041 -0.00070 -0.00060
O2 -0.00076 0.00038 -0.00257
O3 -0.00062 0.00101 0.00190
O4 0.00092 -0.00016 0.00407
O5 -0.00022 0.00005 0.00156
O6 -0.00087 0.00074 -0.00072
O7 0.00033 -0.00003 -0.00150
O8 0.00228 0.01402 0.00365
O9 0.00281 -0.00219 -0.00421
O10 -0.00016 0.00030 0.00169
O11 -0.00014 0.00075 -0.00024
O12 -0.00074 0.00139 -0.00058
O13 0.00897 0.01112 -0.00940
O14 -0.26819 -0.08092 0.07513
O15 0.00048 -0.00044 0.00062
O16 -0.00016 0.00202 -0.00124
O17 0.00035 -0.00139 0.00091
O18 0.06874 0.00175 0.01439
O19 0.00033 0.00028 0.00386
O20 0.00117 -0.00031 0.00181
Al1 0.09582 0.07034 -0.00893
Al2 -0.00112 -0.00101 -0.00055
Al3 -0.00053 -0.00169 -0.00358
Al4 -0.00001 0.00155 0.00834
Al5 0.00081 -0.00265 -0.00203
Al6 0.00237 0.00013 0.00105
Ca1 0.00456 0.01014 -0.00581
Ca2 0.00778 -0.00194 -0.00202
Mn1 -0.00059 0.00061 -0.00173
Mn2 0.00013 -0.00014 -0.00017
Fe1 -0.00070 0.00143 0.00422
Fe2 -0.00415 -0.00027 -0.00210
Fe3 0.07511 -0.01979 -0.07313
Fe4 -0.00037 0.00315 -0.00111
Fe5 0.00338 -0.00076 -0.00137
Hg1 0.00263 -0.00677 0.00040

O14 moved by -0.01500 0.00002 0.00001
O1 -0.00144 0.00243 0.00113
O2 0.00004 -0.00171 -0.00445
O3 0.00104 0.00023 -0.00029
O4 -0.00119 0.00009 -0.00341
O5 -0.00050 -0.00077 0.00217
O6 0.00001 -0.00403 -0.00098
O7 0.00024 0.00008 -0.00040
O8 -0.00163 -0.01905 -0.00821
O9 -0.00224 0.00144 0.01041
O10 0.00073 0.00074 0.00253
O11 0.00133 0.00322 0.00305
O12 -0.00054 0.00129 -0.00010
O13 -0.00272 -0.01529 0.00571
O14 0.27092 0.07066 -0.08148
O15 0.00050 -0.00006 0.00082
O16 -0.00021 0.00184 -0.00074
O17 0.00048 -0.00122 0.00225
O18 -0.07722 0.00030 -0.00301
O19 -0.00021 -0.00086 -0.00431
O20 0.00021 -0.00015 0.00281
Al1 -0.09405 -0.06961 0.01168
Al2 -0.00099 -0.00194 -0.00114
Al3 -0.00059 -0.00181 -0.00494
Al4 0.00083 0.00114 -0.00420
Al5 0.00225 0.00081 0.00246
Al6 0.00215 -0.00141 0.00007
Ca1 -0.00169 -0.00187 0.00677
Ca2 -0.00816 -0.00206 -0.00149
Mn1 -0.00053 0.00063 -0.00214
Mn2 0.00018 0.00003 -0.00093
Fe1 -0.00129 0.00281 0.00133
Fe2 0.00199 0.00272 -0.00209
Fe3 -0.08238 0.02319 0.07696
Fe4 -0.00164 -0.00252 -0.00224
Fe5 -0.00255 0.00085 -0.00281
Hg1 -0.00107 0.00985 -0.00076

O14 moved by -0.00738 0.01306 0.00001
O1 0.00004 0.00113 0.00148
O2 0.00095 -0.00249 -0.00456
O3 0.00210 0.00187 -0.00030
O4 -0.00257 0.00093 -0.00246
O5 -0.00044 -0.00075 0.00235
O6 -0.00059 -0.00155 -0.00117
O7 0.00023 0.00012 -0.00015
O8 0.01235 0.01577 0.00572
O9 -0.00165 -0.00116 0.00891
O10 0.00055 0.00076 0.00259
O11 0.00001 0.00283 0.00304
O12 -0.00063 0.00129 0.00010
O13 0.00393 0.00054 -0.00688
O14 0.06920 -0.10664 -0.05180
O15 0.00045 -0.00035 0.00111
O16 -0.00014 0.00181 -0.00068
O17 0.00047 -0.00119 0.00223
O18 -0.03794 -0.00594 0.00035
O19 0.00011 -0.00190 -0.00153
O20 0.00041 -0.00003 0.00286
Al1 0.01737 0.04616 0.00119
Al2 -0.00108 -0.00213 -0.00159
Al3 -0.00056 -0.00185 -0.00517
Al4 0.00109 0.00235 0.00250
Al5 0.00066 -0.00030 -0.00516
Al6 0.00219 -0.00141 -0.00011
Ca1 0.00221 0.00499 0.00474
Ca2 -0.00255 -0.00142 -0.00161
Mn1 -0.00054 0.00063 -0.00231
Mn2 0.00014 0.00004 -0.00115
Fe1 -0.00116 0.00301 0.00076
Fe2 0.00072 0.00262 -0.00239
Fe3 -0.05895 0.02774 0.05400
Fe4 -0.00124 -0.00176 -0.00212
Fe5 -0.00132 0.00111 -0.00264
Hg1 -0.00376 0.01519 -0.00010

O14 moved by 0.00738 -0.01306 -0.00001
O1 -0.00106 0.00058 -0.00095
O2 -0.00168 0.00118 -0.00254
O3 -0.00168 -0.00065 0.00200
O4 0.00232 -0.00101 0.00318
O5 -0.00027 0.00005 0.00137
O6 -0.00027 -0.00170 -0.00047
O7 0.00035 -0.00006 -0.00177
O8 -0.01132 -0.02055 -0.01007
O9 0.00222 0.00035 -0.00280
O10 0.00002 0.00027 0.00162
O11 0.00118 0.00111 -0.00026
O12 -0.00065 0.00139 -0.00079
O13 0.00250 -0.00483 0.00319
O14 -0.06372 0.10663 0.04625
O15 0.00053 -0.00014 0.00032
O16 -0.00023 0.00205 -0.00131
O17 0.00036 -0.00143 0.00092
O18 0.02864 0.00786 0.01093
O19 0.00001 0.00132 0.00104
O20 0.00097 -0.00044 0.00175
Al1 -0.02118 -0.05328 0.00242
Al2 -0.00106 -0.00082 -0.00010
Al3 -0.00056 -0.00164 -0.00332
Al4 -0.00030 0.00034 0.00166
Al5 0.00242 -0.00147 0.00556
Al6 0.00235 0.00015 0.00124
Ca1 0.00092 0.00288 -0.00346
Ca2 0.00269 -0.00245 -0.00142
Mn1 -0.00058 0.00061 -0.00156
Mn2 0.00016 -0.00016 0.00007
Fe1 -0.00082 0.00126 0.00484
Fe2 -0.00290 -0.00020 -0.00177
Fe3 0.05393 -0.02636 -0.05274
Fe4 -0.00078 0.00245 -0.00123
Fe5 0.00217 -0.00107 -0.00153
Hg1 0.00535 -0.01221 -0.00025

O14 moved by -0.00005 -0.00280 0.01474
O1 -0.00117 0.00054 0.00662
O2 -0.00051 0.00059 -0.00090
O3 0.00091 -0.00140 0.00594
O4 -0.00003 -0.00021 0.00363
O5 -0.00033 -0.00079 0.00734
O6 -0.00044 -0.00162 0.00730
O7 0.00015 -0.00010 0.00513
O8 0.00513 0.00167 -0.01438
O9 -0.00316 0.00216 0.01360
O10 0.00067 0.00065 0.00756
O11 0.00178 0.00123 0.01065
O12 -0.00033 0.00107 0.00619
O13 -0.00912 -0.01418 0.00134
O14 0.09590 0.01830 -0.12589
O15 0.00047 -0.00034 0.00560
O16 -0.00044 0.00159 0.00560
O17 0.00072 -0.00109 0.00921
O18 -0.00989 0.00431 -0.01768
O19 0.00291 0.00029 0.00568
O20 0.00041 -0.00007 0.00824
Al1 -0.02117 -0.02936 0.05491
Al2 -0.00319 -0.00158 -0.00908
Al3 -0.00070 -0.00146 -0.01540
Al4 0.00230 0.00043 -0.00885
Al5 0.00139 -0.00097 -0.00099
Al6 0.00437 -0.00185 -0.00847
Ca1 0.00062 0.00256 0.01544
Ca2 -0.00171 -0.00350 0.00659
Mn1 -0.00050 0.00073 -0.00885
Mn2 0.00020 -0.00036 -0.00739
Fe1 -0.00207 0.00462 -0.00712
Fe2 -0.00097 0.00251 -0.00888
Fe3 -0.06239 0.01397 0.06828
Fe4 -0.00185 -0.00046 -0.00829
Fe5 0.00047 0.00037 -0.01074
Hg1 0.00160 0.00174 -0.00188

O14 moved by 0.00005 0.00280 -0.01474
O1 0.00015 0.00119 -0.00610
O2 -0.00020 -0.00193 -0.00608
O3 -0.00049 0.00257 -0.00428
O4 -0.00025 0.00013 -0.00302
O5 -0.00039 0.00008 -0.00362
O6 -0.00042 -0.00164 -0.00899
O7 0.00043 0.00016 -0.00705
O8 -0.00436 -0.00667 0.00974
O9 0.00371 -0.00289 -0.00746
O10 -0.00011 0.00038 -0.00336
O11 -0.00061 0.00276 -0.00793
O12 -0.00095 0.00161 -0.00688
O13 0.01567 0.01019 -0.00505
O14 -0.08777 -0.02012 0.12204
O15 0.00051 -0.00016 -0.00416
O16 0.00006 0.00227 -0.00760
O17 0.00010 -0.00153 -0.00607
O18 0.00047 -0.00244 0.02891
O19 -0.00272 -0.00084 -0.00607
O20 0.00097 -0.00039 -0.00362
Al1 0.01676 0.02250 -0.05075
Al2 0.00110 -0.00136 0.00740
Al3 -0.00042 -0.00204 0.00691
Al4 -0.00154 0.00223 0.01305
Al5 0.00169 -0.00087 0.00149
Al6 0.00013 0.00060 0.00962
Ca1 0.00226 0.00560 -0.01433
Ca2 0.00128 -0.00059 -0.01024
Mn1 -0.00061 0.00051 0.00499
Mn2 0.00010 0.00024 0.00631
Fe1 0.00010 -0.00041 0.01270
Fe2 -0.00122 -0.00004 0.00473
Fe3 0.05647 -0.01129 -0.06823
Fe4 -0.00019 0.00112 0.00498
Fe5 0.00040 -0.00030 0.00655
Hg1 -0.00006 0.00137 0.00151

O15 moved by 0.01500 -0.00002 -0.00001
O1 -0.00044 0.00082 0.00036
O2 0.00022 -0.00066 -0.00340
O3 0.00755 0.01011 0.01827
O4 0.01177 -0.01331 -0.02270
O5 0.05024 -0.00113 0.00066
O6 -0.00070 -0.00160 -0.00080
O7 0.00040 -0.00014 -0.00097
O8 0.00310 -0.00280 -0.00381
O9 0.01724 -0.00089 0.00258
O10 0.00972 -0.02132 -0.00145
O11 0.00064 0.00200 0.00140
O12 0.00154 0.00241 0.00266
O13 0.00322 -0.00216 -0.00195
O14 0.00214 -0.00075 -0.00102
O15 -0.19244 0.00320 0.00531
O16 0.00147 0.00099 -0.00408
O17 0.00023 -0.00130 0.00147
O18 -0.00427 0.00092 0.00604
O19 -0.00877 -0.00050 -0.00061
O20 0.01059 0.02188 0.00532
Al1 -0.00238 -0.00308 0.00181
Al2 -0.00094 -0.00069 -0.00031
Al3 -0.00502 -0.00135 -0.00350
Al4 0.00047 0.00134 0.00199
Al5 -0.00962 -0.00048 0.00095
Al6 0.00249 -0.00149 -0.00010
Ca1 0.00389 0.00404 0.00103
Ca2 0.00010 -0.00197 -0.00156
Mn1 -0.00334 0.00027 -0.00178
Mn2 0.00227 0.00001 0.00042
Fe1 -0.00238 0.00223 0.00270
Fe2 0.04372 0.01956 -0.03428
Fe3 -0.00089 0.00085 -0.00103
Fe4 0.01332 0.00076 -0.00161
Fe5 0.04407 -0.01731 0.03229
Hg1 0.00079 0.00154 -0.00024

O15 moved by -0.01500 0.00002 0.00001
O1 -0.00058 0.00091 0.00014
O2 -0.00094 -0.00066 -0.00371
O3 -0.00700 -0.00904 -0.01685
O4 -0.01216 0.01301 0.02298
O5 -0.05111 0.00051 0.00323
O6 -0.00016 -0.00166 -0.00090
O7 0.00018 0.00027 -0.00098
O8 -0.00224 -0.00200 -0.00062
O9 -0.01668 0.00034 0.00354
O10 -0.00925 0.02255 0.00570
O11 0.00054 0.00197 0.00135
O12 -0.00288 0.00027 -0.00332
O13 0.00319 -0.00203 -0.00181
O14 0.00216 -0.00065 -0.00096
O15 0.19322 -0.01004 0.00408
O16 -0.00177 0.00286 0.00212
O17 0.00059 -0.00132 0.00168
O18 -0.00490 0.00098 0.00524
O19 0.00890 -0.00012 0.00018
O20 -0.00909 -0.02213 -0.00066
Al1 -0.00209 -0.00370 0.00194
Al2 -0.00116 -0.00227 -0.00134
Al3 0.00388 -0.00229 -0.00513
Al4 0.00032 0.00137 0.00226
Al5 0.01266 -0.00136 -0.00059
Al6 0.00202 0.00022 0.00127
Ca1 -0.00151 0.00460 -0.00044
Ca2 0.00008 -0.00187 -0.00135
Mn1 0.00222 0.00114 -0.00216
Mn2 -0.00199 -0.00005 -0.00241
Fe1 0.00040 0.00200 0.00291
Fe2 -0.04211 -0.01431 0.02684
Fe3 -0.00141 0.00053 -0.00052
Fe4 -0.01536 0.00026 -0.00153
Fe5 -0.04673 0.02015 -0.04003
Hg1 0.00077 0.00155 -0.00012

O15 moved by -0.00738 0.01306 0.00001
O1 -0.00070 0.00075 0.00004
O2 -0.00064 -0.00004 -0.00379
O3 0.00432 -0.00633 0.00154
O4 -0.01766 0.00321 0.02295
O5 -0.02540 -0.00300 0.00580
O6 -0.00030 -0.00163 -0.00082
O7 0.00016 0.00251 -0.00367
O8 -0.00110 0.00026 -0.00083
O9 -0.00860 0.01499 0.00348
O10 -0.02424 0.04286 0.00327
O11 0.00072 0.00185 0.00122
O12 -0.00084 0.00136 -0.00038
O13 0.00317 -0.00208 -0.00183
O14 0.00199 -0.00087 -0.00110
O15 0.10356 -0.16688 0.00477
O16 -0.00185 0.00283 0.00209
O17 0.00052 -0.00143 0.00150
O18 -0.00450 0.00071 0.00503
O19 0.00523 0.01201 -0.01851
O20 0.01507 0.02016 -0.00061
Al1 -0.00202 -0.00388 0.00258
Al2 -0.00030 -0.00265 -0.00059
Al3 0.00206 -0.00591 -0.00492
Al4 0.00036 0.00148 0.00232
Al5 0.00717 -0.01085 -0.00058
Al6 0.00134 -0.00099 0.00142
Ca1 -0.00026 0.00646 -0.00073
Ca2 0.00006 -0.00189 -0.00131
Mn1 0.00034 -0.00165 -0.00205
Mn2 -0.00090 0.00205 -0.00284
Fe1 -0.00030 0.00271 0.00233
Fe2 -0.00794 0.01421 -0.00275
Fe3 -0.00121 0.00150 -0.00049
Fe4 -0.00796 0.04522 0.02812
Fe5 -0.04010 0.03142 -0.04054
Hg1 0.00077 0.00156 -0.00012

O15 moved by 0.00738 -0.01306 -0.00001
O1 -0.00032 0.00098 0.00046
O2 -0.00009 -0.00128 -0.00331
O3 -0.00386 0.00759 0.00011
O4 0.01752 -0.00307 -0.02266
O5 0.02444 0.00226 -0.00203
O6 -0.00056 -0.00163 -0.00089
O7 0.00039 -0.00239 0.00178
O8 0.00195 -0.00507 -0.00360
O9 0.00899 -0.01584 0.00263
O10 0.02468 -0.04178 0.00110
O11 0.00046 0.00212 0.00154
O12 -0.00051 0.00128 -0.00036
O13 0.00323 -0.00211 -0.00193
O14 0.00231 -0.00052 -0.00089
O15 -0.09720 0.16970 0.00481
O16 0.00152 0.00097 -0.00405
O17 0.00031 -0.00118 0.00166
O18 -0.00467 0.00120 0.00624
O19 -0.00489 -0.01261 0.01783
O20 -0.01382 -0.02084 0.00528
Al1 -0.00245 -0.00290 0.00117
Al2 -0.00181 -0.00030 -0.00108
Al3 -0.00307 0.00250 -0.00372
Al4 0.00043 0.00123 0.00193
Al5 -0.00410 0.00907 0.00095
Al6 0.00317 -0.00026 -0.00026
Ca1 0.00264 0.00218 0.00132
Ca2 0.00013 -0.00196 -0.00160
Mn1 -0.00161 0.00281 -0.00189
Mn2 0.00113 -0.00218 0.00085
Fe1 -0.00167 0.00152 0.00330
Fe2 0.00547 -0.01193 -0.00125
Fe3 -0.00110 -0.00014 -0.00107
Fe4 0.00541 -0.04943 -0.03485
Fe5 0.03677 -0.02953 0.03273
Hg1 0.00079 0.00152 -0.00025

O15 moved by -0.00005 -0.00280 0.01474
O1 -0.00070 0.00063 0.00517
O2 -0.00042 -0.00101 0.00527
O3 0.01188 0.00995 0.01439
O4 -0.01741 0.01196 0.01530
O5 -0.00009 0.00255 -0.01501
O6 -0.00042 -0.00110 0.00370
O7 0.00035 -0.00834 0.00487
O8 0.00148 -0.00245 0.00545
O9 0.00070 -0.00395 0.00472
O10 0.00295 -0.00760 -0.01348
O11 0.00082 0.00176 0.00626
O12 0.00624 0.00475 0.00493
O13 0.00312 -0.00221 0.00387
O14 0.00209 -0.00027 0.00397
O15 0.00040 0.03411 -0.29701
O16 -0.00712 0.00552 0.00457
O17 0.00039 -0.00148 0.00034
O18 -0.00461 0.00052 0.01054
O19 -0.00112 -0.01994 0.01926
O20 -0.00184 -0.00820 -0.01285
Al1 -0.00213 -0.00323 -0.00521
Al2 -0.00379 -0.00243 -0.00675
Al3 -0.00058 -0.00074 0.01126
Al4 0.00038 0.00025 -0.00650
Al5 0.00074 0.00127 -0.00081
Al6 0.00499 -0.00157 -0.00532
Ca1 0.00127 0.00415 -0.00738
Ca2 -0.00003 -0.00206 -0.00853
Mn1 -0.00052 0.00126 0.00606
Mn2 0.00167 -0.00173 0.10465
Fe1 -0.00096 0.00578 -0.00473
Fe2 -0.03786 -0.02285 0.05403
Fe3 -0.00118 0.00076 -0.00647
Fe4 -0.00154 0.03138 0.04537
Fe5 0.04198 -0.02739 0.05940
Hg1 0.00090 0.00196 -0.00326

O15 moved by 0.00005 0.00280 -0.01474
O1 -0.00032 0.00109 -0.00469
O2 -0.00030 -0.00030 -0.01244
O3 -0.01171 -0.00898 -0.01297
O4 0.01746 -0.01232 -0.01480
O5 -0.00060 -0.00332 0.01888
O6 -0.00045 -0.00215 -0.00544
O7 0.00023 0.00844 -0.00674
O8 -0.00065 -0.00232 -0.00993
O9 -0.00017 0.00328 0.00127
O10 -0.00233 0.00862 0.01782
O11 0.00036 0.00220 -0.00354
O12 -0.00761 -0.00212 -0.00564
O13 0.00329 -0.00198 -0.00767
O14 0.00221 -0.00113 -0.00599
O15 0.00073 -0.03738 0.29328
O16 0.00683 -0.00170 -0.00657
O17 0.00043 -0.00114 0.00281
O18 -0.00457 0.00139 0.00070
O19 0.00130 0.01998 -0.02026
O20 0.00318 0.00775 0.01757
Al1 -0.00233 -0.00356 0.00902
Al2 0.00172 -0.00049 0.00515
Al3 -0.00054 -0.00273 -0.01991
Al4 0.00041 0.00245 0.01080
Al5 0.00234 -0.00315 0.00115
Al6 -0.00051 0.00033 0.00654
Ca1 0.00111 0.00450 0.00802
Ca2 0.00021 -0.00178 0.00568
Mn1 -0.00061 0.00001 -0.00994
Mn2 -0.00122 0.00180 -0.09673
Fe1 -0.00102 -0.00158 0.01040
Fe2 0.03850 0.02685 -0.05955
Fe3 -0.00113 0.00062 0.00496
Fe4 -0.00051 -0.03157 -0.04882
Fe5 -0.04439 0.02925 -0.06532
Hg1 0.00066 0.00112 0.00291

O16 moved by 0.01500 -0.00002 -0.00001
O1 0.00318 0.00252 -0.00162
O2 0.00831 -0.01002 -0.02637
O3 -0.00058 0.00045 0.00011
O4 0.00096 0.00008 -0.00025
O5 0.00263 0.00264 0.01355
O6 0.01423 0.00596 0.01806
O7 0.01421 -0.04219 0.00119
O8 0.00017 -0.00242 -0.00296
O9 0.00009 -0.00082 0.00191
O10 -0.00316 0.00098 0.00050
O11 -0.00160 0.00071 0.00269
O12 0.07382 0.00074 0.00191
O13 0.00326 -0.00344 -0.00051
O14 0.00218 -0.00063 -0.00123
O15 0.00210 -0.00128 -0.00660
O16 -0.29303 0.08183 0.01671
O17 0.01099 0.02303 0.00493
O18 -0.00449 0.00116 0.00527
O19 0.00023 0.00000 -0.00076
O20 0.00146 -0.00170 0.00460
Al1 -0.00221 -0.00331 0.00217
Al2 0.02341 -0.00690 -0.00422
Al3 0.05237 -0.01574 0.01989
Al4 -0.00286 0.00901 -0.00277
Al5 0.00159 -0.00092 0.00076
Al6 -0.00735 0.00321 0.00446
Ca1 0.00119 0.00448 0.00153
Ca2 0.00063 -0.00342 -0.00297
Mn1 -0.00225 -0.00371 -0.00039
Mn2 0.07659 -0.05090 -0.03712
Fe1 0.02540 0.00548 -0.01011
Fe2 -0.00523 0.00075 -0.00236
Fe3 -0.00115 0.00040 0.00021
Fe4 -0.00033 0.00274 -0.00045
Fe5 0.00447 0.00021 -0.00115
Hg1 0.00081 0.00102 0.00143

O16 moved by -0.01500 0.00002 0.00001
O1 -0.00424 -0.00084 0.00214
O2 -0.00879 0.00881 0.01944
O3 0.00101 0.00077 0.00153
O4 -0.00126 -0.00016 0.00091
O5 -0.00329 -0.00335 -0.00988
O6 -0.01507 -0.00906 -0.01941
O7 -0.01334 0.04233 -0.00316
O8 0.00068 -0.00238 -0.00144
O9 0.00047 0.00007 0.00418
O10 0.00371 -0.00008 0.00395
O11 0.00280 0.00326 0.00002
O12 -0.07689 0.00198 -0.00262
O13 0.00315 -0.00075 -0.00323
O14 0.00213 -0.00077 -0.00074
O15 -0.00113 0.00076 0.00800
O16 0.29374 -0.07514 -0.01438
O17 -0.01017 -0.02555 -0.00175
O18 -0.00470 0.00074 0.00601
O19 -0.00009 -0.00058 0.00031
O20 -0.00005 0.00125 0.00000
Al1 -0.00225 -0.00347 0.00157
Al2 -0.02550 0.00406 0.00266
Al3 -0.05692 0.01450 -0.03235
Al4 0.00368 -0.00631 0.00693
Al5 0.00146 -0.00088 -0.00043
Al6 0.01175 -0.00460 -0.00337
Ca1 0.00119 0.00416 -0.00096
Ca2 -0.00046 -0.00042 0.00005
Mn1 0.00117 0.00495 -0.00345
Mn2 -0.07129 0.04683 0.03348
Fe1 -0.02879 -0.00266 0.01736
Fe2 0.00302 0.00171 -0.00178
Fe3 -0.00115 0.00098 -0.00179
Fe4 -0.00175 -0.00203 -0.00289
Fe5 -0.00357 -0.00019 -0.00305
Hg1 0.00076 0.00206 -0.00179

O16 moved by -0.00738 0.01306 0.00001
O1 0.00164 0.00404 0.00089
O2 -0.01333 -0.00095 0.01983
O3 0.00024 0.00086 0.00097
O4 -0.00047 0.00105 0.00053
O5 0.00200 -0.00308 0.00432
O6 -0.00265 -0.00684 -0.00505
O7 -0.04603 0.07761 -0.00012
O8 0.00060 -0.00247 -0.00188
O9 -0.00008 -0.00092 0.00363
O10 0.00130 0.00516 -0.01193
O11 -0.00025 0.00936 -0.00479
O12 -0.03727 -0.00899 -0.00122
O13 0.00295 -0.00233 -0.00260
O14 0.00222 -0.00081 -0.00118
O15 -0.00111 0.00074 0.00757
O16 0.21106 -0.21443 -0.02428
O17 0.01434 0.01721 0.00291
O18 -0.00473 0.00081 0.00562
O19 0.00039 -0.00108 0.00006
O20 -0.00114 -0.00042 -0.00005
Al1 -0.00225 -0.00338 0.00214
Al2 -0.01472 0.02832 0.00484
Al3 -0.03770 0.03744 -0.02792
Al4 0.00411 0.00170 0.00601
Al5 0.00149 -0.00087 0.00013
Al6 0.01107 -0.00211 -0.00557
Ca1 0.00120 0.00415 -0.00029
Ca2 -0.00046 -0.00225 -0.00034
Mn1 -0.00401 -0.00373 -0.00192
Mn2 -0.07815 0.04467 0.03590
Fe1 -0.00976 0.01517 0.00283
Fe2 0.00041 0.00305 -0.00300
Fe3 -0.00121 0.00090 -0.00119
Fe4 0.00095 -0.00367 -0.00081
Fe5 -0.00122 0.00401 -0.00253
Hg1 0.00061 0.00211 -0.00145

O16 moved by 0.00738 -0.01306 -0.00001
O1 -0.00260 -0.00232 -0.00035
O2 0.01270 -0.00054 -0.02676
O3 0.00019 0.00037 0.00067
O4 0.00019 -0.00112 0.00013
O5 -0.00261 0.00246 -0.00036
O6 0.00157 0.00359 0.00315
O7 0.04547 -0.07574 -0.00172
O8 0.00026 -0.00233 -0.00254
O9 0.00065 0.00016 0.00245
O10 -0.00071 -0.00421 0.01611
O11 0.00136 -0.00549 0.00778
O12 0.03602 0.01146 0.00048
O13 0.00347 -0.00184 -0.00116
O14 0.00209 -0.00059 -0.00080
O15 0.00210 -0.00121 -0.00618
O16 -0.21362 0.21528 0.02617
O17 -0.01362 -0.01997 0.00031
O18 -0.00445 0.00110 0.00565
O19 -0.00025 0.00050 -0.00052
O20 0.00253 -0.00007 0.00465
Al1 -0.00222 -0.00341 0.00161
Al2 0.01308 -0.02829 -0.00405
Al3 0.03303 -0.03932 0.01577
Al4 -0.00337 0.00090 -0.00189
Al5 0.00156 -0.00094 0.00021
Al6 -0.00645 0.00108 0.00658
Ca1 0.00118 0.00449 0.00087
Ca2 0.00065 -0.00156 -0.00256
Mn1 0.00295 0.00498 -0.00190
Mn2 0.08457 -0.04782 -0.03971
Fe1 0.00800 -0.01087 0.00256
Fe2 -0.00267 -0.00058 -0.00116
Fe3 -0.00110 0.00047 -0.00037
Fe4 -0.00300 0.00437 -0.00249
Fe5 0.00215 -0.00396 -0.00167
Hg1 0.00095 0.00097 0.00110

O16 moved by -0.00005 -0.00280 0.01474
O1 -0.00467 -0.00075 0.00027
O2 -0.02676 0.01518 0.02421
O3 0.00130 0.00134 0.00705
O4 -0.00054 -0.00001 0.00768
O5 0.01177 0.00519 0.01996
O6 0.01765 0.00732 0.01406
O7 0.00975 -0.00975 -0.02243
O8 0.00099 -0.00168 0.00595
O9 0.00066 -0.00042 0.01139
O10 0.00225 -0.01469 0.02594
O11 0.00102 -0.00670 0.00769
O12 -0.00257 0.00386 -0.02337
O13 0.00326 -0.00309 0.00508
O14 0.00189 -0.00047 0.00573
O15 -0.00235 0.00138 0.00595
O16 0.00465 0.01846 -0.20958
O17 -0.00340 -0.01112 -0.01794
O18 -0.00439 0.00016 0.01207
O19 -0.00017 -0.00156 0.00605
O20 0.00289 -0.00080 0.00015
Al1 -0.00231 -0.00258 -0.00660
Al2 0.00291 0.00344 0.04929
Al3 0.01673 -0.01747 0.05193
Al4 -0.00309 0.00409 -0.00429
Al5 0.00148 -0.00106 -0.00915
Al6 -0.00083 -0.00361 0.02524
Ca1 0.00116 0.00464 -0.00983
Ca2 0.00100 -0.00319 -0.01085
Mn1 0.00307 0.00027 0.00672
Mn2 -0.01775 0.01393 0.01911
Fe1 -0.00875 -0.00730 0.04838
Fe2 -0.00344 0.00462 -0.00820
Fe3 -0.00092 0.00081 -0.01035
Fe4 -0.00596 0.00125 -0.00839
Fe5 0.00287 -0.00225 -0.01400
Hg1 0.00060 0.00259 -0.00487

O16 moved by 0.00005 0.00280 -0.01474
O1 0.00363 0.00244 0.00020
O2 0.02546 -0.01606 -0.03078
O3 -0.00087 -0.00011 -0.00541
O4 0.00023 -0.00004 -0.00704
O5 -0.01275 -0.00604 -0.01655
O6 -0.01814 -0.01033 -0.01556
O7 -0.00892 0.00945 0.02054
O8 -0.00013 -0.00311 -0.01035
O9 -0.00010 -0.00033 -0.00528
O10 -0.00173 0.01614 -0.02233
O11 0.00018 0.01037 -0.00474
O12 0.00159 -0.00117 0.02257
O13 0.00315 -0.00109 -0.00884
O14 0.00241 -0.00093 -0.00769
O15 0.00339 -0.00192 -0.00448
O16 0.00179 -0.01708 0.20735
O17 0.00413 0.00831 0.02098
O18 -0.00479 0.00174 -0.00078
O19 0.00031 0.00097 -0.00649
O20 -0.00152 0.00034 0.00454
Al1 -0.00216 -0.00420 0.01033
Al2 -0.00492 -0.00470 -0.04978
Al3 -0.02214 0.01616 -0.06375
Al4 0.00380 -0.00140 0.00851
Al5 0.00156 -0.00075 0.00948
Al6 0.00534 0.00237 -0.02371
Ca1 0.00122 0.00400 0.01039
Ca2 -0.00079 -0.00065 0.00792
Mn1 -0.00422 0.00096 -0.01073
Mn2 0.01763 -0.01389 -0.01975
Fe1 0.00461 0.00992 -0.04089
Fe2 0.00128 -0.00221 0.00401
Fe3 -0.00139 0.00057 0.00877
Fe4 0.00400 -0.00061 0.00504
Fe5 -0.00205 0.00236 0.00986
Hg1 0.00096 0.00050 0.00449

O17 moved by 0.01500 -0.00002 -0.00001
O1 0.01387 -0.01041 -0.02644
O2 0.00394 -0.00068 -0.00350
O3 0.00030 0.00081 0.00092
O4 -0.00007 -0.00027 0.00029
O5 -0.00056 -0.00037 0.00181
O6 -0.01004 -0.00137 -0.00113
O7 0.05393 -0.00002 -0.00113
O8 0.00044 -0.00238 -0.00222
O9 0.00064 -0.00038 0.00309
O10 0.00224 0.00173 0.00540
O11 0.01516 0.01336 0.02810
O12 0.00972 -0.02111 -0.00102
O13 0.00602 -0.00211 -0.00192
O14 0.00209 -0.00067 -0.00067
O15 0.00031 -0.00022 0.00068
O16 0.01035 0.02384 -0.00058
O17 -0.17876 0.00335 -0.00369
O18 -0.00461 0.00092 0.00545
O19 -0.00019 -0.00030 -0.00022
O20 0.00256 -0.00140 -0.00110
Al1 -0.00252 -0.00344 0.00179
Al2 0.03266 0.00203 -0.01267
Al3 -0.00434 -0.00175 -0.00412
Al4 -0.01260 0.00131 0.00208
Al5 0.00145 -0.00090 0.00014
Al6 0.04248 -0.00811 0.01700
Ca1 0.00113 0.00431 0.00026
Ca2 0.00268 -0.00191 -0.00140
Mn1 0.00316 0.00046 -0.00053
Mn2 -0.00370 -0.00009 -0.00051
Fe1 0.01471 0.00183 0.00277
Fe2 -0.00085 0.00216 -0.00151
Fe3 -0.00098 0.00067 -0.00085
Fe4 -0.00240 0.00037 -0.00167
Fe5 0.00073 -0.00088 -0.00268
Hg1 0.00113 0.00160 -0.00019

O17 moved by -0.01500 0.00002 0.00001
O1 -0.01484 0.01226 0.02740
O2 -0.00466 -0.00083 -0.00354
O3 0.00013 0.00042 0.00072
O4 -0.00022 0.00020 0.00036
O5 -0.00016 -0.00041 0.00194
O6 0.00918 -0.00146 -0.00095
O7 -0.05336 -0.00006 -0.00086
O8 0.00042 -0.00242 -0.00218
O9 -0.00008 -0.00038 0.00301
O10 -0.00163 -0.00071 -0.00128
O11 -0.01402 -0.00927 -0.02490
O12 -0.01092 0.02360 0.00034
O13 0.00039 -0.00205 -0.00186
O14 0.00222 -0.00072 -0.00130
O15 0.00067 -0.00027 0.00071
O16 -0.01080 -0.02016 -0.00139
O17 0.17948 0.00014 -0.00038
O18 -0.00457 0.00099 0.00584
O19 0.00034 -0.00029 -0.00022
O20 -0.00121 0.00092 0.00562
Al1 -0.00194 -0.00334 0.00194
Al2 -0.03900 -0.00754 0.01387
Al3 0.00322 -0.00152 -0.00419
Al4 0.01339 0.00129 0.00209
Al5 0.00160 -0.00091 0.00019
Al6 -0.03364 0.00419 -0.01288
Ca1 0.00125 0.00433 0.00030
Ca2 -0.00249 -0.00190 -0.00150
Mn1 -0.00426 0.00064 -0.00212
Mn2 0.00401 -0.00026 -0.00048
Fe1 -0.01669 0.00179 0.00241
Fe2 -0.00137 0.00028 -0.00264
Fe3 -0.00133 0.00070 -0.00074
Fe4 0.00038 0.00031 -0.00163
Fe5 0.00017 0.00095 -0.00148
Hg1 0.00044 0.00148 -0.00018

O17 moved by -0.00738 0.01306 0.00001
O1 -0.01701 0.00483 0.02538
O2 -0.00249 0.00812 -0.00210
O3 0.00034 0.00044 0.00120
O4 -0.00038 -0.00005 0.00073
O5 -0.00022 0.00163 -0.00019
O6 0.00437 0.03021 -0.04087
O7 -0.02596 -0.00170 -0.00217
O8 0.00057 -0.00242 -0.00193
O9 0.00010 -0.00012 0.00356
O10 0.00072 0.00052 0.00234
O11 0.00271 -0.00512 -0.00027
O12 -0.02703 0.04378 -0.00274
O13 0.00181 0.00165 -0.00518
O14 0.00211 -0.00063 -0.00092
O15 0.00058 -0.00038 0.00053
O16 0.01584 0.02176 -0.00396
O17 0.08701 -0.18163 0.00289
O18 -0.00469 0.00097 0.00591
O19 0.00021 -0.00019 0.00007
O20 -0.00158 0.00094 0.00575
Al1 -0.00216 -0.00366 0.00167
Al2 -0.02191 0.01862 0.00325
Al3 0.00117 -0.00313 -0.00423
Al4 0.00669 -0.01285 0.00353
Al5 0.00155 -0.00097 -0.00034
Al6 -0.01226 0.02431 -0.00858
Ca1 0.00118 0.00427 -0.00042
Ca2 -0.00113 0.00139 0.00054
Mn1 -0.00242 0.00169 -0.00956
Mn2 0.00216 -0.00512 -0.00146
Fe1 -0.00812 0.04922 0.03719
Fe2 -0.00078 0.00004 -0.00256
Fe3 -0.00122 0.00086 -0.00129
Fe4 -0.00030 0.00126 -0.00256
Fe5 -0.00013 -0.00023 -0.00201
Hg1 0.00072 0.00166 -0.00120

O17 moved by 0.00738 -0.01306 -0.00001
O1 0.01588 -0.00331 -0.02452
O2 0.00178 -0.00931 -0.00493
O3 0.00009 0.00078 0.00046
O4 0.00008 -0.00001 -0.00006
O5 -0.00048 -0.00239 0.00386
O6 -0.00546 -0.03352 0.03978
O7 0.02668 0.00177 0.00021
O8 0.00029 -0.00238 -0.00245
O9 0.00047 -0.00063 0.00256
O10 -0.00009 0.00055 0.00191
O11 -0.00166 0.00890 0.00284
O12 0.02599 -0.04128 0.00190
O13 0.00459 -0.00585 0.00144
O14 0.00220 -0.00076 -0.00103
O15 0.00039 -0.00012 0.00086
O16 -0.01611 -0.01768 0.00190
O17 -0.09152 0.17719 -0.00743
O18 -0.00450 0.00093 0.00539
O19 -0.00006 -0.00040 -0.00049
O20 0.00294 -0.00136 -0.00120
Al1 -0.00230 -0.00312 0.00204
Al2 0.01985 -0.02157 -0.00489
Al3 -0.00245 -0.00047 -0.00409
Al4 -0.00587 0.01552 0.00065
Al5 0.00149 -0.00084 0.00063
Al6 0.02136 -0.02778 0.01279
Ca1 0.00120 0.00437 0.00095
Ca2 0.00130 -0.00524 -0.00348
Mn1 0.00144 -0.00052 0.00676
Mn2 -0.00170 0.00510 0.00046
Fe1 0.00662 -0.04060 -0.02873
Fe2 -0.00142 0.00240 -0.00160
Fe3 -0.00108 0.00052 -0.00032
Fe4 -0.00174 -0.00056 -0.00078
Fe5 0.00102 0.00027 -0.00218
Hg1 0.00084 0.00143 0.00081

O17 moved by -0.00005 -0.00280 0.01474
O1 -0.02213 0.01514 0.02062
O2 -0.00036 -0.00132 -0.00617
O3 0.00096 0.00108 0.00731
O4 -0.00078 0.00040 0.00677
O5 -0.00042 -0.00893 0.00788
O6 -0.00071 -0.05404 0.03929
O7 0.00021 0.00234 -0.01738
O8 0.00073 -0.00159 0.00676
O9 0.00015 -0.00033 0.01209
O10 0.00706 0.00483 0.00764
O11 0.02185 0.01602 0.02088
O12 0.00051 -0.00191 -0.01877
O13 0.00308 -0.00281 0.01138
O14 0.00152 -0.00036 0.00665
O15 0.00039 -0.00037 -0.00047
O16 -0.00144 -0.00127 -0.01918
O17 -0.00106 0.04320 -0.32433
O18 -0.00379 0.00014 0.01302
O19 0.00008 -0.00137 0.00639
O20 -0.00639 0.00430 0.00780
Al1 -0.00199 -0.00181 -0.00882
Al2 -0.00967 -0.01508 0.05390
Al3 -0.00045 -0.00269 0.01196
Al4 0.00060 0.00546 0.00125
Al5 0.00094 -0.00080 -0.01034
Al6 0.01232 -0.01504 0.05624
Ca1 0.00130 0.00488 -0.01004
Ca2 -0.00019 -0.00384 -0.01389
Mn1 0.00010 -0.00530 0.11543
Mn2 0.00008 0.00237 0.01033
Fe1 -0.00078 0.01497 0.04760
Fe2 -0.00482 -0.00086 -0.00940
Fe3 -0.00097 0.00039 -0.01086
Fe4 -0.00086 0.00448 -0.00907
Fe5 0.00421 -0.00188 -0.00981
Hg1 0.00078 0.00159 -0.00268

O17 moved by 0.00005 0.00280 -0.01474
O1 0.02068 -0.01318 -0.01988
O2 -0.00036 0.00004 -0.00097
O3 -0.00054 0.00014 -0.00571
O4 0.00049 -0.00047 -0.00615
O5 -0.00030 0.00830 -0.00422
O6 -0.00016 0.04947 -0.04008
O7 0.00037 -0.00228 0.01558
O8 0.00012 -0.00321 -0.01121
O9 0.00041 -0.00042 -0.00605
O10 -0.00653 -0.00383 -0.00342
O11 -0.02026 -0.01183 -0.01791
O12 -0.00190 0.00481 0.01818
O13 0.00333 -0.00138 -0.01513
O14 0.00279 -0.00105 -0.00867
O15 0.00060 -0.00013 0.00198
O16 0.00118 0.00534 0.01729
O17 0.00196 -0.04330 0.33449
O18 -0.00539 0.00177 -0.00178
O19 0.00007 0.00080 -0.00688
O20 0.00783 -0.00479 -0.00318
Al1 -0.00248 -0.00497 0.01260
Al2 0.00491 0.01072 -0.05429
Al3 -0.00067 -0.00086 -0.02080
Al4 0.00019 -0.00274 0.00306
Al5 0.00211 -0.00101 0.01073
Al6 -0.00515 0.01236 -0.05384
Ca1 0.00108 0.00376 0.01067
Ca2 0.00037 -0.00001 0.01102
Mn1 -0.00131 0.00675 -0.12994
Mn2 0.00022 -0.00250 -0.01159
Fe1 -0.00119 -0.01020 -0.04221
Fe2 0.00267 0.00332 0.00524
Fe3 -0.00134 0.00099 0.00934
Fe4 -0.00117 -0.00384 0.00575
Fe5 -0.00339 0.00196 0.00565
Hg1 0.00079 0.00148 0.00233

O18 moved by 0.01500 -0.00002 -0.00001
O1 -0.00128 0.00181 0.00180
O2 -0.00081 -0.00129 -0.00625
O3 0.00156 0.00064 -0.00129
O4 -0.00063 -0.00035 -0.00313
O5 -0.00044 -0.00086 0.00222
O6 -0.00082 -0.00360 0.00047
O7 0.00031 0.00024 -0.00068
O8 0.01184 -0.02316 -0.00788
O9 0.00326 0.00009 0.01407
O10 0.00097 0.00076 0.00261
O11 0.00148 0.00303 0.00262
O12 -0.00080 0.00123 -0.00016
O13 0.00991 -0.01499 0.00977
O14 0.07478 0.00222 -0.00552
O15 0.00081 0.00003 0.00076
O16 -0.00008 0.00183 -0.00080
O17 0.00039 -0.00143 0.00237
O18 -0.33101 0.06452 -0.09309
O19 0.00164 -0.00040 -0.00713
O20 0.00011 -0.00014 0.00262
Al1 0.10960 -0.06530 0.02322
Al2 -0.00182 -0.00216 -0.00140
Al3 -0.00052 -0.00178 -0.00481
Al4 0.00020 0.00012 -0.00472
Al5 0.00223 0.00209 0.00486
Al6 0.00307 -0.00118 0.00007
Ca1 0.01449 0.00824 -0.00258
Ca2 0.00193 0.00153 0.00404
Mn1 -0.00056 0.00066 -0.00205
Mn2 0.00014 -0.00003 -0.00095
Fe1 -0.00085 0.00352 0.00189
Fe2 0.00298 0.00251 -0.00184
Fe3 0.09987 0.01538 0.07661
Fe4 -0.00117 -0.00343 -0.00232
Fe5 -0.00424 0.00140 -0.00231
Hg1 0.00348 0.00825 -0.00104

O18 moved by -0.01500 0.00002 0.00001
O1 0.00025 -0.00008 -0.00124
O2 0.00009 -0.00004 -0.00078
O3 -0.00111 0.00057 0.00292
O4 0.00034 0.00029 0.00378
O5 -0.00028 0.00014 0.00152
O6 -0.00005 0.00032 -0.00214
O7 0.00027 -0.00019 -0.00121
O8 -0.01085 0.01843 0.00341
O9 -0.00275 -0.00084 -0.00784
O10 -0.00040 0.00027 0.00161
O11 -0.00030 0.00095 0.00017
O12 -0.00048 0.00145 -0.00051
O13 -0.00334 0.01084 -0.01345
O14 -0.07116 -0.00375 0.00338
O15 0.00017 -0.00053 0.00069
O16 -0.00029 0.00203 -0.00117
O17 0.00043 -0.00119 0.00080
O18 0.32454 -0.07085 0.10080
O19 -0.00143 -0.00018 0.00666
O20 0.00127 -0.00032 0.00202
Al1 -0.12429 0.06647 -0.02229
Al2 -0.00030 -0.00081 -0.00032
Al3 -0.00060 -0.00171 -0.00372
Al4 0.00058 0.00257 0.00886
Al5 0.00078 -0.00387 -0.00447
Al6 0.00145 -0.00009 0.00104
Ca1 -0.01244 -0.00020 0.00365
Ca2 -0.00144 -0.00545 -0.00714
Mn1 -0.00056 0.00058 -0.00183
Mn2 0.00016 -0.00008 -0.00015
Fe1 -0.00112 0.00073 0.00366
Fe2 -0.00512 -0.00006 -0.00232
Fe3 -0.09425 -0.01303 -0.07210
Fe4 -0.00085 0.00406 -0.00104
Fe5 0.00505 -0.00132 -0.00189
Hg1 -0.00193 -0.00513 0.00068

O18 moved by -0.00738 0.01306 0.00001
O1 0.00078 0.00027 -0.00049
O2 -0.00109 -0.00126 -0.00460
O3 0.00231 0.00182 -0.00097
O4 -0.00155 0.00130 0.00099
O5 -0.00032 -0.00031 0.00119
O6 0.00017 0.00078 -0.00247
O7 0.00032 0.00016 -0.00165
O8 -0.02307 0.02854 0.00485
O9 -0.00097 -0.00245 -0.00084
O10 -0.00008 0.00056 0.00131
O11 -0.00076 0.00089 0.00062
O12 -0.00076 0.00130 -0.00127
O13 -0.00581 0.01201 -0.01886
O14 -0.03305 -0.00873 0.00294
O15 0.00031 -0.00065 0.00026
O16 -0.00006 0.00193 -0.00180
O17 0.00039 -0.00125 0.00045
O18 0.22180 -0.15423 0.08931
O19 -0.00108 -0.00182 0.00344
O20 0.00098 -0.00011 0.00157
Al1 -0.12422 0.09525 -0.02558
Al2 -0.00083 -0.00164 0.00021
Al3 -0.00059 -0.00182 -0.00283
Al4 -0.00005 0.00360 0.00976
Al5 0.00163 -0.00452 -0.00821
Al6 0.00205 -0.00086 0.00149
Ca1 0.00612 0.02108 -0.00755
Ca2 0.00050 -0.00537 -0.00946
Mn1 -0.00057 0.00058 -0.00109
Mn2 0.00017 0.00000 0.00024
Fe1 -0.00100 0.00225 0.00369
Fe2 -0.00272 0.00138 -0.00129
Fe3 -0.04326 0.00463 -0.03222
Fe4 -0.00080 0.00119 -0.00005
Fe5 0.00240 0.00038 -0.00105
Hg1 0.00276 0.00512 -0.00003

O18 moved by 0.00738 -0.01306 -0.00001
O1 -0.00179 0.00144 0.00100
O2 0.00037 -0.00006 -0.00244
O3 -0.00185 -0.00059 0.00265
O4 0.00121 -0.00135 -0.00030
O5 -0.00040 -0.00039 0.00251
O6 -0.00103 -0.00403 0.00074
O7 0.00027 -0.00010 -0.00029
O8 0.02353 -0.03321 -0.00897
O9 0.00149 0.00173 0.00684
O10 0.00064 0.00047 0.00288
O11 0.00193 0.00307 0.00212
O12 -0.00052 0.00138 0.00056
O13 0.01204 -0.01609 0.01481
O14 0.03746 0.00729 -0.00493
O15 0.00067 0.00015 0.00116
O16 -0.00031 0.00193 -0.00021
O17 0.00043 -0.00137 0.00267
O18 -0.21810 0.14833 -0.07511
O19 0.00125 0.00118 -0.00386
O20 0.00041 -0.00035 0.00303
Al1 0.10711 -0.09476 0.02614
Al2 -0.00127 -0.00132 -0.00187
Al3 -0.00053 -0.00168 -0.00563
Al4 0.00083 -0.00086 -0.00549
Al5 0.00142 0.00271 0.00833
Al6 0.00245 -0.00041 -0.00033
Ca1 -0.00405 -0.01251 0.00833
Ca2 -0.00012 0.00134 0.00634
Mn1 -0.00055 0.00066 -0.00275
Mn2 0.00013 -0.00011 -0.00130
Fe1 -0.00097 0.00199 0.00191
Fe2 0.00051 0.00104 -0.00284
Fe3 0.04135 -0.00261 0.03103
Fe4 -0.00123 -0.00049 -0.00326
Fe5 -0.00151 -0.00034 -0.00310
Hg1 -0.00120 -0.00207 -0.00033

O18 moved by -0.00005 -0.00280 0.01474
O1 -0.00191 0.00055 0.00868
O2 -0.00002 0.00062 0.00068
O3 -0.00125 0.00096 0.00434
O4 0.00010 -0.00111 0.00293
O5 -0.00063 -0.00086 0.00742
O6 -0.00067 -0.00246 0.00741
O7 0.00036 -0.00027 0.00514
O8 -0.00021 -0.00604 -0.01575
O9 0.00482 0.00135 0.01453
O10 0.00046 0.00095 0.00805
O11 0.00177 0.00220 0.00750
O12 -0.00030 0.00113 0.00630
O13 0.01829 -0.01718 0.00836
O14 0.01041 -0.00042 -0.02479
O15 0.00089 -0.00065 0.00565
O16 -0.00058 0.00172 0.00554
O17 0.00023 -0.00113 0.00916
O18 -0.11211 0.06529 -0.11985
O19 -0.00454 0.00012 0.00839
O20 0.00041 -0.00008 0.00760
Al1 0.02690 -0.03014 0.05644
Al2 -0.00291 -0.00222 -0.00974
Al3 -0.00039 -0.00147 -0.01536
Al4 -0.00102 -0.00068 -0.01056
Al5 0.00393 -0.00382 0.00122
Al6 0.00411 -0.00050 -0.00763
Ca1 -0.01091 -0.01590 0.02826
Ca2 0.00846 -0.00453 -0.00256
Mn1 -0.00069 0.00072 -0.00880
Mn2 0.00007 -0.00038 -0.00730
Fe1 -0.00017 0.00389 -0.00696
Fe2 -0.00161 0.00227 -0.01052
Fe3 0.05906 0.00644 0.05651
Fe4 -0.00070 -0.00082 -0.00813
Fe5 0.00063 0.00169 -0.00932
Hg1 -0.00025 0.00076 -0.00282

O18 moved by 0.00005 0.00280 -0.01474
O1 0.00090 0.00119 -0.00819
O2 -0.00071 -0.00196 -0.00768
O3 0.00166 0.00026 -0.00271
O4 -0.00039 0.00102 -0.00230
O5 -0.00009 0.00014 -0.00370
O6 -0.00020 -0.00080 -0.00910
O7 0.00022 0.00032 -0.00706
O8 0.00122 0.00108 0.01118
O9 -0.00420 -0.00206 -0.00837
O10 0.00011 0.00008 -0.00384
O11 -0.00060 0.00177 -0.00473
O12 -0.00098 0.00156 -0.00699
O13 -0.01214 0.01328 -0.01217
O14 -0.00591 -0.00093 0.02290
O15 0.00009 0.00015 -0.00421
O16 0.00021 0.00214 -0.00753
O17 0.00059 -0.00149 -0.00602
O18 0.10127 -0.06292 0.12949
O19 0.00459 -0.00067 -0.00874
O20 0.00097 -0.00038 -0.00299
Al1 -0.03205 0.02365 -0.05223
Al2 0.00080 -0.00072 0.00807
Al3 -0.00073 -0.00202 0.00686
Al4 0.00183 0.00336 0.01477
Al5 -0.00085 0.00199 -0.00073
Al6 0.00039 -0.00076 0.00876
Ca1 0.01234 0.02324 -0.02699
Ca2 -0.00809 0.00057 -0.00076
Mn1 -0.00043 0.00052 0.00494
Mn2 0.00024 0.00026 0.00622
Fe1 -0.00182 0.00033 0.01254
Fe2 -0.00059 0.00018 0.00633
Fe3 -0.05836 -0.00459 -0.05740
Fe4 -0.00132 0.00148 0.00481
Fe5 0.00024 -0.00161 0.00515
Hg1 0.00182 0.00233 0.00245

O19 moved by 0.01500 -0.00002 -0.00001
O1 -0.00051 0.00089 0.00029
O2 -0.00039 -0.00064 -0.00362
O3 0.00985 0.02813 0.00298
O4 0.00879 -0.02766 -0.00172
O5 0.01477 -0.00060 0.00159
O6 -0.00043 -0.00165 -0.00080
O7 0.00130 0.00007 -0.00093
O8 -0.00391 -0.00663 0.00164
O9 0.05425 -0.00052 0.00260
O10 0.00717 -0.00456 -0.00763
O11 0.00063 0.00197 0.00143
O12 -0.00053 0.00080 -0.00016
O13 0.00279 -0.00184 -0.00144
O14 0.00245 -0.00049 0.00191
O15 -0.00833 0.00060 -0.00042
O16 -0.00003 0.00239 -0.00114
O17 0.00015 -0.00130 0.00158
O18 -0.00309 0.00048 0.00090
O19 -0.15636 0.00887 -0.00942
O20 0.00772 0.00525 0.01302
Al1 0.00121 -0.00452 0.00116
Al2 -0.00112 -0.00141 -0.00071
Al3 -0.00460 -0.00168 -0.00442
Al4 0.00052 0.00133 0.00201
Al5 0.02343 -0.00415 0.00213
Al6 0.00228 -0.00072 0.00038
Ca1 0.00699 0.00566 0.00162
Ca2 -0.00062 -0.00168 -0.00166
Mn1 0.00322 0.00069 -0.00203
Mn2 -0.00009 -0.00005 -0.00052
Fe1 -0.00115 0.00216 0.00278
Fe2 0.02706 -0.00854 0.01669
Fe3 -0.00893 0.00082 -0.00133
Fe4 -0.00899 0.00028 -0.00216
Fe5 0.02370 0.00682 -0.01426
Hg1 0.00084 0.00142 -0.00033

O19 moved by -0.01500 0.00002 0.00001
O1 -0.00051 0.00083 0.00025
O2 -0.00033 -0.00068 -0.00341
O3 -0.00948 -0.02703 -0.00142
O4 -0.00901 0.02746 0.00229
O5 -0.01551 -0.00015 0.00219
O6 -0.00044 -0.00161 -0.00086
O7 -0.00073 -0.00001 -0.00096
O8 0.00488 0.00166 -0.00590
O9 -0.05366 -0.00015 0.00344
O10 -0.00660 0.00570 0.01196
O11 0.00055 0.00200 0.00136
O12 -0.00076 0.00188 -0.00051
O13 0.00362 -0.00234 -0.00225
O14 0.00191 -0.00091 -0.00389
O15 0.00933 -0.00104 0.00178
O16 -0.00035 0.00147 -0.00083
O17 0.00068 -0.00131 0.00157
O18 -0.00617 0.00142 0.01037
O19 0.15648 -0.00416 0.00296
O20 -0.00636 -0.00562 -0.00830
Al1 -0.00567 -0.00230 0.00242
Al2 -0.00101 -0.00155 -0.00101
Al3 0.00348 -0.00182 -0.00411
Al4 0.00026 0.00137 0.00216
Al5 -0.02033 0.00114 -0.00140
Al6 0.00225 -0.00055 0.00072
Ca1 -0.00461 0.00286 -0.00111
Ca2 0.00080 -0.00216 -0.00131
Mn1 -0.00434 0.00058 -0.00181
Mn2 0.00040 -0.00007 -0.00057
Fe1 -0.00083 0.00209 0.00276
Fe2 -0.02669 0.00914 -0.01806
Fe3 0.00663 0.00060 -0.00003
Fe4 0.00697 0.00021 -0.00116
Fe5 -0.02554 -0.00859 0.01269
Hg1 0.00072 0.00167 -0.00006

O19 moved by -0.00738 0.01306 0.00001
O1 -0.00026 0.00078 -0.00090
O2 -0.00032 -0.00079 -0.00483
O3 0.01819 0.02235 0.00333
O4 -0.02661 0.04966 0.00491
O5 -0.00779 0.00239 -0.00182
O6 -0.00044 -0.00144 -0.00213
O7 -0.00018 0.00073 -0.00151
O8 -0.00220 0.01076 -0.01782
O9 -0.02641 -0.00611 0.00889
O10 -0.00585 0.00080 0.01093
O11 0.00032 0.00193 0.00025
O12 -0.00093 0.00093 -0.00163
O13 0.00358 -0.00274 -0.00488
O14 0.00252 -0.00213 -0.00214
O15 0.00458 0.01157 -0.01397
O16 -0.00002 0.00105 -0.00217
O17 0.00054 -0.00121 0.00062
O18 -0.00545 -0.00036 0.00804
O19 0.08022 -0.27981 0.09835
O20 0.00041 -0.00533 0.00162
Al1 -0.00468 0.00247 0.00794
Al2 -0.00090 -0.00131 0.00044
Al3 0.00126 0.00175 -0.00395
Al4 0.00038 0.00165 0.00416
Al5 -0.01074 0.15496 -0.04272
Al6 0.00212 -0.00041 0.00199
Ca1 0.00083 0.00277 -0.00602
Ca2 0.00033 -0.00271 0.00065
Mn1 -0.00232 -0.00252 -0.00449
Mn2 0.00031 0.00013 0.00212
Fe1 -0.00093 0.00180 0.00468
Fe2 -0.02496 0.02435 -0.02809
Fe3 0.00275 0.00124 -0.00121
Fe4 0.00254 -0.00442 -0.00760
Fe5 -0.00061 0.01543 -0.01208
Hg1 0.00075 0.00180 0.00103

O19 moved by 0.00738 -0.01306 -0.00001
O1 -0.00075 0.00094 0.00141
O2 -0.00041 -0.00053 -0.00227
O3 -0.01775 -0.02111 -0.00168
O4 0.02630 -0.04972 -0.00414
O5 0.00727 -0.00313 0.00550
O6 -0.00042 -0.00181 0.00044
O7 0.00076 -0.00067 -0.00044
O8 0.00314 -0.01548 0.01319
O9 0.02705 0.00534 -0.00276
O10 0.00641 0.00012 -0.00670
O11 0.00085 0.00203 0.00251
O12 -0.00035 0.00175 0.00090
O13 0.00283 -0.00146 0.00113
O14 0.00180 0.00074 0.00021
O15 -0.00379 -0.01206 0.01566
O16 -0.00035 0.00281 0.00016
O17 0.00028 -0.00141 0.00250
O18 -0.00375 0.00229 0.00327
O19 -0.08439 0.26708 -0.09668
O20 0.00091 0.00488 0.00293
Al1 0.00021 -0.00920 -0.00424
Al2 -0.00123 -0.00165 -0.00210
Al3 -0.00238 -0.00524 -0.00449
Al4 0.00041 0.00105 0.00006
Al5 0.01469 -0.14311 0.03875
Al6 0.00241 -0.00086 -0.00083
Ca1 0.00168 0.00540 0.00633
Ca2 -0.00015 -0.00114 -0.00358
Mn1 0.00120 0.00377 0.00060
Mn2 -0.00001 -0.00024 -0.00319
Fe1 -0.00105 0.00246 0.00093
Fe2 0.02555 -0.02323 0.02651
Fe3 -0.00506 0.00015 -0.00037
Fe4 -0.00438 0.00519 0.00414
Fe5 0.00172 -0.01521 0.00777
Hg1 0.00081 0.00128 -0.00141

O19 moved by -0.00005 -0.00280 0.01474
O1 -0.00142 0.00118 0.00655
O2 -0.00044 -0.00066 0.00534
O3 -0.00702 -0.01121 -0.01911
O4 0.00638 -0.01128 -0.01876
O5 0.00024 -0.00191 0.00688
O6 -0.00044 -0.00235 0.00530
O7 0.00032 -0.00087 0.00617
O8 0.00649 -0.02532 0.01188
O9 0.00032 0.00281 -0.02044
O10 -0.00721 0.00537 0.00941
O11 0.00155 0.00229 0.00760
O12 -0.00008 0.00147 0.00618
O13 0.00315 -0.00182 0.00564
O14 0.00603 0.00039 0.00496
O15 0.00014 -0.02394 0.02011
O16 -0.00076 0.00210 0.00553
O17 0.00042 -0.00101 0.00845
O18 -0.01129 0.00156 0.01418
O19 -0.00679 0.16441 -0.17600
O20 0.00868 0.00531 0.01047
Al1 -0.00235 -0.00397 -0.01376
Al2 -0.00141 -0.00116 -0.00911
Al3 -0.00076 -0.00113 -0.01517
Al4 0.00032 0.00011 -0.00687
Al5 0.00266 -0.06284 0.05903
Al6 0.00261 -0.00031 -0.00772
Ca1 0.00007 -0.00513 0.00750
Ca2 0.00023 -0.00186 -0.01043
Mn1 -0.00040 -0.00003 -0.00795
Mn2 0.00006 -0.00086 -0.00819
Fe1 -0.00100 0.00186 -0.00726
Fe2 0.02588 -0.01931 0.05058
Fe3 -0.00146 0.00253 0.00747
Fe4 -0.00047 0.00151 0.01883
Fe5 -0.02322 -0.01796 0.04639
Hg1 0.00101 0.00204 -0.00370

O19 moved by 0.00005 0.00280 -0.01474
O1 0.00041 0.00054 -0.00605
O2 -0.00029 -0.00067 -0.01243
O3 0.00740 0.01236 0.02076
O4 -0.00657 0.01106 0.01937
O5 -0.00094 0.00117 -0.00314
O6 -0.00043 -0.00090 -0.00700
O7 0.00026 0.00093 -0.00810
O8 -0.00577 0.02104 -0.01655
O9 0.00023 -0.00355 0.02651
O10 0.00765 -0.00424 -0.00512
O11 -0.00037 0.00167 -0.00484
O12 -0.00121 0.00122 -0.00690
O13 0.00326 -0.00238 -0.00940
O14 -0.00178 -0.00181 -0.00700
O15 0.00082 0.02278 -0.01813
O16 0.00039 0.00176 -0.00755
O17 0.00040 -0.00161 -0.00534
O18 0.00221 0.00031 -0.00302
O19 0.00665 -0.16466 0.17180
O20 -0.00717 -0.00566 -0.00576
Al1 -0.00210 -0.00285 0.01761
Al2 -0.00071 -0.00179 0.00746
Al3 -0.00037 -0.00235 0.00673
Al4 0.00047 0.00259 0.01110
Al5 0.00032 0.06414 -0.05859
Al6 0.00192 -0.00096 0.00888
Ca1 0.00235 0.01359 -0.00731
Ca2 -0.00005 -0.00198 0.00752
Mn1 -0.00072 0.00127 0.00413
Mn2 0.00024 0.00073 0.00710
Fe1 -0.00097 0.00239 0.01288
Fe2 -0.02522 0.02014 -0.05288
Fe3 -0.00084 -0.00116 -0.00919
Fe4 -0.00156 -0.00078 -0.02188
Fe5 0.02157 0.01661 -0.04902
Hg1 0.00055 0.00106 0.00334

O20 moved by 0.01500 -0.00002 -0.00001
O1 0.00065 0.00089 -0.00003
O2 -0.00062 -0.00207 -0.00342
O3 -0.00380 -0.00038 0.00084
O4 0.00677 0.00632 -0.00041
O5 0.00937 -0.03576 0.00258
O6 -0.00033 -0.00088 -0.00147
O7 0.00333 0.00286 0.00976
O8 0.00053 -0.00339 -0.00231
O9 0.00240 -0.00653 -0.00852
O10 0.07970 -0.00221 0.00373
O11 -0.00041 0.00198 0.00119
O12 -0.00406 0.00201 -0.00216
O13 0.00321 -0.00205 -0.00230
O14 0.00263 -0.00075 -0.00129
O15 0.01031 0.02182 0.00242
O16 0.00056 0.00024 0.00094
O17 0.00230 -0.00282 -0.00595
O18 -0.00517 0.00096 0.00535
O19 0.00712 0.00335 0.00848
O20 -0.25389 0.03884 0.04628
Al1 -0.00224 -0.00351 0.00177
Al2 -0.00497 -0.00157 -0.00139
Al3 0.03511 -0.00624 0.00755
Al4 0.00034 0.00116 0.00206
Al5 -0.00017 0.00459 -0.00358
Al6 0.00602 -0.00026 0.00108
Ca1 0.00166 0.00315 0.00018
Ca2 0.00011 -0.00184 -0.00095
Mn1 0.06164 -0.03871 -0.03278
Mn2 -0.00124 -0.00409 0.00056
Fe1 -0.00013 0.00508 0.00455
Fe2 0.01072 -0.00592 -0.00474
Fe3 -0.00135 0.00076 0.00118
Fe4 0.03883 0.01845 -0.03162
Fe5 -0.00568 0.00501 0.00250
Hg1 0.00079 0.00155 -0.00002

O20 moved by -0.01500 0.00002 0.00001
O1 -0.00167 0.00084 0.00052
O2 -0.00012 0.00076 -0.00368
O3 0.00423 0.00156 0.00083
O4 -0.00704 -0.00629 0.00108
O5 -0.01030 0.03492 0.00122
O6 -0.00052 -0.00237 -0.00023
O7 -0.00284 -0.00280 -0.01169
O8 0.00032 -0.00140 -0.00210
O9 -0.00194 0.00571 0.01455
O10 -0.07724 0.00319 0.00051
O11 0.00158 0.00198 0.00157
O12 0.00279 0.00082 0.00123
O13 0.00319 -0.00214 -0.00146
O14 0.00167 -0.00064 -0.00070
O15 -0.00936 -0.02241 -0.00098
O16 -0.00095 0.00361 -0.00291
O17 -0.00147 0.00024 0.00911
O18 -0.00401 0.00095 0.00592
O19 -0.00695 -0.00403 -0.00908
O20 0.25363 -0.04325 -0.04437
Al1 -0.00223 -0.00328 0.00198
Al2 0.00287 -0.00142 -0.00028
Al3 -0.03362 0.00102 -0.01325
Al4 0.00044 0.00155 0.00218
Al5 0.00323 -0.00642 0.00400
Al6 -0.00151 -0.00098 0.00012
Ca1 0.00072 0.00550 0.00041
Ca2 0.00007 -0.00200 -0.00196
Mn1 -0.06734 0.04327 0.03134
Mn2 0.00152 0.00402 -0.00169
Fe1 -0.00179 -0.00085 0.00106
Fe2 -0.01286 0.00882 0.00087
Fe3 -0.00096 0.00062 -0.00274
Fe4 -0.03896 -0.01582 0.02565
Fe5 0.00666 -0.00478 -0.00664
Hg1 0.00078 0.00154 -0.00034

O20 moved by -0.00738 0.01306 0.00001
O1 -0.00105 0.00164 0.00088
O2 -0.00095 -0.00101 -0.00348
O3 -0.00006 0.00780 -0.00800
O4 0.00176 0.00905 0.00088
O5 -0.03928 0.06370 -0.00013
O6 0.00000 -0.00267 -0.00073
O7 0.00240 -0.00262 0.00067
O8 -0.00042 -0.00284 -0.00201
O9 -0.00586 -0.00137 0.01456
O10 -0.03684 -0.00866 0.00165
O11 0.00080 0.00241 0.00191
O12 0.00063 0.00639 -0.01253
O13 0.00320 -0.00205 -0.00153
O14 0.00185 -0.00051 -0.00068
O15 0.01487 0.02022 -0.00117
O16 -0.00185 0.00187 -0.00261
O17 -0.00153 0.00002 0.00942
O18 -0.00423 0.00112 0.00594
O19 0.00136 -0.00452 -0.00011
O20 0.16230 -0.19563 -0.04087
Al1 -0.00227 -0.00322 0.00163
Al2 0.00021 0.00035 -0.00236
Al3 -0.01940 0.02593 -0.01316
Al4 0.00027 0.00106 0.00217
Al5 0.00717 0.00050 0.00407
Al6 0.00076 0.00289 -0.00032
Ca1 -0.00007 0.00423 0.00073
Ca2 0.00011 -0.00191 -0.00184
Mn1 -0.07026 0.03895 0.03142
Mn2 -0.00273 -0.00354 -0.00198
Fe1 0.00085 -0.00255 0.00277
Fe2 -0.00618 0.03936 0.02300
Fe3 -0.00119 0.00005 -0.00266
Fe4 -0.01285 0.00706 0.00107
Fe5 0.00773 -0.00301 -0.00630
Hg1 0.00077 0.00151 -0.00031

O20 moved by 0.00738 -0.01306 -0.00001
O1 0.00002 0.00008 -0.00039
O2 0.00022 -0.00029 -0.00363
O3 0.00058 -0.00655 0.00950
O4 -0.00213 -0.00919 -0.00021
O5 0.03949 -0.06597 0.00387
O6 -0.00086 -0.00057 -0.00097
O7 -0.00193 0.00261 -0.00280
O8 0.00127 -0.00196 -0.00240
O9 0.00644 0.00076 -0.00853
O10 0.03743 0.00995 0.00265
O11 0.00038 0.00155 0.00083
O12 -0.00195 -0.00361 0.01183
O13 0.00320 -0.00214 -0.00223
O14 0.00246 -0.00089 -0.00131
O15 -0.01382 -0.02066 0.00260
O16 0.00147 0.00202 0.00064
O17 0.00234 -0.00265 -0.00626
O18 -0.00496 0.00079 0.00533
O19 -0.00118 0.00398 -0.00029
O20 -0.15828 0.19833 0.04251
Al1 -0.00220 -0.00357 0.00211
Al2 -0.00229 -0.00335 0.00071
Al3 0.02108 -0.03091 0.00747
Al4 0.00051 0.00165 0.00207
Al5 -0.00409 -0.00230 -0.00365
Al6 0.00373 -0.00417 0.00152
Ca1 0.00245 0.00441 -0.00014
Ca2 0.00008 -0.00193 -0.00107
Mn1 0.06398 -0.03529 -0.03284
Mn2 0.00297 0.00342 0.00085
Fe1 -0.00279 0.00679 0.00282
Fe2 0.00328 -0.03948 -0.02970
Fe3 -0.00112 0.00133 0.00109
Fe4 0.01044 -0.00668 -0.00408
Fe5 -0.00696 0.00289 0.00216
Hg1 0.00079 0.00158 -0.00005

O20 moved by -0.00005 -0.00280 0.01474
O1 -0.00067 0.00118 0.00715
O2 0.00058 -0.00113 0.00463
O3 0.00135 -0.01135 0.01135
O4 -0.00543 -0.00025 0.00395
O5 0.00568 -0.00914 -0.01922
O6 -0.00136 -0.00206 0.00399
O7 0.01333 0.00549 0.01662
O8 0.00069 -0.00152 0.00429
O9 -0.01209 0.00873 0.01928
O10 -0.00191 0.00330 -0.01994
O11 0.00144 0.00231 0.00668
O12 0.00101 -0.01711 0.02388
O13 0.00301 -0.00223 0.00431
O14 0.00168 -0.00038 0.00496
O15 -0.00073 -0.00867 -0.01451
O16 0.00236 0.00075 -0.00334
O17 -0.00271 0.00064 0.00655
O18 -0.00431 0.00026 0.01078
O19 0.00943 0.00533 0.00789
O20 0.03501 0.01628 -0.19043
Al1 -0.00193 -0.00259 -0.00528
Al2 -0.00340 0.00285 -0.00644
Al3 -0.00089 -0.00617 0.03723
Al4 0.00120 -0.00027 -0.00577
Al5 -0.00046 -0.00146 -0.00667
Al6 0.00433 -0.00205 -0.01025
Ca1 0.00181 0.00453 -0.00767
Ca2 -0.00026 -0.00207 -0.00923
Mn1 -0.01794 0.01169 0.01831
Mn2 0.00424 -0.00109 0.00729
Fe1 -0.00657 0.00211 -0.00458
Fe2 0.00498 0.02454 0.04607
Fe3 -0.00170 0.00113 -0.00915
Fe4 -0.02774 -0.02478 0.05554
Fe5 -0.00293 0.00123 0.01516
Hg1 0.00090 0.00194 -0.00346

O20 moved by 0.00005 0.00280 -0.01474
O1 -0.00033 0.00053 -0.00662
O2 -0.00130 -0.00019 -0.01171
O3 -0.00096 0.01292 -0.01000
O4 0.00516 0.00029 -0.00328
O5 -0.00659 0.00868 0.02296
O6 0.00048 -0.00117 -0.00570
O7 -0.01251 -0.00530 -0.01826
O8 0.00016 -0.00328 -0.00869
O9 0.01296 -0.00974 -0.01350
O10 0.00215 -0.00225 0.02430
O11 -0.00026 0.00164 -0.00393
O12 -0.00226 0.01936 -0.02402
O13 0.00340 -0.00196 -0.00805
O14 0.00263 -0.00101 -0.00695
O15 0.00173 0.00825 0.01608
O16 -0.00270 0.00310 0.00128
O17 0.00347 -0.00323 -0.00347
O18 -0.00487 0.00164 0.00051
O19 -0.00947 -0.00605 -0.00843
O20 -0.04014 -0.01562 0.19550
Al1 -0.00254 -0.00420 0.00901
Al2 0.00126 -0.00579 0.00480
Al3 0.00298 0.00088 -0.04291
Al4 -0.00040 0.00296 0.00998
Al5 0.00359 -0.00032 0.00700
Al6 0.00021 0.00076 0.01138
Ca1 0.00055 0.00411 0.00823
Ca2 0.00044 -0.00177 0.00631
Mn1 0.01698 -0.01046 -0.02251
Mn2 -0.00390 0.00099 -0.00828
Fe1 0.00453 0.00217 0.01022
Fe2 -0.00729 -0.02373 -0.05095
Fe3 -0.00060 0.00023 0.00758
Fe4 0.02898 0.02765 -0.06126
Fe5 0.00384 -0.00124 -0.01971
Hg1 0.00066 0.00114 0.00309

Al1 moved by 0.01500 -0.00002 -0.00001
O1 -0.00111 0.00051 0.00212
O2 0.00092 -0.00065 -0.00395
O3 0.00299 -0.00031 0.00286
O4 -0.00104 0.00073 0.00066
O5 -0.00021 -0.00033 0.00188
O6 -0.00165 -0.00219 -0.00005
O7 0.00045 0.00006 -0.00091
O8 0.03427 -0.03331 -0.03255
O9 -0.00204 -0.00042 0.00259
O10 0.00041 0.00035 0.00200
O11 0.00085 0.00284 0.00007
O12 -0.00072 0.00132 -0.00010
O13 0.02112 0.00588 -0.01793
O14 0.09405 0.07130 -0.00511
O15 0.00035 -0.00009 0.00087
O16 -0.00017 0.00193 -0.00105
O17 0.00012 -0.00138 0.00181
O18 0.11747 -0.06996 0.02477
O19 0.00353 -0.00119 -0.00046
O20 0.00069 -0.00028 0.00263
Al1 -0.32306 0.02170 0.03268
Al2 -0.00135 -0.00216 -0.00153
Al3 -0.00055 -0.00171 -0.00442
Al4 -0.00231 0.00100 -0.00005
Al5 -0.00349 0.00225 -0.00055
Al6 0.00258 -0.00001 0.00097
Ca1 -0.01120 -0.00311 0.00335
Ca2 0.01694 -0.00093 -0.00047
Mn1 -0.00050 0.00062 -0.00208
Mn2 0.00005 -0.00008 -0.00069
Fe1 0.00021 0.00241 0.00280
Fe2 -0.00117 0.00106 -0.00129
Fe3 0.05041 0.00073 -0.00492
Fe4 -0.00139 0.00088 -0.00184
Fe5 0.00058 -0.00060 -0.00278
Hg1 0.00405 0.00315 0.00069

Al1 moved by -0.01500 0.00002 0.00001
O1 0.00013 0.00119 -0.00161
O2 -0.00165 -0.00066 -0.00290
O3 -0.00250 0.00154 -0.00118
O4 0.00068 -0.00077 0.00007
O5 -0.00050 -0.00038 0.00186
O6 0.00079 -0.00102 -0.00169
O7 0.00013 -0.00001 -0.00096
O8 -0.03252 0.02770 0.02756
O9 0.00260 -0.00030 0.00349
O10 0.00015 0.00068 0.00223
O11 0.00029 0.00110 0.00268
O12 -0.00055 0.00137 -0.00055
O13 -0.01510 -0.01125 0.01624
O14 -0.09584 -0.08020 0.00415
O15 0.00063 -0.00041 0.00060
O16 -0.00021 0.00193 -0.00090
O17 0.00070 -0.00122 0.00134
O18 -0.11642 0.06380 -0.01071
O19 -0.00336 0.00055 0.00009
O20 0.00070 -0.00019 0.00201
Al1 0.31408 -0.01037 -0.03451
Al2 -0.00071 -0.00078 -0.00019
Al3 -0.00057 -0.00178 -0.00413
Al4 0.00309 0.00169 0.00442
Al5 0.00648 -0.00411 0.00068
Al6 0.00189 -0.00123 0.00013
Ca1 0.01358 0.01208 -0.00279
Ca2 -0.01676 -0.00312 -0.00245
Mn1 -0.00061 0.00063 -0.00181
Mn2 0.00026 -0.00004 -0.00042
Fe1 -0.00219 0.00176 0.00273
Fe2 -0.00105 0.00137 -0.00291
Fe3 -0.05282 0.00015 0.00359
Fe4 -0.00062 -0.00019 -0.00151
Fe5 0.00031 0.00067 -0.00143
Hg1 -0.00246 -0.00015 -0.00117

Al1 moved by -0.00738 0.01306 0.00001
O1 -0.00248 0.00374 0.00114
O2 -0.00122 -0.00068 -0.00349
O3 -0.00550 -0.00144 -0.00299
O4 0.00440 -0.00453 -0.00524
O5 -0.00065 -0.00073 0.00257
O6 0.00014 -0.00470 0.00120
O7 0.00024 -0.00004 -0.00038
O8 -0.03787 0.13696 0.10841
O9 0.00188 0.00028 0.01042
O10 0.00030 0.00094 0.00302
O11 0.00262 0.00412 0.00320
O12 -0.00069 0.00139 0.00028
O13 0.00412 0.06740 -0.09247
O14 0.01637 0.04643 -0.00547
O15 0.00083 -0.00067 0.00074
O16 -0.00013 0.00199 -0.00022
O17 0.00051 -0.00156 0.00281
O18 -0.11303 0.09275 -0.01362
O19 -0.00257 0.00542 0.00041
O20 0.00060 -0.00009 0.00290
Al1 0.16156 -0.40372 0.02090
Al2 -0.00188 -0.00094 -0.00162
Al3 -0.00054 -0.00166 -0.00548
Al4 0.00134 -0.00379 -0.00490
Al5 0.00785 -0.00448 0.02114
Al6 0.00310 -0.00058 -0.00066
Ca1 -0.00289 0.04364 -0.02102
Ca2 -0.00599 0.01724 0.00419
Mn1 -0.00059 0.00056 -0.00264
Mn2 0.00020 -0.00015 -0.00122
Fe1 -0.00141 0.00238 0.00205
Fe2 0.00022 0.00386 -0.00401
Fe3 -0.02525 -0.00299 -0.01497
Fe4 -0.00141 -0.00288 -0.00202
Fe5 -0.00094 0.00227 -0.00373
Hg1 -0.00118 0.00423 0.00083

Al1 moved by 0.00738 -0.01306 -0.00001
O1 0.00148 -0.00203 -0.00060
O2 0.00046 -0.00066 -0.00346
O3 0.00597 0.00265 0.00464
O4 -0.00477 0.00446 0.00596
O5 -0.00007 0.00002 0.00116
O6 -0.00102 0.00149 -0.00293
O7 0.00035 0.00009 -0.00151
O8 0.03730 -0.13392 -0.10354
O9 -0.00134 -0.00102 -0.00431
O10 0.00027 0.00009 0.00120
O11 -0.00146 -0.00016 -0.00045
O12 -0.00059 0.00129 -0.00095
O13 0.00363 -0.07179 0.08674
O14 -0.01211 -0.04734 0.00356
O15 0.00015 0.00017 0.00071
O16 -0.00025 0.00188 -0.00174
O17 0.00031 -0.00105 0.00035
O18 0.11656 -0.09823 0.02813
O19 0.00273 -0.00601 -0.00087
O20 0.00079 -0.00037 0.00174
Al1 -0.17896 0.39671 -0.02827
Al2 -0.00020 -0.00201 -0.00009
Al3 -0.00058 -0.00183 -0.00304
Al4 -0.00057 0.00650 0.00922
Al5 -0.00481 0.00269 -0.02093
Al6 0.00139 -0.00068 0.00178
Ca1 0.00517 -0.03547 0.02222
Ca2 0.00635 -0.02100 -0.00724
Mn1 -0.00053 0.00068 -0.00124
Mn2 0.00010 0.00004 0.00012
Fe1 -0.00056 0.00183 0.00349
Fe2 -0.00241 -0.00143 -0.00016
Fe3 0.02329 0.00423 0.01340
Fe4 -0.00061 0.00355 -0.00132
Fe5 0.00180 -0.00221 -0.00045
Hg1 0.00276 -0.00115 -0.00126

Al1 moved by -0.00005 -0.00280 0.01474
O1 0.00583 -0.00277 -0.01210
O2 -0.00032 -0.00245 -0.00399
O3 -0.00310 -0.00125 -0.00617
O4 0.00247 -0.00189 -0.00605
O5 -0.00039 0.00012 -0.00551
O6 -0.00027 0.00452 -0.01267
O7 0.00031 0.00005 -0.00880
O8 -0.01667 0.07606 0.10889
O9 0.00042 -0.00068 -0.00142
O10 0.00032 0.00019 -0.00524
O11 -0.00588 -0.00153 -0.01105
O12 -0.00092 0.00177 -0.00891
O13 -0.01471 -0.11335 0.24394
O14 -0.02112 -0.02521 0.05177
O15 0.00037 0.00060 -0.00628
O16 0.00009 0.00238 -0.00954
O17 0.00034 -0.00148 -0.00949
O18 0.02973 -0.02879 0.05910
O19 -0.00036 0.00513 -0.01493
O20 0.00059 -0.00059 -0.00506
Al1 0.02792 0.11812 -0.49319
Al2 0.00275 -0.00014 0.01042
Al3 -0.00055 -0.00209 0.01043
Al4 -0.00039 0.00167 0.04783
Al5 0.00200 0.01435 0.03472
Al6 -0.00155 0.00084 0.01189
Ca1 0.00042 -0.02092 0.00189
Ca2 0.00033 -0.01757 -0.01381
Mn1 -0.00052 0.00048 0.00755
Mn2 0.00018 0.00036 0.00863
Fe1 -0.00087 -0.00282 0.01547
Fe2 0.00297 0.00061 0.00786
Fe3 -0.00501 -0.00110 0.00033
Fe4 -0.00105 -0.00130 0.00638
Fe5 -0.00361 -0.00061 0.00819
Hg1 0.00030 -0.00068 -0.00102

Al1 moved by 0.00005 0.00280 -0.01474
O1 -0.00691 0.00452 0.01266
O2 -0.00040 0.00115 -0.00316
O3 0.00355 0.00247 0.00788
O4 -0.00280 0.00182 0.00680
O5 -0.00033 -0.00083 0.00922
O6 -0.00062 -0.00772 0.01079
O7 0.00027 0.00002 0.00686
O8 0.01632 -0.07615 -0.11113
O9 0.00014 -0.00008 0.00762
O10 0.00026 0.00083 0.00943
O11 0.00712 0.00552 0.01388
O12 -0.00037 0.00091 0.00818
O13 0.02326 0.12230 -0.26924
O14 0.02581 0.02418 -0.05432
O15 0.00061 -0.00106 0.00771
O16 -0.00046 0.00147 0.00752
O17 0.00048 -0.00111 0.01260
O18 -0.03870 0.03068 -0.04851
O19 0.00050 -0.00565 0.01419
O20 0.00077 0.00012 0.00966
Al1 -0.03397 -0.14342 0.51795
Al2 -0.00485 -0.00286 -0.01206
Al3 -0.00057 -0.00141 -0.01889
Al4 0.00124 0.00135 -0.04416
Al5 0.00101 -0.01558 -0.03406
Al6 0.00607 -0.00217 -0.01072
Ca1 0.00208 0.02897 -0.00143
Ca2 -0.00015 0.01373 0.01102
Mn1 -0.00060 0.00077 -0.01139
Mn2 0.00012 -0.00047 -0.00969
Fe1 -0.00112 0.00712 -0.00986
Fe2 -0.00504 0.00177 -0.01197
Fe3 0.00266 0.00245 -0.00213
Fe4 -0.00097 0.00197 -0.00974
Fe5 0.00436 0.00062 -0.01231
Hg1 0.00126 0.00378 0.00082

Al2 moved by 0.01500 -0.00002 -0.00001
O1 0.02404 0.00083 0.00158
O2 0.04338 -0.00233 -0.01803
O3 -0.00008 0.00060 0.00082
O4 0.00026 -0.00017 0.00028
O5 -0.00041 -0.00272 0.00475
O6 0.03456 -0.00831 0.01067
O7 0.02234 -0.00218 0.00014
O8 0.00115 -0.00278 -0.00338
O9 0.00027 -0.00065 0.00311
O10 0.00393 0.00002 -0.00014
O11 -0.00734 0.00227 0.00148
O12 -0.01022 -0.00330 0.00190
O13 0.00384 0.00291 -0.01389
O14 0.00209 -0.00075 -0.00317
O15 0.00060 0.00067 -0.00190
O16 0.02429 -0.00004 0.00280
O17 0.03833 -0.00395 -0.00776
O18 -0.00535 0.00078 0.00373
O19 0.00002 -0.00013 -0.00054
O20 -0.00323 -0.00102 -0.00023
Al1 -0.00255 -0.00454 0.00550
Al2 -0.30845 -0.03630 -0.01054
Al3 0.00429 0.02012 0.01946
Al4 0.00208 -0.03322 0.00536
Al5 0.00165 -0.00098 0.00036
Al6 0.11923 0.00432 -0.00669
Ca1 0.00104 0.00356 -0.00003
Ca2 0.00178 0.00492 0.01559
Mn1 0.00018 0.00138 -0.01878
Mn2 0.00091 -0.02157 -0.00283
Fe1 0.00914 0.07469 0.02259
Fe2 -0.00289 0.00135 -0.00230
Fe3 -0.00118 0.00180 -0.00020
Fe4 -0.00105 0.00118 -0.00026
Fe5 0.00226 0.00009 -0.00221
Hg1 0.00115 0.00345 -0.00724

Al2 moved by -0.01500 0.00002 0.00001
O1 -0.02507 0.00038 -0.00141
O2 -0.04869 -0.00143 0.01393
O3 0.00051 0.00063 0.00082
O4 -0.00056 0.00011 0.00038
O5 -0.00034 0.00200 -0.00105
O6 -0.03139 0.00279 -0.00992
O7 -0.02493 0.00355 -0.00438
O8 -0.00030 -0.00202 -0.00102
O9 0.00030 -0.00010 0.00299
O10 -0.00337 0.00104 0.00435
O11 0.00854 0.00153 0.00124
O12 0.00889 0.00613 -0.00255
O13 0.00251 -0.00707 0.01013
O14 0.00222 -0.00065 0.00120
O15 0.00039 -0.00118 0.00334
O16 -0.02464 0.00437 -0.00442
O17 -0.03332 0.00358 0.00836
O18 -0.00383 0.00113 0.00757
O19 0.00013 -0.00045 0.00010
O20 0.00461 0.00054 0.00484
Al1 -0.00191 -0.00224 -0.00178
Al2 0.30595 0.03469 0.00838
Al3 -0.00522 -0.02372 -0.02814
Al4 -0.00101 0.03593 -0.00108
Al5 0.00139 -0.00083 -0.00003
Al6 -0.11488 -0.00565 0.00783
Ca1 0.00134 0.00509 0.00059
Ca2 -0.00169 -0.00876 -0.01848
Mn1 -0.00129 -0.00011 0.01489
Mn2 -0.00073 0.02144 0.00173
Fe1 -0.01116 -0.07043 -0.01698
Fe2 0.00071 0.00109 -0.00187
Fe3 -0.00113 -0.00043 -0.00139
Fe4 -0.00098 -0.00051 -0.00307
Fe5 -0.00140 -0.00003 -0.00196
Hg1 0.00039 -0.00039 0.00688

Al2 moved by -0.00738 0.01306 0.00001
O1 -0.01865 0.02591 0.00955
O2 -0.01359 0.02294 -0.00581
O3 0.00037 0.00053 0.00113
O4 -0.00049 0.00002 0.00042
O5 -0.00276 -0.00096 -0.00337
O6 -0.01725 0.02667 -0.01015
O7 -0.01428 0.02701 -0.00291
O8 0.00031 -0.00223 -0.00148
O9 0.00016 -0.00012 0.00344
O10 -0.00189 0.00441 0.00269
O11 0.00552 -0.00247 -0.00059
O12 0.00057 0.00416 -0.00409
O13 0.00614 -0.01080 0.00401
O14 0.00259 -0.00110 -0.00009
O15 0.00113 -0.00149 0.00101
O16 -0.01705 0.02721 0.00462
O17 -0.01330 0.02283 -0.00143
O18 -0.00481 0.00054 0.00582
O19 0.00016 -0.00017 0.00025
O20 0.00257 0.00195 0.00772
Al1 -0.00268 -0.00263 0.00132
Al2 0.11810 -0.21426 0.00531
Al3 0.01423 -0.03133 -0.00546
Al4 -0.02734 0.05627 -0.00102
Al5 0.00137 -0.00074 -0.00041
Al6 -0.06004 -0.03025 0.02672
Ca1 0.00116 0.00433 0.00009
Ca2 0.00434 -0.01372 -0.00891
Mn1 -0.00044 0.00106 -0.00255
Mn2 -0.01722 0.03357 0.00062
Fe1 0.05355 0.04993 -0.01742
Fe2 -0.00006 -0.00059 -0.00233
Fe3 -0.00093 0.00054 -0.00138
Fe4 -0.00008 0.00109 -0.00367
Fe5 -0.00066 -0.00065 -0.00107
Hg1 0.00129 0.00256 -0.00054

Al2 moved by 0.00738 -0.01306 -0.00001
O1 0.01752 -0.02058 -0.00657
O2 0.01353 -0.02392 -0.00167
O3 0.00007 0.00070 0.00051
O4 0.00019 -0.00008 0.00023
O5 0.00202 0.00028 0.00708
O6 0.02050 -0.03245 0.01105
O7 0.01230 -0.02567 -0.00099
O8 0.00055 -0.00257 -0.00292
O9 0.00040 -0.00063 0.00266
O10 0.00243 -0.00340 0.00153
O11 -0.00417 0.00648 0.00336
O12 -0.00190 -0.00147 0.00339
O13 0.00020 0.00661 -0.00777
O14 0.00172 -0.00030 -0.00189
O15 -0.00014 0.00099 0.00044
O16 0.01645 -0.02619 -0.00877
O17 0.01358 -0.02578 0.00497
O18 -0.00438 0.00136 0.00546
O19 -0.00002 -0.00042 -0.00070
O20 -0.00117 -0.00244 -0.00312
Al1 -0.00179 -0.00415 0.00242
Al2 -0.12168 0.21167 -0.00819
Al3 -0.01522 0.02791 -0.00295
Al4 0.02835 -0.05345 0.00585
Al5 0.00167 -0.00107 0.00074
Al6 0.06453 0.02894 -0.02564
Ca1 0.00122 0.00430 0.00046
Ca2 -0.00422 0.00986 0.00595
Mn1 -0.00068 0.00017 -0.00119
Mn2 0.01744 -0.03375 -0.00206
Fe1 -0.05560 -0.04567 0.02301
Fe2 -0.00212 0.00304 -0.00183
Fe3 -0.00138 0.00085 -0.00020
Fe4 -0.00195 -0.00043 0.00035
Fe5 0.00151 0.00072 -0.00310
Hg1 0.00026 0.00054 0.00011

Al2 moved by -0.00005 -0.00280 0.01474
O1 -0.00685 0.00320 0.04775
O2 -0.02281 -0.00881 0.05220
O3 -0.00110 -0.00016 -0.00696
O4 0.00107 -0.00055 -0.00749
O5 -0.00158 0.00071 -0.00317
O6 0.01021 -0.01784 0.04633
O7 0.00092 -0.00930 0.03874
O8 -0.00015 -0.00328 -0.01234
O9 0.00020 -0.00056 -0.00744
O10 -0.00012 -0.00108 -0.00874
O11 0.00625 0.00288 0.02329
O12 -0.00378 -0.00334 0.02346
O13 0.00480 0.00198 -0.01146
O14 0.00234 -0.00129 -0.00931
O15 0.00084 0.00047 -0.00491
O16 -0.00265 -0.00102 0.04677
O17 -0.01249 -0.00827 0.05598
O18 -0.00499 0.00194 -0.00293
O19 0.00020 0.00118 -0.00829
O20 0.00017 -0.00266 -0.00461
Al1 -0.00276 -0.00466 0.01258
Al2 -0.00242 0.05080 -0.25987
Al3 0.02165 0.01972 0.02571
Al4 -0.00720 -0.01728 0.00499
Al5 0.00210 -0.00109 0.01172
Al6 0.01024 0.03078 -0.07030
Ca1 0.00110 0.00387 0.01273
Ca2 0.01124 0.00499 0.02390
Mn1 -0.00640 -0.00328 0.01749
Mn2 -0.00546 -0.01181 0.00225
Fe1 0.00958 -0.02908 -0.07081
Fe2 -0.00072 0.00191 0.00673
Fe3 -0.00122 0.00073 0.01110
Fe4 0.00002 -0.00139 0.00906
Fe5 0.00004 0.00186 0.00828
Hg1 -0.00023 -0.00025 0.00761

Al2 moved by 0.00005 0.00280 -0.01474
O1 0.00583 -0.00061 -0.04647
O2 0.01949 0.00612 -0.05776
O3 0.00154 0.00139 0.00861
O4 -0.00137 0.00048 0.00814
O5 0.00086 -0.00142 0.00684
O6 -0.00912 0.01340 -0.04681
O7 -0.00261 0.01043 -0.04274
O8 0.00101 -0.00152 0.00795
O9 0.00037 -0.00019 0.01353
O10 0.00070 0.00214 0.01303
O11 -0.00504 0.00103 -0.02048
O12 0.00248 0.00610 -0.02418
O13 0.00157 -0.00613 0.00780
O14 0.00195 -0.00011 0.00734
O15 0.00014 -0.00098 0.00633
O16 0.00216 0.00377 -0.04980
O17 0.01549 0.00685 -0.05420
O18 -0.00418 -0.00003 0.01421
O19 -0.00006 -0.00176 0.00784
O20 0.00122 0.00220 0.00919
Al1 -0.00171 -0.00211 -0.00886
Al2 0.00116 -0.05306 0.25926
Al3 -0.02326 -0.02359 -0.03449
Al4 0.00819 0.01987 -0.00094
Al5 0.00094 -0.00072 -0.01140
Al6 -0.00571 -0.03204 0.07150
Ca1 0.00128 0.00477 -0.01217
Ca2 -0.01077 -0.00874 -0.02653
Mn1 0.00551 0.00464 -0.02149
Mn2 0.00564 0.01177 -0.00323
Fe1 -0.01157 0.03331 0.07639
Fe2 -0.00147 0.00053 -0.01088
Fe3 -0.00109 0.00066 -0.01268
Fe4 -0.00208 0.00208 -0.01240
Fe5 0.00083 -0.00184 -0.01247
Hg1 0.00174 0.00331 -0.00796

Al3 moved by 0.01500 -0.00002 -0.00001
O1 0.00157 -0.00025 0.00297
O2 0.00797 -0.00067 -0.00353
O3 0.00222 0.00387 -0.00025
O4 0.00166 -0.00423 0.00219
O5 0.02763 -0.00006 0.00163
O6 -0.00753 -0.00161 -0.00078
O7 0.03030 -0.00040 -0.00141
O8 0.00048 -0.00232 -0.00222
O9 0.00503 -0.00033 0.00319
O10 0.04063 0.00786 -0.00169
O11 0.00273 0.00311 -0.00132
O12 0.05127 0.00914 -0.01501
O13 0.00301 -0.00210 -0.00185
O14 0.00218 -0.00068 -0.00111
O15 -0.00396 0.00021 0.00081
O16 0.05615 -0.00892 0.01883
O17 -0.00337 -0.00141 0.00158
O18 -0.00455 0.00094 0.00582
O19 -0.00397 -0.00050 -0.00048
O20 0.03378 -0.00338 -0.00149
Al1 -0.00222 -0.00336 0.00187
Al2 0.00360 0.01819 0.02587
Al3 -0.26445 -0.00373 -0.00429
Al4 0.00399 0.00132 0.00214
Al5 0.00283 -0.00101 0.00052
Al6 0.00696 -0.02033 -0.02588
Ca1 0.00102 0.00435 0.00025
Ca2 -0.00048 -0.00193 -0.00150
Mn1 0.03115 0.00157 -0.00224
Mn2 0.03520 -0.00073 -0.00027
Fe1 -0.03577 0.00244 0.00231
Fe2 0.00392 0.02235 0.02250
Fe3 -0.00092 0.00067 -0.00086
Fe4 -0.03303 0.00019 -0.00151
Fe5 0.00412 -0.01978 -0.02461
Hg1 0.00088 0.00153 -0.00019

Al3 moved by -0.01500 0.00002 0.00001
O1 -0.00255 0.00195 -0.00244
O2 -0.00870 -0.00071 -0.00361
O3 -0.00175 -0.00263 0.00188
O4 -0.00201 0.00419 -0.00154
O5 -0.02835 -0.00015 0.00250
O6 0.00667 -0.00157 -0.00089
O7 -0.02972 -0.00011 -0.00100
O8 0.00038 -0.00247 -0.00218
O9 -0.00447 -0.00039 0.00297
O10 -0.03741 -0.00530 0.00328
O11 -0.00159 0.00083 0.00410
O12 -0.05604 -0.00855 0.01777
O13 0.00340 -0.00209 -0.00189
O14 0.00212 -0.00071 -0.00086
O15 0.00494 -0.00066 0.00073
O16 -0.05315 0.01069 -0.01733
O17 0.00419 -0.00130 0.00143
O18 -0.00463 0.00096 0.00547
O19 0.00411 -0.00011 0.00000
O20 -0.03493 0.00436 0.00374
Al1 -0.00224 -0.00342 0.00186
Al2 -0.00590 -0.02105 -0.02724
Al3 0.26330 0.00151 -0.00629
Al4 -0.00320 0.00137 0.00202
Al5 0.00021 -0.00080 -0.00016
Al6 -0.00226 0.01915 0.02734
Ca1 0.00136 0.00430 0.00031
Ca2 0.00066 -0.00191 -0.00143
Mn1 -0.03226 0.00012 -0.00185
Mn2 -0.03489 0.00015 -0.00058
Fe1 0.03380 0.00198 0.00321
Fe2 -0.00595 -0.01998 -0.02691
Fe3 -0.00139 0.00070 -0.00073
Fe4 0.03101 0.00032 -0.00169
Fe5 -0.00341 0.01979 0.02023
Hg1 0.00069 0.00155 -0.00018

Al3 moved by -0.00738 0.01306 0.00001
O1 -0.00549 -0.00175 -0.00427
O2 -0.00440 0.00856 -0.00473
O3 0.00200 -0.00276 0.00124
O4 -0.00496 -0.00065 -0.00146
O5 -0.01380 0.03490 0.00127
O6 0.00311 0.00038 0.00468
O7 -0.01447 0.04199 0.00971
O8 0.00046 -0.00231 -0.00199
O9 -0.00206 0.00400 0.00319
O10 -0.01365 0.02519 0.00329
O11 0.00347 -0.00179 -0.00043
O12 -0.01444 0.02743 -0.00038
O13 0.00330 -0.00267 -0.00130
O14 0.00219 -0.00078 -0.00068
O15 0.00306 -0.00445 0.00088
O16 -0.03848 0.03683 -0.01728
O17 0.00220 -0.00266 0.00040
O18 -0.00464 0.00087 0.00578
O19 0.00213 0.00331 0.00111
O20 -0.02059 0.02908 0.00433
Al1 -0.00221 -0.00330 0.00158
Al2 0.01561 -0.03001 0.00174
Al3 0.12611 -0.22073 0.00033
Al4 -0.00140 0.00555 0.00234
Al5 0.00075 0.00012 -0.00045
Al6 -0.01916 -0.00962 0.02939
Ca1 0.00133 0.00415 0.00006
Ca2 0.00035 -0.00271 -0.00216
Mn1 -0.01569 0.02867 -0.00201
Mn2 -0.01723 0.03253 -0.00098
Fe1 0.01624 0.01853 -0.02338
Fe2 0.01492 -0.02687 -0.00201
Fe3 -0.00128 0.00090 -0.00097
Fe4 0.01528 0.01544 -0.02695
Fe5 -0.01919 -0.00709 0.02045
Hg1 0.00071 0.00172 -0.00029

Al3 moved by 0.00738 -0.01306 -0.00001
O1 0.00451 0.00344 0.00479
O2 0.00373 -0.00984 -0.00242
O3 -0.00154 0.00400 0.00037
O4 0.00462 0.00062 0.00211
O5 0.01309 -0.03874 -0.00016
O6 -0.00399 -0.00356 -0.00636
O7 0.01508 -0.03853 -0.00873
O8 0.00039 -0.00249 -0.00241
O9 0.00260 -0.00477 0.00297
O10 0.01378 -0.02442 0.00134
O11 -0.00232 0.00572 0.00322
O12 0.01378 -0.02443 -0.00089
O13 0.00311 -0.00152 -0.00244
O14 0.00212 -0.00061 -0.00129
O15 -0.00213 0.00392 0.00066
O16 0.04150 -0.03471 0.01860
O17 -0.00132 0.00005 0.00262
O18 -0.00454 0.00104 0.00550
O19 -0.00197 -0.00394 -0.00156
O20 0.01945 -0.02801 -0.00211
Al1 -0.00226 -0.00348 0.00215
Al2 -0.01784 0.02697 -0.00347
Al3 -0.12834 0.21709 -0.01001
Al4 0.00219 -0.00285 0.00182
Al5 0.00230 -0.00193 0.00082
Al6 0.02370 0.00817 -0.02794
Ca1 0.00105 0.00449 0.00051
Ca2 -0.00017 -0.00113 -0.00077
Mn1 0.01419 -0.02765 -0.00206
Mn2 0.01792 -0.03243 0.00014
Fe1 -0.01835 -0.01414 0.02922
Fe2 -0.01697 0.02939 -0.00203
Fe3 -0.00103 0.00047 -0.00062
Fe4 -0.01717 -0.01487 0.02339
Fe5 0.02003 0.00732 -0.02483
Hg1 0.00085 0.00136 -0.00008

Al3 moved by -0.00005 -0.00280 0.01474
O1 -0.00012 0.00215 -0.00977
O2 -0.00023 -0.00083 -0.02215
O3 -0.00053 0.00104 -0.00997
O4 0.00032 0.00071 -0.01054
O5 -0.00065 0.00701 0.04456
O6 -0.00051 -0.00388 -0.01207
O7 0.00011 0.00683 0.04612
O8 -0.00044 -0.00356 -0.01566
O9 0.00062 -0.00149 -0.01016
O10 -0.01430 -0.01272 0.04485
O11 0.00014 0.00332 -0.00868
O12 -0.02913 -0.01493 0.05699
O13 0.00338 -0.00150 -0.01409
O14 0.00280 -0.00135 -0.01234
O15 0.00123 0.00037 0.01634
O16 0.03000 -0.01584 0.05844
O17 0.00049 -0.00107 0.01818
O18 -0.00512 0.00225 -0.00529
O19 -0.00009 -0.00083 -0.01142
O20 0.01018 -0.01103 0.03963
Al1 -0.00237 -0.00487 0.01633
Al2 0.01847 0.01446 0.02830
Al3 0.00136 0.05220 -0.38710
Al4 0.00048 0.00291 0.01954
Al5 0.00236 -0.00126 0.01736
Al6 -0.01716 0.01510 0.02934
Ca1 0.00113 0.00382 0.01697
Ca2 0.00040 -0.00127 0.01404
Mn1 -0.00057 -0.00506 -0.04617
Mn2 0.00013 -0.00691 -0.03985
Fe1 -0.00141 -0.02948 0.04097
Fe2 0.01837 0.01819 0.02570
Fe3 -0.00146 0.00054 0.01533
Fe4 -0.00100 -0.02974 0.03399
Fe5 -0.01735 0.01622 0.02545
Hg1 0.00054 0.00051 0.00687

Al3 moved by 0.00005 0.00280 -0.01474
O1 -0.00088 -0.00044 0.01031
O2 -0.00050 -0.00048 0.01498
O3 0.00098 0.00019 0.01156
O4 -0.00065 -0.00076 0.01114
O5 -0.00006 -0.00908 -0.04190
O6 -0.00035 0.00068 0.01040
O7 0.00047 -0.00536 -0.04689
O8 0.00129 -0.00123 0.01122
O9 -0.00006 0.00076 0.01622
O10 0.01788 0.01544 -0.04348
O11 0.00102 0.00063 0.01146
O12 0.02423 0.01572 -0.05473
O13 0.00303 -0.00268 0.01032
O14 0.00150 -0.00005 0.01033
O15 -0.00025 -0.00088 -0.01470
O16 -0.02665 0.01771 -0.05732
O17 0.00033 -0.00154 -0.01502
O18 -0.00405 -0.00034 0.01655
O19 0.00023 0.00024 0.01092
O20 -0.01142 0.01212 -0.03754
Al1 -0.00209 -0.00191 -0.01256
Al2 -0.02016 -0.01708 -0.02965
Al3 -0.00293 -0.05521 0.37787
Al4 0.00031 -0.00021 -0.01533
Al5 0.00070 -0.00055 -0.01696
Al6 0.02126 -0.01603 -0.02787
Ca1 0.00125 0.00482 -0.01635
Ca2 -0.00022 -0.00256 -0.01694
Mn1 -0.00055 0.00635 0.04237
Mn2 0.00016 0.00675 0.03855
Fe1 -0.00058 0.03304 -0.03480
Fe2 -0.02087 -0.01601 -0.03016
Fe3 -0.00085 0.00084 -0.01687
Fe4 -0.00103 0.03101 -0.03794
Fe5 0.01851 -0.01641 -0.02992
Hg1 0.00103 0.00257 -0.00722

Al4 moved by 0.01500 -0.00002 -0.00001
O1 0.12418 -0.07494 -0.02569
O2 -0.00354 -0.00071 -0.00349
O3 0.00019 0.00052 0.00082
O4 -0.00013 0.00001 0.00027
O5 -0.00077 -0.00035 0.00183
O6 0.02836 -0.00150 -0.00089
O7 0.00686 0.00007 -0.00092
O8 -0.00005 -0.00229 -0.00291
O9 0.00015 -0.00036 0.00307
O10 0.00023 0.00068 0.00128
O11 0.11481 0.06851 0.02339
O12 -0.00408 -0.00089 0.00252
O13 0.02622 -0.00129 -0.00022
O14 0.00173 -0.00017 0.00108
O15 0.00057 -0.00025 0.00069
O16 -0.00348 0.00437 -0.00404
O17 -0.01258 -0.00137 0.00161
O18 -0.00476 0.00031 0.00410
O19 0.00020 -0.00024 -0.00029
O20 0.00064 -0.00040 0.00309
Al1 -0.00492 -0.00379 0.00083
Al2 0.00066 -0.03265 -0.01460
Al3 0.00303 -0.00179 -0.00416
Al4 -0.36513 0.01053 0.00498
Al5 0.00146 -0.00086 0.00021
Al6 0.00451 0.03025 0.01408
Ca1 0.00049 0.00431 0.00045
Ca2 0.01345 -0.00223 -0.00099
Mn1 -0.00095 0.00061 -0.00192
Mn2 -0.00547 -0.00003 -0.00052
Fe1 0.06982 0.00186 0.00278
Fe2 -0.00109 0.00105 -0.00221
Fe3 0.00001 0.00053 -0.00094
Fe4 -0.00073 0.00032 -0.00164
Fe5 0.00039 0.00020 -0.00192
Hg1 0.00976 0.00197 0.00028

Al4 moved by -0.01500 0.00002 0.00001
O1 -0.11570 0.06878 0.02284
O2 0.00282 -0.00068 -0.00342
O3 0.00025 0.00070 0.00081
O4 -0.00017 -0.00008 0.00037
O5 0.00005 -0.00035 0.00186
O6 -0.02925 -0.00302 -0.00038
O7 -0.00628 -0.00003 -0.00091
O8 0.00087 -0.00250 -0.00144
O9 0.00041 -0.00038 0.00301
O10 0.00033 0.00035 0.00291
O11 -0.12316 -0.07236 -0.02398
O12 0.00283 0.00356 -0.00321
O13 -0.01986 -0.00360 -0.00572
O14 0.00257 -0.00128 -0.00304
O15 0.00041 -0.00025 0.00072
O16 0.00308 -0.00052 0.00206
O17 0.01340 -0.00115 0.00133
O18 -0.00439 0.00155 0.00722
O19 -0.00006 -0.00034 -0.00016
O20 0.00075 -0.00007 0.00151
Al1 0.00048 -0.00296 0.00273
Al2 -0.00241 0.02970 0.01287
Al3 -0.00415 -0.00171 -0.00431
Al4 0.36602 0.01054 0.00824
Al5 0.00158 -0.00094 0.00012
Al6 -0.00036 -0.03151 -0.01300
Ca1 0.00190 0.00435 0.00017
Ca2 -0.01328 -0.00190 -0.00204
Mn1 -0.00017 0.00063 -0.00190
Mn2 0.00577 -0.00007 -0.00043
Fe1 -0.07180 0.00200 0.00224
Fe2 -0.00110 0.00139 -0.00193
Fe3 -0.00232 0.00082 -0.00063
Fe4 -0.00129 0.00035 -0.00166
Fe5 0.00047 -0.00014 -0.00222
Hg1 -0.00821 0.00113 -0.00059

Al4 moved by -0.00738 0.01306 0.00001
O1 -0.10979 0.09612 0.02660
O2 0.00124 -0.00606 -0.00037
O3 -0.00008 0.00054 -0.00025
O4 0.00020 -0.00020 -0.00079
O5 -0.00017 -0.00018 0.00202
O6 -0.01336 0.11662 -0.03737
O7 -0.00291 -0.00469 -0.00771
O8 0.00107 -0.00303 -0.00496
O9 0.00034 -0.00048 0.00188
O10 0.00047 0.00003 0.00100
O11 -0.00189 0.03025 0.00570
O12 -0.00544 0.00655 0.00140
O13 -0.00692 0.03945 0.05339
O14 0.00253 0.00012 -0.00257
O15 0.00044 -0.00013 -0.00024
O16 0.00812 0.00492 0.00377
O17 0.00677 -0.01542 0.00233
O18 -0.00555 0.00288 0.00492
O19 -0.00001 -0.00003 -0.00124
O20 0.00055 -0.00054 0.00041
Al1 -0.00123 -0.00847 0.00140
Al2 -0.03174 0.05177 -0.00371
Al3 -0.00235 0.00246 -0.00210
Al4 0.17180 -0.34152 -0.05216
Al5 0.00176 -0.00106 0.00207
Al6 0.03094 0.02139 -0.01552
Ca1 0.00126 0.00443 0.00148
Ca2 -0.00624 0.02726 0.00694
Mn1 -0.00037 0.00015 -0.00087
Mn2 0.00292 -0.00654 -0.00080
Fe1 -0.03589 -0.02117 0.01752
Fe2 -0.00121 0.00164 -0.00090
Fe3 -0.00159 0.00102 0.00058
Fe4 -0.00119 0.00005 -0.00017
Fe5 0.00058 0.00023 -0.00101
Hg1 -0.00302 0.00162 -0.00068

Al4 moved by 0.00738 -0.01306 -0.00001
O1 0.12139 -0.10176 -0.03003
O2 -0.00173 0.00492 -0.00658
O3 0.00052 0.00069 0.00189
O4 -0.00050 0.00014 0.00145
O5 -0.00055 -0.00052 0.00169
O6 0.01345 -0.10924 0.03142
O7 0.00355 0.00474 0.00586
O8 -0.00023 -0.00176 0.00060
O9 0.00022 -0.00027 0.00421
O10 0.00009 0.00099 0.00320
O11 0.00422 -0.02538 -0.00264
O12 0.00416 -0.00383 -0.00204
O13 0.01397 -0.04443 -0.05780
O14 0.00175 -0.00155 0.00063
O15 0.00054 -0.00037 0.00166
O16 -0.00846 -0.00101 -0.00571
O17 -0.00600 0.01283 0.00060
O18 -0.00360 -0.00099 0.00636
O19 0.00016 -0.00056 0.00079
O20 0.00084 0.00008 0.00420
Al1 -0.00327 0.00175 0.00219
Al2 0.02987 -0.05460 0.00150
Al3 0.00121 -0.00596 -0.00639
Al4 -0.18693 0.34030 0.06520
Al5 0.00128 -0.00075 -0.00175
Al6 -0.02662 -0.02241 0.01659
Ca1 0.00112 0.00421 -0.00091
Ca2 0.00669 -0.03083 -0.00966
Mn1 -0.00074 0.00110 -0.00296
Mn2 -0.00262 0.00642 -0.00017
Fe1 0.03399 0.02503 -0.01197
Fe2 -0.00098 0.00080 -0.00325
Fe3 -0.00071 0.00034 -0.00216
Fe4 -0.00084 0.00062 -0.00315
Fe5 0.00029 -0.00017 -0.00315
Hg1 0.00450 0.00143 0.00034

Al4 moved by -0.00005 -0.00280 0.01474
O1 -0.02141 0.01100 0.04799
O2 -0.00038 -0.00067 0.01216
O3 -0.00147 -0.00023 -0.00736
O4 0.00159 -0.00113 -0.00793
O5 -0.00036 -0.00039 -0.00605
O6 -0.00108 -0.07057 0.06281
O7 0.00023 -0.00385 -0.00481
O8 0.00169 -0.00396 -0.01736
O9 0.00034 -0.00063 -0.00749
O10 0.00027 0.00063 -0.00549
O11 0.02044 0.01135 0.04847
O12 0.00524 0.00210 -0.00698
O13 0.00553 0.04821 0.24814
O14 0.00831 0.00304 -0.01105
O15 0.00035 -0.00013 -0.00765
O16 -0.00630 0.00278 -0.00778
O17 0.00045 0.00336 0.00065
O18 -0.01106 0.00546 -0.00581
O19 0.00000 0.00191 -0.00853
O20 0.00067 -0.00012 -0.00523
Al1 -0.00434 -0.01134 0.04656
Al2 0.00860 -0.01150 0.00403
Al3 -0.00050 -0.00232 0.01272
Al4 -0.00046 0.00074 -0.42774
Al5 0.00251 -0.00116 0.01294
Al6 -0.00738 -0.01050 0.00541
Ca1 0.00046 0.00290 0.01147
Ca2 0.00002 0.00945 -0.02828
Mn1 -0.00052 0.00058 0.00560
Mn2 0.00014 0.00132 0.02312
Fe1 -0.00100 0.00582 -0.00173
Fe2 -0.00083 0.00130 0.00795
Fe3 -0.00114 0.00237 0.01094
Fe4 -0.00111 0.00013 0.00824
Fe5 0.00030 -0.00011 0.00828
Hg1 0.00223 0.00417 -0.01016

Al4 moved by 0.00005 0.00280 -0.01474
O1 0.01951 -0.00862 -0.04672
O2 -0.00035 -0.00069 -0.01935
O3 0.00191 0.00147 0.00904
O4 -0.00190 0.00108 0.00863
O5 -0.00036 -0.00031 0.00980
O6 0.00025 0.07144 -0.06487
O7 0.00036 0.00401 0.00280
O8 -0.00086 -0.00085 0.01311
O9 0.00023 -0.00012 0.01362
O10 0.00029 0.00039 0.00973
O11 -0.01837 -0.00674 -0.04498
O12 -0.00667 0.00054 0.00622
O13 0.00119 -0.04506 -0.23283
O14 -0.00394 -0.00439 0.00907
O15 0.00063 -0.00037 0.00920
O16 0.00608 0.00104 0.00574
O17 0.00037 -0.00598 0.00224
O18 0.00183 -0.00353 0.01708
O19 0.00015 -0.00252 0.00813
O20 0.00072 -0.00035 0.00987
Al1 -0.00014 0.00479 -0.04229
Al2 -0.01062 0.00872 -0.00523
Al3 -0.00062 -0.00118 -0.02134
Al4 0.00090 -0.01100 0.41096
Al5 0.00052 -0.00065 -0.01267
Al6 0.01180 0.00941 -0.00379
Ca1 0.00192 0.00572 -0.01097
Ca2 0.00016 -0.01343 0.02504
Mn1 -0.00059 0.00066 -0.00943
Mn2 0.00016 -0.00146 -0.02452
Fe1 -0.00097 -0.00183 0.00793
Fe2 -0.00135 0.00114 -0.01215
Fe3 -0.00116 -0.00099 -0.01256
Fe4 -0.00091 0.00053 -0.01161
Fe5 0.00056 0.00018 -0.01250
Hg1 -0.00067 -0.00108 0.00965

Al5 moved by 0.01500 -0.00002 -0.00001
O1 -0.00035 0.00077 -0.00027
O2 -0.00041 -0.00069 -0.00398
O3 0.14609 0.06953 0.02970
O4 0.12101 -0.06084 -0.04301
O5 0.00715 -0.00028 0.00181
O6 -0.00038 -0.00143 -0.00147
O7 0.00027 0.00007 -0.00144
O8 0.04186 -0.00798 0.05539
O9 -0.00331 -0.00047 0.00316
O10 -0.00161 -0.00465 0.00234
O11 0.00039 0.00187 0.00080
O12 -0.00068 0.00139 -0.00132
O13 0.00336 -0.00308 -0.00522
O14 0.00142 -0.00212 -0.00140
O15 -0.01065 -0.00007 -0.00004
O16 -0.00013 0.00192 -0.00103
O17 0.00034 -0.00132 0.00099
O18 -0.00384 0.00149 0.00820
O19 0.02194 -0.00192 0.00042
O20 -0.00101 0.00529 0.00128
Al1 -0.00722 0.00110 0.00324
Al2 -0.00093 -0.00158 -0.00028
Al3 0.00075 -0.00190 -0.00344
Al4 0.00033 0.00159 0.00315
Al5 -0.40485 0.00013 -0.05265
Al6 0.00212 -0.00052 0.00130
Ca1 0.02938 -0.00198 0.00522
Ca2 0.00043 -0.00290 -0.00053
Mn1 -0.00353 0.00079 -0.00184
Mn2 -0.00012 -0.00004 -0.00009
Fe1 -0.00079 0.00201 0.00353
Fe2 -0.00012 -0.03111 -0.01475
Fe3 0.00573 0.00228 -0.00198
Fe4 0.05582 0.00010 0.00070
Fe5 0.00084 0.03299 0.01341
Hg1 0.00075 0.00152 0.00009

Al5 moved by -0.01500 0.00002 0.00001
O1 -0.00066 0.00095 0.00080
O2 -0.00031 -0.00064 -0.00307
O3 -0.13377 -0.06036 -0.02397
O4 -0.13084 0.06791 0.04895
O5 -0.00787 -0.00044 0.00186
O6 -0.00049 -0.00182 -0.00021
O7 0.00031 -0.00002 -0.00047
O8 -0.04004 0.00340 -0.05901
O9 0.00389 -0.00009 0.00270
O10 0.00217 0.00571 0.00185
O11 0.00079 0.00209 0.00198
O12 -0.00060 0.00129 0.00063
O13 0.00306 -0.00113 0.00144
O14 0.00285 0.00070 -0.00056
O15 0.01162 -0.00046 0.00159
O16 -0.00025 0.00194 -0.00096
O17 0.00048 -0.00130 0.00217
O18 -0.00529 0.00041 0.00311
O19 -0.02183 0.00298 -0.00124
O20 0.00240 -0.00572 0.00332
Al1 0.00275 -0.00779 0.00066
Al2 -0.00119 -0.00138 -0.00141
Al3 -0.00187 -0.00160 -0.00506
Al4 0.00046 0.00111 0.00105
Al5 0.40471 -0.01957 0.04294
Al6 0.00240 -0.00074 -0.00017
Ca1 -0.02714 0.01105 -0.00487
Ca2 -0.00024 -0.00097 -0.00241
Mn1 0.00242 0.00044 -0.00208
Mn2 0.00042 -0.00008 -0.00101
Fe1 -0.00119 0.00224 0.00204
Fe2 -0.00241 0.03350 0.01067
Fe3 -0.00803 -0.00108 0.00027
Fe4 -0.05784 0.00090 -0.00355
Fe5 0.00037 -0.03300 -0.01749
Hg1 0.00081 0.00157 -0.00047

Al5 moved by -0.00738 0.01306 0.00001
O1 -0.00060 0.00098 0.00057
O2 -0.00033 -0.00074 -0.00306
O3 -0.01206 0.01896 0.00057
O4 -0.12334 0.08577 0.04970
O5 -0.00408 -0.00468 0.00161
O6 -0.00045 -0.00184 -0.00045
O7 0.00031 -0.00002 -0.00020
O8 -0.02603 0.02585 -0.05115
O9 0.00166 -0.00225 0.00148
O10 -0.00341 0.00735 0.00201
O11 0.00070 0.00211 0.00177
O12 -0.00060 0.00133 0.00003
O13 0.00274 -0.00166 0.00068
O14 0.00099 -0.00029 -0.00087
O15 0.00634 -0.01008 0.00129
O16 -0.00023 0.00196 -0.00111
O17 0.00045 -0.00136 0.00195
O18 -0.00235 -0.00146 0.00150
O19 -0.01327 0.14168 -0.02671
O20 0.00631 0.00116 0.00310
Al1 0.00292 -0.00748 0.01411
Al2 -0.00119 -0.00131 -0.00127
Al3 -0.00130 -0.00070 -0.00478
Al4 0.00046 0.00110 0.00132
Al5 0.21570 -0.33708 0.02680
Al6 0.00240 -0.00059 0.00004
Ca1 -0.01748 0.02231 -0.00699
Ca2 -0.00048 -0.00111 -0.00182
Mn1 0.00106 -0.00186 -0.00180
Mn2 0.00028 -0.00032 -0.00083
Fe1 -0.00111 0.00207 0.00236
Fe2 -0.02954 0.05042 -0.00431
Fe3 -0.00458 0.00883 0.00021
Fe4 -0.02994 -0.01535 0.01252
Fe5 0.02930 0.01668 -0.01788
Hg1 0.00079 0.00162 -0.00036

Al5 moved by 0.00738 -0.01306 -0.00001
O1 -0.00042 0.00074 -0.00003
O2 -0.00039 -0.00057 -0.00398
O3 0.01101 -0.01858 0.00072
O4 0.11186 -0.08038 -0.04350
O5 0.00333 0.00395 0.00209
O6 -0.00041 -0.00141 -0.00122
O7 0.00027 0.00007 -0.00171
O8 0.02733 -0.03145 0.04803
O9 -0.00126 0.00143 0.00437
O10 0.00399 -0.00632 0.00215
O11 0.00047 0.00185 0.00101
O12 -0.00068 0.00135 -0.00071
O13 0.00368 -0.00256 -0.00444
O14 0.00330 -0.00114 -0.00109
O15 -0.00535 0.00960 0.00027
O16 -0.00014 0.00190 -0.00088
O17 0.00037 -0.00125 0.00121
O18 -0.00682 0.00337 0.00995
O19 0.01248 -0.15621 0.03060
O20 -0.00495 -0.00164 0.00151
Al1 -0.00753 0.00092 -0.01037
Al2 -0.00093 -0.00165 -0.00043
Al3 0.00017 -0.00279 -0.00373
Al4 0.00033 0.00160 0.00286
Al5 -0.19877 0.34552 -0.03755
Al6 0.00213 -0.00068 0.00108
Ca1 0.01941 -0.01375 0.00742
Ca2 0.00068 -0.00276 -0.00115
Mn1 -0.00217 0.00311 -0.00213
Mn2 0.00002 0.00020 -0.00027
Fe1 -0.00086 0.00218 0.00321
Fe2 0.02707 -0.04816 0.00060
Fe3 0.00247 -0.00740 -0.00188
Fe4 0.02779 0.01633 -0.01575
Fe5 -0.02822 -0.01687 0.01381
Hg1 0.00078 0.00147 -0.00002

Al5 moved by -0.00005 -0.00280 0.01474
O1 0.00105 0.00020 -0.00852
O2 -0.00022 -0.00090 -0.01550
O3 0.02462 0.01052 0.04852
O4 -0.04287 0.02286 0.05550
O5 -0.00077 -0.00356 -0.00375
O6 -0.00043 -0.00017 -0.00966
O7 0.00025 0.00066 -0.01014
O8 0.04744 -0.02538 0.25733
O9 -0.00065 0.00076 0.02328
O10 0.00484 0.00217 -0.00376
O11 -0.00105 0.00134 -0.00735
O12 -0.00122 0.00168 -0.00966
O13 0.00369 -0.00366 -0.01691
O14 0.00027 -0.00792 -0.00360
O15 0.00120 0.00141 -0.00030
O16 0.00039 0.00221 -0.01023
O17 0.00038 -0.00185 -0.00911
O18 -0.00060 -0.00529 0.00597
O19 0.00218 -0.07830 0.05587
O20 -0.00412 0.00117 -0.00416
Al1 -0.00345 0.02035 0.03769
Al2 -0.00085 -0.00205 0.01066
Al3 -0.00020 -0.00251 0.01287
Al4 0.00045 0.00356 0.01538
Al5 -0.04208 0.08171 -0.43817
Al6 0.00206 -0.00118 0.01212
Ca1 0.01363 -0.00557 -0.02653
Ca2 0.00021 -0.00460 0.01133
Mn1 -0.00069 0.00111 0.01826
Mn2 0.00018 0.00033 0.00736
Fe1 -0.00093 0.00284 0.01681
Fe2 0.00728 -0.00266 0.00464
Fe3 0.00108 -0.00390 -0.02215
Fe4 -0.00392 0.00062 -0.00065
Fe5 -0.00774 -0.00731 0.00097
Hg1 0.00062 0.00132 0.00567

Al5 moved by 0.00005 0.00280 -0.01474
O1 -0.00207 0.00151 0.00903
O2 -0.00050 -0.00042 0.00842
O3 -0.02519 -0.00976 -0.04775
O4 0.04238 -0.02268 -0.05577
O5 0.00006 0.00277 0.00754
O6 -0.00043 -0.00308 0.00797
O7 0.00032 -0.00061 0.00820
O8 -0.05365 0.02252 -0.28590
O9 0.00121 -0.00152 -0.01718
O10 -0.00415 -0.00108 0.00799
O11 0.00222 0.00262 0.01011
O12 -0.00006 0.00101 0.00895
O13 0.00275 -0.00055 0.01314
O14 0.00404 0.00655 0.00162
O15 -0.00023 -0.00190 0.00187
O16 -0.00077 0.00165 0.00823
O17 0.00044 -0.00076 0.01220
O18 -0.00863 0.00729 0.00529
O19 -0.00204 0.07491 -0.05677
O20 0.00537 -0.00155 0.00879
Al1 -0.00119 -0.02730 -0.03444
Al2 -0.00128 -0.00091 -0.01232
Al3 -0.00092 -0.00102 -0.02130
Al4 0.00035 -0.00086 -0.01116
Al5 0.05355 -0.08226 0.46561
Al6 0.00247 -0.00009 -0.01096
Ca1 -0.01130 0.01425 0.02738
Ca2 -0.00003 0.00076 -0.01428
Mn1 -0.00043 0.00017 -0.02188
Mn2 0.00012 -0.00044 -0.00847
Fe1 -0.00105 0.00142 -0.01120
Fe2 -0.00951 0.00483 -0.00915
Fe3 -0.00335 0.00535 0.02080
Fe4 0.00192 0.00027 -0.00306
Fe5 0.00864 0.00714 -0.00549
Hg1 0.00094 0.00176 -0.00604

Al6 moved by 0.01500 -0.00002 -0.00001
O1 -0.00849 0.00048 0.00018
O2 0.05144 -0.00354 0.01598
O3 0.00053 0.00066 0.00085
O4 -0.00055 0.00007 0.00036
O5 -0.00023 0.00200 -0.00105
O6 0.02844 0.00144 -0.00869
O7 0.02354 0.00269 -0.00311
O8 -0.00026 -0.00204 -0.00100
O9 0.00035 -0.00010 0.00300
O10 -0.00352 0.00140 0.00470
O11 0.02516 0.00171 -0.00010
O12 0.02390 0.00409 -0.00353
O13 0.00388 -0.00709 0.01013
O14 0.00226 -0.00073 0.00118
O15 0.00072 -0.00117 0.00335
O16 -0.00972 0.00668 -0.00327
O17 0.03633 0.00202 0.00969
O18 -0.00378 0.00118 0.00759
O19 0.00009 -0.00045 0.00010
O20 0.00446 0.00020 0.00451
Al1 -0.00189 -0.00222 -0.00181
Al2 0.11608 -0.00694 0.00666
Al3 0.00395 -0.02381 -0.02810
Al4 0.00268 0.03577 -0.00106
Al5 0.00138 -0.00083 -0.00004
Al6 -0.30659 0.04222 0.00315
Ca1 0.00139 0.00508 0.00057
Ca2 0.00126 -0.00875 -0.01833
Mn1 0.00063 -0.00011 0.01484
Mn2 0.00149 0.02144 0.00172
Fe1 0.00786 -0.07109 -0.01691
Fe2 0.00069 0.00114 -0.00193
Fe3 -0.00114 -0.00042 -0.00139
Fe4 -0.00108 -0.00051 -0.00308
Fe5 -0.00141 -0.00008 -0.00192
Hg1 0.00015 -0.00038 0.00683

Al6 moved by -0.01500 0.00002 0.00001
O1 0.00746 0.00108 0.00029
O2 -0.04751 -0.00032 -0.01996
O3 -0.00009 0.00057 0.00079
O4 0.00024 -0.00014 0.00029
O5 -0.00046 -0.00272 0.00475
O6 -0.03324 -0.00687 0.00936
O7 -0.01982 -0.00136 -0.00106
O8 0.00111 -0.00276 -0.00340
O9 0.00022 -0.00065 0.00311
O10 0.00409 -0.00038 -0.00049
O11 -0.02397 0.00176 0.00253
O12 -0.02520 -0.00096 0.00320
O13 0.00259 0.00293 -0.01389
O14 0.00204 -0.00066 -0.00314
O15 0.00025 0.00067 -0.00191
O16 0.00939 -0.00266 0.00132
O17 -0.03981 -0.00230 -0.00918
O18 -0.00540 0.00072 0.00370
O19 0.00006 -0.00013 -0.00055
O20 -0.00307 -0.00063 0.00011
Al1 -0.00257 -0.00456 0.00552
Al2 -0.11803 0.00391 -0.00833
Al3 -0.00526 0.02021 0.01941
Al4 -0.00217 -0.03306 0.00535
Al5 0.00167 -0.00098 0.00037
Al6 0.31146 -0.04219 -0.00251
Ca1 0.00098 0.00356 -0.00001
Ca2 -0.00099 0.00491 0.01545
Mn1 -0.00176 0.00138 -0.01872
Mn2 -0.00106 -0.02156 -0.00282
Fe1 -0.00980 0.07535 0.02253
Fe2 -0.00288 0.00130 -0.00222
Fe3 -0.00116 0.00180 -0.00020
Fe4 -0.00095 0.00118 -0.00025
Fe5 0.00227 0.00015 -0.00225
Hg1 0.00143 0.00345 -0.00718

Al6 moved by -0.00738 0.01306 0.00001
O1 0.00254 -0.00311 -0.00174
O2 -0.03307 0.02301 -0.02188
O3 0.00018 0.00064 0.00094
O4 0.00001 -0.00026 0.00060
O5 0.00211 -0.00335 -0.00055
O6 -0.01375 0.02261 -0.00146
O7 -0.00953 0.02343 0.00029
O8 0.00097 -0.00265 -0.00258
O9 0.00035 -0.00039 0.00350
O10 0.00223 0.00193 0.00499
O11 -0.00556 0.02560 0.01114
O12 -0.00761 0.02244 0.00727
O13 -0.00040 -0.00583 -0.00771
O14 0.00277 -0.00108 -0.00320
O15 -0.00037 -0.00058 -0.00157
O16 0.00789 -0.00006 -0.00244
O17 -0.02570 0.02180 -0.01217
O18 -0.00546 0.00035 0.00471
O19 0.00000 -0.00003 -0.00006
O20 -0.00085 0.00326 0.00069
Al1 -0.00187 -0.00362 0.00506
Al2 -0.05428 -0.02596 0.01815
Al3 -0.02002 -0.00942 0.01754
Al4 0.02605 0.02164 0.00204
Al5 0.00169 -0.00084 -0.00020
Al6 0.19025 -0.25084 0.00414
Ca1 0.00119 0.00361 -0.00025
Ca2 -0.00572 -0.00694 0.00753
Mn1 -0.00167 0.00191 -0.01917
Mn2 0.01652 0.01204 -0.00154
Fe1 -0.06534 0.12387 0.00204
Fe2 -0.00176 0.00060 -0.00102
Fe3 -0.00146 0.00169 -0.00074
Fe4 -0.00185 0.00193 -0.00227
Fe5 0.00121 -0.00162 -0.00252
Hg1 0.00039 0.00424 -0.00753

Al6 moved by 0.00738 -0.01306 -0.00001
O1 -0.00351 0.00482 0.00225
O2 0.03669 -0.02658 0.01774
O3 0.00026 0.00058 0.00071
O4 -0.00031 0.00020 0.00006
O5 -0.00281 0.00264 0.00426
O6 0.01335 -0.02557 -0.00058
O7 0.00980 -0.02360 -0.00191
O8 -0.00012 -0.00215 -0.00181
O9 0.00021 -0.00036 0.00261
O10 -0.00165 -0.00092 -0.00080
O11 0.00673 -0.01824 -0.00602
O12 0.00667 -0.02313 -0.01059
O13 0.00684 0.00159 0.00401
O14 0.00153 -0.00031 0.00124
O15 0.00135 0.00009 0.00301
O16 -0.00831 0.00389 0.00045
O17 0.02239 -0.02213 0.01267
O18 -0.00371 0.00156 0.00659
O19 0.00015 -0.00055 -0.00038
O20 0.00222 -0.00375 0.00394
Al1 -0.00259 -0.00316 -0.00134
Al2 0.05217 0.02299 -0.01983
Al3 0.01890 0.00614 -0.02621
Al4 -0.02540 -0.01869 0.00224
Al5 0.00136 -0.00097 0.00052
Al6 -0.18658 0.24945 -0.00301
Ca1 0.00119 0.00503 0.00080
Ca2 0.00594 0.00299 -0.01048
Mn1 0.00052 -0.00067 0.01529
Mn2 -0.01614 -0.01225 0.00045
Fe1 0.06349 -0.11972 0.00368
Fe2 -0.00043 0.00185 -0.00315
Fe3 -0.00084 -0.00032 -0.00085
Fe4 -0.00017 -0.00126 -0.00105
Fe5 -0.00034 0.00169 -0.00165
Hg1 0.00120 -0.00118 0.00718

Al6 moved by -0.00005 -0.00280 0.01474
O1 -0.00596 0.00170 0.02210
O2 0.02432 -0.01040 0.05350
O3 -0.00100 0.00005 -0.00708
O4 0.00118 -0.00082 -0.00735
O5 0.00086 0.00068 -0.00321
O6 -0.00983 -0.01683 0.04535
O7 0.00090 -0.00872 0.03771
O8 -0.00023 -0.00329 -0.01238
O9 0.00058 -0.00056 -0.00744
O10 0.00083 -0.00191 -0.00487
O11 0.00693 0.00372 0.04828
O12 0.00179 -0.00247 0.04674
O13 0.00187 0.00199 -0.01150
O14 0.00248 -0.00110 -0.00989
O15 -0.00003 0.00049 -0.00491
O16 0.00299 -0.00280 0.02315
O17 0.01502 -0.00942 0.05692
O18 -0.00497 0.00181 -0.00242
O19 -0.00008 0.00117 -0.00831
O20 0.00107 -0.00178 -0.00850
Al1 -0.00193 -0.00461 0.01266
Al2 -0.00952 0.02989 -0.07178
Al3 -0.02275 0.01972 0.02536
Al4 0.00781 -0.01738 0.00503
Al5 0.00223 -0.00111 0.01177
Al6 -0.00236 0.05445 -0.25616
Ca1 0.00114 0.00390 0.01274
Ca2 -0.01011 0.00489 0.02329
Mn1 0.00538 -0.00318 0.01728
Mn2 0.00573 -0.01185 0.00200
Fe1 -0.01175 -0.02892 -0.07123
Fe2 -0.00060 0.00329 0.00801
Fe3 -0.00153 0.00076 0.01112
Fe4 -0.00223 -0.00138 0.00907
Fe5 0.00015 0.00055 0.00715
Hg1 0.00167 -0.00054 0.00783

Al6 moved by 0.00005 0.00280 -0.01474
O1 0.00491 -0.00003 -0.02154
O2 -0.02238 0.00767 -0.05906
O3 0.00143 0.00116 0.00873
O4 -0.00148 0.00076 0.00801
O5 -0.00158 -0.00140 0.00688
O6 0.00702 0.01239 -0.04580
O7 0.00192 0.00982 -0.04168
O8 0.00108 -0.00151 0.00798
O9 -0.00002 -0.00018 0.01354
O10 -0.00027 0.00294 0.00903
O11 -0.00573 0.00110 -0.04475
O12 -0.00296 0.00405 -0.04852
O13 0.00457 -0.00614 0.00783
O14 0.00182 -0.00029 0.00791
O15 0.00101 -0.00099 0.00633
O16 -0.00333 0.00674 -0.02517
O17 -0.01638 0.00800 -0.05511
O18 -0.00421 0.00008 0.01371
O19 0.00023 -0.00175 0.00786
O20 0.00030 0.00135 0.01320
Al1 -0.00253 -0.00216 -0.00894
Al2 0.00739 -0.03284 0.07015
Al3 0.02210 -0.02358 -0.03414
Al4 -0.00721 0.01997 -0.00097
Al5 0.00081 -0.00070 -0.01145
Al6 0.00599 -0.05494 0.25831
Ca1 0.00124 0.00474 -0.01218
Ca2 0.01002 -0.00864 -0.02593
Mn1 -0.00673 0.00454 -0.02128
Mn2 -0.00531 0.01181 -0.00298
Fe1 0.00978 0.03314 0.07682
Fe2 -0.00160 -0.00089 -0.01218
Fe3 -0.00078 0.00062 -0.01271
Fe4 0.00024 0.00208 -0.01242
Fe5 0.00072 -0.00049 -0.01132
Hg1 -0.00005 0.00359 -0.00816

Ca1 moved by 0.01500 -0.00002 -0.00001
O1 -0.00067 0.00101 0.00078
O2 -0.00103 -0.00048 -0.00390
O3 0.00724 0.00101 0.00059
O4 0.01520 -0.00490 0.00684
O5 -0.00195 -0.00032 0.00179
O6 -0.00039 -0.00182 -0.00049
O7 0.00034 0.00006 -0.00095
O8 -0.00503 0.00292 -0.00072
O9 -0.00214 -0.00150 0.00175
O10 0.00047 0.00163 0.00172
O11 0.00074 0.00199 0.00112
O12 -0.00069 0.00131 -0.00025
O13 0.00666 -0.00157 0.00110
O14 0.00500 0.00203 -0.00153
O15 0.00319 -0.00040 0.00078
O16 -0.00018 0.00194 -0.00102
O17 0.00035 -0.00135 0.00168
O18 0.00912 0.01481 -0.00389
O19 0.00585 0.00255 -0.00080
O20 0.00117 -0.00141 0.00273
Al1 -0.01453 -0.01525 -0.00121
Al2 -0.00122 -0.00160 -0.00096
Al3 -0.00073 -0.00168 -0.00430
Al4 -0.00031 0.00103 0.00128
Al5 0.02984 -0.00636 0.01225
Al6 0.00247 -0.00052 0.00054
Ca1 -0.07534 -0.00566 -0.00424
Ca2 0.00466 -0.00065 -0.00299
Mn1 -0.00009 0.00055 -0.00199
Mn2 0.00020 -0.00007 -0.00059
Fe1 -0.00074 0.00229 0.00286
Fe2 -0.00157 0.00940 0.00726
Fe3 0.02583 0.00463 -0.00259
Fe4 -0.01388 0.00190 -0.00437
Fe5 0.00310 -0.00823 -0.01167
Hg1 -0.00087 0.00273 0.00345

Ca1 moved by -0.01500 0.00002 0.00001
O1 -0.00035 0.00071 -0.00026
O2 0.00031 -0.00083 -0.00320
O3 -0.00751 -0.00005 0.00172
O4 -0.01503 0.00455 -0.00547
O5 0.00124 -0.00038 0.00192
O6 -0.00047 -0.00143 -0.00118
O7 0.00024 0.00001 -0.00098
O8 0.00698 -0.00806 -0.00377
O9 0.00269 0.00069 0.00424
O10 0.00007 -0.00061 0.00247
O11 0.00044 0.00197 0.00165
O12 -0.00060 0.00137 -0.00046
O13 -0.00029 -0.00260 -0.00476
O14 -0.00126 -0.00298 -0.00083
O15 -0.00222 -0.00012 0.00064
O16 -0.00018 0.00192 -0.00098
O17 0.00047 -0.00127 0.00146
O18 -0.01783 -0.01207 0.01457
O19 -0.00575 -0.00303 0.00041
O20 0.00023 0.00095 0.00187
Al1 0.01027 0.00807 0.00493
Al2 -0.00092 -0.00136 -0.00071
Al3 -0.00039 -0.00181 -0.00418
Al4 0.00110 0.00167 0.00290
Al5 -0.02670 0.00413 -0.01139
Al6 0.00206 -0.00075 0.00061
Ca1 0.07669 0.01396 0.00401
Ca2 -0.00450 -0.00315 -0.00003
Mn1 -0.00103 0.00070 -0.00188
Mn2 0.00010 -0.00004 -0.00048
Fe1 -0.00124 0.00197 0.00274
Fe2 -0.00072 -0.00698 -0.01145
Fe3 -0.02817 -0.00272 0.00096
Fe4 0.01194 -0.00115 0.00097
Fe5 -0.00215 0.00836 0.00759
Hg1 0.00249 0.00038 -0.00364

Ca1 moved by -0.00738 0.01306 0.00001
O1 -0.00047 0.00055 0.00091
O2 0.00010 -0.00032 -0.00562
O3 -0.00338 0.00553 0.00365
O4 -0.00990 0.00858 -0.00198
O5 0.00060 0.00033 0.00264
O6 -0.00048 -0.00132 0.00003
O7 0.00027 0.00021 -0.00091
O8 0.00794 -0.00988 -0.00594
O9 0.00004 -0.00394 0.00457
O10 0.00115 -0.00087 0.00228
O11 0.00057 0.00177 0.00235
O12 -0.00075 0.00126 -0.00015
O13 0.00172 -0.00497 -0.00260
O14 0.00546 0.00247 -0.00167
O15 -0.00107 0.00183 0.00090
O16 -0.00004 0.00183 -0.00073
O17 0.00043 -0.00135 0.00200
O18 -0.00737 0.01332 -0.00366
O19 -0.00163 -0.00204 -0.00820
O20 -0.00056 -0.00033 0.00214
Al1 -0.00257 0.03841 -0.01229
Al2 -0.00166 -0.00179 -0.00124
Al3 -0.00046 -0.00194 -0.00467
Al4 0.00072 0.00161 0.00126
Al5 -0.01780 0.01655 -0.01140
Al6 0.00283 -0.00103 0.00016
Ca1 0.02958 -0.07894 0.03350
Ca2 -0.00175 -0.00486 -0.00483
Mn1 -0.00084 0.00107 -0.00224
Mn2 0.00012 -0.00002 -0.00088
Fe1 -0.00109 0.00311 0.00246
Fe2 0.00642 -0.00872 0.00011
Fe3 -0.00710 0.01904 0.00732
Fe4 0.00666 0.00391 -0.01273
Fe5 -0.00803 -0.00115 0.00746
Hg1 0.00237 0.00207 0.00804

Ca1 moved by 0.00738 -0.01306 -0.00001
O1 -0.00055 0.00117 -0.00039
O2 -0.00083 -0.00098 -0.00151
O3 0.00375 -0.00437 -0.00192
O4 0.00998 -0.00880 0.00308
O5 -0.00133 -0.00102 0.00106
O6 -0.00039 -0.00194 -0.00170
O7 0.00031 -0.00015 -0.00103
O8 -0.00633 0.00445 0.00147
O9 0.00058 0.00323 0.00138
O10 -0.00059 0.00189 0.00191
O11 0.00062 0.00219 0.00042
O12 -0.00054 0.00141 -0.00057
O13 0.00466 0.00076 -0.00105
O14 -0.00190 -0.00308 -0.00087
O15 0.00206 -0.00231 0.00052
O16 -0.00032 0.00203 -0.00128
O17 0.00039 -0.00127 0.00113
O18 -0.00149 -0.01121 0.01473
O19 0.00165 0.00195 0.00801
O20 0.00195 -0.00016 0.00245
Al1 -0.00161 -0.04470 0.01531
Al2 -0.00048 -0.00118 -0.00042
Al3 -0.00067 -0.00155 -0.00379
Al4 0.00007 0.00109 0.00292
Al5 0.02131 -0.01826 0.01218
Al6 0.00171 -0.00024 0.00099
Ca1 -0.02796 0.08667 -0.03238
Ca2 0.00188 0.00104 0.00181
Mn1 -0.00028 0.00017 -0.00162
Mn2 0.00018 -0.00009 -0.00018
Fe1 -0.00089 0.00117 0.00316
Fe2 -0.00864 0.01107 -0.00430
Fe3 0.00437 -0.01800 -0.00894
Fe4 -0.00876 -0.00309 0.00939
Fe5 0.00891 0.00109 -0.01154
Hg1 -0.00081 0.00102 -0.00839

Ca1 moved by -0.00005 -0.00280 0.01474
O1 0.00043 0.00011 -0.00917
O2 -0.00016 0.00004 -0.01798
O3 -0.00280 -0.00215 0.01415
O4 0.01297 -0.00718 0.02649
O5 -0.00093 -0.00131 -0.00617
O6 -0.00044 -0.00074 -0.00924
O7 0.00030 0.00130 -0.01098
O8 -0.00032 0.00146 0.02797
O9 -0.00019 0.00202 0.01352
O10 0.00035 0.00180 -0.00585
O11 -0.00045 0.00127 -0.00790
O12 -0.00182 0.00140 -0.01050
O13 0.00219 -0.00184 -0.00528
O14 -0.00534 -0.00020 0.01392
O15 0.00126 -0.00144 -0.00718
O16 0.00101 0.00199 -0.01117
O17 0.00039 -0.00208 -0.00906
O18 -0.00807 -0.01325 0.03380
O19 0.00112 -0.00632 0.00800
O20 0.00079 0.00034 -0.00558
Al1 0.00217 -0.03349 0.00258
Al2 -0.00122 -0.00179 0.01166
Al3 -0.00059 -0.00199 0.01249
Al4 0.00055 0.00276 0.01387
Al5 0.00762 -0.00945 -0.02669
Al6 0.00242 -0.00100 0.01307
Ca1 -0.00134 0.05772 -0.14966
Ca2 -0.00093 -0.00047 0.00898
Mn1 -0.00038 0.00022 0.00905
Mn2 0.00021 0.00022 0.00953
Fe1 -0.00100 0.00296 0.01898
Fe2 0.00759 0.01443 0.01765
Fe3 -0.00498 -0.00445 -0.03570
Fe4 -0.00565 -0.01745 0.02724
Fe5 -0.00757 0.00793 0.01119
Hg1 0.00286 0.00865 0.03402

Ca1 moved by 0.00005 0.00280 -0.01474
O1 -0.00144 0.00162 0.00968
O2 -0.00056 -0.00134 0.01077
O3 0.00250 0.00311 -0.01159
O4 -0.01189 0.00651 -0.02373
O5 0.00020 0.00060 0.00988
O6 -0.00043 -0.00251 0.00754
O7 0.00028 -0.00122 0.00901
O8 0.00125 -0.00633 -0.03235
O9 0.00076 -0.00271 -0.00734
O10 0.00021 -0.00075 0.01004
O11 0.00162 0.00270 0.01065
O12 0.00052 0.00127 0.00976
O13 0.00423 -0.00236 0.00151
O14 0.00925 -0.00076 -0.01649
O15 -0.00026 0.00092 0.00860
O16 -0.00136 0.00187 0.00914
O17 0.00044 -0.00055 0.01216
O18 -0.00028 0.01633 -0.02331
O19 -0.00099 0.00586 -0.00807
O20 0.00060 -0.00080 0.01018
Al1 -0.00672 0.02720 0.00127
Al2 -0.00092 -0.00118 -0.01330
Al3 -0.00054 -0.00151 -0.02093
Al4 0.00024 -0.00005 -0.00965
Al5 -0.00448 0.00754 0.02673
Al6 0.00212 -0.00028 -0.01188
Ca1 0.00270 -0.04977 0.14876
Ca2 0.00115 -0.00338 -0.01194
Mn1 -0.00074 0.00103 -0.01288
Mn2 0.00009 -0.00034 -0.01057
Fe1 -0.00097 0.00133 -0.01334
Fe2 -0.00965 -0.01178 -0.02160
Fe3 0.00268 0.00578 0.03414
Fe4 0.00353 0.01776 -0.03001
Fe5 0.00835 -0.00776 -0.01530
Hg1 -0.00142 -0.00606 -0.03551

Ca2 moved by 0.01500 -0.00002 -0.00001
O1 0.00128 0.00597 -0.00798
O2 -0.00505 -0.00067 -0.00332
O3 0.00000 0.00095 0.00045
O4 -0.00019 -0.00011 0.00023
O5 -0.00031 -0.00035 0.00170
O6 0.00801 -0.00239 -0.00202
O7 -0.00108 0.00001 -0.00109
O8 -0.00087 -0.00410 -0.00212
O9 0.00091 -0.00047 0.00269
O10 0.00025 0.00051 0.00212
O11 0.00211 -0.00325 0.01005
O12 0.00004 0.00163 -0.00157
O13 -0.00377 -0.00276 -0.00109
O14 0.01038 0.00092 -0.00187
O15 0.00050 -0.00028 0.00058
O16 0.00034 0.00160 -0.00015
O17 0.00300 -0.00122 0.00130
O18 -0.00302 0.00233 0.01443
O19 -0.00063 -0.00042 -0.00010
O20 0.00071 -0.00020 0.00195
Al1 0.01463 -0.00089 0.00271
Al2 0.00076 0.00441 0.01144
Al3 -0.00113 -0.00177 -0.00393
Al4 0.01376 0.00160 0.00202
Al5 0.00185 -0.00139 0.00019
Al6 0.00330 -0.00670 -0.01086
Ca1 0.00577 0.00484 -0.00064
Ca2 -0.04034 -0.00318 -0.01092
Mn1 -0.00050 0.00062 -0.00172
Mn2 0.00098 -0.00002 -0.00030
Fe1 -0.01205 0.00203 0.00286
Fe2 -0.00117 0.00120 -0.00203
Fe3 -0.01302 0.00207 0.00089
Fe4 -0.00094 0.00034 -0.00144
Fe5 0.00049 0.00010 -0.00172
Hg1 0.01504 -0.00095 -0.00071

Ca2 moved by -0.01500 0.00002 0.00001
O1 -0.00253 -0.00411 0.00832
O2 0.00434 -0.00058 -0.00362
O3 0.00044 0.00027 0.00118
O4 -0.00011 0.00005 0.00041
O5 -0.00041 -0.00036 0.00199
O6 -0.00889 -0.00090 0.00026
O7 0.00166 0.00003 -0.00083
O8 0.00169 -0.00071 -0.00226
O9 -0.00035 -0.00028 0.00339
O10 0.00031 0.00052 0.00207
O11 -0.00068 0.00736 -0.00745
O12 -0.00129 0.00105 0.00085
O13 0.01015 -0.00160 -0.00259
O14 -0.00557 -0.00207 0.00055
O15 0.00048 -0.00022 0.00083
O16 -0.00075 0.00225 -0.00186
O17 -0.00218 -0.00134 0.00181
O18 -0.00639 -0.00030 -0.00294
O19 0.00078 -0.00017 -0.00034
O20 0.00067 -0.00026 0.00264
Al1 -0.01907 -0.00570 0.00115
Al2 -0.00269 -0.00740 -0.01316
Al3 0.00001 -0.00173 -0.00452
Al4 -0.01297 0.00146 0.00203
Al5 0.00118 -0.00042 0.00014
Al6 0.00104 0.00540 0.01197
Ca1 -0.00339 0.00382 0.00127
Ca2 0.04028 -0.00123 0.00746
Mn1 -0.00062 0.00062 -0.00211
Mn2 -0.00068 -0.00008 -0.00073
Fe1 0.01007 0.00210 0.00272
Fe2 -0.00102 0.00124 -0.00211
Fe3 0.01071 -0.00077 -0.00257
Fe4 -0.00109 0.00033 -0.00186
Fe5 0.00038 -0.00003 -0.00243
Hg1 -0.01347 0.00374 0.00037

Ca2 moved by -0.00738 0.01306 0.00001
O1 0.00189 -0.00170 0.00696
O2 0.00194 -0.00002 -0.00383
O3 0.00084 0.00068 0.00113
O4 -0.00069 0.00048 0.00093
O5 -0.00035 -0.00032 0.00145
O6 -0.00471 0.00907 -0.00179
O7 0.00097 0.00116 0.00027
O8 -0.00029 -0.00407 0.00498
O9 -0.00008 -0.00036 0.00201
O10 0.00023 0.00053 0.00194
O11 -0.00414 0.00373 0.00063
O12 0.00031 0.00015 -0.00109
O13 0.00648 0.00322 -0.00061
O14 -0.00167 -0.00083 -0.00151
O15 0.00044 -0.00022 0.00065
O16 -0.00177 0.00101 -0.00276
O17 -0.00088 0.00198 0.00062
O18 -0.00250 -0.00125 -0.00111
O19 0.00063 -0.00089 -0.00035
O20 0.00075 -0.00020 0.00235
Al1 -0.00965 0.01494 -0.00849
Al2 0.00408 -0.01282 -0.00236
Al3 -0.00029 -0.00253 -0.00396
Al4 -0.00641 0.03013 0.01749
Al5 0.00052 -0.00032 -0.00215
Al6 -0.00428 -0.00593 0.01060
Ca1 0.00002 0.00176 0.00162
Ca2 0.01917 -0.06052 -0.01815
Mn1 -0.00058 0.00072 -0.00169
Mn2 -0.00025 0.00107 -0.00019
Fe1 0.00448 0.00904 -0.00454
Fe2 -0.00124 0.00087 -0.00172
Fe3 0.00528 -0.00019 0.00709
Fe4 -0.00096 0.00074 -0.00154
Fe5 0.00058 -0.00026 -0.00181
Hg1 -0.00782 0.01117 -0.00105

Ca2 moved by 0.00738 -0.01306 -0.00001
O1 -0.00321 0.00376 -0.00667
O2 -0.00269 -0.00129 -0.00316
O3 -0.00040 0.00054 0.00050
O4 0.00039 -0.00055 -0.00029
O5 -0.00037 -0.00039 0.00225
O6 0.00384 -0.01268 -0.00024
O7 -0.00038 -0.00111 -0.00220
O8 0.00117 -0.00071 -0.00948
O9 0.00064 -0.00039 0.00410
O10 0.00033 0.00050 0.00225
O11 0.00540 0.00040 0.00204
O12 -0.00158 0.00253 0.00038
O13 -0.00007 -0.00958 -0.00305
O14 0.00608 -0.00044 -0.00034
O15 0.00054 -0.00028 0.00077
O16 0.00138 0.00286 0.00075
O17 0.00167 -0.00459 0.00251
O18 -0.00691 0.00332 0.01255
O19 -0.00048 0.00031 -0.00009
O20 0.00063 -0.00027 0.00226
Al1 0.00498 -0.02202 0.01252
Al2 -0.00611 0.00984 0.00074
Al3 -0.00083 -0.00096 -0.00451
Al4 0.00693 -0.02773 -0.01380
Al5 0.00253 -0.00149 0.00250
Al6 0.00873 0.00476 -0.00941
Ca1 0.00234 0.00693 -0.00102
Ca2 -0.01860 0.05889 0.01575
Mn1 -0.00054 0.00052 -0.00215
Mn2 0.00055 -0.00118 -0.00086
Fe1 -0.00636 -0.00485 0.01007
Fe2 -0.00095 0.00158 -0.00243
Fe3 -0.00749 0.00143 -0.00877
Fe4 -0.00107 -0.00008 -0.00177
Fe5 0.00028 0.00033 -0.00235
Hg1 0.00966 -0.00792 0.00067

Ca2 moved by -0.00005 -0.00280 0.01474
O1 -0.00526 0.00870 0.00316
O2 -0.00044 -0.00402 0.00596
O3 -0.00155 -0.00005 -0.00703
O4 0.00161 -0.00112 -0.00739
O5 -0.00034 0.00018 -0.00607
O6 -0.00046 -0.00173 0.01494
O7 0.00025 -0.00091 -0.00809
O8 0.00248 0.00029 -0.01238
O9 0.00038 -0.00120 -0.00780
O10 -0.00022 0.00034 -0.00568
O11 0.00612 0.01023 0.00366
O12 0.00056 0.00199 -0.00940
O13 0.00307 -0.00732 0.02818
O14 0.00215 -0.00094 0.00809
O15 0.00039 -0.00015 -0.00633
O16 -0.00139 0.00258 -0.01003
O17 0.00045 0.00027 -0.01021
O18 0.00016 -0.00448 0.00444
O19 -0.00015 0.00215 -0.00874
O20 0.00117 -0.00040 -0.00546
Al1 -0.00151 -0.00067 -0.00718
Al2 0.01429 0.00133 0.02348
Al3 -0.00058 -0.00238 0.01099
Al4 0.00088 0.00483 -0.02588
Al5 0.00264 -0.00083 0.01351
Al6 -0.01292 0.00192 0.02422
Ca1 -0.00053 0.00026 0.00967
Ca2 -0.00889 -0.01325 -0.08582
Mn1 -0.00050 0.00041 0.00812
Mn2 0.00020 0.00080 0.00996
Fe1 -0.00129 -0.01119 0.01806
Fe2 -0.00049 0.00138 0.00788
Fe3 -0.00108 0.01303 0.02806
Fe4 -0.00106 -0.00015 0.00807
Fe5 -0.00004 0.00003 0.00830
Hg1 0.00193 0.00004 -0.01524

Ca2 moved by 0.00005 0.00280 -0.01474
O1 0.00404 -0.00682 -0.00322
O2 -0.00029 0.00271 -0.01310
O3 0.00198 0.00128 0.00868
O4 -0.00190 0.00105 0.00805
O5 -0.00038 -0.00090 0.00980
O6 -0.00040 -0.00227 -0.01809
O7 0.00033 0.00097 0.00617
O8 -0.00159 -0.00493 0.00793
O9 0.00019 0.00043 0.01391
O10 0.00079 0.00069 0.00990
O11 -0.00479 -0.00615 -0.00142
O12 -0.00185 0.00070 0.00870
O13 0.00333 0.00286 -0.03201
O14 0.00272 -0.00019 -0.00916
O15 0.00059 -0.00035 0.00779
O16 0.00103 0.00128 0.00803
O17 0.00037 -0.00291 0.01338
O18 -0.00948 0.00647 0.00737
O19 0.00029 -0.00272 0.00831
O20 0.00021 -0.00006 0.01009
Al1 -0.00293 -0.00622 0.01065
Al2 -0.01665 -0.00438 -0.02546
Al3 -0.00054 -0.00111 -0.01950
Al4 -0.00010 -0.00207 0.03047
Al5 0.00042 -0.00099 -0.01316
Al6 0.01768 -0.00327 -0.02337
Ca1 0.00288 0.00840 -0.00914
Ca2 0.00868 0.00943 0.08451
Mn1 -0.00062 0.00083 -0.01200
Mn2 0.00010 -0.00092 -0.01105
Fe1 -0.00069 0.01562 -0.01258
Fe2 -0.00170 0.00107 -0.01206
Fe3 -0.00122 -0.01137 -0.02934
Fe4 -0.00097 0.00082 -0.01141
Fe5 0.00091 0.00004 -0.01249
Hg1 -0.00038 0.00299 0.01484

Mn1 moved by 0.01500 -0.00002 -0.00001
O1 -0.00027 0.00052 -0.00050
O2 -0.00038 -0.00069 -0.00357
O3 -0.00144 -0.00223 0.00213
O4 -0.00188 0.00391 -0.00160
O5 -0.00421 0.00104 0.00127
O6 -0.00052 -0.00160 -0.00091
O7 -0.01001 -0.00001 -0.00097
O8 0.00057 -0.00252 -0.00235
O9 -0.00370 -0.00038 0.00305
O10 0.06159 0.04017 0.02628
O11 0.00078 0.00232 0.00205
O12 -0.00215 0.00640 -0.00329
O13 0.00327 -0.00209 -0.00192
O14 0.00212 -0.00069 -0.00093
O15 -0.00229 -0.00073 0.00073
O16 -0.00189 -0.00300 0.00173
O17 0.00411 -0.00134 0.00173
O18 -0.00459 0.00094 0.00552
O19 0.00385 -0.00017 0.00000
O20 0.06751 -0.04269 -0.02432
Al1 -0.00218 -0.00339 0.00190
Al2 -0.00021 -0.00092 -0.00676
Al3 0.03114 -0.00138 -0.00396
Al4 0.00001 0.00135 0.00215
Al5 -0.00145 -0.00072 0.00007
Al6 0.00334 -0.00122 0.00666
Ca1 0.00166 0.00427 0.00045
Ca2 0.00015 -0.00192 -0.00141
Mn1 -0.18428 0.00231 0.00181
Mn2 0.01080 -0.00028 -0.00069
Fe1 -0.00109 0.00220 0.00296
Fe2 -0.00064 -0.01714 -0.00887
Fe3 -0.00140 0.00071 -0.00074
Fe4 0.03181 0.00043 -0.00164
Fe5 0.00109 0.01703 0.00415
Hg1 0.00079 0.00154 -0.00017

Mn1 moved by -0.01500 0.00002 0.00001
O1 -0.00079 0.00121 0.00102
O2 -0.00034 -0.00058 -0.00355
O3 0.00189 0.00344 -0.00050
O4 0.00154 -0.00400 0.00225
O5 0.00344 -0.00240 0.00280
O6 -0.00034 -0.00170 -0.00075
O7 0.01059 0.00010 -0.00119
O8 0.00028 -0.00228 -0.00205
O9 0.00426 -0.00035 0.00303
O10 -0.06550 -0.04262 -0.02461
O11 0.00043 0.00165 0.00071
O12 0.00086 -0.00367 0.00254
O13 0.00314 -0.00210 -0.00181
O14 0.00218 -0.00070 -0.00105
O15 0.00327 0.00017 0.00084
O16 0.00153 0.00692 -0.00378
O17 -0.00330 -0.00111 0.00047
O18 -0.00459 0.00096 0.00577
O19 -0.00371 -0.00042 -0.00041
O20 -0.06149 0.03876 0.02637
Al1 -0.00229 -0.00339 0.00183
Al2 -0.00169 -0.00204 0.00516
Al3 -0.03228 -0.00279 -0.00450
Al4 0.00078 0.00137 0.00209
Al5 0.00450 -0.00107 0.00032
Al6 0.00096 -0.00006 -0.00543
Ca1 0.00072 0.00437 0.00011
Ca2 0.00003 -0.00193 -0.00152
Mn1 0.18309 0.00698 0.00032
Mn2 -0.01051 0.00050 -0.00024
Fe1 -0.00089 0.00188 0.00255
Fe2 -0.00136 0.01958 0.00469
Fe3 -0.00091 0.00067 -0.00084
Fe4 -0.03385 0.00007 -0.00205
Fe5 -0.00040 -0.01697 -0.00836
Hg1 0.00077 0.00155 -0.00020

Mn1 moved by -0.00738 0.01306 0.00001
O1 -0.00095 0.00113 0.00124
O2 -0.00039 -0.00061 -0.00336
O3 -0.00142 0.00375 0.00071
O4 0.00420 0.00053 0.00244
O5 0.00372 0.07500 -0.02336
O6 -0.00036 -0.00125 -0.00163
O7 0.00528 0.00101 0.00151
O8 0.00027 -0.00224 -0.00187
O9 0.00222 -0.00401 0.00316
O10 0.00526 -0.00146 0.00339
O11 0.00080 0.00191 0.00167
O12 0.00389 -0.00778 -0.00079
O13 0.00317 -0.00198 -0.00172
O14 0.00216 -0.00070 -0.00092
O15 0.00150 -0.00246 0.00090
O16 -0.00314 -0.00214 -0.00393
O17 -0.00156 -0.00015 -0.00433
O18 -0.00455 0.00094 0.00579
O19 -0.00173 -0.00347 -0.00149
O20 -0.06400 0.03557 0.02640
Al1 -0.00226 -0.00345 0.00171
Al2 -0.00072 -0.00090 -0.00130
Al3 -0.01521 0.02659 -0.00400
Al4 0.00057 0.00087 0.00198
Al5 0.00313 -0.00339 0.00022
Al6 0.00097 0.00067 -0.00561
Ca1 0.00089 0.00476 -0.00008
Ca2 0.00006 -0.00182 -0.00165
Mn1 0.08406 -0.15840 0.00296
Mn2 -0.00555 0.00827 0.00050
Fe1 -0.00077 0.00239 0.00901
Fe2 -0.01703 0.02985 -0.00256
Fe3 -0.00102 0.00052 -0.00104
Fe4 -0.01734 -0.00881 0.00505
Fe5 0.01509 0.00973 -0.00868
Hg1 0.00078 0.00154 -0.00028

Mn1 moved by 0.00738 -0.01306 -0.00001
O1 -0.00010 0.00062 -0.00071
O2 -0.00036 -0.00072 -0.00376
O3 0.00186 -0.00252 0.00096
O4 -0.00449 -0.00055 -0.00179
O5 -0.00370 -0.07016 0.02460
O6 -0.00049 -0.00206 -0.00006
O7 -0.00476 -0.00096 -0.00348
O8 0.00059 -0.00256 -0.00253
O9 -0.00167 0.00325 0.00292
O10 -0.00414 0.00289 0.00118
O11 0.00040 0.00208 0.00112
O12 -0.00521 0.01047 -0.00017
O13 0.00324 -0.00221 -0.00202
O14 0.00215 -0.00070 -0.00105
O15 -0.00047 0.00199 0.00066
O16 0.00273 0.00596 0.00188
O17 0.00225 -0.00238 0.00654
O18 -0.00463 0.00097 0.00549
O19 0.00190 0.00288 0.00104
O20 0.07071 -0.03841 -0.02439
Al1 -0.00220 -0.00333 0.00202
Al2 -0.00128 -0.00197 -0.00046
Al3 0.01465 -0.02974 -0.00446
Al4 0.00021 0.00183 0.00226
Al5 -0.00009 0.00158 0.00018
Al6 0.00344 -0.00174 0.00682
Ca1 0.00149 0.00388 0.00065
Ca2 0.00012 -0.00202 -0.00127
Mn1 -0.09216 0.15563 -0.00085
Mn2 0.00557 -0.00854 -0.00143
Fe1 -0.00109 0.00164 -0.00337
Fe2 0.01497 -0.02730 -0.00196
Fe3 -0.00129 0.00085 -0.00054
Fe4 0.01541 0.00932 -0.00839
Fe5 -0.01430 -0.00950 0.00447
Hg1 0.00078 0.00154 -0.00008

Mn1 moved by -0.00005 -0.00280 0.01474
O1 0.00318 -0.00144 -0.00860
O2 -0.00035 -0.00182 -0.01029
O3 0.00311 0.00159 -0.00583
O4 -0.00477 0.00161 -0.00734
O5 -0.00174 -0.05047 0.03032
O6 -0.00039 0.00436 -0.00969
O7 0.00046 0.00080 0.00649
O8 0.00002 -0.00324 -0.01091
O9 0.00050 0.00029 -0.00182
O10 0.02395 0.01581 0.02325
O11 -0.00317 -0.00034 -0.00743
O12 -0.00307 0.00353 0.00911
O13 0.00331 -0.00199 -0.01041
O14 0.00235 -0.00101 -0.00800
O15 0.00078 0.00029 0.00871
O16 0.00217 0.00421 0.00826
O17 0.00132 -0.01038 0.12906
O18 -0.00471 0.00184 -0.00109
O19 -0.00007 -0.00253 -0.00660
O20 -0.02338 0.01469 0.02365
Al1 -0.00236 -0.00424 0.01122
Al2 -0.01789 -0.01184 0.01759
Al3 -0.00103 -0.00793 -0.04879
Al4 0.00040 0.00262 0.00989
Al5 0.00164 -0.00016 0.02021
Al6 0.01903 -0.01104 0.01883
Ca1 0.00116 0.00385 0.01124
Ca2 0.00029 -0.00157 0.00873
Mn1 0.00101 0.03619 -0.22395
Mn2 -0.00022 -0.00148 -0.01832
Fe1 -0.00077 0.02323 0.01955
Fe2 0.00302 -0.00359 0.00417
Fe3 -0.00126 0.00049 0.00803
Fe4 0.00017 0.00202 0.00252
Fe5 -0.00332 -0.00343 0.00471
Hg1 0.00066 0.00109 0.00356

Mn1 moved by 0.00005 0.00280 -0.01474
O1 -0.00419 0.00314 0.00907
O2 -0.00037 0.00053 0.00321
O3 -0.00274 -0.00039 0.00741
O4 0.00456 -0.00172 0.00796
O5 0.00107 0.05175 -0.02660
O6 -0.00047 -0.00755 0.00791
O7 0.00012 -0.00073 -0.00828
O8 0.00083 -0.00156 0.00648
O9 0.00006 -0.00105 0.00781
O10 -0.02321 -0.01480 -0.01861
O11 0.00434 0.00428 0.01014
O12 0.00173 -0.00077 -0.00970
O13 0.00310 -0.00220 0.00663
O14 0.00196 -0.00039 0.00600
O15 0.00021 -0.00079 -0.00727
O16 -0.00248 -0.00028 -0.01015
O17 -0.00041 0.00763 -0.11519
O18 -0.00448 0.00007 0.01235
O19 0.00021 0.00201 0.00609
O20 0.02462 -0.01521 -0.01860
Al1 -0.00211 -0.00254 -0.00745
Al2 0.01548 0.00874 -0.01892
Al3 -0.00009 0.00447 0.03994
Al4 0.00039 0.00007 -0.00564
Al5 0.00142 -0.00169 -0.02005
Al6 -0.01422 0.00963 -0.01735
Ca1 0.00122 0.00479 -0.01066
Ca2 -0.00011 -0.00226 -0.01161
Mn1 -0.00232 -0.03685 0.20784
Mn2 0.00052 0.00130 0.01700
Fe1 -0.00120 -0.01890 -0.01384
Fe2 -0.00521 0.00622 -0.00812
Fe3 -0.00105 0.00089 -0.00956
Fe4 -0.00223 -0.00147 -0.00561
Fe5 0.00417 0.00364 -0.00868
Hg1 0.00090 0.00199 -0.00392

Mn2 moved by 0.01500 -0.00002 -0.00001
O1 -0.00218 0.00248 -0.00235
O2 -0.00735 -0.00074 -0.00353
O3 0.00025 0.00078 0.00124
O4 0.00003 -0.00028 -0.00026
O5 -0.00918 -0.00027 0.00200
O6 0.00590 -0.00159 -0.00090
O7 -0.00465 0.00128 -0.00141
O8 0.00049 -0.00240 -0.00226
O9 0.00033 -0.00041 0.00303
O10 -0.00101 0.00458 -0.00120
O11 -0.00125 0.00035 0.00401
O12 0.07337 0.05322 0.02660
O13 0.00353 -0.00210 -0.00191
O14 0.00213 -0.00072 -0.00094
O15 0.00263 -0.00025 0.00249
O16 0.07127 -0.04779 -0.02737
O17 -0.00344 -0.00126 0.00144
O18 -0.00460 0.00097 0.00557
O19 -0.00017 -0.00024 -0.00030
O20 -0.00070 -0.00431 0.00570
Al1 -0.00234 -0.00339 0.00189
Al2 -0.00034 -0.02090 -0.01014
Al3 0.03449 -0.00186 -0.00421
Al4 -0.00522 0.00136 0.00201
Al5 0.00125 -0.00090 0.00018
Al6 0.00363 0.01889 0.00995
Ca1 0.00124 0.00431 0.00033
Ca2 0.00092 -0.00191 -0.00141
Mn1 0.01010 0.00009 -0.00241
Mn2 -0.20319 -0.00317 -0.00192
Fe1 0.03493 0.00215 0.00320
Fe2 -0.00068 0.00159 -0.00810
Fe3 -0.00111 0.00068 -0.00077
Fe4 -0.00104 0.00053 -0.00148
Fe5 0.00127 -0.00032 0.00346
Hg1 0.00073 0.00156 -0.00018

Mn2 moved by -0.01500 0.00002 0.00001
O1 0.00120 -0.00076 0.00288
O2 0.00663 -0.00063 -0.00351
O3 0.00016 0.00044 0.00040
O4 -0.00029 0.00021 0.00091
O5 0.00846 -0.00045 0.00195
O6 -0.00676 -0.00163 -0.00085
O7 0.00525 -0.00044 -0.00094
O8 0.00036 -0.00240 -0.00214
O9 0.00023 -0.00036 0.00308
O10 0.00159 -0.00361 0.00545
O11 0.00239 0.00361 -0.00123
O12 -0.06971 -0.04658 -0.02489
O13 0.00288 -0.00209 -0.00184
O14 0.00218 -0.00067 -0.00103
O15 -0.00163 -0.00033 -0.00034
O16 -0.07663 0.05571 0.02792
O17 0.00427 -0.00135 0.00161
O18 -0.00458 0.00093 0.00572
O19 0.00032 -0.00033 -0.00015
O20 0.00206 0.00379 -0.00104
Al1 -0.00213 -0.00338 0.00184
Al2 -0.00197 0.01806 0.00854
Al3 -0.03561 -0.00099 -0.00432
Al4 0.00601 0.00132 0.00209
Al5 0.00179 -0.00090 0.00013
Al6 0.00108 -0.02003 -0.00872
Ca1 0.00114 0.00433 0.00022
Ca2 -0.00074 -0.00193 -0.00151
Mn1 -0.01121 0.00086 -0.00161
Mn2 0.20346 -0.00634 -0.00480
Fe1 -0.03690 0.00224 0.00275
Fe2 -0.00171 0.00085 0.00389
Fe3 -0.00120 0.00069 -0.00082
Fe4 -0.00098 0.00028 -0.00175
Fe5 -0.00020 0.00038 -0.00768
Hg1 0.00083 0.00152 -0.00019

Mn2 moved by -0.00738 0.01306 0.00001
O1 0.00384 0.00247 0.00447
O2 0.00306 -0.00821 -0.00254
O3 0.00031 0.00042 0.00071
O4 -0.00035 -0.00004 0.00073
O5 0.00398 0.00065 0.00561
O6 -0.00361 -0.00426 -0.00630
O7 0.00308 0.07428 -0.02645
O8 0.00041 -0.00238 -0.00246
O9 0.00025 -0.00039 0.00276
O10 0.00459 -0.00714 0.00195
O11 -0.00202 0.00527 0.00296
O12 0.00487 -0.00204 0.00217
O13 0.00304 -0.00125 -0.00270
O14 0.00209 -0.00063 -0.00127
O15 -0.00048 0.00187 -0.00079
O16 -0.08219 0.05110 0.03041
O17 0.00232 -0.00645 0.00277
O18 -0.00457 0.00101 0.00540
O19 0.00019 -0.00011 -0.00086
O20 -0.00215 -0.00370 -0.00130
Al1 -0.00220 -0.00349 0.00221
Al2 -0.02018 0.03118 -0.00212
Al3 -0.01842 0.03058 -0.00422
Al4 0.00317 -0.00512 0.00208
Al5 0.00167 -0.00115 0.00044
Al6 0.02038 0.01241 -0.01009
Ca1 0.00115 0.00435 0.00051
Ca2 -0.00029 -0.00078 -0.00050
Mn1 -0.00599 0.00909 -0.00149
Mn2 0.10537 -0.17438 -0.00732
Fe1 -0.01874 -0.00828 0.01086
Fe2 -0.00115 0.00144 -0.00219
Fe3 -0.00118 0.00072 -0.00046
Fe4 -0.00106 0.00096 0.00476
Fe5 -0.00001 0.00065 -0.00761
Hg1 0.00084 0.00138 -0.00008

Mn2 moved by 0.00738 -0.01306 -0.00001
O1 -0.00487 -0.00082 -0.00398
O2 -0.00373 0.00692 -0.00451
O3 0.00011 0.00080 0.00091
O4 0.00007 -0.00006 -0.00009
O5 -0.00465 -0.00134 -0.00185
O6 0.00268 0.00107 0.00459
O7 -0.00319 -0.08017 0.02701
O8 0.00045 -0.00242 -0.00195
O9 0.00033 -0.00035 0.00335
O10 -0.00401 0.00817 0.00248
O11 0.00319 -0.00133 -0.00024
O12 -0.00682 0.00423 -0.00324
O13 0.00337 -0.00294 -0.00105
O14 0.00222 -0.00076 -0.00071
O15 0.00155 -0.00236 0.00292
O16 0.07552 -0.04423 -0.02962
O17 -0.00162 0.00373 0.00030
O18 -0.00462 0.00090 0.00588
O19 -0.00006 -0.00045 0.00041
O20 0.00357 0.00327 0.00595
Al1 -0.00227 -0.00329 0.00153
Al2 0.01800 -0.03415 0.00094
Al3 0.01673 -0.03438 -0.00432
Al4 -0.00237 0.00783 0.00203
Al5 0.00137 -0.00065 -0.00012
Al6 -0.01583 -0.01389 0.01130
Ca1 0.00123 0.00429 0.00006
Ca2 0.00047 -0.00306 -0.00241
Mn1 0.00514 -0.00771 -0.00254
Mn2 -0.09695 0.17802 0.00027
Fe1 0.01666 0.01271 -0.00526
Fe2 -0.00117 0.00093 -0.00188
Fe3 -0.00113 0.00065 -0.00111
Fe4 -0.00106 -0.00010 -0.00811
Fe5 0.00098 -0.00076 0.00340
Hg1 0.00073 0.00170 -0.00029

Mn2 moved by -0.00005 -0.00280 0.01474
O1 -0.00453 0.00139 -0.00616
O2 -0.00027 0.00215 -0.00782
O3 -0.00211 -0.00079 -0.00617
O4 0.00276 -0.00174 -0.00676
O5 -0.00094 0.00094 0.00830
O6 -0.00051 -0.00581 -0.00672
O7 -0.00011 -0.05588 0.02780
O8 -0.00008 -0.00311 -0.01045
O9 0.00043 -0.00039 -0.00425
O10 -0.00186 0.00133 0.01000
O11 0.00463 0.00253 -0.00503
O12 0.02294 0.01830 0.01901
O13 0.00331 -0.00168 -0.00995
O14 0.00254 -0.00119 -0.00788
O15 0.00184 -0.00209 0.09681
O16 -0.02572 0.02034 0.01900
O17 0.00040 -0.00131 0.01210
O18 -0.00500 0.00158 -0.00094
O19 0.00009 0.00268 -0.00715
O20 0.00255 -0.00002 0.01030
Al1 -0.00236 -0.00420 0.01080
Al2 0.00071 -0.00618 0.00318
Al3 -0.00048 -0.00923 -0.04343
Al4 0.00038 0.00236 0.02601
Al5 0.00198 -0.00091 0.00801
Al6 0.00047 -0.00550 0.00427
Ca1 0.00114 0.00389 0.01020
Ca2 0.00030 -0.00167 0.00894
Mn1 -0.00075 -0.00015 -0.01939
Mn2 0.00194 0.03532 -0.18623
Fe1 -0.00120 0.00610 0.00324
Fe2 -0.01355 -0.00659 0.01349
Fe3 -0.00131 0.00074 0.00836
Fe4 -0.00080 0.01495 0.01185
Fe5 0.01248 -0.00741 0.01357
Hg1 0.00068 0.00127 0.00311

Mn2 moved by 0.00005 0.00280 -0.01474
O1 0.00344 0.00033 0.00671
O2 -0.00045 -0.00343 0.00084
O3 0.00255 0.00201 0.00782
O4 -0.00307 0.00168 0.00744
O5 0.00023 -0.00168 -0.00464
O6 -0.00036 0.00251 0.00507
O7 0.00068 0.05409 -0.02985
O8 0.00094 -0.00169 0.00604
O9 0.00012 -0.00036 0.01030
O10 0.00246 -0.00031 -0.00584
O11 -0.00339 0.00144 0.00782
O12 -0.02469 -0.01578 -0.02022
O13 0.00309 -0.00251 0.00618
O14 0.00177 -0.00021 0.00589
O15 -0.00105 0.00142 -0.10460
O16 0.02576 -0.01659 -0.02154
O17 0.00042 -0.00130 -0.00889
O18 -0.00419 0.00032 0.01221
O19 0.00005 -0.00327 0.00672
O20 -0.00120 -0.00044 -0.00573
Al1 -0.00211 -0.00258 -0.00705
Al2 -0.00283 0.00310 -0.00507
Al3 -0.00064 0.00571 0.03521
Al4 0.00041 0.00035 -0.02149
Al5 0.00107 -0.00090 -0.00767
Al6 0.00405 0.00410 -0.00333
Ca1 0.00123 0.00475 -0.00962
Ca2 -0.00012 -0.00218 -0.01183
Mn1 -0.00036 0.00144 0.01570
Mn2 -0.00143 -0.03298 0.19608
Fe1 -0.00079 -0.00173 0.00205
Fe2 0.01146 0.00908 -0.01791
Fe3 -0.00100 0.00064 -0.00992
Fe4 -0.00123 -0.01437 -0.01535
Fe5 -0.01170 0.00751 -0.01799
Hg1 0.00088 0.00182 -0.00349

Fe1 moved by 0.01500 -0.00002 -0.00001
O1 0.02520 0.00882 -0.01074
O2 0.01402 -0.00069 -0.00365
O3 0.00034 0.00076 0.00062
O4 -0.00004 -0.00020 0.00054
O5 0.00442 -0.00037 0.00180
O6 -0.01172 -0.00176 -0.00082
O7 0.00121 -0.00003 -0.00083
O8 0.00042 -0.00246 -0.00213
O9 0.00053 -0.00038 0.00302
O10 0.00106 -0.00194 0.00721
O11 0.03130 -0.00944 0.01636
O12 0.02570 -0.00335 0.00473
O13 -0.00356 -0.00205 -0.00178
O14 0.00245 -0.00072 -0.00209
O15 -0.00090 -0.00025 0.00077
O16 0.02768 0.00770 -0.00758
O17 0.01612 -0.00064 0.00212
O18 -0.00446 0.00101 0.00650
O19 -0.00009 -0.00032 -0.00023
O20 0.00153 0.00233 -0.00285
Al1 -0.00103 -0.00321 0.00204
Al2 0.00906 0.06688 0.02299
Al3 -0.03535 -0.00160 -0.00472
Al4 0.07120 0.00112 0.00268
Al5 0.00172 -0.00093 0.00021
Al6 0.01112 -0.06975 -0.02345
Ca1 0.00144 0.00434 0.00025
Ca2 -0.01097 -0.00192 -0.00177
Mn1 -0.00065 0.00076 -0.00165
Mn2 0.03606 -0.00003 -0.00077
Fe1 -0.20728 0.00461 -0.00013
Fe2 -0.00101 0.00247 -0.00048
Fe3 -0.00172 0.00076 -0.00070
Fe4 -0.00306 0.00031 -0.00165
Fe5 0.00046 -0.00115 -0.00345
Hg1 -0.00118 0.00131 -0.00033

Fe1 moved by -0.01500 0.00002 0.00001
O1 -0.02865 -0.00890 0.01331
O2 -0.01475 -0.00155 -0.00395
O3 0.00009 0.00047 0.00103
O4 -0.00027 0.00014 0.00012
O5 -0.00514 -0.00033 0.00193
O6 0.01086 -0.00176 -0.00087
O7 -0.00063 0.00018 -0.00109
O8 0.00044 -0.00234 -0.00227
O9 0.00003 -0.00038 0.00309
O10 -0.00053 0.00298 -0.00301
O11 -0.02761 0.01152 -0.01144
O12 -0.02842 0.00734 -0.00706
O13 0.00996 -0.00211 -0.00205
O14 0.00186 -0.00067 0.00012
O15 0.00188 -0.00025 0.00072
O16 -0.02653 -0.00251 0.00393
O17 -0.01529 -0.00124 0.00158
O18 -0.00473 0.00090 0.00479
O19 0.00023 -0.00027 -0.00020
O20 -0.00012 -0.00279 0.00745
Al1 -0.00344 -0.00359 0.00171
Al2 -0.01123 -0.06981 -0.02475
Al3 0.03422 -0.00203 -0.00374
Al4 -0.07041 0.00138 0.00229
Al5 0.00132 -0.00087 0.00011
Al6 -0.00655 0.06850 0.02450
Ca1 0.00094 0.00429 0.00029
Ca2 0.01115 -0.00187 -0.00109
Mn1 -0.00046 0.00050 -0.00207
Mn2 -0.03576 0.00004 -0.00057
Fe1 0.20512 0.00110 0.00438
Fe2 -0.00117 -0.00001 -0.00369
Fe3 -0.00058 0.00063 -0.00089
Fe4 0.00104 0.00034 -0.00169
Fe5 0.00040 0.00123 -0.00072
Hg1 0.00275 0.00177 -0.00016

Fe1 moved by -0.00738 0.01306 0.00001
O1 -0.00848 0.01392 0.00204
O2 -0.00680 0.06898 0.02489
O3 0.00032 0.00057 0.00059
O4 -0.00042 0.00024 -0.00005
O5 -0.00275 0.00366 0.00408
O6 0.00527 -0.01367 0.00112
O7 -0.00037 -0.01389 0.00017
O8 -0.00036 -0.00206 -0.00174
O9 0.00020 -0.00030 0.00240
O10 -0.00258 -0.00139 -0.00109
O11 -0.01870 0.02446 -0.00930
O12 -0.01876 0.02009 -0.00939
O13 0.00656 0.00280 0.00544
O14 0.00141 -0.00015 0.00190
O15 0.00128 0.00040 0.00409
O16 -0.01009 0.01440 -0.00278
O17 -0.00735 0.04122 0.01971
O18 -0.00344 0.00174 0.00697
O19 0.00018 -0.00059 -0.00051
O20 0.00287 -0.00469 0.00421
Al1 -0.00254 -0.00306 -0.00254
Al2 0.05717 0.04844 -0.02413
Al3 0.01683 0.01452 -0.02863
Al4 -0.03437 -0.02183 0.00104
Al5 0.00133 -0.00100 0.00075
Al6 -0.06573 0.11918 0.00088
Ca1 0.00121 0.00536 0.00121
Ca2 0.00546 0.00505 -0.01182
Mn1 -0.00037 0.00101 0.01673
Mn2 -0.01757 -0.01049 0.00099
Fe1 0.10090 -0.31304 -0.01126
Fe2 0.00001 0.00202 -0.00310
Fe3 -0.00079 -0.00065 -0.00079
Fe4 -0.00003 -0.00183 -0.00079
Fe5 -0.00079 0.00204 -0.00154
Hg1 0.00135 -0.00147 0.01028

Fe1 moved by 0.00738 -0.01306 -0.00001
O1 0.00781 -0.01214 -0.00178
O2 0.00651 -0.06435 -0.02865
O3 0.00011 0.00066 0.00105
O4 0.00013 -0.00030 0.00070
O5 0.00201 -0.00439 -0.00036
O6 -0.00595 0.01054 -0.00287
O7 0.00080 0.01389 -0.00200
O8 0.00121 -0.00274 -0.00266
O9 0.00036 -0.00045 0.00371
O10 0.00315 0.00246 0.00529
O11 0.02298 -0.02256 0.01449
O12 0.01518 -0.01555 0.00634
O13 -0.00019 -0.00694 -0.00921
O14 0.00289 -0.00125 -0.00385
O15 -0.00030 -0.00091 -0.00264
O16 0.00948 -0.01063 0.00106
O17 0.00790 -0.04833 -0.01946
O18 -0.00574 0.00017 0.00434
O19 -0.00004 0.00001 0.00007
O20 -0.00148 0.00426 0.00040
Al1 -0.00192 -0.00374 0.00625
Al2 -0.05931 -0.05130 0.02247
Al3 -0.01778 -0.01815 0.02000
Al4 0.03543 0.02430 0.00325
Al5 0.00172 -0.00081 -0.00042
Al6 0.07022 -0.12037 0.00011
Ca1 0.00117 0.00329 -0.00066
Ca2 -0.00535 -0.00883 0.00895
Mn1 -0.00077 0.00023 -0.02056
Mn2 0.01785 0.01051 -0.00205
Fe1 -0.10421 0.31596 0.01641
Fe2 -0.00220 0.00042 -0.00106
Fe3 -0.00152 0.00202 -0.00081
Fe4 -0.00199 0.00250 -0.00254
Fe5 0.00166 -0.00197 -0.00263
Hg1 0.00022 0.00451 -0.01068

Fe1 moved by -0.00005 -0.00280 0.01474
O1 -0.02208 -0.01213 0.04212
O2 -0.00026 0.03029 0.03822
O3 -0.00113 -0.00037 -0.00880
O4 0.00109 -0.00111 -0.00925
O5 -0.00027 0.00022 -0.01182
O6 -0.00034 -0.00428 0.02656
O7 0.00025 0.00748 0.02518
O8 -0.00040 -0.00340 -0.01433
O9 0.00041 -0.00016 -0.00965
O10 -0.00086 0.00215 -0.00498
O11 0.02396 -0.01237 0.04451
O12 0.01276 -0.00894 0.04307
O13 0.00332 -0.00542 -0.00999
O14 0.00370 -0.00233 -0.01167
O15 0.00036 -0.00100 -0.00768
O16 -0.01343 -0.00796 0.04224
O17 0.00059 0.02602 0.04944
O18 -0.00573 0.00128 -0.00438
O19 0.00007 0.00189 -0.00982
O20 0.00185 0.00138 -0.00477
Al1 -0.00225 -0.00427 0.01528
Al2 0.00472 -0.03141 -0.07412
Al3 -0.00094 -0.03486 0.03294
Al4 0.00046 0.02306 0.00056
Al5 0.00229 -0.00095 0.01401
Al6 -0.00356 -0.03063 -0.07314
Ca1 0.00123 0.00374 0.01617
Ca2 0.00020 -0.01169 0.01458
Mn1 -0.00037 0.00755 0.01212
Mn2 0.00028 0.01143 0.00159
Fe1 -0.00297 0.05212 -0.21858
Fe2 0.00081 0.00041 0.01056
Fe3 -0.00150 0.00088 0.01354
Fe4 -0.00109 0.00026 0.00916
Fe5 -0.00130 -0.00097 0.01090
Hg1 0.00018 0.00408 0.01024

Fe1 moved by 0.00005 0.00280 -0.01474
O1 0.01913 0.01260 -0.04047
O2 -0.00046 -0.03136 -0.04584
O3 0.00156 0.00160 0.01046
O4 -0.00139 0.00105 0.00991
O5 -0.00045 -0.00093 0.01564
O6 -0.00053 0.00104 -0.02827
O7 0.00033 -0.00744 -0.02723
O8 0.00126 -0.00140 0.00994
O9 0.00015 -0.00061 0.01575
O10 0.00142 -0.00113 0.00916
O11 -0.02079 0.01505 -0.04060
O12 -0.01622 0.01332 -0.04576
O13 0.00309 0.00126 0.00632
O14 0.00062 0.00090 0.00970
O15 0.00062 0.00050 0.00914
O16 0.01523 0.01349 -0.04618
O17 0.00022 -0.02925 -0.04610
O18 -0.00346 0.00060 0.01568
O19 0.00007 -0.00248 0.00939
O20 -0.00046 -0.00186 0.00936
Al1 -0.00221 -0.00249 -0.01160
Al2 -0.00682 0.02854 0.07264
Al3 -0.00018 0.03208 -0.04199
Al4 0.00032 -0.02046 0.00340
Al5 0.00076 -0.00086 -0.01371
Al6 0.00806 0.02945 0.07449
Ca1 0.00115 0.00491 -0.01561
Ca2 -0.00002 0.00770 -0.01747
Mn1 -0.00075 -0.00646 -0.01591
Mn2 0.00002 -0.01153 -0.00249
Fe1 0.00094 -0.04885 0.22637
Fe2 -0.00303 0.00206 -0.01475
Fe3 -0.00081 0.00050 -0.01514
Fe4 -0.00093 0.00040 -0.01249
Fe5 0.00220 0.00106 -0.01510
Hg1 0.00137 -0.00098 -0.01062

Fe2 moved by 0.01500 -0.00002 -0.00001
O1 -0.00007 0.00072 -0.00021
O2 -0.00036 -0.00111 -0.00364
O3 -0.00492 0.00161 0.00059
O4 0.01283 -0.00309 -0.00230
O5 0.03250 -0.01845 0.03272
O6 -0.00042 -0.00112 -0.00188
O7 0.00023 -0.00271 0.00073
O8 -0.00121 0.00194 -0.00787
O9 0.01771 0.00378 -0.01315
O10 -0.00644 -0.00441 0.00449
O11 0.00016 0.00186 0.00097
O12 0.00342 0.00088 -0.00328
O13 0.00323 -0.00239 -0.00293
O14 -0.00092 -0.00035 -0.00081
O15 0.04146 0.01498 -0.03319
O16 -0.00430 0.00137 -0.00353
O17 0.00066 -0.00079 -0.00215
O18 -0.00053 0.00139 0.00523
O19 0.02562 -0.01329 0.02192
O20 0.01242 0.00068 0.00859
Al1 -0.00230 -0.00191 0.00623
Al2 -0.00286 -0.00130 -0.00042
Al3 0.00427 0.01948 0.01978
Al4 0.00040 0.00122 0.00236
Al5 0.00254 -0.03276 0.00264
Al6 0.00405 -0.00038 0.00113
Ca1 0.00083 0.01272 0.01066
Ca2 0.00002 -0.00213 -0.00089
Mn1 -0.00013 -0.01759 -0.00122
Mn2 0.00067 0.00023 -0.01323
Fe1 -0.00091 0.00344 0.00501
Fe2 -0.30326 -0.03767 -0.02643
Fe3 0.00052 -0.00181 -0.01445
Fe4 0.01054 0.07496 0.01799
Fe5 0.15386 0.00073 -0.00927
Hg1 0.00072 0.00129 -0.00018

Fe2 moved by -0.01500 0.00002 0.00001
O1 -0.00095 0.00100 0.00072
O2 -0.00036 -0.00021 -0.00346
O3 0.00535 -0.00027 0.00111
O4 -0.01333 0.00369 0.00340
O5 -0.03012 0.01600 -0.02589
O6 -0.00045 -0.00212 0.00017
O7 0.00038 0.00280 -0.00265
O8 0.00213 -0.00674 0.00339
O9 -0.01494 -0.00316 0.01714
O10 0.00707 0.00530 -0.00028
O11 0.00101 0.00211 0.00177
O12 -0.00470 0.00175 0.00255
O13 0.00318 -0.00180 -0.00084
O14 0.00522 -0.00105 -0.00118
O15 -0.04437 -0.01811 0.03803
O16 0.00395 0.00249 0.00152
O17 0.00015 -0.00182 0.00526
O18 -0.00863 0.00053 0.00607
O19 -0.02812 0.01442 -0.02499
O20 -0.01119 -0.00161 -0.00430
Al1 -0.00218 -0.00486 -0.00247
Al2 0.00074 -0.00165 -0.00123
Al3 -0.00560 -0.02277 -0.02814
Al4 0.00039 0.00148 0.00188
Al5 0.00022 0.03106 -0.00233
Al6 0.00048 -0.00088 0.00003
Ca1 0.00167 -0.00411 -0.01002
Ca2 0.00017 -0.00172 -0.00202
Mn1 -0.00086 0.01882 -0.00268
Mn2 -0.00035 -0.00037 0.01211
Fe1 -0.00107 0.00081 0.00062
Fe2 0.30265 0.04098 0.02053
Fe3 -0.00282 0.00320 0.01288
Fe4 -0.01255 -0.07430 -0.02140
Fe5 -0.15295 -0.00065 0.00493
Hg1 0.00084 0.00179 -0.00019

Fe2 moved by -0.00738 0.01306 0.00001
O1 -0.00072 0.00068 -0.00012
O2 -0.00056 -0.00015 -0.00368
O3 0.00349 -0.00640 0.00061
O4 -0.01545 0.04814 0.03192
O5 -0.02456 0.02744 -0.02026
O6 -0.00024 -0.00150 -0.00033
O7 -0.00222 -0.00041 -0.00523
O8 0.00520 -0.00967 -0.00612
O9 -0.00619 0.01066 0.00291
O10 -0.00118 0.00205 0.00311
O11 0.00068 0.00180 0.00129
O12 -0.00290 0.00583 -0.00041
O13 0.00323 -0.00231 -0.00219
O14 0.00237 -0.00020 0.00016
O15 -0.00556 0.01318 0.00010
O16 0.00142 0.00379 0.00357
O17 0.00110 -0.00228 0.00138
O18 -0.00548 0.00154 0.00693
O19 -0.02220 0.02667 -0.02685
O20 -0.01119 0.03637 0.02855
Al1 -0.00234 -0.00156 -0.00031
Al2 -0.00007 -0.00332 -0.00075
Al3 0.01538 -0.02987 -0.00418
Al4 0.00024 0.00175 0.00212
Al5 -0.02717 0.04813 0.00156
Al6 0.00132 -0.00142 0.00203
Ca1 0.00855 -0.00566 0.00573
Ca2 0.00011 -0.00219 -0.00167
Mn1 -0.01664 0.02913 -0.00282
Mn2 0.00022 0.00023 -0.00123
Fe1 0.00006 0.00290 0.00127
Fe2 0.11327 -0.21820 -0.01122
Fe3 -0.00180 -0.00012 -0.00056
Fe4 0.06551 0.05330 -0.03053
Fe5 -0.07645 -0.02985 0.02548
Hg1 0.00081 0.00149 -0.00023

Fe2 moved by 0.00738 -0.01306 -0.00001
O1 -0.00029 0.00105 0.00064
O2 -0.00017 -0.00118 -0.00339
O3 -0.00323 0.00752 0.00106
O4 0.01490 -0.05306 -0.03455
O5 0.02628 -0.02902 0.02631
O6 -0.00063 -0.00174 -0.00137
O7 0.00282 0.00045 0.00331
O8 -0.00432 0.00493 0.00176
O9 0.00645 -0.01160 0.00345
O10 0.00178 -0.00100 0.00110
O11 0.00049 0.00216 0.00147
O12 0.00163 -0.00314 -0.00033
O13 0.00318 -0.00188 -0.00155
O14 0.00195 -0.00120 -0.00216
O15 0.00718 -0.01334 0.00089
O16 -0.00181 0.00009 -0.00556
O17 -0.00028 -0.00034 0.00170
O18 -0.00374 0.00036 0.00435
O19 0.01958 -0.02586 0.02382
O20 0.01310 -0.03411 -0.02147
Al1 -0.00213 -0.00524 0.00403
Al2 -0.00207 0.00035 -0.00091
Al3 -0.01657 0.02635 -0.00429
Al4 0.00054 0.00095 0.00209
Al5 0.03012 -0.05005 -0.00187
Al6 0.00322 0.00015 -0.00087
Ca1 -0.00613 0.01436 -0.00513
Ca2 0.00007 -0.00166 -0.00125
Mn1 0.01563 -0.02786 -0.00074
Mn2 0.00009 -0.00035 0.00002
Fe1 -0.00203 0.00137 0.00434
Fe2 -0.11560 0.22217 0.00859
Fe3 -0.00052 0.00152 -0.00087
Fe4 -0.06759 -0.05267 0.02724
Fe5 0.07735 0.02991 -0.02968
Hg1 0.00075 0.00159 -0.00014

Fe2 moved by -0.00005 -0.00280 0.01474
O1 0.00059 0.00074 -0.00692
O2 -0.00073 -0.00112 -0.01433
O3 0.00544 0.00565 0.01962
O4 -0.00997 0.02112 0.03972
O5 0.02401 -0.02025 0.05709
O6 -0.00011 -0.00097 -0.00813
O7 -0.00066 0.00090 -0.00644
O8 0.00122 -0.00066 -0.00884
O9 -0.01054 -0.00986 0.05006
O10 -0.00363 -0.00250 0.01907
O11 -0.00068 0.00178 -0.00556
O12 -0.00151 0.00056 -0.01204
O13 0.00317 -0.00165 -0.00969
O14 0.00242 -0.00120 -0.00813
O15 -0.03417 -0.02344 0.05866
O16 -0.00038 0.00039 -0.00802
O17 0.00078 -0.00139 -0.00534
O18 -0.00460 0.00179 -0.00280
O19 0.01738 -0.02489 0.04951
O20 -0.00061 0.02097 0.05041
Al1 -0.00142 -0.00565 0.01145
Al2 -0.00129 -0.00150 0.00782
Al3 0.02000 0.01589 0.02387
Al4 0.00030 0.00253 0.01236
Al5 -0.00505 -0.01768 0.00460
Al6 0.00242 0.00082 0.01054
Ca1 0.00881 0.01313 0.01904
Ca2 0.00015 -0.00142 0.00857
Mn1 -0.00374 -0.00764 0.00348
Mn2 -0.00589 -0.00370 0.01599
Fe1 0.00038 0.00155 0.01551
Fe2 -0.01594 0.02818 -0.24430
Fe3 -0.00589 -0.00018 0.01566
Fe4 0.01157 -0.02519 -0.07111
Fe5 0.00761 0.03392 -0.08528
Hg1 0.00064 0.00095 0.00389

Fe2 moved by 0.00005 0.00280 -0.01474
O1 -0.00160 0.00099 0.00744
O2 0.00000 -0.00021 0.00726
O3 -0.00501 -0.00447 -0.01809
O4 0.00964 -0.02176 -0.03905
O5 -0.02175 0.01825 -0.05128
O6 -0.00074 -0.00228 0.00644
O7 0.00124 -0.00084 0.00456
O8 -0.00034 -0.00414 0.00435
O9 0.01312 0.01020 -0.04550
O10 0.00421 0.00349 -0.01478
O11 0.00186 0.00218 0.00834
O12 0.00022 0.00209 0.01127
O13 0.00324 -0.00254 0.00594
O14 0.00187 -0.00020 0.00615
O15 0.03241 0.02145 -0.05588
O16 0.00000 0.00346 0.00606
O17 0.00004 -0.00123 0.00851
O18 -0.00457 0.00011 0.01413
O19 -0.01988 0.02573 -0.05178
O20 0.00211 -0.02000 -0.04517
Al1 -0.00308 -0.00109 -0.00771
Al2 -0.00083 -0.00145 -0.00952
Al3 -0.02069 -0.01903 -0.03214
Al4 0.00049 0.00017 -0.00815
Al5 0.00789 0.01609 -0.00411
Al6 0.00210 -0.00204 -0.00939
Ca1 -0.00657 -0.00470 -0.01861
Ca2 0.00004 -0.00243 -0.01150
Mn1 0.00273 0.00883 -0.00749
Mn2 0.00602 0.00350 -0.01705
Fe1 -0.00232 0.00268 -0.00990
Fe2 0.01381 -0.02653 0.23932
Fe3 0.00373 0.00159 -0.01730
Fe4 -0.01358 0.02589 0.06778
Fe5 -0.00669 -0.03390 0.08117
Hg1 0.00093 0.00213 -0.00427

Fe3 moved by 0.01500 -0.00002 -0.00001
O1 -0.00037 0.00092 -0.00031
O2 -0.00047 -0.00074 -0.00348
O3 -0.00084 0.00338 -0.00114
O4 -0.00009 -0.00190 0.00033
O5 -0.00082 -0.00054 0.00216
O6 -0.00039 -0.00154 -0.00073
O7 0.00015 0.00003 -0.00077
O8 -0.00891 -0.00782 -0.00215
O9 0.00406 0.00054 -0.00355
O10 0.00047 0.00088 0.00318
O11 0.00066 0.00186 0.00255
O12 -0.00063 0.00138 -0.00023
O13 -0.00339 -0.00104 -0.00242
O14 0.08335 -0.02205 -0.06797
O15 0.00076 -0.00015 0.00071
O16 -0.00019 0.00187 -0.00075
O17 0.00059 -0.00129 0.00179
O18 0.08846 0.00667 0.06378
O19 -0.00769 -0.00019 -0.00067
O20 0.00048 -0.00038 0.00174
Al1 0.04944 -0.00201 -0.00193
Al2 -0.00109 -0.00123 -0.00089
Al3 -0.00033 -0.00176 -0.00459
Al4 0.00156 0.00149 0.00211
Al5 0.00844 -0.00097 0.00256
Al6 0.00228 -0.00098 0.00010
Ca1 0.02814 0.01275 -0.00180
Ca2 -0.01177 -0.00127 -0.00133
Mn1 -0.00081 0.00064 -0.00204
Mn2 0.00019 -0.00006 -0.00071
Fe1 -0.00156 0.00223 0.00243
Fe2 0.00069 0.00145 -0.00694
Fe3 -0.23149 0.00982 0.02020
Fe4 -0.00020 -0.00098 -0.00199
Fe5 -0.00031 0.00045 0.00315
Hg1 0.00167 0.00055 -0.00036

Fe3 moved by -0.01500 0.00002 0.00001
O1 -0.00065 0.00081 0.00086
O2 -0.00026 -0.00058 -0.00356
O3 0.00129 -0.00219 0.00273
O4 -0.00020 0.00180 0.00022
O5 0.00010 -0.00019 0.00159
O6 -0.00048 -0.00172 -0.00092
O7 0.00043 0.00003 -0.00113
O8 0.00972 0.00286 -0.00234
O9 -0.00330 -0.00125 0.00873
O10 0.00013 0.00016 0.00106
O11 0.00052 0.00211 0.00025
O12 -0.00066 0.00130 -0.00045
O13 0.00980 -0.00313 -0.00122
O14 -0.07416 0.01879 0.06043
O15 0.00023 -0.00032 0.00071
O16 -0.00018 0.00199 -0.00122
O17 0.00023 -0.00133 0.00139
O18 -0.10562 -0.00568 -0.05877
O19 0.00786 -0.00038 -0.00002
O20 0.00087 -0.00008 0.00291
Al1 -0.05381 -0.00460 0.00504
Al2 -0.00104 -0.00172 -0.00083
Al3 -0.00080 -0.00174 -0.00395
Al4 -0.00077 0.00119 0.00204
Al5 -0.00533 -0.00061 -0.00197
Al6 0.00225 -0.00028 0.00100
Ca1 -0.02587 -0.00451 0.00248
Ca2 0.01197 -0.00252 -0.00158
Mn1 -0.00031 0.00061 -0.00183
Mn2 0.00011 -0.00006 -0.00039
Fe1 -0.00042 0.00203 0.00312
Fe2 -0.00266 0.00102 0.00277
Fe3 0.23202 -0.00548 -0.00837
Fe4 -0.00183 0.00147 -0.00141
Fe5 0.00093 -0.00035 -0.00737
Hg1 -0.00010 0.00255 -0.00001

Fe3 moved by -0.00738 0.01306 0.00001
O1 -0.00051 0.00091 -0.00009
O2 -0.00035 -0.00071 -0.00073
O3 0.00313 -0.00443 0.00518
O4 -0.00160 -0.00076 0.00249
O5 -0.00013 0.00043 0.00085
O6 -0.00045 -0.00173 -0.00198
O7 0.00037 -0.00026 -0.00079
O8 -0.00216 -0.00768 0.00021
O9 -0.00110 0.00862 0.01328
O10 0.00019 -0.00020 0.00179
O11 0.00044 0.00214 0.00001
O12 -0.00040 0.00138 -0.00026
O13 0.00703 -0.00087 -0.00414
O14 -0.05379 0.02576 0.04337
O15 0.00050 0.00060 0.00095
O16 -0.00044 0.00203 -0.00098
O17 0.00031 -0.00115 0.00125
O18 -0.04021 0.00820 -0.01780
O19 0.00400 0.00028 0.00167
O20 0.00084 -0.00075 0.00289
Al1 -0.02739 -0.00769 0.00127
Al2 -0.00006 -0.00120 -0.00073
Al3 -0.00069 -0.00153 -0.00420
Al4 -0.00030 0.00155 0.00363
Al5 -0.00044 0.00804 -0.00322
Al6 0.00128 0.00001 0.00092
Ca1 -0.00877 0.02066 0.00069
Ca2 0.00716 -0.00226 0.00932
Mn1 -0.00042 0.00046 -0.00209
Mn2 0.00013 -0.00002 -0.00042
Fe1 -0.00065 0.00075 0.00286
Fe2 -0.00404 -0.00089 -0.00091
Fe3 0.11821 -0.05206 -0.04755
Fe4 -0.00212 0.00428 0.00052
Fe5 0.00253 -0.00306 -0.00715
Hg1 -0.00006 0.00121 -0.00007

Fe3 moved by 0.00738 -0.01306 -0.00001
O1 -0.00051 0.00082 0.00061
O2 -0.00038 -0.00062 -0.00618
O3 -0.00275 0.00567 -0.00369
O4 0.00134 0.00068 -0.00193
O5 -0.00058 -0.00117 0.00290
O6 -0.00042 -0.00152 0.00029
O7 0.00021 0.00031 -0.00110
O8 0.00279 0.00309 -0.00464
O9 0.00178 -0.00962 -0.00779
O10 0.00039 0.00124 0.00245
O11 0.00074 0.00183 0.00276
O12 -0.00087 0.00130 -0.00041
O13 -0.00064 -0.00321 0.00039
O14 0.06098 -0.02727 -0.04826
O15 0.00047 -0.00111 0.00048
O16 0.00006 0.00183 -0.00098
O17 0.00051 -0.00146 0.00191
O18 0.03040 -0.00694 0.02851
O19 -0.00384 -0.00083 -0.00214
O20 0.00052 0.00031 0.00175
Al1 0.02289 0.00053 0.00230
Al2 -0.00203 -0.00174 -0.00098
Al3 -0.00044 -0.00196 -0.00434
Al4 0.00109 0.00115 0.00059
Al5 0.00339 -0.01002 0.00380
Al6 0.00322 -0.00125 0.00019
Ca1 0.01134 -0.01151 -0.00009
Ca2 -0.00700 -0.00143 -0.01214
Mn1 -0.00070 0.00079 -0.00178
Mn2 0.00017 -0.00010 -0.00068
Fe1 -0.00132 0.00346 0.00268
Fe2 0.00197 0.00342 -0.00333
Fe3 -0.12274 0.05404 0.05002
Fe4 0.00015 -0.00378 -0.00382
Fe5 -0.00178 0.00330 0.00293
Hg1 0.00161 0.00178 -0.00027

Fe3 moved by -0.00005 -0.00280 0.01474
O1 0.00057 0.00084 -0.00865
O2 -0.00041 -0.00144 -0.01563
O3 -0.00016 0.00172 0.00801
O4 0.00022 0.00104 0.00748
O5 -0.00007 0.00172 -0.00669
O6 -0.00039 -0.00120 -0.00976
O7 0.00034 0.00113 -0.01019
O8 0.00035 0.00570 0.01831
O9 -0.00689 0.01258 0.13283
O10 -0.00154 -0.00061 -0.00663
O11 -0.00058 0.00188 -0.00765
O12 -0.00166 0.00138 -0.00995
O13 0.00345 -0.00097 -0.00773
O14 -0.06581 0.01379 0.06688
O15 0.00020 -0.00026 -0.00500
O16 0.00085 0.00201 -0.01057
O17 0.00035 -0.00192 -0.00861
O18 0.06387 0.00400 0.06190
O19 -0.00055 -0.00126 0.00763
O20 0.00260 -0.00113 -0.00631
Al1 -0.00663 -0.02111 0.00016
Al2 -0.00067 -0.00190 0.01098
Al3 -0.00061 -0.00203 0.01184
Al4 0.00027 0.00275 0.01383
Al5 0.00006 -0.00229 -0.02082
Al6 0.00188 -0.00100 0.01242
Ca1 -0.00132 0.00819 -0.03303
Ca2 0.00159 0.00791 0.02669
Mn1 -0.00051 0.00040 0.00688
Mn2 0.00018 0.00031 0.00867
Fe1 -0.00090 0.00246 0.01719
Fe2 -0.01411 -0.00576 0.01333
Fe3 0.01200 -0.03590 -0.29314
Fe4 -0.00092 0.01434 0.01105
Fe5 0.01451 -0.00766 0.01660
Hg1 0.00049 0.00232 0.00770

Fe3 moved by 0.00005 0.00280 -0.01474
O1 -0.00158 0.00088 0.00914
O2 -0.00031 0.00013 0.00856
O3 0.00061 -0.00049 -0.00629
O4 -0.00053 -0.00110 -0.00676
O5 -0.00065 -0.00244 0.01037
O6 -0.00047 -0.00204 0.00804
O7 0.00024 -0.00107 0.00824
O8 0.00055 -0.01034 -0.02262
O9 0.00672 -0.01150 -0.11491
O10 0.00211 0.00164 0.01081
O11 0.00175 0.00208 0.01038
O12 0.00038 0.00130 0.00923
O13 0.00296 -0.00317 0.00391
O14 0.07395 -0.01648 -0.07050
O15 0.00077 -0.00024 0.00647
O16 -0.00121 0.00185 0.00856
O17 0.00047 -0.00070 0.01172
O18 -0.07626 -0.00247 -0.05122
O19 0.00071 0.00067 -0.00796
O20 -0.00122 0.00067 0.01091
Al1 0.00222 0.01417 0.00373
Al2 -0.00144 -0.00105 -0.01263
Al3 -0.00051 -0.00146 -0.02031
Al4 0.00052 -0.00005 -0.00956
Al5 0.00297 0.00042 0.02091
Al6 0.00263 -0.00026 -0.01125
Ca1 0.00375 0.00058 0.03342
Ca2 -0.00142 -0.01196 -0.02985
Mn1 -0.00061 0.00084 -0.01071
Mn2 0.00012 -0.00043 -0.00974
Fe1 -0.00108 0.00178 -0.01156
Fe2 0.01181 0.00819 -0.01727
Fe3 -0.01434 0.03728 0.28157
Fe4 -0.00111 -0.01363 -0.01423
Fe5 -0.01351 0.00771 -0.02050
Hg1 0.00106 0.00071 -0.00809

Fe4 moved by 0.01500 -0.00002 -0.00001
O1 -0.00042 0.00089 0.00062
O2 0.00001 -0.00066 -0.00344
O3 0.02626 -0.00141 0.01917
O4 0.05086 0.01248 -0.03292
O5 0.00195 -0.00093 0.00055
O6 -0.00081 -0.00166 -0.00078
O7 0.00514 0.00001 -0.00092
O8 -0.00689 -0.00104 0.00204
O9 0.01283 -0.00069 0.00369
O10 0.04053 -0.01087 0.02810
O11 0.00073 0.00199 0.00115
O12 0.00017 -0.00145 0.00428
O13 0.00327 -0.00195 -0.00143
O14 0.00280 -0.00061 -0.00182
O15 0.01485 -0.00031 0.00001
O16 0.00051 0.00460 -0.00555
O17 -0.00098 -0.00127 0.00170
O18 -0.00476 0.00111 0.00599
O19 -0.00791 -0.00071 0.00020
O20 0.03852 0.00744 -0.02352
Al1 -0.00262 -0.00408 0.00168
Al2 -0.00110 -0.00043 0.00043
Al3 -0.03259 -0.00117 -0.00421
Al4 0.00068 0.00131 0.00199
Al5 0.05838 -0.00188 -0.00314
Al6 0.00220 -0.00165 -0.00087
Ca1 -0.01174 0.00585 -0.00408
Ca2 0.00017 -0.00181 -0.00149
Mn1 0.03228 0.00031 -0.00051
Mn2 0.00012 -0.00008 -0.00042
Fe1 -0.00304 0.00211 0.00270
Fe2 0.01046 0.08413 0.02660
Fe3 -0.00034 -0.00015 -0.00081
Fe4 -0.24309 -0.01154 0.01320
Fe5 0.01285 -0.07749 -0.02802
Hg1 0.00078 0.00161 -0.00014

Fe4 moved by -0.01500 0.00002 0.00001
O1 -0.00059 0.00082 -0.00011
O2 -0.00073 -0.00066 -0.00364
O3 -0.02812 0.00412 -0.01982
O4 -0.04728 -0.00999 0.03042
O5 -0.00267 0.00017 0.00317
O6 -0.00005 -0.00158 -0.00092
O7 -0.00456 0.00004 -0.00105
O8 0.00772 -0.00379 -0.00639
O9 -0.01226 0.00032 0.00270
O10 -0.03797 0.01011 -0.02146
O11 0.00044 0.00197 0.00161
O12 -0.00143 0.00413 -0.00498
O13 0.00314 -0.00224 -0.00231
O14 0.00154 -0.00079 -0.00018
O15 -0.01383 -0.00094 0.00098
O16 -0.00090 -0.00075 0.00356
O17 0.00180 -0.00135 0.00137
O18 -0.00446 0.00079 0.00528
O19 0.00806 0.00034 -0.00062
O20 -0.03926 -0.00977 0.03069
Al1 -0.00184 -0.00273 0.00203
Al2 -0.00103 -0.00254 -0.00209
Al3 0.03145 -0.00226 -0.00425
Al4 0.00011 0.00139 0.00222
Al5 -0.05527 0.00022 0.00282
Al6 0.00234 0.00037 0.00203
Ca1 0.01409 0.00271 0.00474
Ca2 0.00002 -0.00203 -0.00143
Mn1 -0.03337 0.00083 -0.00306
Mn2 0.00018 -0.00004 -0.00079
Fe1 0.00106 0.00217 0.00291
Fe2 -0.01266 -0.08165 -0.03074
Fe3 -0.00198 0.00154 -0.00063
Fe4 0.23954 0.01207 -0.01565
Fe5 -0.01197 0.07752 0.02381
Hg1 0.00079 0.00148 -0.00022

Fe4 moved by -0.00738 0.01306 0.00001
O1 -0.00081 0.00116 0.00076
O2 -0.00056 -0.00074 -0.00336
O3 -0.02070 0.01546 -0.01776
O4 -0.00894 0.00984 0.00268
O5 -0.00137 -0.00876 -0.00035
O6 -0.00025 -0.00219 -0.00046
O7 -0.00209 0.00328 0.00191
O8 0.00518 0.00016 0.00304
O9 -0.00491 0.01548 0.01826
O10 -0.03133 0.02103 -0.02756
O11 0.00078 0.00228 0.00217
O12 -0.00313 -0.00012 -0.00231
O13 0.00307 -0.00172 -0.00097
O14 0.00431 -0.00145 -0.00142
O15 -0.00609 0.04947 0.03966
O16 0.00154 -0.00225 0.00152
O17 0.00111 -0.00040 0.00533
O18 -0.00777 -0.00012 0.00425
O19 0.00397 -0.00485 -0.00029
O20 -0.00335 0.01102 -0.00479
Al1 -0.00158 -0.00600 -0.00005
Al2 -0.00031 -0.00082 -0.00275
Al3 0.01499 0.01315 -0.02821
Al4 0.00024 0.00108 0.00194
Al5 -0.02689 -0.01632 -0.00127
Al6 0.00156 0.00104 -0.00001
Ca1 0.00890 0.00774 -0.01227
Ca2 0.00006 -0.00156 -0.00179
Mn1 -0.01652 -0.00828 -0.00274
Mn2 0.00030 0.00054 0.01244
Fe1 0.00000 -0.00003 0.00239
Fe2 0.05829 0.05016 -0.02159
Fe3 -0.00261 0.00449 0.01229
Fe4 0.10683 -0.28281 0.01826
Fe5 -0.07271 0.12927 0.00329
Hg1 0.00082 0.00176 -0.00021

Fe4 moved by 0.00738 -0.01306 -0.00001
O1 -0.00020 0.00056 -0.00025
O2 -0.00017 -0.00057 -0.00375
O3 0.01871 -0.01293 0.01709
O4 0.00798 -0.01008 -0.00158
O5 0.00080 0.00806 0.00407
O6 -0.00062 -0.00106 -0.00124
O7 0.00271 -0.00319 -0.00386
O8 -0.00429 -0.00502 -0.00751
O9 0.00538 -0.01893 -0.01437
O10 0.03506 -0.02195 0.03505
O11 0.00039 0.00168 0.00058
O12 0.00183 0.00276 0.00161
O13 0.00334 -0.00247 -0.00280
O14 -0.00001 0.00007 -0.00057
O15 0.00739 -0.04511 -0.03468
O16 -0.00190 0.00608 -0.00353
O17 -0.00031 -0.00221 -0.00222
O18 -0.00139 0.00204 0.00704
O19 -0.00394 0.00421 -0.00010
O20 0.00510 -0.01112 0.00906
Al1 -0.00289 -0.00076 0.00379
Al2 -0.00181 -0.00213 0.00111
Al3 -0.01639 -0.01656 0.01986
Al4 0.00055 0.00163 0.00230
Al5 0.02973 0.01472 0.00159
Al6 0.00296 -0.00231 0.00117
Ca1 -0.00645 0.00078 0.01294
Ca2 0.00012 -0.00228 -0.00112
Mn1 0.01547 0.00941 -0.00116
Mn2 0.00003 -0.00066 -0.01356
Fe1 -0.00198 0.00428 0.00323
Fe2 -0.06043 -0.04769 0.01734
Fe3 0.00030 -0.00319 -0.01386
Fe4 -0.10937 0.28192 -0.02384
Fe5 0.07358 -0.12929 -0.00764
Hg1 0.00074 0.00132 -0.00015

Fe4 moved by -0.00005 -0.00280 0.01474
O1 0.00039 0.00027 -0.00733
O2 -0.00032 -0.00006 -0.01471
O3 0.02213 -0.00399 0.04574
O4 -0.03479 -0.00800 0.04862
O5 0.00028 0.00726 0.01988
O6 -0.00042 -0.00061 -0.00761
O7 0.00023 0.00041 -0.01311
O8 0.00018 -0.00692 -0.01192
O9 0.00081 0.01038 0.04726
O10 0.02968 -0.01628 0.06103
O11 -0.00037 0.00139 -0.00619
O12 -0.00134 0.00357 -0.00680
O13 0.00335 -0.00199 -0.01001
O14 0.00218 -0.00074 -0.00749
O15 0.00042 0.02542 0.04667
O16 0.00056 0.00417 -0.00743
O17 0.00038 -0.00252 -0.00687
O18 -0.00452 0.00262 -0.00030
O19 -0.00039 -0.00615 0.01874
O20 -0.03237 -0.01761 0.06382
Al1 -0.00249 -0.00324 0.01027
Al2 0.00019 -0.00324 0.00990
Al3 -0.00036 -0.03376 0.03179
Al4 0.00042 0.00311 0.01241
Al5 0.00352 0.01968 0.00532
Al6 0.00101 -0.00238 0.01133
Ca1 -0.00163 -0.01039 0.02919
Ca2 0.00030 -0.00176 0.00840
Mn1 -0.00049 0.01024 0.00356
Mn2 0.00027 0.00724 0.01161
Fe1 -0.00095 0.00360 0.01391
Fe2 0.00417 -0.03999 -0.07456
Fe3 -0.00121 0.00221 0.00953
Fe4 0.01610 0.09503 -0.26111
Fe5 -0.00551 -0.03788 -0.07744
Hg1 0.00065 0.00092 0.00391

Fe4 moved by 0.00005 0.00280 -0.01474
O1 -0.00141 0.00145 0.00783
O2 -0.00040 -0.00124 0.00764
O3 -0.02410 0.00655 -0.04592
O4 0.03698 0.00922 -0.04911
O5 -0.00100 -0.00793 -0.01605
O6 -0.00044 -0.00263 0.00592
O7 0.00035 -0.00037 0.01109
O8 0.00065 0.00212 0.00747
O9 -0.00024 -0.01198 -0.04156
O10 -0.02609 0.01527 -0.05443
O11 0.00155 0.00257 0.00895
O12 0.00008 -0.00086 0.00613
O13 0.00306 -0.00220 0.00626
O14 0.00214 -0.00067 0.00549
O15 0.00057 -0.02520 -0.04518
O16 -0.00094 -0.00028 0.00546
O17 0.00044 -0.00010 0.01000
O18 -0.00467 -0.00072 0.01157
O19 0.00054 0.00561 -0.01929
O20 0.03051 0.01502 -0.05673
Al1 -0.00198 -0.00354 -0.00653
Al2 -0.00227 0.00025 -0.01155
Al3 -0.00074 0.02947 -0.03967
Al4 0.00037 -0.00040 -0.00818
Al5 -0.00049 -0.02149 -0.00487
Al6 0.00347 0.00108 -0.01016
Ca1 0.00410 0.01939 -0.02910
Ca2 -0.00012 -0.00208 -0.01132
Mn1 -0.00064 -0.00901 -0.00756
Mn2 0.00003 -0.00719 -0.01276
Fe1 -0.00103 0.00066 -0.00833
Fe2 -0.00640 0.04238 0.07033
Fe3 -0.00110 -0.00090 -0.01102
Fe4 -0.01807 -0.09233 0.25623
Fe5 0.00642 0.03791 0.07328
Hg1 0.00092 0.00216 -0.00428

Fe5 moved by 0.01500 -0.00002 -0.00001
O1 -0.00092 0.00100 0.00059
O2 -0.00037 -0.00021 -0.00357
O3 0.01377 0.00200 0.00238
O4 -0.00797 -0.00137 0.00051
O5 0.02304 0.01333 -0.02060
O6 -0.00043 -0.00213 0.00010
O7 0.00019 0.00281 -0.00272
O8 0.00302 -0.00674 0.00304
O9 0.02954 -0.01078 0.02850
O10 0.01373 0.00141 -0.00228
O11 0.00103 0.00211 0.00176
O12 -0.00479 0.00191 0.00216
O13 0.00316 -0.00179 -0.00095
O14 0.00511 -0.00103 -0.00100
O15 0.04771 -0.02008 0.04314
O16 0.00384 0.00224 0.00158
O17 0.00070 -0.00181 0.00533
O18 -0.00924 0.00057 0.00575
O19 0.02609 0.01317 -0.02182
O20 -0.00551 0.00467 -0.00023
Al1 -0.00209 -0.00489 -0.00247
Al2 0.00077 -0.00169 -0.00128
Al3 0.00330 -0.02206 -0.02635
Al4 0.00035 0.00149 0.00200
Al5 0.00190 0.03230 -0.00190
Al6 0.00042 -0.00078 0.00025
Ca1 0.00377 -0.00395 -0.00941
Ca2 0.00015 -0.00172 -0.00191
Mn1 0.00012 0.01790 -0.00246
Mn2 0.00089 -0.00023 0.01171
Fe1 -0.00096 0.00073 0.00075
Fe2 0.15234 -0.00045 0.00545
Fe3 -0.00176 0.00282 0.01389
Fe4 0.01137 -0.07683 -0.02228
Fe5 -0.31307 0.05627 -0.00751
Hg1 0.00085 0.00178 -0.00014

Fe5 moved by -0.01500 0.00002 0.00001
O1 -0.00009 0.00072 -0.00009
O2 -0.00035 -0.00111 -0.00352
O3 -0.01325 -0.00048 -0.00052
O4 0.00770 0.00147 0.00020
O5 -0.02649 -0.01549 0.02717
O6 -0.00044 -0.00112 -0.00180
O7 0.00036 -0.00272 0.00081
O8 -0.00223 0.00192 -0.00744
O9 -0.03170 0.01197 -0.02514
O10 -0.01311 -0.00075 0.00624
O11 0.00015 0.00185 0.00100
O12 0.00348 0.00077 -0.00286
O13 0.00324 -0.00239 -0.00280
O14 -0.00082 -0.00036 -0.00097
O15 -0.04311 0.01699 -0.03805
O16 -0.00420 0.00157 -0.00360
O17 0.00013 -0.00080 -0.00222
O18 0.00006 0.00133 0.00552
O19 -0.02316 -0.01199 0.01887
O20 0.00684 -0.00525 0.00483
Al1 -0.00237 -0.00189 0.00621
Al2 -0.00289 -0.00126 -0.00039
Al3 -0.00423 0.01872 0.01795
Al4 0.00044 0.00121 0.00223
Al5 0.00146 -0.03399 0.00216
Al6 0.00411 -0.00048 0.00091
Ca1 -0.00149 0.01254 0.00995
Ca2 0.00003 -0.00213 -0.00101
Mn1 -0.00136 -0.01666 -0.00142
Mn2 -0.00059 0.00009 -0.01283
Fe1 -0.00102 0.00352 0.00486
Fe2 -0.15449 0.00293 -0.00952
Fe3 -0.00054 -0.00144 -0.01543
Fe4 -0.01345 0.07745 0.01891
Fe5 0.31269 -0.05603 0.00204
Hg1 0.00072 0.00130 -0.00022

Fe5 moved by -0.00738 0.01306 0.00001
O1 -0.00022 0.00057 -0.00008
O2 -0.00015 -0.00060 -0.00354
O3 -0.00117 0.01743 0.01246
O4 0.00215 -0.00710 0.00027
O5 -0.00613 0.01155 0.00618
O6 -0.00063 -0.00105 -0.00117
O7 0.00278 -0.00319 -0.00340
O8 -0.00487 -0.00395 -0.00701
O9 -0.02638 0.02233 -0.02514
O10 0.00040 0.02923 0.02523
O11 0.00040 0.00169 0.00071
O12 0.00185 0.00265 0.00175
O13 0.00334 -0.00247 -0.00264
O14 -0.00001 0.00016 -0.00056
O15 -0.03609 0.02913 -0.03849
O16 -0.00196 0.00586 -0.00355
O17 -0.00053 -0.00177 -0.00214
O18 -0.00111 0.00216 0.00723
O19 -0.00548 0.01249 -0.00172
O20 0.00803 -0.00316 0.00455
Al1 -0.00285 -0.00073 0.00384
Al2 -0.00191 -0.00203 0.00090
Al3 -0.01966 -0.00877 0.01787
Al4 0.00056 0.00157 0.00210
Al5 0.03020 0.01564 0.00110
Al6 0.00307 -0.00227 0.00088
Ca1 -0.00732 0.00323 0.01096
Ca2 0.00012 -0.00228 -0.00129
Mn1 0.01386 0.01015 -0.00135
Mn2 -0.00051 0.00056 -0.01310
Fe1 -0.00204 0.00423 0.00319
Fe2 -0.07593 -0.02745 0.01863
Fe3 -0.00051 -0.00335 -0.01535
Fe4 -0.07449 0.12944 -0.00796
Fe5 0.20253 -0.23119 0.01089
Hg1 0.00075 0.00132 -0.00023

Fe5 moved by 0.00738 -0.01306 -0.00001
O1 -0.00079 0.00115 0.00058
O2 -0.00058 -0.00072 -0.00356
O3 0.00155 -0.01902 -0.01294
O4 -0.00257 0.00694 0.00044
O5 0.00580 -0.01213 -0.00274
O6 -0.00023 -0.00220 -0.00052
O7 -0.00221 0.00327 0.00147
O8 0.00571 -0.00077 0.00260
O9 0.02387 -0.02153 0.02843
O10 0.00005 -0.02512 -0.01827
O11 0.00078 0.00228 0.00204
O12 -0.00317 0.00003 -0.00244
O13 0.00307 -0.00172 -0.00112
O14 0.00430 -0.00156 -0.00142
O15 0.04114 -0.03162 0.04363
O16 0.00164 -0.00198 0.00153
O17 0.00135 -0.00086 0.00525
O18 -0.00805 -0.00026 0.00403
O19 0.00531 -0.01337 0.00159
O20 -0.00657 0.00280 0.00005
Al1 -0.00161 -0.00606 -0.00007
Al2 -0.00021 -0.00093 -0.00256
Al3 0.01850 0.00504 -0.02627
Al4 0.00023 0.00114 0.00214
Al5 -0.02709 -0.01777 -0.00084
Al6 0.00146 0.00100 0.00028
Ca1 0.00970 0.00551 -0.01043
Ca2 0.00006 -0.00156 -0.00162
Mn1 -0.01504 -0.00880 -0.00253
Mn2 0.00083 -0.00066 0.01198
Fe1 0.00006 0.00002 0.00243
Fe2 0.07375 0.02997 -0.02285
Fe3 -0.00180 0.00472 0.01381
Fe4 0.07244 -0.12877 0.00474
Fe5 -0.20245 0.23177 -0.01668
Hg1 0.00082 0.00177 -0.00013

Fe5 moved by -0.00005 -0.00280 0.01474
O1 0.00073 0.00065 -0.00700
O2 0.00001 -0.00110 -0.01470
O3 0.00789 0.01043 0.03697
O4 -0.00631 0.00505 0.02236
O5 -0.01967 -0.01925 0.05489
O6 -0.00069 -0.00092 -0.00838
O7 0.00123 0.00100 -0.00691
O8 -0.00159 -0.00010 -0.00728
O9 0.02275 -0.01603 0.05970
O10 0.00278 0.01410 0.04682
O11 -0.00061 0.00183 -0.00607
O12 -0.00055 -0.00019 -0.00790
O13 0.00336 -0.00160 -0.00985
O14 0.00298 -0.00107 -0.00974
O15 0.04095 -0.02690 0.06441
O16 0.00069 0.00108 -0.01268
O17 -0.00001 -0.00139 -0.00581
O18 -0.00503 0.00177 -0.00176
O19 -0.01350 -0.02250 0.04571
O20 0.00429 -0.00238 0.01917
Al1 -0.00276 -0.00600 0.01174
Al2 -0.00119 -0.00024 0.00942
Al3 -0.01907 0.01524 0.02365
Al4 0.00052 0.00258 0.01276
Al5 0.01063 -0.01731 0.00177
Al6 0.00246 -0.00067 0.00969
Ca1 -0.00666 0.01078 0.01327
Ca2 0.00043 -0.00137 0.00903
Mn1 0.00235 -0.00728 0.00391
Mn2 0.00578 -0.00334 0.01604
Fe1 -0.00211 0.00167 0.01591
Fe2 -0.00875 0.03477 -0.08547
Fe3 0.00388 -0.00142 0.01874
Fe4 -0.01214 -0.02717 -0.07510
Fe5 -0.01364 0.05627 -0.24143
Hg1 0.00060 0.00101 0.00415

Fe5 moved by 0.00005 0.00280 -0.01474
O1 -0.00174 0.00107 0.00753
O2 -0.00073 -0.00023 0.00763
O3 -0.00740 -0.00997 -0.03573
O4 0.00602 -0.00514 -0.02178
O5 0.01599 0.01727 -0.04884
O6 -0.00019 -0.00233 0.00670
O7 -0.00066 -0.00094 0.00503
O8 0.00240 -0.00473 0.00282
O9 -0.02471 0.01667 -0.05523
O10 -0.00231 -0.01172 -0.04176
O11 0.00179 0.00214 0.00885
O12 -0.00074 0.00287 0.00724
O13 0.00304 -0.00260 0.00611
O14 0.00129 -0.00033 0.00781
O15 -0.03679 0.02468 -0.06125
O16 -0.00106 0.00276 0.01063
O17 0.00084 -0.00122 0.00897
O18 -0.00413 0.00013 0.01304
O19 0.01598 0.02314 -0.04765
O20 -0.00292 0.00190 -0.01446
Al1 -0.00168 -0.00073 -0.00801
Al2 -0.00093 -0.00268 -0.01109
Al3 0.01755 -0.01838 -0.03190
Al4 0.00027 0.00012 -0.00855
Al5 -0.00737 0.01569 -0.00127
Al6 0.00207 -0.00060 -0.00857
Ca1 0.00915 -0.00226 -0.01272
Ca2 -0.00026 -0.00248 -0.01198
Mn1 -0.00358 0.00846 -0.00788
Mn2 -0.00530 0.00314 -0.01707
Fe1 0.00011 0.00256 -0.01032
Fe2 0.00651 -0.03230 0.08122
Fe3 -0.00634 0.00285 -0.02041
Fe4 0.01009 0.02786 0.07170
Fe5 0.01480 -0.05671 0.23576
Hg1 0.00097 0.00207 -0.00453

Hg1 moved by 0.01500 -0.00002 -0.00001
O1 -0.00011 -0.00029 -0.00039
O2 0.00246 -0.00084 -0.00287
O3 0.00031 0.00059 0.00098
O4 -0.00021 0.00003 0.00037
O5 -0.00038 -0.00036 0.00194
O6 -0.00245 -0.00147 -0.00131
O7 -0.00004 -0.00005 -0.00072
O8 0.00330 -0.00241 0.00018
O9 0.00020 -0.00033 0.00310
O10 0.00028 0.00053 0.00220
O11 0.00044 0.00328 0.00198
O12 -0.00040 0.00154 0.00014
O13 0.01254 -0.00244 -0.00186
O14 0.00397 -0.00483 -0.00090
O15 0.00050 -0.00026 0.00082
O16 -0.00014 0.00174 -0.00124
O17 0.00076 -0.00119 0.00159
O18 -0.00188 0.00477 0.00534
O19 0.00013 -0.00029 0.00000
O20 0.00070 -0.00024 0.00241
Al1 0.00102 -0.00395 0.00146
Al2 -0.00076 -0.00069 -0.00168
Al3 -0.00047 -0.00177 -0.00446
Al4 0.00939 0.00200 0.00354
Al5 0.00150 -0.00092 0.00002
Al6 0.00170 -0.00148 0.00130
Ca1 -0.00052 0.00517 0.00251
Ca2 0.01434 -0.00367 -0.00069
Mn1 -0.00055 0.00062 -0.00203
Mn2 0.00010 -0.00003 -0.00062
Fe1 -0.00296 0.00176 0.00214
Fe2 -0.00116 0.00122 -0.00221
Fe3 -0.00026 0.00022 -0.00115
Fe4 -0.00102 0.00037 -0.00177
Fe5 0.00050 0.00003 -0.00225
Hg1 -0.04079 0.00362 -0.00583

Hg1 moved by -0.01500 0.00002 0.00001
O1 -0.00094 0.00204 0.00096
O2 -0.00316 -0.00052 -0.00431
O3 0.00013 0.00064 0.00064
O4 -0.00009 -0.00010 0.00024
O5 -0.00034 -0.00035 0.00174
O6 0.00158 -0.00183 -0.00027
O7 0.00061 0.00015 -0.00128
O8 -0.00238 -0.00240 -0.00460
O9 0.00036 -0.00042 0.00296
O10 0.00029 0.00050 0.00196
O11 0.00077 0.00073 0.00086
O12 -0.00092 0.00113 -0.00089
O13 -0.00621 -0.00192 -0.00197
O14 0.00027 0.00357 -0.00101
O15 0.00048 -0.00024 0.00058
O16 -0.00019 0.00210 -0.00081
O17 0.00006 -0.00145 0.00154
O18 -0.00728 -0.00282 0.00598
O19 0.00001 -0.00029 -0.00047
O20 0.00069 -0.00023 0.00216
Al1 -0.00548 -0.00310 0.00258
Al2 -0.00152 -0.00230 0.00003
Al3 -0.00066 -0.00172 -0.00394
Al4 -0.00858 0.00049 0.00023
Al5 0.00156 -0.00089 0.00036
Al6 0.00298 0.00016 -0.00012
Ca1 0.00285 0.00344 -0.00210
Ca2 -0.01417 0.00033 -0.00240
Mn1 -0.00057 0.00062 -0.00179
Mn2 0.00020 -0.00009 -0.00043
Fe1 0.00098 0.00269 0.00357
Fe2 -0.00103 0.00122 -0.00191
Fe3 -0.00204 0.00113 -0.00039
Fe4 -0.00101 0.00029 -0.00151
Fe5 0.00037 0.00004 -0.00187
Hg1 0.04243 -0.00059 0.00571

Hg1 moved by -0.00738 0.01306 0.00001
O1 -0.00059 0.00088 -0.00019
O2 -0.00210 0.00037 -0.00779
O3 0.00005 0.00059 0.00121
O4 0.00010 -0.00024 0.00093
O5 -0.00034 -0.00032 0.00218
O6 0.00064 -0.00138 -0.00097
O7 0.00042 -0.00051 -0.00071
O8 -0.00120 -0.00288 -0.00322
O9 0.00041 -0.00013 0.00281
O10 0.00027 0.00046 0.00239
O11 0.00058 0.00073 0.00086
O12 -0.00033 0.00153 0.00029
O13 -0.00121 -0.00140 -0.00110
O14 -0.00601 0.01106 0.00109
O15 0.00048 -0.00023 0.00101
O16 -0.00064 0.00232 0.00007
O17 0.00030 -0.00123 0.00162
O18 -0.00009 0.00597 0.00648
O19 -0.00006 -0.00009 0.00011
O20 0.00070 -0.00026 0.00257
Al1 -0.00230 0.00034 0.00084
Al2 0.00038 0.00007 -0.00158
Al3 -0.00062 -0.00156 -0.00495
Al4 -0.00357 0.00129 0.00363
Al5 0.00152 -0.00084 0.00010
Al6 0.00096 0.00150 -0.00126
Ca1 0.00305 0.00499 0.00590
Ca2 -0.00913 0.00737 -0.00171
Mn1 -0.00057 0.00062 -0.00224
Mn2 0.00019 -0.00022 -0.00074
Fe1 -0.00025 -0.00067 0.00485
Fe2 -0.00128 0.00105 -0.00253
Fe3 -0.00248 0.00013 -0.00001
Fe4 -0.00095 0.00057 -0.00207
Fe5 0.00061 -0.00007 -0.00245
Hg1 0.02313 -0.02980 -0.00537

Hg1 moved by 0.00738 -0.01306 -0.00001
O1 -0.00044 0.00083 0.00069
O2 0.00138 -0.00166 0.00061
O3 0.00038 0.00064 0.00039
O4 -0.00040 0.00017 -0.00031
O5 -0.00038 -0.00039 0.00149
O6 -0.00151 -0.00187 -0.00069
O7 0.00015 0.00061 -0.00130
O8 0.00201 -0.00190 -0.00122
O9 0.00016 -0.00063 0.00324
O10 0.00029 0.00056 0.00177
O11 0.00061 0.00324 0.00194
O12 -0.00097 0.00114 -0.00105
O13 0.00763 -0.00280 -0.00257
O14 0.01025 -0.01230 -0.00279
O15 0.00050 -0.00027 0.00038
O16 0.00029 0.00153 -0.00212
O17 0.00054 -0.00140 0.00149
O18 -0.00909 -0.00406 0.00491
O19 0.00021 -0.00049 -0.00060
O20 0.00069 -0.00020 0.00200
Al1 -0.00198 -0.00708 0.00290
Al2 -0.00259 -0.00305 -0.00002
Al3 -0.00051 -0.00194 -0.00345
Al4 0.00453 0.00143 0.00048
Al5 0.00153 -0.00098 0.00029
Al6 0.00365 -0.00285 0.00243
Ca1 -0.00066 0.00364 -0.00529
Ca2 0.00895 -0.01138 -0.00143
Mn1 -0.00055 0.00062 -0.00156
Mn2 0.00011 0.00010 -0.00029
Fe1 -0.00179 0.00508 0.00085
Fe2 -0.00091 0.00139 -0.00157
Fe3 0.00013 0.00124 -0.00151
Fe4 -0.00107 0.00010 -0.00120
Fe5 0.00025 0.00014 -0.00166
Hg1 -0.02137 0.03281 0.00483

Hg1 moved by -0.00005 -0.00280 0.01474
O1 -0.00005 0.00186 0.00470
O2 0.00022 -0.00986 0.02877
O3 -0.00057 0.00024 -0.00269
O4 0.00068 -0.00057 -0.00293
O5 -0.00034 -0.00018 -0.00151
O6 -0.00062 -0.00162 0.00218
O7 0.00030 0.00235 -0.00600
O8 0.00140 -0.00279 -0.00510
O9 0.00033 -0.00058 -0.00182
O10 0.00011 0.00045 -0.00125
O11 0.00013 0.00331 0.00583
O12 -0.00225 0.00078 -0.00522
O13 0.00347 -0.00023 0.00686
O14 0.00427 -0.00236 -0.00299
O15 0.00043 -0.00022 -0.00242
O16 0.00148 0.00132 -0.00595
O17 0.00039 -0.00247 -0.00115
O18 -0.00672 -0.00088 0.00284
O19 -0.00004 0.00097 -0.00357
O20 0.00085 -0.00028 -0.00103
Al1 -0.00164 -0.00246 0.00151
Al2 -0.00828 -0.00613 0.00628
Al3 -0.00056 -0.00190 0.00292
Al4 0.00071 0.00096 -0.00826
Al5 0.00181 -0.00096 0.00602
Al6 0.00943 -0.00537 0.00798
Ca1 0.00456 0.01559 0.03622
Ca2 -0.00005 -0.00498 -0.01672
Mn1 -0.00054 0.00052 0.00185
Mn2 0.00015 0.00009 0.00282
Fe1 -0.00100 0.01444 0.01497
Fe2 -0.00104 0.00121 0.00208
Fe3 -0.00113 0.00087 0.00698
Fe4 -0.00098 0.00027 0.00251
Fe5 0.00043 0.00002 0.00233
Hg1 -0.00528 -0.00140 -0.07700

Hg1 moved by 0.00005 0.00280 -0.01474
O1 -0.00098 -0.00018 -0.00428
O2 -0.00093 0.00921 -0.03838
O3 0.00101 0.00099 0.00438
O4 -0.00098 0.00051 0.00363
O5 -0.00038 -0.00053 0.00527
O6 -0.00024 -0.00162 -0.00394
O7 0.00028 -0.00232 0.00414
O8 -0.00050 -0.00199 0.00078
O9 0.00023 -0.00017 0.00799
O10 0.00046 0.00058 0.00550
O11 0.00106 0.00061 -0.00316
O12 0.00099 0.00191 0.00460
O13 0.00291 -0.00394 -0.01070
O14 0.00005 0.00092 0.00108
O15 0.00055 -0.00029 0.00390
O16 -0.00187 0.00255 0.00403
O17 0.00043 -0.00013 0.00432
O18 -0.00251 0.00271 0.00850
O19 0.00018 -0.00155 0.00318
O20 0.00054 -0.00019 0.00569
Al1 -0.00283 -0.00435 0.00214
Al2 0.00631 0.00328 -0.00813
Al3 -0.00057 -0.00159 -0.01151
Al4 0.00009 0.00176 0.01271
Al5 0.00124 -0.00085 -0.00575
Al6 -0.00505 0.00421 -0.00702
Ca1 -0.00205 -0.00641 -0.03471
Ca2 0.00026 0.00114 0.01398
Mn1 -0.00058 0.00072 -0.00576
Mn2 0.00015 -0.00021 -0.00394
Fe1 -0.00097 -0.01046 -0.00966
Fe2 -0.00115 0.00123 -0.00630
Fe3 -0.00117 0.00050 -0.00858
Fe4 -0.00104 0.00040 -0.00590
Fe5 0.00044 0.00004 -0.00656
Hg1 0.00669 0.00353 0.07849
```

### The stretched cell

Its vectors, as rows in Å, are:

```
 5.8407  -0.0066  -0.0119
-2.8898   5.1182   0.0080
-0.0665  -2.6746  14.1154
```

It returned this stress in GPa, positive in tension:

```
 1.6289  -0.0033  -0.0012
-0.0033   1.6306   0.0027
-0.0012   0.0027   1.6285
```

So its pressure is -1.6328 GPa from the relaxed cell's 0.0035, at a volume +1.20% from it. The largest force left on an atom is 6.4 meV/Å. Its displaced cells returned these forces in eV/Å, with the shifts in Å:

```
at rest
O1 -0.00056 0.00090 0.00032
O2 -0.00038 -0.00057 -0.00365
O3 0.00022 0.00054 0.00082
O4 -0.00002 -0.00011 0.00029
O5 -0.00033 -0.00016 0.00174
O6 -0.00042 -0.00152 -0.00101
O7 0.00030 -0.00021 -0.00084
O8 0.00034 -0.00248 -0.00239
O9 0.00028 -0.00037 0.00321
O10 0.00019 0.00047 0.00207
O11 0.00061 0.00202 0.00141
O12 -0.00055 0.00143 -0.00031
O13 0.00314 -0.00191 -0.00184
O14 0.00225 -0.00062 -0.00096
O15 0.00046 -0.00022 0.00043
O16 -0.00029 0.00203 -0.00097
O17 0.00041 -0.00138 0.00188
O18 -0.00402 0.00081 0.00487
O19 0.00004 -0.00032 -0.00020
O20 0.00077 -0.00032 0.00226
Al1 -0.00218 -0.00360 0.00214
Al2 -0.00104 -0.00151 -0.00084
Al3 -0.00055 -0.00176 -0.00420
Al4 0.00047 0.00111 0.00198
Al5 0.00151 -0.00081 0.00025
Al6 0.00226 -0.00069 0.00054
Ca1 0.00117 0.00428 0.00020
Ca2 -0.00050 -0.00145 -0.00075
Mn1 -0.00056 0.00055 -0.00206
Mn2 0.00014 0.00001 -0.00043
Fe1 -0.00098 0.00212 0.00271
Fe2 -0.00109 0.00125 -0.00203
Fe3 -0.00124 0.00064 -0.00092
Fe4 -0.00101 0.00029 -0.00160
Fe5 0.00043 0.00006 -0.00208
Hg1 0.00074 0.00149 -0.00009

O1 moved by 0.01500 -0.00002 -0.00003
O1 -0.25408 0.06114 0.07609
O2 0.00842 0.02721 0.00133
O3 0.00001 0.00044 -0.00010
O4 0.00018 -0.00023 -0.00072
O5 -0.00055 0.00041 0.00048
O6 0.00998 -0.02778 0.00121
O7 0.00574 0.00759 0.01293
O8 0.00062 -0.00260 -0.00480
O9 0.00028 -0.00039 0.00200
O10 -0.00078 0.00079 0.00129
O11 0.05725 0.00127 0.00543
O12 -0.00255 0.00360 -0.00045
O13 0.00809 -0.01196 -0.01229
O14 0.00314 0.00046 -0.00148
O15 0.00053 -0.00040 0.00019
O16 0.00334 0.00637 -0.00418
O17 0.01469 -0.01213 -0.02154
O18 -0.00473 0.00178 0.00361
O19 0.00004 -0.00004 -0.00108
O20 0.00191 -0.00028 0.00205
Al1 -0.00276 -0.00619 0.00798
Al2 0.02372 -0.00829 -0.00859
Al3 0.00147 -0.00625 -0.00460
Al4 0.10795 -0.05375 -0.02776
Al5 0.00167 -0.00082 0.00186
Al6 -0.00552 -0.00176 -0.00524
Ca1 0.00103 0.00421 0.00119
Ca2 0.00059 0.00322 -0.00564
Mn1 -0.00029 0.00020 0.00166
Mn2 -0.00156 0.00402 -0.00377
Fe1 0.02386 0.00642 -0.01518
Fe2 -0.00065 0.00125 -0.00090
Fe3 -0.00110 0.00074 0.00022
Fe4 -0.00091 -0.00002 -0.00073
Fe5 0.00002 0.00015 -0.00080
Hg1 0.00102 0.00160 0.00023

O1 moved by -0.01500 0.00002 0.00003
O1 0.25920 -0.06830 -0.07680
O2 -0.00905 -0.02829 -0.00863
O3 0.00042 0.00064 0.00175
O4 -0.00021 0.00001 0.00131
O5 -0.00012 -0.00072 0.00300
O6 -0.01085 0.02474 -0.00324
O7 -0.00505 -0.00804 -0.01466
O8 0.00007 -0.00236 0.00003
O9 0.00028 -0.00035 0.00441
O10 0.00116 0.00015 0.00284
O11 -0.05623 0.00278 -0.00264
O12 0.00141 -0.00074 -0.00012
O13 -0.00176 0.00822 0.00867
O14 0.00136 -0.00170 -0.00043
O15 0.00040 -0.00004 0.00068
O16 -0.00388 -0.00227 0.00220
O17 -0.01398 0.00919 0.02492
O18 -0.00330 -0.00016 0.00612
O19 0.00004 -0.00060 0.00069
O20 -0.00037 -0.00036 0.00248
Al1 -0.00161 -0.00102 -0.00371
Al2 -0.02575 0.00518 0.00685
Al3 -0.00254 0.00271 -0.00383
Al4 -0.11584 0.06324 0.03506
Al5 0.00136 -0.00079 -0.00137
Al6 0.01005 0.00054 0.00644
Ca1 0.00132 0.00434 -0.00079
Ca2 -0.00133 -0.00622 0.00433
Mn1 -0.00082 0.00090 -0.00580
Mn2 0.00180 -0.00397 0.00293
Fe1 -0.02343 -0.00042 0.01871
Fe2 -0.00153 0.00125 -0.00316
Fe3 -0.00137 0.00055 -0.00208
Fe4 -0.00110 0.00059 -0.00249
Fe5 0.00084 -0.00003 -0.00336
Hg1 0.00047 0.00137 -0.00040

O1 moved by -0.00737 0.01306 0.00002
O1 0.18756 -0.20285 -0.08488
O2 0.01807 0.02032 -0.00389
O3 0.00039 0.00063 0.00156
O4 -0.00019 0.00002 0.00114
O5 -0.00008 -0.00082 0.00227
O6 -0.02869 0.04718 -0.00167
O7 0.00295 -0.00186 0.00000
O8 0.00023 -0.00244 0.00012
O9 0.00026 -0.00035 0.00409
O10 0.00067 0.00074 0.00287
O11 -0.02673 -0.00367 0.00019
O12 0.00175 0.00687 -0.00627
O13 -0.00604 0.00667 0.01205
O14 0.00057 -0.00163 -0.00098
O15 0.00040 -0.00027 0.00035
O16 -0.00074 0.00371 -0.00002
O17 -0.01660 0.00274 0.02527
O18 -0.00291 0.00024 0.00535
O19 0.00006 -0.00054 0.00054
O20 0.00023 0.00047 0.00284
Al1 -0.00217 0.00018 -0.00343
Al2 -0.01282 0.01809 0.00406
Al3 -0.00250 -0.00275 -0.00348
Al4 -0.11676 0.09378 0.03894
Al5 0.00136 -0.00073 -0.00115
Al6 0.00559 -0.00448 0.00378
Ca1 0.00137 0.00411 -0.00100
Ca2 0.00408 -0.00466 0.00899
Mn1 -0.00100 0.00080 -0.00596
Mn2 0.00240 0.00055 0.00231
Fe1 -0.00735 0.01685 0.00541
Fe2 -0.00143 0.00099 -0.00277
Fe3 -0.00128 0.00064 -0.00157
Fe4 -0.00103 0.00075 -0.00253
Fe5 0.00075 -0.00021 -0.00297
Hg1 -0.00035 0.00092 0.00042

O1 moved by 0.00737 -0.01306 -0.00002
O1 -0.17696 0.20208 0.08395
O2 -0.01887 -0.02151 -0.00350
O3 0.00005 0.00046 0.00011
O4 0.00015 -0.00023 -0.00053
O5 -0.00059 0.00050 0.00122
O6 0.02800 -0.05041 -0.00050
O7 -0.00223 0.00153 -0.00151
O8 0.00046 -0.00250 -0.00485
O9 0.00030 -0.00039 0.00235
O10 -0.00028 0.00020 0.00130
O11 0.02792 0.00771 0.00260
O12 -0.00274 -0.00400 0.00554
O13 0.01221 -0.01052 -0.01549
O14 0.00395 0.00039 -0.00090
O15 0.00053 -0.00017 0.00053
O16 0.00007 0.00027 -0.00190
O17 0.01746 -0.00532 -0.02189
O18 -0.00513 0.00138 0.00440
O19 0.00002 -0.00012 -0.00091
O20 0.00131 -0.00110 0.00171
Al1 -0.00221 -0.00736 0.00767
Al2 0.01071 -0.02469 -0.00822
Al3 0.00139 -0.00081 -0.00497
Al4 0.10610 -0.08479 -0.03110
Al5 0.00166 -0.00089 0.00161
Al6 -0.00127 0.00293 -0.00247
Ca1 0.00098 0.00445 0.00138
Ca2 -0.00490 0.00146 -0.01039
Mn1 -0.00011 0.00031 0.00181
Mn2 -0.00211 -0.00047 -0.00312
Fe1 0.00519 -0.01273 0.00017
Fe2 -0.00076 0.00150 -0.00130
Fe3 -0.00119 0.00064 -0.00031
Fe4 -0.00099 -0.00017 -0.00070
Fe5 0.00011 0.00032 -0.00121
Hg1 0.00182 0.00206 -0.00060

O1 moved by -0.00007 -0.00279 0.01474
O1 0.06183 -0.01529 -0.13203
O2 -0.00479 -0.01139 -0.02140
O3 0.00121 0.00101 0.00639
O4 -0.00102 0.00048 0.00587
O5 -0.00054 -0.00063 0.00662
O6 0.00433 -0.00706 -0.01849
O7 0.00977 0.00851 0.01049
O8 0.00038 -0.00174 0.00560
O9 0.00022 -0.00020 0.01067
O10 0.00041 0.00089 0.00731
O11 -0.00387 0.00420 -0.01867
O12 -0.00234 -0.00579 0.00555
O13 -0.00934 0.00894 0.00684
O14 0.00159 0.00024 0.00550
O15 0.00058 -0.00036 0.00532
O16 -0.00237 0.00087 -0.00098
O17 -0.02314 0.01177 0.02080
O18 -0.00274 0.00072 0.01301
O19 0.00007 -0.00159 0.00557
O20 0.00049 0.00008 0.00900
Al1 -0.00048 -0.00214 -0.00910
Al2 0.00032 -0.00047 0.04401
Al3 0.00227 -0.00462 -0.01483
Al4 -0.00999 0.00566 0.04899
Al5 0.00100 -0.00079 -0.00822
Al6 0.00229 -0.00201 0.02154
Ca1 0.00160 0.00533 -0.00862
Ca2 -0.01040 0.00274 0.00051
Mn1 -0.00123 0.00119 -0.01016
Mn2 -0.00278 0.00273 -0.00649
Fe1 -0.01031 -0.00361 0.04207
Fe2 -0.00154 0.00064 -0.00907
Fe3 -0.00180 -0.00003 -0.00968
Fe4 -0.00069 0.00100 -0.00871
Fe5 0.00072 -0.00007 -0.00907
Hg1 0.00036 0.00080 0.00381

O1 moved by 0.00007 0.00279 -0.01474
O1 -0.06602 0.01781 0.13494
O2 0.00412 0.01043 0.01412
O3 -0.00077 0.00008 -0.00472
O4 0.00099 -0.00070 -0.00527
O5 -0.00013 0.00031 -0.00312
O6 -0.00516 0.00402 0.01646
O7 -0.00936 -0.00908 -0.01230
O8 0.00031 -0.00321 -0.01036
O9 0.00034 -0.00054 -0.00424
O10 -0.00002 0.00005 -0.00315
O11 0.00523 -0.00018 0.02147
O12 0.00128 0.00887 -0.00632
O13 0.01545 -0.01259 -0.01052
O14 0.00292 -0.00147 -0.00740
O15 0.00034 -0.00008 -0.00444
O16 0.00179 0.00319 -0.00091
O17 0.02445 -0.01487 -0.01733
O18 -0.00530 0.00091 -0.00322
O19 0.00001 0.00093 -0.00595
O20 0.00105 -0.00071 -0.00447
Al1 -0.00386 -0.00511 0.01337
Al2 -0.00235 -0.00393 -0.04647
Al3 -0.00342 0.00111 0.00639
Al4 0.01148 -0.00372 -0.04527
Al5 0.00202 -0.00083 0.00869
Al6 0.00223 0.00061 -0.02071
Ca1 0.00075 0.00324 0.00901
Ca2 0.00960 -0.00580 -0.00152
Mn1 0.00013 -0.00009 0.00602
Mn2 0.00311 -0.00271 0.00561
Fe1 0.01022 0.00896 -0.03770
Fe2 -0.00065 0.00186 0.00500
Fe3 -0.00069 0.00131 0.00780
Fe4 -0.00133 -0.00042 0.00548
Fe5 0.00014 0.00019 0.00489
Hg1 0.00113 0.00215 -0.00391

O2 moved by 0.01500 -0.00002 -0.00003
O1 0.00819 0.02706 0.00079
O2 -0.18378 -0.00221 -0.00080
O3 0.00016 0.00053 0.00083
O4 0.00000 -0.00013 0.00013
O5 -0.00203 -0.00015 0.00170
O6 0.05640 -0.00147 -0.00124
O7 -0.00885 -0.00008 -0.00113
O8 -0.00032 -0.00233 -0.00283
O9 0.00029 -0.00037 0.00318
O10 -0.00003 0.00126 0.00116
O11 0.00891 -0.02454 0.00084
O12 0.00775 0.01130 0.02758
O13 0.00085 -0.00196 -0.00169
O14 0.00187 0.00057 -0.00081
O15 0.00105 -0.00021 0.00035
O16 0.00815 -0.00830 -0.02988
O17 0.00461 -0.00130 0.00183
O18 -0.00439 -0.00015 0.00500
O19 0.00001 -0.00029 -0.00029
O20 0.00052 -0.00113 0.00306
Al1 -0.00104 -0.00382 0.00201
Al2 0.04508 0.00895 -0.02008
Al3 0.00784 -0.00177 -0.00400
Al4 -0.00260 0.00133 0.00190
Al5 0.00146 -0.00080 0.00042
Al6 0.04648 -0.00973 0.01813
Ca1 0.00055 0.00444 0.00047
Ca2 -0.00502 -0.00153 -0.00090
Mn1 -0.00057 0.00053 -0.00203
Mn2 -0.00692 0.00001 -0.00031
Fe1 0.01456 0.00293 0.00317
Fe2 -0.00109 0.00101 -0.00242
Fe3 -0.00130 0.00060 -0.00097
Fe4 -0.00062 0.00027 -0.00154
Fe5 0.00042 0.00030 -0.00162
Hg1 0.00347 0.00118 -0.00005

O2 moved by -0.01500 0.00002 0.00003
O1 -0.00926 -0.02515 -0.00021
O2 0.18310 -0.00540 0.00044
O3 0.00028 0.00055 0.00081
O4 -0.00003 -0.00008 0.00045
O5 0.00136 -0.00017 0.00175
O6 -0.05726 -0.00156 -0.00091
O7 0.00944 -0.00061 -0.00018
O8 0.00099 -0.00262 -0.00192
O9 0.00027 -0.00037 0.00323
O10 0.00042 -0.00031 0.00298
O11 -0.00774 0.02869 0.00192
O12 -0.00868 -0.00852 -0.02853
O13 0.00543 -0.00193 -0.00184
O14 0.00263 -0.00181 -0.00106
O15 -0.00013 -0.00023 0.00051
O16 -0.00889 0.01226 0.02759
O17 -0.00379 -0.00127 0.00186
O18 -0.00363 0.00178 0.00478
O19 0.00007 -0.00036 -0.00011
O20 0.00102 0.00051 0.00147
Al1 -0.00331 -0.00336 0.00217
Al2 -0.04259 -0.00929 0.01520
Al3 -0.00895 -0.00181 -0.00442
Al4 0.00354 0.00128 0.00198
Al5 0.00157 -0.00081 0.00006
Al6 -0.04658 0.01111 -0.02034
Ca1 0.00181 0.00414 -0.00005
Ca2 0.00401 -0.00151 -0.00084
Mn1 -0.00054 0.00058 -0.00208
Mn2 0.00720 0.00008 -0.00050
Fe1 -0.01651 0.00210 0.00276
Fe2 -0.00109 0.00148 -0.00163
Fe3 -0.00118 0.00067 -0.00089
Fe4 -0.00139 0.00030 -0.00168
Fe5 0.00044 -0.00019 -0.00253
Hg1 -0.00199 0.00184 -0.00033

O2 moved by -0.00737 0.01306 0.00002
O1 0.01933 0.02253 -0.00290
O2 0.09381 -0.18658 -0.00522
O3 0.00030 0.00053 0.00090
O4 -0.00009 -0.00007 0.00045
O5 0.00047 -0.00040 0.00295
O6 -0.02838 -0.00481 -0.00248
O7 0.00509 0.01614 -0.03928
O8 0.00041 -0.00234 -0.00185
O9 0.00027 -0.00037 0.00345
O10 0.00151 -0.00101 0.00190
O11 -0.02822 0.05121 -0.00124
O12 0.00347 -0.00814 -0.00118
O13 0.00425 -0.00167 -0.00085
O14 0.00331 -0.00244 -0.00024
O15 0.00018 0.00041 0.00029
O16 -0.01267 0.00243 0.02598
O17 -0.00159 0.00702 0.00289
O18 -0.00432 0.00043 0.00563
O19 0.00007 -0.00045 -0.00016
O20 -0.00033 -0.00099 0.00129
Al1 -0.00276 -0.00344 0.00070
Al2 -0.02391 0.01708 0.00624
Al3 -0.00464 0.00747 -0.00287
Al4 0.00192 -0.00422 0.00103
Al5 0.00152 -0.00090 -0.00009
Al6 -0.02306 0.02917 -0.01315
Ca1 0.00161 0.00459 0.00076
Ca2 0.00176 -0.00088 -0.00342
Mn1 -0.00059 0.00062 -0.00316
Mn2 0.00355 -0.00763 0.00045
Fe1 -0.00835 0.06153 0.03769
Fe2 -0.00149 0.00165 -0.00221
Fe3 -0.00125 0.00061 -0.00156
Fe4 -0.00119 0.00022 -0.00116
Fe5 0.00083 0.00023 -0.00266
Hg1 -0.00075 0.00249 -0.00697

O2 moved by 0.00737 -0.01306 -0.00002
O1 -0.02046 -0.02091 0.00361
O2 -0.08890 0.18843 0.00474
O3 0.00013 0.00055 0.00072
O4 0.00006 -0.00015 0.00011
O5 -0.00115 0.00009 0.00051
O6 0.02752 0.00180 0.00048
O7 -0.00433 -0.01669 0.03735
O8 0.00026 -0.00261 -0.00295
O9 0.00029 -0.00037 0.00292
O10 -0.00113 0.00195 0.00219
O11 0.02919 -0.04676 0.00416
O12 -0.00444 0.01126 0.00082
O13 0.00206 -0.00212 -0.00273
O14 0.00118 0.00121 -0.00166
O15 0.00075 -0.00086 0.00056
O16 0.01213 0.00192 -0.02820
O17 0.00239 -0.00995 0.00078
O18 -0.00368 0.00122 0.00411
O19 0.00001 -0.00019 -0.00026
O20 0.00187 0.00036 0.00321
Al1 -0.00160 -0.00376 0.00352
Al2 0.02172 -0.02004 -0.00789
Al3 0.00357 -0.01100 -0.00554
Al4 -0.00122 0.00628 0.00287
Al5 0.00151 -0.00072 0.00062
Al6 0.02277 -0.02834 0.01085
Ca1 0.00074 0.00399 -0.00030
Ca2 -0.00266 -0.00199 0.00182
Mn1 -0.00053 0.00048 -0.00089
Mn2 -0.00330 0.00767 -0.00128
Fe1 0.00579 -0.06298 -0.03540
Fe2 -0.00069 0.00084 -0.00181
Fe3 -0.00122 0.00066 -0.00026
Fe4 -0.00082 0.00035 -0.00202
Fe5 0.00003 -0.00010 -0.00146
Hg1 0.00219 0.00050 0.00666

O2 moved by -0.00007 -0.00279 0.01474
O1 -0.00095 -0.00417 -0.01635
O2 -0.00085 0.03236 -0.22578
O3 0.00139 0.00143 0.00931
O4 -0.00105 0.00054 0.00866
O5 -0.00033 -0.00019 0.00936
O6 -0.00081 0.00107 -0.01629
O7 0.00001 -0.03446 0.04399
O8 0.00295 -0.00263 0.00634
O9 0.00016 -0.00068 0.01425
O10 -0.00014 0.00088 0.01024
O11 0.00083 -0.00301 -0.01537
O12 0.01939 0.01550 0.02571
O13 0.00325 -0.00315 -0.01039
O14 0.00262 -0.00065 0.00168
O15 0.00061 -0.00053 0.00919
O16 -0.02069 0.01651 0.02574
O17 0.00038 -0.00166 -0.00089
O18 -0.00597 -0.00104 0.00866
O19 -0.00004 -0.00182 0.00807
O20 0.00115 0.00008 0.01034
Al1 -0.00281 -0.00393 0.00174
Al2 -0.01391 -0.01628 0.05079
Al3 -0.00061 -0.00501 -0.02288
Al4 0.00043 0.00569 0.01808
Al5 0.00106 -0.00054 -0.01134
Al6 0.01646 -0.01634 0.05294
Ca1 0.00075 0.00176 -0.01486
Ca2 -0.00019 -0.00215 0.00878
Mn1 -0.00057 0.00076 -0.00830
Mn2 0.00018 0.00273 -0.00457
Fe1 -0.00091 0.01612 0.04183
Fe2 -0.00114 0.00099 -0.01238
Fe3 -0.00118 0.00313 -0.01191
Fe4 -0.00095 0.00060 -0.01241
Fe5 0.00032 0.00000 -0.01272
Hg1 0.00119 -0.00193 0.03068

O2 moved by 0.00007 0.00279 -0.01474
O1 -0.00024 0.00577 0.01687
O2 0.00011 -0.03580 0.22068
O3 -0.00095 -0.00034 -0.00758
O4 0.00102 -0.00076 -0.00800
O5 -0.00034 -0.00013 -0.00577
O6 -0.00003 -0.00410 0.01417
O7 0.00059 0.03507 -0.04678
O8 -0.00222 -0.00233 -0.01106
O9 0.00040 -0.00007 -0.00775
O10 0.00054 0.00004 -0.00602
O11 0.00046 0.00685 0.01807
O12 -0.02092 -0.01294 -0.02662
O13 0.00303 -0.00067 0.00651
O14 0.00191 -0.00062 -0.00366
O15 0.00031 0.00010 -0.00825
O16 0.02056 -0.01278 -0.02798
O17 0.00044 -0.00104 0.00480
O18 -0.00212 0.00262 0.00104
O19 0.00011 0.00117 -0.00839
O20 0.00037 -0.00072 -0.00573
Al1 -0.00156 -0.00328 0.00266
Al2 0.01470 0.01479 -0.05382
Al3 -0.00050 0.00155 0.01426
Al4 0.00052 -0.00345 -0.01385
Al5 0.00197 -0.00108 0.01173
Al6 -0.01482 0.01649 -0.05319
Ca1 0.00159 0.00675 0.01517
Ca2 -0.00080 -0.00073 -0.01000
Mn1 -0.00054 0.00035 0.00405
Mn2 0.00010 -0.00276 0.00355
Fe1 -0.00106 -0.01227 -0.03606
Fe2 -0.00107 0.00150 0.00823
Fe3 -0.00130 -0.00176 0.00997
Fe4 -0.00106 -0.00001 0.00911
Fe5 0.00056 0.00012 0.00847
Hg1 0.00027 0.00448 -0.02885

O3 moved by 0.01500 -0.00002 -0.00003
O1 -0.00076 0.00098 0.00133
O2 -0.00043 -0.00051 -0.00248
O3 -0.26513 -0.06360 -0.07544
O4 0.05663 0.00106 -0.00436
O5 0.00255 -0.00489 -0.00610
O6 -0.00038 -0.00168 -0.00003
O7 0.00004 -0.00062 0.00022
O8 0.01236 0.00387 0.01119
O9 0.00827 -0.02446 -0.00230
O10 0.00595 -0.00468 0.00532
O11 0.00081 0.00209 0.00247
O12 0.00027 0.00130 0.00016
O13 0.00277 -0.00155 0.00063
O14 0.00153 0.00109 0.00004
O15 0.00783 0.00874 0.01434
O16 -0.00109 0.00160 0.00007
O17 0.00049 -0.00120 0.00267
O18 -0.00275 0.00395 0.00398
O19 0.00944 0.02527 -0.00265
O20 -0.00328 -0.00293 0.00296
Al1 0.00055 -0.00860 -0.00217
Al2 -0.00134 -0.00150 -0.00219
Al3 0.00141 0.00142 -0.00439
Al4 0.00044 0.00076 0.00021
Al5 0.12586 0.05495 0.03395
Al6 0.00257 -0.00056 -0.00068
Ca1 0.00684 0.00355 -0.00053
Ca2 -0.00071 -0.00091 -0.00242
Mn1 -0.00224 -0.00233 0.00043
Mn2 0.00020 0.00016 -0.00285
Fe1 -0.00086 0.00232 0.00139
Fe2 -0.00623 0.00208 0.00339
Fe3 -0.00233 0.00346 -0.00079
Fe4 0.02520 -0.00596 0.01872
Fe5 0.01472 0.00597 0.00677
Hg1 0.00081 0.00137 -0.00090

O3 moved by -0.01500 0.00002 0.00003
O1 -0.00036 0.00082 -0.00070
O2 -0.00032 -0.00063 -0.00485
O3 0.27378 0.07375 0.07949
O4 -0.05672 -0.00125 0.00507
O5 -0.00313 0.00462 0.00961
O6 -0.00046 -0.00136 -0.00201
O7 0.00055 0.00020 -0.00192
O8 -0.01169 -0.00893 -0.01614
O9 -0.00765 0.02363 0.00875
O10 -0.00546 0.00547 -0.00121
O11 0.00041 0.00195 0.00034
O12 -0.00136 0.00157 -0.00080
O13 0.00351 -0.00227 -0.00433
O14 0.00296 -0.00235 -0.00195
O15 -0.00702 -0.00905 -0.01325
O16 0.00050 0.00246 -0.00201
O17 0.00032 -0.00157 0.00108
O18 -0.00525 -0.00229 0.00574
O19 -0.00938 -0.02593 0.00226
O20 0.00477 0.00235 0.00151
Al1 -0.00490 0.00141 0.00647
Al2 -0.00074 -0.00151 0.00053
Al3 -0.00251 -0.00494 -0.00397
Al4 0.00050 0.00147 0.00378
Al5 -0.13394 -0.06391 -0.03739
Al6 0.00195 -0.00082 0.00178
Ca1 -0.00386 0.00516 0.00035
Ca2 -0.00029 -0.00199 0.00093
Mn1 0.00112 0.00343 -0.00458
Mn2 0.00008 -0.00013 0.00199
Fe1 -0.00111 0.00193 0.00405
Fe2 0.00405 0.00020 -0.00758
Fe3 -0.00017 -0.00220 -0.00109
Fe4 -0.02498 0.00508 -0.01978
Fe5 -0.01387 -0.00597 -0.01096
Hg1 0.00067 0.00160 0.00073

O3 moved by -0.00737 0.01306 0.00002
O1 -0.00055 0.00090 0.00026
O2 -0.00036 -0.00062 -0.00343
O3 0.07072 -0.11365 0.00512
O4 -0.02851 -0.00580 0.00256
O5 -0.00728 0.00329 0.01068
O6 -0.00042 -0.00152 -0.00100
O7 -0.00016 -0.00035 -0.00096
O8 0.00102 -0.00697 -0.00462
O9 -0.02476 0.04286 0.00377
O10 -0.00680 0.01251 0.00227
O11 0.00058 0.00204 0.00135
O12 -0.00095 0.00235 -0.00030
O13 0.00343 -0.00181 -0.00210
O14 0.00294 -0.00002 -0.00288
O15 0.00511 -0.00678 0.00156
O16 -0.00002 0.00240 -0.00081
O17 0.00053 -0.00155 0.00188
O18 -0.00457 0.00060 0.00582
O19 0.01877 0.02155 -0.00274
O20 0.00177 0.00766 -0.00742
Al1 -0.00430 -0.00364 0.00210
Al2 -0.00092 -0.00160 -0.00086
Al3 0.00129 -0.00510 -0.00406
Al4 0.00041 0.00118 0.00209
Al5 -0.01084 0.01895 0.00043
Al6 0.00216 -0.00071 0.00066
Ca1 -0.00165 0.00978 -0.00022
Ca2 -0.00013 -0.00148 -0.00047
Mn1 -0.00224 0.00371 -0.00205
Mn2 0.00027 -0.00017 -0.00054
Fe1 -0.00092 0.00206 0.00251
Fe2 0.00242 -0.00566 -0.00159
Fe3 0.00175 -0.00446 -0.00043
Fe4 -0.01299 0.01497 -0.01084
Fe5 -0.00549 0.01358 0.00425
Hg1 0.00070 0.00151 -0.00002

O3 moved by 0.00737 -0.01306 -0.00002
O1 -0.00057 0.00090 0.00041
O2 -0.00040 -0.00053 -0.00384
O3 -0.07423 0.11270 -0.00849
O4 0.02860 0.00557 -0.00204
O5 0.00653 -0.00365 -0.00707
O6 -0.00041 -0.00153 -0.00100
O7 0.00076 -0.00007 -0.00069
O8 -0.00012 0.00208 -0.00001
O9 0.02530 -0.04368 0.00264
O10 0.00721 -0.01154 0.00193
O11 0.00064 0.00200 0.00150
O12 -0.00014 0.00052 -0.00030
O13 0.00285 -0.00200 -0.00154
O14 0.00160 -0.00122 0.00094
O15 -0.00424 0.00628 -0.00077
O16 -0.00056 0.00165 -0.00110
O17 0.00028 -0.00122 0.00191
O18 -0.00351 0.00100 0.00390
O19 -0.01861 -0.02206 0.00227
O20 -0.00033 -0.00832 0.01205
Al1 -0.00003 -0.00364 0.00212
Al2 -0.00117 -0.00141 -0.00084
Al3 -0.00239 0.00159 -0.00439
Al4 0.00053 0.00104 0.00184
Al5 0.01485 -0.02003 0.00044
Al6 0.00237 -0.00068 0.00038
Ca1 0.00406 -0.00114 0.00061
Ca2 -0.00087 -0.00141 -0.00106
Mn1 0.00110 -0.00261 -0.00207
Mn2 0.00001 0.00020 -0.00034
Fe1 -0.00105 0.00218 0.00286
Fe2 -0.00445 0.00824 -0.00248
Fe3 -0.00423 0.00573 -0.00123
Fe4 0.01340 -0.01555 0.00995
Fe5 0.00647 -0.01084 -0.00638
Hg1 0.00079 0.00147 -0.00017

O3 moved by -0.00007 -0.00279 0.01474
O1 -0.00144 0.00119 0.00582
O2 -0.00035 -0.00047 0.00462
O3 -0.06416 -0.00303 -0.13349
O4 0.00354 0.00124 -0.01865
O5 -0.00623 0.00441 0.00794
O6 -0.00045 -0.00222 0.00444
O7 0.00033 -0.00076 0.00495
O8 0.01734 0.00673 0.00590
O9 0.00297 -0.00809 -0.01980
O10 0.00231 -0.00170 0.00556
O11 0.00157 0.00231 0.00693
O12 0.00012 0.00113 0.00660
O13 0.00271 -0.00194 0.00469
O14 0.00315 -0.00145 0.00420
O15 0.01598 0.01080 0.01417
O16 -0.00091 0.00177 0.00488
O17 0.00047 -0.00093 0.00817
O18 -0.00601 -0.00244 0.00751
O19 -0.00287 -0.00371 -0.01804
O20 0.00113 -0.01169 0.01303
Al1 -0.00011 -0.00623 -0.00511
Al2 -0.00109 -0.00115 -0.00816
Al3 -0.00229 -0.00154 -0.01478
Al4 0.00049 -0.00003 -0.00602
Al5 0.01414 0.00193 0.04753
Al6 0.00230 -0.00056 -0.00698
Ca1 0.00331 0.00695 0.01115
Ca2 -0.00095 -0.00135 -0.00828
Mn1 0.00132 0.00081 -0.00882
Mn2 0.00052 0.00015 -0.00701
Fe1 -0.00123 0.00179 -0.00637
Fe2 -0.00151 0.00230 0.01581
Fe3 -0.00344 0.00520 0.00659
Fe4 0.01670 -0.01030 0.04110
Fe5 0.00176 0.00889 0.03307
Hg1 0.00091 0.00199 -0.00322

O3 moved by 0.00007 0.00279 -0.01474
O1 0.00032 0.00061 -0.00520
O2 -0.00040 -0.00068 -0.01196
O3 0.06045 0.00394 0.13299
O4 -0.00339 -0.00145 0.01920
O5 0.00549 -0.00465 -0.00441
O6 -0.00038 -0.00081 -0.00649
O7 0.00027 0.00035 -0.00665
O8 -0.01687 -0.01181 -0.01071
O9 -0.00242 0.00734 0.02623
O10 -0.00188 0.00257 -0.00144
O11 -0.00036 0.00173 -0.00412
O12 -0.00121 0.00173 -0.00723
O13 0.00357 -0.00187 -0.00838
O14 0.00136 0.00025 -0.00620
O15 -0.01475 -0.01097 -0.01308
O16 0.00033 0.00228 -0.00685
O17 0.00034 -0.00183 -0.00443
O18 -0.00201 0.00411 0.00220
O19 0.00299 0.00315 0.01764
O20 0.00042 0.01079 -0.00825
Al1 -0.00426 -0.00102 0.00939
Al2 -0.00099 -0.00187 0.00651
Al3 0.00113 -0.00197 0.00641
Al4 0.00046 0.00226 0.01001
Al5 -0.01057 -0.00331 -0.04668
Al6 0.00223 -0.00083 0.00808
Ca1 -0.00024 0.00186 -0.01152
Ca2 -0.00004 -0.00154 0.00680
Mn1 -0.00239 0.00029 0.00470
Mn2 -0.00024 -0.00012 0.00615
Fe1 -0.00074 0.00246 0.01182
Fe2 -0.00069 0.00024 -0.01963
Fe3 0.00101 -0.00400 -0.00854
Fe4 -0.01627 0.00962 -0.04271
Fe5 -0.00082 -0.00783 -0.03676
Hg1 0.00058 0.00098 0.00306

O4 moved by 0.01500 -0.00002 -0.00003
O1 -0.00036 0.00081 -0.00073
O2 -0.00036 -0.00065 -0.00474
O3 0.05695 -0.00025 0.00445
O4 -0.27964 0.07170 0.11184
O5 0.00471 0.00796 0.01477
O6 -0.00040 -0.00134 -0.00197
O7 0.00004 0.00030 -0.00195
O8 0.00361 -0.01296 -0.02438
O9 0.00794 0.02280 0.00880
O10 -0.00477 0.00416 0.00032
O11 0.00040 0.00195 0.00041
O12 -0.00155 0.00196 -0.00116
O13 0.00334 -0.00233 -0.00482
O14 0.00324 -0.00283 -0.00124
O15 0.01217 -0.01323 -0.01935
O16 0.00078 0.00227 -0.00133
O17 0.00048 -0.00160 0.00122
O18 -0.00455 -0.00117 0.00481
O19 0.00877 -0.02529 0.00165
O20 0.00734 0.00548 -0.00176
Al1 -0.00302 0.00117 0.00575
Al2 -0.00063 -0.00166 0.00036
Al3 0.00124 -0.00612 -0.00450
Al4 0.00048 0.00151 0.00381
Al5 0.12359 -0.06241 -0.05269
Al6 0.00187 -0.00073 0.00187
Ca1 0.01554 0.00190 0.01057
Ca2 -0.00053 -0.00206 0.00088
Mn1 -0.00228 0.00452 -0.00601
Mn2 0.00031 -0.00014 0.00252
Fe1 -0.00086 0.00186 0.00389
Fe2 0.01295 -0.00853 -0.01356
Fe3 -0.00119 -0.00107 -0.00087
Fe4 0.04099 0.01391 -0.02908
Fe5 -0.00726 -0.00159 -0.00857
Hg1 0.00070 0.00170 0.00077

O4 moved by -0.01500 0.00002 0.00003
O1 -0.00076 0.00099 0.00137
O2 -0.00039 -0.00050 -0.00257
O3 -0.05643 0.00135 -0.00290
O4 0.27459 -0.06236 -0.10811
O5 -0.00548 -0.00818 -0.01120
O6 -0.00044 -0.00170 -0.00005
O7 0.00055 -0.00071 0.00027
O8 -0.00313 0.00798 0.01962
O9 -0.00744 -0.02362 -0.00238
O10 0.00523 -0.00316 0.00375
O11 0.00082 0.00209 0.00241
O12 0.00046 0.00091 0.00054
O13 0.00294 -0.00148 0.00115
O14 0.00128 0.00158 -0.00069
O15 -0.01117 0.01302 0.02062
O16 -0.00137 0.00178 -0.00061
O17 0.00034 -0.00117 0.00254
O18 -0.00348 0.00281 0.00492
O19 -0.00865 0.02461 -0.00205
O20 -0.00595 -0.00630 0.00628
Al1 -0.00135 -0.00842 -0.00148
Al2 -0.00146 -0.00136 -0.00204
Al3 -0.00235 0.00261 -0.00387
Al4 0.00046 0.00072 0.00016
Al5 -0.11149 0.05403 0.04793
Al6 0.00265 -0.00066 -0.00079
Ca1 -0.01354 0.00686 -0.01085
Ca2 -0.00047 -0.00084 -0.00238
Mn1 0.00119 -0.00342 0.00185
Mn2 -0.00003 0.00018 -0.00339
Fe1 -0.00111 0.00238 0.00152
Fe2 -0.01502 0.01063 0.00933
Fe3 -0.00128 0.00232 -0.00097
Fe4 -0.04659 -0.01574 0.02869
Fe5 0.00809 0.00150 0.00428
Hg1 0.00079 0.00127 -0.00094

O4 moved by -0.00737 0.01306 0.00002
O1 -0.00076 0.00101 0.00137
O2 -0.00040 -0.00051 -0.00254
O3 -0.02662 -0.00419 -0.00077
O4 0.18879 -0.21493 -0.11350
O5 0.00531 -0.00283 0.00355
O6 -0.00044 -0.00172 0.00007
O7 0.00113 -0.00084 0.00001
O8 -0.00921 0.00125 0.02209
O9 0.01704 0.01839 -0.00198
O10 0.00443 0.00882 -0.01042
O11 0.00084 0.00210 0.00236
O12 0.00002 0.00140 0.00087
O13 0.00293 -0.00121 0.00146
O14 0.00161 0.00142 -0.00081
O15 -0.01652 0.00291 0.02037
O16 -0.00072 0.00302 -0.00058
O17 0.00017 -0.00142 0.00254
O18 -0.00403 0.00308 0.00409
O19 -0.02757 0.04723 -0.00420
O20 0.00283 0.00867 0.00620
Al1 -0.00113 -0.01009 -0.00204
Al2 -0.00138 -0.00145 -0.00187
Al3 -0.00502 -0.00223 -0.00389
Al4 0.00051 0.00078 0.00011
Al5 -0.10183 0.07468 0.04938
Al6 0.00255 -0.00085 -0.00082
Ca1 -0.00981 0.01196 -0.00975
Ca2 -0.00055 -0.00070 -0.00239
Mn1 0.00371 0.00100 0.00180
Mn2 -0.00017 -0.00004 -0.00342
Fe1 -0.00119 0.00243 0.00125
Fe2 -0.01025 0.05050 0.02925
Fe3 -0.00290 -0.00020 -0.00027
Fe4 -0.01529 0.00793 0.00946
Fe5 0.00311 -0.00662 0.00395
Hg1 0.00081 0.00124 -0.00099

O4 moved by 0.00737 -0.01306 -0.00002
O1 -0.00036 0.00079 -0.00073
O2 -0.00035 -0.00064 -0.00478
O3 0.02711 0.00527 0.00240
O4 -0.19980 0.21491 0.11717
O5 -0.00600 0.00242 -0.00013
O6 -0.00040 -0.00133 -0.00210
O7 -0.00054 0.00042 -0.00169
O8 0.00988 -0.00595 -0.02692
O9 -0.01644 -0.01904 0.00838
O10 -0.00417 -0.00784 0.01464
O11 0.00038 0.00194 0.00046
O12 -0.00111 0.00147 -0.00150
O13 0.00335 -0.00262 -0.00513
O14 0.00291 -0.00267 -0.00111
O15 0.01729 -0.00355 -0.01912
O16 0.00013 0.00104 -0.00136
O17 0.00064 -0.00136 0.00122
O18 -0.00401 -0.00146 0.00563
O19 0.02763 -0.04793 0.00373
O20 -0.00120 -0.00908 -0.00168
Al1 -0.00323 0.00286 0.00634
Al2 -0.00071 -0.00156 0.00020
Al3 0.00390 -0.00128 -0.00449
Al4 0.00043 0.00145 0.00386
Al5 0.11543 -0.08150 -0.05435
Al6 0.00198 -0.00053 0.00190
Ca1 0.01186 -0.00331 0.00961
Ca2 -0.00045 -0.00220 0.00089
Mn1 -0.00480 0.00009 -0.00597
Mn2 0.00045 0.00006 0.00255
Fe1 -0.00077 0.00181 0.00417
Fe2 0.00833 -0.04355 -0.03036
Fe3 0.00043 0.00150 -0.00155
Fe4 0.01366 -0.00724 -0.01282
Fe5 -0.00207 0.00687 -0.00824
Hg1 0.00068 0.00173 0.00082

O4 moved by -0.00007 -0.00279 0.01474
O1 -0.00152 0.00126 0.00583
O2 -0.00051 -0.00048 0.00455
O3 -0.00500 0.00162 -0.01816
O4 0.09807 -0.03025 -0.19681
O5 0.00786 0.00678 0.01084
O6 -0.00034 -0.00231 0.00450
O7 0.00018 -0.00070 0.00489
O8 -0.02151 0.01777 0.03230
O9 -0.00241 -0.00824 -0.01728
O10 -0.00138 -0.01395 0.01560
O11 0.00160 0.00233 0.00693
O12 -0.00004 0.00124 0.00546
O13 0.00297 -0.00134 0.00628
O14 0.00585 -0.00180 0.00212
O15 -0.01944 0.01352 0.01575
O16 -0.00085 0.00169 0.00616
O17 0.00042 -0.00096 0.00818
O18 -0.00727 -0.00058 0.00738
O19 0.00292 -0.00364 -0.01749
O20 -0.00116 -0.00263 0.00532
Al1 -0.00218 -0.00876 -0.00515
Al2 -0.00111 -0.00142 -0.00835
Al3 0.00198 -0.00212 -0.01506
Al4 0.00042 -0.00011 -0.00615
Al5 -0.02824 0.01281 0.05400
Al6 0.00230 -0.00033 -0.00674
Ca1 0.00628 0.00406 0.02344
Ca2 -0.00061 -0.00095 -0.00807
Mn1 -0.00318 0.00131 -0.00978
Mn2 -0.00040 0.00017 -0.00711
Fe1 -0.00077 0.00182 -0.00638
Fe2 -0.00311 0.02358 0.03699
Fe3 -0.00077 0.00344 0.00653
Fe4 -0.03086 -0.01666 0.04355
Fe5 0.00102 0.00164 0.01885
Hg1 0.00081 0.00217 -0.00297

O4 moved by 0.00007 0.00279 -0.01474
O1 0.00041 0.00054 -0.00522
O2 -0.00024 -0.00067 -0.01190
O3 0.00529 -0.00055 0.01987
O4 -0.09457 0.03057 0.19767
O5 -0.00841 -0.00696 -0.00727
O6 -0.00050 -0.00073 -0.00656
O7 0.00041 0.00029 -0.00660
O8 0.02270 -0.02314 -0.03774
O9 0.00298 0.00751 0.02375
O10 0.00172 0.01452 -0.01115
O11 -0.00038 0.00170 -0.00413
O12 -0.00106 0.00163 -0.00612
O13 0.00331 -0.00248 -0.00999
O14 -0.00142 0.00062 -0.00407
O15 0.01996 -0.01365 -0.01464
O16 0.00027 0.00235 -0.00811
O17 0.00039 -0.00181 -0.00445
O18 -0.00073 0.00224 0.00233
O19 -0.00288 0.00310 0.01715
O20 0.00267 0.00195 -0.00081
Al1 -0.00216 0.00150 0.00941
Al2 -0.00097 -0.00159 0.00671
Al3 -0.00303 -0.00139 0.00670
Al4 0.00052 0.00234 0.01015
Al5 0.03181 -0.01489 -0.05306
Al6 0.00223 -0.00105 0.00786
Ca1 -0.00531 0.00505 -0.02502
Ca2 -0.00039 -0.00195 0.00660
Mn1 0.00202 -0.00021 0.00566
Mn2 0.00068 -0.00014 0.00627
Fe1 -0.00120 0.00243 0.01184
Fe2 0.00084 -0.02020 -0.04098
Fe3 -0.00174 -0.00221 -0.00850
Fe4 0.02625 0.01599 -0.04573
Fe5 -0.00013 -0.00150 -0.02279
Hg1 0.00068 0.00080 0.00281

O5 moved by 0.01500 -0.00002 -0.00003
O1 -0.00076 0.00108 0.00012
O2 -0.00207 -0.00061 -0.00370
O3 0.00306 -0.00583 -0.00640
O4 0.00508 0.00918 0.01027
O5 -0.16610 -0.00416 -0.00144
O6 0.00109 -0.00151 -0.00108
O7 -0.00146 -0.00030 -0.00074
O8 -0.00111 -0.00247 -0.00153
O9 -0.00752 0.00028 0.00275
O10 0.01030 0.03994 0.00343
O11 0.00036 0.00185 0.00157
O12 0.00264 -0.00295 -0.01367
O13 0.00314 -0.00186 -0.00179
O14 0.00239 -0.00064 -0.00096
O15 0.04945 -0.00029 0.00076
O16 0.00259 0.00633 0.01212
O17 0.00020 -0.00134 0.00179
O18 -0.00411 0.00081 0.00458
O19 0.01472 -0.00043 0.00033
O20 0.01029 -0.03892 0.00117
Al1 -0.00204 -0.00385 0.00209
Al2 -0.00110 -0.00426 -0.00258
Al3 0.02768 -0.00143 -0.00443
Al4 0.00008 0.00110 0.00200
Al5 0.00897 -0.00082 -0.00013
Al6 0.00241 0.00220 0.00235
Ca1 -0.00039 0.00449 -0.00030
Ca2 -0.00044 -0.00141 -0.00070
Mn1 -0.00310 0.00253 -0.00308
Mn2 -0.00872 -0.00003 -0.00109
Fe1 0.00377 0.00209 0.00286
Fe2 0.02614 -0.00765 0.01464
Fe3 -0.00170 0.00064 -0.00062
Fe4 0.00125 0.00043 -0.00106
Fe5 0.02428 0.00634 -0.01752
Hg1 0.00072 0.00149 -0.00006

O5 moved by -0.01500 0.00002 0.00003
O1 -0.00034 0.00072 0.00049
O2 0.00132 -0.00055 -0.00364
O3 -0.00263 0.00683 0.00794
O4 -0.00510 -0.00953 -0.00983
O5 0.16566 -0.00024 0.01146
O6 -0.00193 -0.00152 -0.00099
O7 0.00205 -0.00016 -0.00093
O8 0.00180 -0.00249 -0.00330
O9 0.00808 -0.00103 0.00370
O10 -0.01003 -0.03871 0.00086
O11 0.00085 0.00219 0.00123
O12 -0.00364 0.00583 0.01309
O13 0.00314 -0.00196 -0.00192
O14 0.00212 -0.00060 -0.00100
O15 -0.04841 -0.00027 0.00006
O16 -0.00327 -0.00227 -0.01403
O17 0.00061 -0.00141 0.00189
O18 -0.00393 0.00082 0.00512
O19 -0.01466 -0.00018 -0.00074
O20 -0.00866 0.03859 0.00351
Al1 -0.00232 -0.00336 0.00224
Al2 -0.00103 0.00127 0.00095
Al3 -0.02882 -0.00192 -0.00400
Al4 0.00087 0.00112 0.00201
Al5 -0.00595 -0.00080 0.00063
Al6 0.00216 -0.00357 -0.00122
Ca1 0.00274 0.00407 0.00076
Ca2 -0.00056 -0.00149 -0.00075
Mn1 0.00203 -0.00080 -0.00140
Mn2 0.00901 0.00002 0.00002
Fe1 -0.00574 0.00217 0.00266
Fe2 -0.03127 0.01165 -0.02186
Fe3 -0.00078 0.00064 -0.00118
Fe4 -0.00327 0.00037 -0.00220
Fe5 -0.02086 -0.00497 0.01045
Hg1 0.00076 0.00148 -0.00010

O5 moved by -0.00737 0.01306 0.00002
O1 0.00004 0.00043 -0.00008
O2 0.00047 -0.00080 -0.00372
O3 -0.00528 0.00481 0.00848
O4 0.00455 -0.00335 0.00176
O5 0.08112 -0.22761 0.03217
O6 -0.00117 -0.00030 -0.00140
O7 0.00118 0.00123 0.00071
O8 0.00101 -0.00194 -0.00259
O9 0.00442 0.00389 -0.00842
O10 0.02656 0.02801 0.00265
O11 0.00023 0.00172 0.00084
O12 -0.00477 0.00235 0.01114
O13 0.00314 -0.00191 -0.00228
O14 0.00255 -0.00080 -0.00143
O15 -0.02418 -0.00319 0.00232
O16 0.00080 -0.00138 -0.00284
O17 0.00051 0.00061 -0.00533
O18 -0.00443 0.00061 0.00450
O19 -0.00739 0.00233 -0.00130
O20 -0.03445 0.06589 0.00394
Al1 -0.00222 -0.00385 0.00255
Al2 -0.00311 -0.00191 0.00066
Al3 -0.01425 0.03346 0.00864
Al4 0.00067 0.00127 0.00203
Al5 -0.00210 -0.00504 -0.00312
Al6 0.00429 -0.00394 0.00027
Ca1 0.00198 0.00491 -0.00020
Ca2 -0.00052 -0.00143 -0.00025
Mn1 0.00169 0.06202 -0.02801
Mn2 0.00456 0.00106 0.00114
Fe1 -0.00334 0.00611 0.00396
Fe2 -0.02987 0.02606 -0.02438
Fe3 -0.00115 0.00136 0.00094
Fe4 -0.00266 -0.00834 0.00304
Fe5 0.00042 0.01615 -0.00654
Hg1 0.00075 0.00151 0.00007

O5 moved by 0.00737 -0.01306 -0.00002
O1 -0.00115 0.00137 0.00071
O2 -0.00122 -0.00035 -0.00361
O3 0.00578 -0.00369 -0.00699
O4 -0.00452 0.00317 -0.00111
O5 -0.07812 0.22735 -0.03154
O6 0.00033 -0.00275 -0.00066
O7 -0.00056 -0.00166 -0.00236
O8 -0.00033 -0.00302 -0.00221
O9 -0.00374 -0.00469 0.01476
O10 -0.02594 -0.02718 0.00157
O11 0.00099 0.00232 0.00197
O12 0.00373 0.00044 -0.01176
O13 0.00314 -0.00191 -0.00142
O14 0.00196 -0.00044 -0.00051
O15 0.02520 0.00278 -0.00145
O16 -0.00149 0.00537 0.00069
O17 0.00028 -0.00339 0.00913
O18 -0.00360 0.00102 0.00522
O19 0.00738 -0.00299 0.00091
O20 0.03514 -0.06498 0.00060
Al1 -0.00214 -0.00336 0.00175
Al2 0.00101 -0.00104 -0.00232
Al3 0.01331 -0.03377 -0.01417
Al4 0.00028 0.00095 0.00196
Al5 0.00516 0.00345 0.00370
Al6 0.00026 0.00260 0.00081
Ca1 0.00036 0.00365 0.00063
Ca2 -0.00048 -0.00147 -0.00123
Mn1 -0.00334 -0.06599 0.02601
Mn2 -0.00431 -0.00109 -0.00207
Fe1 0.00136 -0.00192 0.00150
Fe2 0.02529 -0.02289 0.01805
Fe3 -0.00133 -0.00008 -0.00278
Fe4 0.00042 0.00893 -0.00621
Fe5 0.00018 -0.01620 0.00258
Hg1 0.00074 0.00147 -0.00023

O5 moved by -0.00007 -0.00279 0.01474
O1 -0.00189 0.00087 0.00526
O2 -0.00038 0.00084 0.00417
O3 -0.00654 0.00591 0.00713
O4 0.01113 0.00874 0.00971
O5 -0.00575 0.07992 -0.18970
O6 -0.00041 -0.00211 0.00657
O7 0.00035 0.00204 -0.00317
O8 0.00049 -0.00243 0.00394
O9 0.00023 -0.01669 0.02347
O10 -0.00737 -0.01205 -0.01919
O11 0.00200 0.00196 0.00633
O12 -0.01150 0.01094 0.01868
O13 0.00303 -0.00238 0.00474
O14 0.00181 -0.00019 0.00472
O15 -0.00087 0.00400 -0.01607
O16 0.01058 0.01143 0.01756
O17 0.00034 -0.00416 0.00893
O18 -0.00341 0.00035 0.01037
O19 -0.00025 -0.00513 0.00387
O20 0.00794 -0.01208 -0.01905
Al1 -0.00223 -0.00271 -0.00518
Al2 0.00222 -0.00535 -0.00664
Al3 -0.00105 -0.01073 0.03510
Al4 0.00046 0.00124 -0.00582
Al5 0.00140 -0.00020 -0.00477
Al6 -0.00105 -0.00458 -0.00532
Ca1 0.00110 0.00497 -0.00749
Ca2 -0.00071 -0.00197 -0.00882
Mn1 -0.00142 -0.03720 0.02665
Mn2 0.00021 0.00391 0.00672
Fe1 -0.00109 0.00368 -0.01054
Fe2 0.02587 -0.01094 0.04963
Fe3 -0.00093 -0.00058 -0.00994
Fe4 -0.00203 -0.00093 0.01419
Fe5 -0.02111 -0.01029 0.04718
Hg1 0.00086 0.00190 -0.00327

O5 moved by 0.00007 0.00279 -0.01474
O1 0.00078 0.00093 -0.00464
O2 -0.00037 -0.00199 -0.01151
O3 0.00712 -0.00497 -0.00556
O4 -0.01139 -0.00917 -0.00922
O5 0.00521 -0.08272 0.19590
O6 -0.00043 -0.00093 -0.00860
O7 0.00025 -0.00245 0.00144
O8 0.00020 -0.00251 -0.00873
O9 0.00033 0.01645 -0.01764
O10 0.00765 0.01268 0.02359
O11 -0.00078 0.00207 -0.00353
O12 0.01019 -0.00789 -0.01902
O13 0.00325 -0.00144 -0.00844
O14 0.00271 -0.00106 -0.00667
O15 0.00178 -0.00450 0.01712
O16 -0.01095 -0.00720 -0.01922
O17 0.00047 0.00134 -0.00517
O18 -0.00463 0.00127 -0.00067
O19 0.00035 0.00452 -0.00429
O20 -0.00630 0.01114 0.02382
Al1 -0.00213 -0.00451 0.00949
Al2 -0.00429 0.00232 0.00500
Al3 -0.00005 0.00918 -0.04209
Al4 0.00048 0.00100 0.00981
Al5 0.00164 -0.00142 0.00522
Al6 0.00556 0.00319 0.00644
Ca1 0.00124 0.00358 0.00792
Ca2 -0.00029 -0.00092 0.00735
Mn1 0.00027 0.03645 -0.03067
Mn2 0.00007 -0.00388 -0.00753
Fe1 -0.00088 0.00059 0.01596
Fe2 -0.03106 0.01469 -0.05576
Fe3 -0.00155 0.00190 0.00816
Fe4 0.00002 0.00155 -0.01779
Fe5 0.02491 0.01163 -0.05362
Hg1 0.00063 0.00107 0.00311

O6 moved by 0.01500 -0.00002 -0.00003
O1 0.00984 -0.02579 0.00018
O2 0.05646 -0.00061 -0.00377
O3 0.00025 0.00056 0.00078
O4 0.00001 -0.00012 0.00036
O5 0.00118 -0.00017 0.00173
O6 -0.16257 -0.00462 0.00287
O7 0.00290 -0.00020 -0.00089
O8 0.00051 -0.00248 -0.00229
O9 0.00029 -0.00037 0.00320
O10 0.00028 -0.00005 0.00286
O11 0.01135 0.02825 0.00149
O12 0.01299 -0.00403 -0.01833
O13 -0.00667 -0.00144 -0.00292
O14 0.00187 -0.00103 -0.00108
O15 0.00020 -0.00022 0.00045
O16 0.01363 0.00746 0.01702
O17 -0.00896 -0.00157 0.00198
O18 -0.00440 0.00129 0.00467
O19 0.00004 -0.00033 -0.00019
O20 0.00085 0.00022 0.00146
Al1 -0.00340 -0.00365 0.00236
Al2 0.02230 0.00134 0.00206
Al3 -0.00743 -0.00168 -0.00428
Al4 0.03042 0.00262 0.00123
Al5 0.00157 -0.00080 0.00024
Al6 0.02799 -0.00195 -0.00407
Ca1 0.00121 0.00424 0.00015
Ca2 0.00805 -0.00161 -0.00088
Mn1 -0.00065 0.00057 -0.00207
Mn2 0.00621 -0.00005 -0.00054
Fe1 -0.01192 0.00241 0.00297
Fe2 -0.00109 0.00147 -0.00169
Fe3 -0.00120 0.00066 -0.00091
Fe4 -0.00138 0.00029 -0.00160
Fe5 0.00043 -0.00016 -0.00237
Hg1 -0.00114 0.00158 -0.00021

O6 moved by -0.01500 0.00002 0.00003
O1 -0.01098 0.02766 0.00047
O2 -0.05720 -0.00059 -0.00357
O3 0.00018 0.00053 0.00086
O4 -0.00003 -0.00009 0.00022
O5 -0.00185 -0.00015 0.00173
O6 0.16177 -0.00414 0.00149
O7 -0.00230 -0.00018 -0.00085
O8 0.00019 -0.00248 -0.00251
O9 0.00027 -0.00037 0.00321
O10 0.00011 0.00100 0.00127
O11 -0.01011 -0.02414 0.00135
O12 -0.01406 0.00678 0.01740
O13 0.01297 -0.00212 -0.00120
O14 0.00264 -0.00020 -0.00088
O15 0.00072 -0.00022 0.00041
O16 -0.01424 -0.00353 -0.01927
O17 0.00977 -0.00164 0.00217
O18 -0.00365 0.00035 0.00504
O19 0.00003 -0.00031 -0.00021
O20 0.00068 -0.00085 0.00305
Al1 -0.00097 -0.00358 0.00198
Al2 -0.02806 -0.00207 -0.00621
Al3 0.00632 -0.00183 -0.00410
Al4 -0.02946 0.00078 0.00218
Al5 0.00146 -0.00081 0.00026
Al6 -0.01987 0.00280 0.00271
Ca1 0.00113 0.00431 0.00025
Ca2 -0.00904 -0.00129 -0.00075
Mn1 -0.00046 0.00053 -0.00210
Mn2 -0.00593 0.00005 -0.00037
Fe1 0.00995 0.00216 0.00263
Fe2 -0.00110 0.00102 -0.00236
Fe3 -0.00128 0.00064 -0.00093
Fe4 -0.00064 0.00029 -0.00160
Fe5 0.00043 0.00028 -0.00177
Hg1 0.00263 0.00141 -0.00005

O6 moved by -0.00737 0.01306 0.00002
O1 -0.02852 0.05000 0.00218
O2 -0.02832 -0.00384 -0.00194
O3 0.00006 0.00046 0.00021
O4 0.00013 -0.00021 -0.00045
O5 -0.00107 0.00107 0.00147
O6 0.08152 -0.25065 0.09057
O7 -0.00099 -0.00038 -0.00126
O8 0.00056 -0.00262 -0.00475
O9 0.00028 -0.00038 0.00242
O10 -0.00047 0.00007 0.00115
O11 0.01787 0.02374 0.00310
O12 -0.01307 0.00274 0.01530
O13 0.00836 0.00636 -0.02633
O14 0.00460 0.00089 -0.00062
O15 0.00062 -0.00020 0.00086
O16 -0.00095 -0.00213 -0.00276
O17 0.00508 0.02915 -0.03652
O18 -0.00538 0.00192 0.00429
O19 0.00002 -0.00015 -0.00081
O20 0.00136 -0.00125 0.00212
Al1 -0.00216 -0.00683 0.00696
Al2 -0.01632 0.02324 -0.01038
Al3 0.00280 0.00011 -0.00580
Al4 -0.01384 0.09858 -0.03241
Al5 0.00165 -0.00092 0.00151
Al6 -0.00939 0.02458 -0.00343
Ca1 0.00098 0.00449 0.00106
Ca2 -0.00552 0.00929 0.00169
Mn1 -0.00047 0.00100 0.00317
Mn2 -0.00282 -0.00257 -0.00455
Fe1 0.00434 -0.00962 -0.00197
Fe2 -0.00067 0.00148 -0.00154
Fe3 -0.00112 0.00059 -0.00055
Fe4 -0.00085 -0.00027 -0.00082
Fe5 0.00001 0.00048 -0.00125
Hg1 0.00174 0.00175 0.00002

O6 moved by 0.00737 -0.01306 -0.00002
O1 0.02734 -0.04805 -0.00151
O2 0.02747 0.00272 -0.00536
O3 0.00038 0.00062 0.00144
O4 -0.00016 -0.00001 0.00105
O5 0.00041 -0.00138 0.00204
O6 -0.07729 0.25459 -0.09441
O7 0.00156 -0.00007 -0.00045
O8 0.00013 -0.00233 -0.00001
O9 0.00028 -0.00036 0.00400
O10 0.00086 0.00086 0.00299
O11 -0.01670 -0.01982 -0.00026
O12 0.01203 0.00026 -0.01606
O13 -0.00222 -0.01003 0.02273
O14 -0.00009 -0.00213 -0.00130
O15 0.00031 -0.00024 0.00001
O16 0.00054 0.00626 0.00101
O17 -0.00403 -0.03185 0.03970
O18 -0.00265 -0.00029 0.00544
O19 0.00006 -0.00050 0.00042
O20 0.00017 0.00061 0.00240
Al1 -0.00221 -0.00037 -0.00267
Al2 0.01025 -0.02406 0.00617
Al3 -0.00393 -0.00357 -0.00264
Al4 0.01390 -0.10611 0.04054
Al5 0.00137 -0.00070 -0.00103
Al6 0.01392 -0.02595 0.00448
Ca1 0.00137 0.00407 -0.00066
Ca2 0.00449 -0.01198 -0.00276
Mn1 -0.00064 0.00010 -0.00732
Mn2 0.00314 0.00254 0.00374
Fe1 -0.00656 0.01375 0.00759
Fe2 -0.00152 0.00101 -0.00253
Fe3 -0.00135 0.00069 -0.00131
Fe4 -0.00116 0.00085 -0.00240
Fe5 0.00086 -0.00036 -0.00292
Hg1 -0.00026 0.00122 -0.00020

O6 moved by -0.00007 -0.00279 0.01474
O1 0.00642 -0.00610 -0.01745
O2 -0.00084 -0.00161 -0.01957
O3 0.00123 0.00111 0.00654
O4 -0.00098 0.00061 0.00612
O5 -0.00037 -0.00086 0.00932
O6 0.00076 0.15766 -0.24070
O7 0.00029 -0.00151 -0.00435
O8 -0.00011 -0.00123 0.00693
O9 0.00023 -0.00031 0.01078
O10 0.00096 0.00041 0.00699
O11 -0.00664 -0.00506 -0.01611
O12 -0.01629 0.00698 0.01323
O13 0.00213 -0.03549 0.04582
O14 0.00196 -0.00116 0.00727
O15 0.00051 -0.00015 0.00494
O16 0.01575 0.00770 0.01245
O17 0.00042 -0.05128 0.03958
O18 -0.00220 -0.00065 0.01277
O19 0.00009 -0.00179 0.00568
O20 0.00001 -0.00037 0.00717
Al1 -0.00144 -0.00038 -0.01028
Al2 0.00299 -0.00918 0.04206
Al3 -0.00046 0.00398 -0.01385
Al4 -0.00020 -0.05679 0.06558
Al5 0.00085 -0.00071 -0.00875
Al6 -0.00093 -0.00782 0.04267
Ca1 0.00147 0.00544 -0.00804
Ca2 -0.00177 -0.00489 0.01566
Mn1 -0.00064 -0.00047 -0.01209
Mn2 0.00005 -0.00548 -0.00666
Fe1 -0.00084 0.00675 0.03056
Fe2 -0.00220 0.00120 -0.00933
Fe3 -0.00110 -0.00053 -0.01002
Fe4 -0.00096 0.00090 -0.00835
Fe5 0.00143 0.00015 -0.00958
Hg1 0.00046 0.00094 0.00294

O6 moved by 0.00007 0.00279 -0.01474
O1 -0.00753 0.00784 0.01802
O2 0.00009 0.00050 0.01227
O3 -0.00079 -0.00002 -0.00487
O4 0.00094 -0.00082 -0.00550
O5 -0.00030 0.00055 -0.00582
O6 -0.00158 -0.16013 0.23914
O7 0.00031 0.00109 0.00274
O8 0.00079 -0.00371 -0.01166
O9 0.00033 -0.00043 -0.00434
O10 -0.00057 0.00053 -0.00282
O11 0.00785 0.00904 0.01887
O12 0.01549 -0.00424 -0.01401
O13 0.00414 0.03074 -0.04822
O14 0.00254 -0.00011 -0.00914
O15 0.00041 -0.00029 -0.00404
O16 -0.01662 -0.00378 -0.01452
O17 0.00039 0.04989 -0.03677
O18 -0.00581 0.00225 -0.00298
O19 -0.00001 0.00114 -0.00605
O20 0.00153 -0.00027 -0.00262
Al1 -0.00292 -0.00684 0.01454
Al2 -0.00721 0.00748 -0.04489
Al3 -0.00065 -0.00751 0.00537
Al4 0.00111 0.05507 -0.06092
Al5 0.00217 -0.00090 0.00920
Al6 0.00764 0.00776 -0.04280
Ca1 0.00088 0.00313 0.00843
Ca2 0.00076 0.00280 -0.01576
Mn1 -0.00047 0.00159 0.00796
Mn2 0.00023 0.00553 0.00573
Fe1 -0.00113 -0.00263 -0.02541
Fe2 0.00002 0.00129 0.00524
Fe3 -0.00138 0.00180 0.00813
Fe4 -0.00106 -0.00032 0.00511
Fe5 -0.00057 -0.00003 0.00539
Hg1 0.00102 0.00202 -0.00303

O7 moved by 0.01500 -0.00002 -0.00003
O1 0.00481 0.00694 0.01127
O2 -0.00952 -0.00009 -0.00418
O3 -0.00004 -0.00013 0.00071
O4 -0.00027 0.00071 0.00033
O5 -0.00209 -0.00013 0.00178
O6 0.00218 -0.00155 -0.00098
O7 -0.15164 0.00234 -0.00412
O8 0.00031 -0.00250 -0.00236
O9 -0.00079 -0.00036 0.00316
O10 0.00284 -0.00397 -0.01160
O11 0.00605 -0.00409 -0.00949
O12 0.01351 0.04474 -0.00115
O13 0.00208 -0.00192 -0.00183
O14 0.00229 -0.00066 -0.00110
O15 0.00055 -0.00030 0.00051
O16 0.01299 -0.04193 0.00006
O17 0.05226 -0.00128 0.00198
O18 -0.00401 0.00085 0.00494
O19 0.00107 -0.00029 -0.00015
O20 0.00379 0.00392 0.01599
Al1 -0.00204 -0.00359 0.00218
Al2 0.02090 -0.00240 -0.00096
Al3 0.02968 -0.00178 -0.00427
Al4 0.00701 0.00113 0.00194
Al5 0.00150 -0.00080 0.00022
Al6 0.01962 -0.00178 0.00408
Ca1 0.00122 0.00429 0.00021
Ca2 -0.00183 -0.00147 -0.00078
Mn1 -0.01091 0.00051 -0.00180
Mn2 -0.00351 0.00022 -0.00042
Fe1 -0.00002 0.00181 0.00256
Fe2 -0.00117 -0.00171 -0.00356
Fe3 -0.00138 0.00065 -0.00088
Fe4 0.00381 0.00026 -0.00168
Fe5 0.00033 0.00291 -0.00058
Hg1 0.00044 0.00147 -0.00007

O7 moved by -0.01500 0.00002 0.00003
O1 -0.00595 -0.00506 -0.01045
O2 0.00877 -0.00071 -0.00351
O3 0.00048 0.00122 0.00094
O4 0.00023 -0.00092 0.00027
O5 0.00142 -0.00014 0.00169
O6 -0.00302 -0.00156 -0.00101
O7 0.15223 0.00130 -0.00347
O8 0.00038 -0.00245 -0.00240
O9 0.00135 -0.00038 0.00326
O10 -0.00255 0.00488 0.01565
O11 -0.00480 0.00820 0.01250
O12 -0.01451 -0.04224 0.00048
O13 0.00420 -0.00190 -0.00180
O14 0.00222 -0.00059 -0.00081
O15 0.00037 -0.00017 0.00043
O16 -0.01367 0.04564 -0.00204
O17 -0.05143 -0.00140 0.00197
O18 -0.00402 0.00077 0.00481
O19 -0.00100 -0.00036 -0.00023
O20 -0.00215 -0.00459 -0.01156
Al1 -0.00232 -0.00362 0.00208
Al2 -0.01990 -0.00201 0.00188
Al3 -0.03079 -0.00158 -0.00391
Al4 -0.00606 0.00109 0.00201
Al5 0.00152 -0.00081 0.00027
Al6 -0.01818 -0.00097 -0.00043
Ca1 0.00113 0.00427 0.00019
Ca2 0.00083 -0.00143 -0.00076
Mn1 0.00980 0.00061 -0.00205
Mn2 0.00377 -0.00103 -0.00002
Fe1 -0.00195 0.00207 0.00273
Fe2 -0.00098 0.00421 -0.00051
Fe3 -0.00110 0.00063 -0.00098
Fe4 -0.00582 0.00029 -0.00158
Fe5 0.00049 -0.00279 -0.00359
Hg1 0.00104 0.00150 -0.00009

O7 moved by -0.00737 0.01306 0.00002
O1 0.00356 0.00004 0.00314
O2 0.00424 0.01595 -0.03106
O3 -0.00002 0.00053 0.00032
O4 0.00055 -0.00090 -0.00024
O5 0.00046 0.00126 0.00397
O6 -0.00169 -0.00166 -0.00219
O7 0.07340 -0.26842 0.02518
O8 0.00013 -0.00244 -0.00312
O9 0.00078 -0.00023 0.00222
O10 -0.00359 0.00160 0.01332
O11 -0.00895 0.00725 0.01517
O12 0.02805 0.03302 0.00204
O13 0.00366 -0.00129 -0.00138
O14 0.00221 -0.00057 -0.00101
O15 0.00026 0.00214 -0.00671
O16 -0.04214 0.07690 0.00041
O17 -0.02512 -0.00314 0.00358
O18 -0.00388 0.00097 0.00460
O19 -0.00043 0.00039 -0.00083
O20 0.00179 -0.00360 0.00007
Al1 -0.00221 -0.00364 0.00211
Al2 -0.01110 0.02257 -0.00223
Al3 -0.01553 0.03480 0.00567
Al4 -0.00272 -0.00342 -0.00226
Al5 0.00155 -0.00083 0.00079
Al6 -0.00626 0.02374 -0.00334
Ca1 0.00118 0.00447 0.00135
Ca2 0.00014 -0.00030 -0.00135
Mn1 0.00450 0.00159 -0.00117
Mn2 0.00292 0.07233 -0.03155
Fe1 -0.00143 -0.01164 0.00653
Fe2 -0.00342 0.00089 -0.00085
Fe3 -0.00117 0.00041 -0.00008
Fe4 -0.00336 0.00351 -0.00063
Fe5 0.00284 -0.00320 -0.00230
Hg1 0.00082 0.00094 0.00177

O7 moved by 0.00737 -0.01306 -0.00002
O1 -0.00479 0.00163 -0.00265
O2 -0.00514 -0.01683 0.02387
O3 0.00045 0.00055 0.00132
O4 -0.00057 0.00067 0.00081
O5 -0.00116 -0.00156 -0.00049
O6 0.00088 -0.00135 0.00019
O7 -0.07634 0.26825 -0.02373
O8 0.00055 -0.00252 -0.00168
O9 -0.00023 -0.00051 0.00416
O10 0.00394 -0.00062 -0.00921
O11 0.01009 -0.00328 -0.01211
O12 -0.02928 -0.02988 -0.00267
O13 0.00263 -0.00254 -0.00231
O14 0.00230 -0.00067 -0.00094
O15 0.00069 -0.00257 0.00750
O16 0.04249 -0.07464 -0.00230
O17 0.02578 0.00034 0.00027
O18 -0.00416 0.00066 0.00511
O19 0.00052 -0.00102 0.00043
O20 -0.00014 0.00300 0.00467
Al1 -0.00215 -0.00357 0.00220
Al2 0.01168 -0.02666 0.00265
Al3 0.01427 -0.04167 -0.01726
Al4 0.00360 0.00567 0.00613
Al5 0.00147 -0.00079 -0.00028
Al6 0.01060 -0.02509 0.00449
Ca1 0.00117 0.00409 -0.00091
Ca2 -0.00112 -0.00260 -0.00013
Mn1 -0.00560 -0.00043 -0.00294
Mn2 -0.00207 -0.06676 0.02836
Fe1 -0.00031 0.01583 -0.00129
Fe2 0.00121 0.00153 -0.00320
Fe3 -0.00131 0.00088 -0.00174
Fe4 0.00137 -0.00287 -0.00260
Fe5 -0.00196 0.00329 -0.00183
Hg1 0.00066 0.00204 -0.00192

O7 moved by -0.00007 -0.00279 0.01474
O1 0.01167 0.00899 0.01165
O2 -0.00082 -0.04826 0.03999
O3 0.00136 0.00105 0.00683
O4 -0.00119 0.00031 0.00620
O5 -0.00023 0.00132 -0.00066
O6 -0.00046 -0.00195 -0.00444
O7 0.00027 0.08602 -0.20553
O8 0.00107 -0.00195 0.00544
O9 0.00024 0.00007 0.01133
O10 -0.00931 0.00877 0.01955
O11 -0.01175 0.01028 0.01301
O12 -0.01008 -0.00768 -0.02138
O13 0.00306 -0.00165 0.00331
O14 0.00166 -0.00003 0.00525
O15 0.00051 -0.00381 0.00704
O16 0.00925 -0.00710 -0.02215
O17 -0.00003 -0.00243 -0.01491
O18 -0.00362 0.00022 0.01083
O19 0.00006 -0.00109 0.00677
O20 0.01052 0.00774 0.01960
Al1 -0.00222 -0.00294 -0.00555
Al2 0.00021 -0.00606 0.03948
Al3 -0.00080 -0.00304 0.03951
Al4 0.00040 -0.00530 -0.00231
Al5 0.00102 -0.00024 -0.00879
Al6 0.00188 -0.00483 0.04012
Ca1 0.00115 0.00431 -0.00993
Ca2 -0.00064 -0.00039 -0.00737
Mn1 -0.00039 0.00310 0.00556
Mn2 -0.00018 -0.04027 0.02861
Fe1 -0.00076 0.00655 0.02801
Fe2 0.00106 -0.00222 -0.00814
Fe3 -0.00107 0.00087 -0.01007
Fe4 -0.00099 0.00282 -0.01302
Fe5 -0.00184 -0.00326 -0.00863
Hg1 0.00101 0.00206 -0.00526

O7 moved by 0.00007 0.00279 -0.01474
O1 -0.01254 -0.00705 -0.01087
O2 0.00006 0.04591 -0.04611
O3 -0.00092 0.00003 -0.00519
O4 0.00116 -0.00053 -0.00562
O5 -0.00044 -0.00164 0.00424
O6 -0.00038 -0.00108 0.00231
O7 0.00033 -0.08366 0.20049
O8 -0.00038 -0.00300 -0.01023
O9 0.00032 -0.00082 -0.00493
O10 0.00991 -0.00802 -0.01573
O11 0.01272 -0.00609 -0.01003
O12 0.00918 0.01103 0.02066
O13 0.00322 -0.00217 -0.00702
O14 0.00284 -0.00122 -0.00719
O15 0.00042 0.00344 -0.00620
O16 -0.01002 0.01163 0.02012
O17 0.00084 -0.00036 0.01861
O18 -0.00441 0.00141 -0.00112
O19 0.00002 0.00044 -0.00718
O20 -0.00921 -0.00856 -0.01538
Al1 -0.00214 -0.00427 0.00987
Al2 0.00021 0.00188 -0.03917
Al3 -0.00031 -0.00237 -0.04934
Al4 0.00054 0.00749 0.00633
Al5 0.00201 -0.00139 0.00929
Al6 0.00014 0.00229 -0.03705
Ca1 0.00120 0.00424 0.01036
Ca2 -0.00036 -0.00249 0.00591
Mn1 -0.00072 -0.00200 -0.00986
Mn2 0.00047 0.04197 -0.02951
Fe1 -0.00121 -0.00226 -0.02219
Fe2 -0.00328 0.00475 0.00406
Fe3 -0.00141 0.00043 0.00824
Fe4 -0.00102 -0.00227 0.00985
Fe5 0.00273 0.00342 0.00445
Hg1 0.00047 0.00090 0.00505

O8 moved by 0.01500 -0.00002 -0.00003
O1 -0.00028 0.00092 0.00034
O2 -0.00102 -0.00085 -0.00112
O3 0.01227 0.00802 0.01982
O4 0.00344 -0.00918 -0.02399
O5 -0.00180 -0.00021 0.00186
O6 -0.00026 -0.00118 -0.00142
O7 0.00026 -0.00046 -0.00017
O8 -0.07225 0.04225 -0.02304
O9 0.00109 0.00020 0.00062
O10 0.00020 0.00127 0.00272
O11 0.00030 0.00175 0.00135
O12 -0.00035 0.00150 0.00026
O13 0.00032 -0.00326 -0.00956
O14 0.00451 0.01451 0.00648
O15 0.00314 -0.00045 0.00141
O16 -0.00053 0.00207 -0.00042
O17 0.00041 -0.00123 0.00220
O18 0.00775 -0.02034 0.00027
O19 -0.00435 -0.00539 0.00452
O20 0.00087 -0.00124 0.00236
Al1 0.03097 -0.02626 -0.01803
Al2 -0.00037 -0.00124 -0.00135
Al3 -0.00051 -0.00168 -0.00503
Al4 -0.00001 0.00153 0.00339
Al5 0.04121 -0.00740 0.04517
Al6 0.00163 -0.00045 -0.00005
Ca1 -0.00789 0.01085 0.00072
Ca2 -0.00182 -0.00289 0.00093
Mn1 -0.00042 0.00046 -0.00248
Mn2 0.00021 0.00002 -0.00093
Fe1 -0.00100 0.00126 0.00178
Fe2 -0.00260 0.00579 -0.00031
Fe3 -0.01098 -0.00698 -0.00248
Fe4 -0.00834 0.00153 -0.00164
Fe5 0.00289 -0.00452 -0.00492
Hg1 0.00333 0.00128 0.00068

O8 moved by -0.01500 0.00002 0.00003
O1 -0.00084 0.00088 0.00030
O2 0.00028 -0.00029 -0.00624
O3 -0.01180 -0.00684 -0.01787
O4 -0.00329 0.00898 0.02461
O5 0.00112 -0.00010 0.00163
O6 -0.00058 -0.00187 -0.00059
O7 0.00033 0.00006 -0.00152
O8 0.07535 -0.04834 0.01783
O9 -0.00056 -0.00098 0.00586
O10 0.00019 -0.00033 0.00141
O11 0.00093 0.00229 0.00148
O12 -0.00075 0.00136 -0.00089
O13 0.00591 -0.00052 0.00606
O14 0.00016 -0.01570 -0.00849
O15 -0.00219 0.00001 -0.00057
O16 -0.00005 0.00198 -0.00153
O17 0.00040 -0.00154 0.00156
O18 -0.01580 0.02180 0.00933
O19 0.00435 0.00490 -0.00506
O20 0.00066 0.00060 0.00216
Al1 -0.03619 0.01942 0.02257
Al2 -0.00173 -0.00178 -0.00032
Al3 -0.00060 -0.00183 -0.00336
Al4 0.00096 0.00068 0.00054
Al5 -0.03908 0.00586 -0.04478
Al6 0.00291 -0.00094 0.00114
Ca1 0.00939 -0.00198 -0.00021
Ca2 0.00083 0.00003 -0.00247
Mn1 -0.00069 0.00065 -0.00164
Mn2 0.00007 0.00001 0.00008
Fe1 -0.00097 0.00300 0.00365
Fe2 0.00047 -0.00327 -0.00371
Fe3 0.00854 0.00847 0.00071
Fe4 0.00627 -0.00097 -0.00159
Fe5 -0.00208 0.00460 0.00076
Hg1 -0.00187 0.00169 -0.00086

O8 moved by -0.00737 0.01306 0.00002
O1 -0.00080 0.00086 0.00095
O2 0.00007 -0.00023 -0.00501
O3 -0.00019 -0.00452 -0.00052
O4 -0.01075 0.00269 0.03010
O5 0.00039 0.00041 0.00182
O6 -0.00050 -0.00184 0.00026
O7 0.00030 -0.00005 -0.00071
O8 0.07577 -0.19365 -0.08809
O9 0.00043 -0.00031 0.00463
O10 0.00092 -0.00098 0.00253
O11 0.00089 0.00217 0.00222
O12 -0.00063 0.00134 0.00000
O13 0.00328 -0.00450 0.00421
O14 0.01577 0.01795 0.00418
O15 -0.00118 0.00232 0.00038
O16 -0.00019 0.00192 -0.00063
O17 0.00042 -0.00147 0.00244
O18 -0.02811 0.03164 0.00796
O19 -0.00124 0.01274 -0.02008
O20 -0.00014 -0.00077 0.00281
Al1 -0.04250 0.11967 0.09424
Al2 -0.00171 -0.00167 -0.00137
Al3 -0.00052 -0.00167 -0.00480
Al4 0.00080 0.00034 -0.00019
Al5 -0.02277 0.02901 -0.03663
Al6 0.00290 -0.00088 0.00003
Ca1 0.01114 -0.00404 0.00238
Ca2 -0.00123 -0.00314 -0.00013
Mn1 -0.00073 0.00069 -0.00257
Mn2 0.00010 0.00003 -0.00082
Fe1 -0.00103 0.00287 0.00235
Fe2 0.00333 -0.00603 -0.00233
Fe3 -0.00091 -0.00367 0.00557
Fe4 0.00374 0.00290 -0.00489
Fe5 -0.00444 -0.00132 0.00059
Hg1 -0.00063 0.00120 -0.00092

O8 moved by 0.00737 -0.01306 -0.00002
O1 -0.00032 0.00094 -0.00033
O2 -0.00082 -0.00092 -0.00232
O3 0.00046 0.00555 0.00205
O4 0.01073 -0.00314 -0.02937
O5 -0.00106 -0.00073 0.00165
O6 -0.00034 -0.00121 -0.00229
O7 0.00030 -0.00036 -0.00099
O8 -0.07483 0.19490 0.09310
O9 0.00016 -0.00040 0.00183
O10 -0.00054 0.00192 0.00160
O11 0.00034 0.00188 0.00060
O12 -0.00047 0.00153 -0.00064
O13 0.00295 0.00076 -0.00773
O14 -0.01141 -0.01919 -0.00622
O15 0.00211 -0.00277 0.00045
O16 -0.00040 0.00213 -0.00132
O17 0.00039 -0.00130 0.00131
O18 0.02028 -0.03013 0.00145
O19 0.00125 -0.01339 0.01992
O20 0.00168 0.00013 0.00171
Al1 0.03943 -0.13407 -0.09894
Al2 -0.00038 -0.00134 -0.00029
Al3 -0.00059 -0.00184 -0.00358
Al4 0.00015 0.00188 0.00414
Al5 0.02528 -0.02977 0.03626
Al6 0.00163 -0.00050 0.00106
Ca1 -0.00946 0.01316 -0.00193
Ca2 0.00020 0.00028 -0.00133
Mn1 -0.00039 0.00041 -0.00153
Mn2 0.00018 0.00000 -0.00003
Fe1 -0.00094 0.00137 0.00309
Fe2 -0.00551 0.00856 -0.00172
Fe3 -0.00169 0.00476 -0.00748
Fe4 -0.00575 -0.00237 0.00172
Fe5 0.00530 0.00148 -0.00473
Hg1 0.00212 0.00177 0.00077

O8 moved by -0.00007 -0.00279 0.01474
O1 -0.00289 0.00236 0.00843
O2 -0.00083 -0.00025 0.00515
O3 0.01247 0.00581 0.00832
O4 -0.01981 0.01588 0.03480
O5 0.00056 0.00000 0.00811
O6 -0.00030 -0.00410 0.00756
O7 0.00034 -0.00101 0.00675
O8 -0.03282 -0.07584 -0.47667
O9 0.00005 -0.00116 -0.00335
O10 0.00018 -0.00017 0.00812
O11 0.00293 0.00323 0.00925
O12 0.00016 0.00134 0.00758
O13 -0.00107 0.00994 0.03656
O14 0.00531 0.00649 -0.01243
O15 -0.00098 -0.00008 0.00829
O16 -0.00100 0.00198 0.00701
O17 0.00040 -0.00111 0.01067
O18 -0.00621 0.00196 -0.00808
O19 0.00440 -0.01797 0.01494
O20 0.00084 0.00005 0.00868
Al1 -0.02393 0.06770 0.11037
Al2 -0.00212 -0.00134 -0.01072
Al3 -0.00061 -0.00155 -0.01747
Al4 -0.00009 -0.00209 -0.01350
Al5 0.05726 -0.02934 0.27095
Al6 0.00332 -0.00047 -0.00935
Ca1 0.00190 0.00171 0.02898
Ca2 -0.00014 0.00684 -0.00978
Mn1 -0.00068 0.00082 -0.01060
Mn2 0.00007 -0.00031 -0.00871
Fe1 -0.00096 0.00261 -0.00893
Fe2 -0.00754 -0.00513 -0.01012
Fe3 -0.00007 0.00525 0.01893
Fe4 0.00274 0.00793 -0.00894
Fe5 0.00644 -0.00170 -0.00785
Hg1 0.00272 0.00175 -0.00300

O8 moved by 0.00007 0.00279 -0.01474
O1 0.00178 -0.00057 -0.00779
O2 0.00008 -0.00089 -0.01240
O3 -0.01193 -0.00468 -0.00672
O4 0.01938 -0.01575 -0.03351
O5 -0.00122 -0.00032 -0.00461
O6 -0.00054 0.00108 -0.00959
O7 0.00026 0.00060 -0.00840
O8 0.02578 0.07768 0.45048
O9 0.00051 0.00041 0.00963
O10 0.00021 0.00110 -0.00397
O11 -0.00172 0.00080 -0.00641
O12 -0.00125 0.00153 -0.00818
O13 0.00753 -0.01406 -0.04099
O14 -0.00070 -0.00753 0.01077
O15 0.00188 -0.00037 -0.00739
O16 0.00041 0.00208 -0.00892
O17 0.00041 -0.00166 -0.00689
O18 -0.00193 -0.00019 0.01795
O19 -0.00423 0.01704 -0.01511
O20 0.00069 -0.00068 -0.00413
Al1 0.02083 -0.07983 -0.10849
Al2 0.00005 -0.00166 0.00901
Al3 -0.00050 -0.00196 0.00902
Al4 0.00105 0.00432 0.01746
Al5 -0.04775 0.02585 -0.24735
Al6 0.00119 -0.00091 0.01041
Ca1 0.00048 0.00685 -0.02840
Ca2 -0.00088 -0.00985 0.00824
Mn1 -0.00043 0.00029 0.00646
Mn2 0.00021 0.00034 0.00781
Fe1 -0.00101 0.00161 0.01431
Fe2 0.00529 0.00757 0.00604
Fe3 -0.00245 -0.00398 -0.02061
Fe4 -0.00470 -0.00730 0.00573
Fe5 -0.00552 0.00183 0.00370
Hg1 -0.00124 0.00122 0.00278

O9 moved by 0.01500 -0.00002 -0.00003
O1 -0.00056 0.00088 0.00025
O2 -0.00037 -0.00058 -0.00378
O3 0.00822 -0.02378 -0.00098
O4 0.00764 0.02340 0.00208
O5 -0.00813 0.00015 0.00170
O6 -0.00041 -0.00151 -0.00106
O7 -0.00077 -0.00023 -0.00089
O8 0.00117 -0.00183 -0.00252
O9 -0.13937 0.01149 -0.00484
O10 0.00175 0.00660 0.01563
O11 0.00058 0.00204 0.00136
O12 -0.00070 0.00202 -0.00080
O13 0.00354 -0.00208 -0.00185
O14 0.00468 -0.00134 -0.00458
O15 0.01692 -0.00090 0.00082
O16 -0.00047 0.00149 -0.00067
O17 0.00076 -0.00139 0.00177
O18 -0.00099 0.00105 0.00953
O19 0.05207 -0.00060 -0.00003
O20 0.00300 -0.00606 -0.01134
Al1 -0.00457 -0.00305 0.00240
Al2 -0.00105 -0.00165 -0.00096
Al3 0.00417 -0.00175 -0.00390
Al4 0.00035 0.00111 0.00202
Al5 -0.00195 -0.00143 -0.00066
Al6 0.00233 -0.00058 0.00085
Ca1 -0.00139 0.00271 -0.00054
Ca2 0.00010 -0.00149 -0.00064
Mn1 -0.00457 0.00055 -0.00189
Mn2 0.00021 -0.00001 -0.00032
Fe1 -0.00073 0.00216 0.00283
Fe2 0.01191 0.00096 -0.01010
Fe3 0.00393 0.00111 -0.00638
Fe4 0.01220 0.00134 -0.00090
Fe5 0.02988 -0.01039 0.01838
Hg1 0.00068 0.00156 -0.00003

O9 moved by -0.01500 0.00002 0.00003
O1 -0.00056 0.00093 0.00042
O2 -0.00039 -0.00057 -0.00349
O3 -0.00772 0.02482 0.00256
O4 -0.00773 -0.02370 -0.00154
O5 0.00747 -0.00046 0.00181
O6 -0.00043 -0.00153 -0.00094
O7 0.00136 -0.00018 -0.00075
O8 -0.00049 -0.00308 -0.00233
O9 0.13960 -0.00880 0.00549
O10 -0.00147 -0.00555 -0.01136
O11 0.00064 0.00200 0.00149
O12 -0.00040 0.00085 0.00021
O13 0.00274 -0.00175 -0.00181
O14 -0.00023 0.00011 0.00269
O15 -0.01599 0.00026 0.00009
O16 -0.00010 0.00255 -0.00125
O17 0.00005 -0.00137 0.00203
O18 -0.00695 0.00058 0.00020
O19 -0.05201 -0.00006 -0.00040
O20 -0.00137 0.00555 0.01601
Al1 0.00022 -0.00411 0.00191
Al2 -0.00103 -0.00136 -0.00075
Al3 -0.00528 -0.00176 -0.00457
Al4 0.00059 0.00111 0.00191
Al5 0.00497 -0.00047 0.00126
Al6 0.00220 -0.00080 0.00020
Ca1 0.00375 0.00595 0.00105
Ca2 -0.00111 -0.00142 -0.00089
Mn1 0.00346 0.00056 -0.00228
Mn2 0.00008 0.00003 -0.00058
Fe1 -0.00124 0.00208 0.00255
Fe2 -0.01609 0.00022 0.00801
Fe3 -0.00659 0.00018 0.00547
Fe4 -0.01422 -0.00090 -0.00227
Fe5 -0.02653 0.00866 -0.02001
Hg1 0.00080 0.00141 -0.00016

O9 moved by -0.00737 0.01306 0.00002
O1 -0.00057 0.00093 0.00053
O2 -0.00038 -0.00057 -0.00383
O3 -0.02462 0.04399 0.00069
O4 0.01646 0.01849 -0.00179
O5 0.00398 0.00433 -0.01195
O6 -0.00042 -0.00154 -0.00092
O7 0.00083 -0.00005 -0.00037
O8 0.00042 -0.00245 -0.00301
O9 0.07595 -0.11727 -0.00600
O10 0.00469 -0.00648 0.00270
O11 0.00065 0.00202 0.00163
O12 -0.00007 0.00037 -0.00025
O13 0.00293 -0.00209 -0.00148
O14 -0.00030 -0.00199 0.00258
O15 -0.00804 0.01469 0.00001
O16 -0.00060 0.00153 -0.00126
O17 0.00023 -0.00112 0.00206
O18 -0.00510 -0.00124 0.00370
O19 -0.02565 -0.00591 0.00136
O20 -0.00562 -0.00152 0.01638
Al1 -0.00103 -0.00332 0.00190
Al2 -0.00126 -0.00131 -0.00097
Al3 -0.00284 0.00262 -0.00459
Al4 0.00054 0.00101 0.00169
Al5 0.00309 -0.00260 0.00138
Al6 0.00245 -0.00062 0.00020
Ca1 0.00145 0.00112 0.00181
Ca2 -0.00086 -0.00145 -0.00148
Mn1 0.00140 -0.00311 -0.00229
Mn2 0.00009 0.00002 -0.00054
Fe1 -0.00111 0.00216 0.00281
Fe2 -0.00644 0.01370 -0.00263
Fe3 -0.00318 0.01123 0.01304
Fe4 -0.00774 0.01468 0.00917
Fe5 -0.02010 0.02010 -0.02014
Hg1 0.00081 0.00166 -0.00023

O9 moved by 0.00737 -0.01306 -0.00002
O1 -0.00055 0.00087 0.00013
O2 -0.00037 -0.00058 -0.00344
O3 0.02501 -0.04280 0.00092
O4 -0.01645 -0.01860 0.00235
O5 -0.00479 -0.00461 0.01558
O6 -0.00041 -0.00151 -0.00108
O7 -0.00024 -0.00036 -0.00129
O8 0.00022 -0.00252 -0.00183
O9 -0.07856 0.11486 0.00661
O10 -0.00432 0.00741 0.00143
O11 0.00058 0.00202 0.00122
O12 -0.00102 0.00249 -0.00034
O13 0.00335 -0.00173 -0.00218
O14 0.00479 0.00076 -0.00449
O15 0.00914 -0.01504 0.00090
O16 0.00002 0.00251 -0.00065
O17 0.00058 -0.00165 0.00173
O18 -0.00285 0.00288 0.00610
O19 0.02581 0.00524 -0.00181
O20 0.00710 0.00074 -0.01171
Al1 -0.00334 -0.00384 0.00240
Al2 -0.00082 -0.00170 -0.00074
Al3 0.00173 -0.00613 -0.00388
Al4 0.00040 0.00122 0.00225
Al5 0.00018 0.00111 -0.00078
Al6 0.00207 -0.00077 0.00085
Ca1 0.00081 0.00737 -0.00127
Ca2 -0.00014 -0.00145 -0.00005
Mn1 -0.00252 0.00421 -0.00188
Mn2 0.00019 0.00001 -0.00037
Fe1 -0.00087 0.00208 0.00257
Fe2 0.00433 -0.01116 -0.00138
Fe3 0.00055 -0.00972 -0.01416
Fe4 0.00588 -0.01160 -0.01036
Fe5 0.02385 -0.02136 0.01856
Hg1 0.00068 0.00131 0.00005

O9 moved by -0.00007 -0.00279 0.01474
O1 -0.00172 0.00121 0.00778
O2 -0.00038 -0.00030 0.00744
O3 -0.00083 -0.00851 -0.02242
O4 0.00107 -0.00941 -0.02047
O5 -0.00086 -0.01473 0.02298
O6 -0.00041 -0.00241 0.00635
O7 0.00026 -0.00136 0.00697
O8 -0.00232 -0.00242 -0.00868
O9 -0.00716 0.01518 -0.26912
O10 0.01088 0.00854 0.01905
O11 0.00186 0.00233 0.00889
O12 0.00038 0.00164 0.00781
O13 0.00313 -0.00329 0.00514
O14 -0.00465 0.00214 0.00973
O15 0.00011 -0.00329 0.00218
O16 -0.00121 0.00220 0.00717
O17 0.00045 -0.00091 0.01078
O18 0.00710 0.00292 0.01619
O19 -0.00073 0.00726 -0.02223
O20 -0.00950 0.00731 0.01825
Al1 -0.00270 0.00446 -0.00106
Al2 -0.00101 -0.00107 -0.01091
Al3 -0.00049 -0.00254 -0.01717
Al4 0.00049 -0.00017 -0.00851
Al5 0.00193 -0.00187 0.01970
Al6 0.00220 -0.00026 -0.00953
Ca1 0.00013 0.00580 0.01036
Ca2 -0.00094 -0.00273 -0.01151
Mn1 -0.00054 0.00151 -0.00667
Mn2 0.00011 -0.00032 -0.00769
Fe1 -0.00104 0.00143 -0.00964
Fe2 -0.01467 -0.00911 0.04398
Fe3 -0.00614 0.00413 0.10407
Fe4 -0.00047 0.01290 0.04208
Fe5 0.02686 -0.01760 0.05341
Hg1 0.00082 0.00135 -0.00476

O9 moved by 0.00007 0.00279 -0.01474
O1 0.00061 0.00059 -0.00717
O2 -0.00037 -0.00085 -0.01479
O3 0.00127 0.00956 0.02413
O4 -0.00111 0.00916 0.02105
O5 0.00019 0.01397 -0.01896
O6 -0.00043 -0.00063 -0.00841
O7 0.00033 0.00096 -0.00868
O8 0.00307 -0.00253 0.00399
O9 0.00655 -0.01249 0.28153
O10 -0.01022 -0.00738 -0.01463
O11 -0.00064 0.00171 -0.00610
O12 -0.00148 0.00123 -0.00847
O13 0.00315 -0.00052 -0.00884
O14 0.00925 -0.00345 -0.01175
O15 0.00082 0.00276 -0.00126
O16 0.00064 0.00185 -0.00914
O17 0.00036 -0.00187 -0.00703
O18 -0.01525 -0.00137 -0.00654
O19 0.00081 -0.00788 0.02182
O20 0.01079 -0.00773 -0.01346
Al1 -0.00167 -0.01170 0.00534
Al2 -0.00106 -0.00194 0.00927
Al3 -0.00062 -0.00100 0.00880
Al4 0.00045 0.00240 0.01252
Al5 0.00108 0.00026 -0.01949
Al6 0.00232 -0.00112 0.01065
Ca1 0.00221 0.00270 -0.01012
Ca2 -0.00006 -0.00015 0.01006
Mn1 -0.00056 -0.00038 0.00260
Mn2 0.00017 0.00035 0.00685
Fe1 -0.00093 0.00280 0.01510
Fe2 0.01030 0.01043 -0.04639
Fe3 0.00426 -0.00439 -0.11658
Fe4 -0.00156 -0.01124 -0.04467
Fe5 -0.02332 0.01623 -0.05589
Hg1 0.00066 0.00163 0.00461

O10 moved by 0.01500 -0.00002 -0.00003
O1 -0.00153 0.00090 0.00052
O2 -0.00059 0.00082 -0.00377
O3 0.00590 -0.00426 0.00206
O4 -0.00501 0.00199 -0.00088
O5 0.00993 0.03562 0.00104
O6 -0.00034 -0.00223 -0.00039
O7 0.00305 -0.00302 -0.01119
O8 0.00035 -0.00164 -0.00227
O9 0.00195 0.00566 0.01502
O10 -0.24269 -0.04477 -0.03391
O11 0.00174 0.00199 0.00169
O12 0.00032 0.00307 -0.00219
O13 0.00312 -0.00196 -0.00138
O14 0.00181 -0.00057 -0.00054
O15 0.00953 -0.02222 -0.00124
O16 -0.00375 0.00126 0.00081
O17 0.00232 0.00017 0.00907
O18 -0.00331 0.00079 0.00505
O19 0.00705 -0.00365 -0.00858
O20 0.07660 0.00125 0.00059
Al1 -0.00206 -0.00351 0.00214
Al2 0.00262 -0.00190 -0.00134
Al3 0.03495 0.00222 -0.01541
Al4 0.00042 0.00129 0.00197
Al5 -0.00036 -0.00618 0.00384
Al6 -0.00156 -0.00062 0.00109
Ca1 0.00136 0.00540 0.00049
Ca2 -0.00053 -0.00152 -0.00129
Mn1 0.05873 0.03858 0.02755
Mn2 -0.00114 0.00425 -0.00178
Fe1 -0.00020 -0.00070 0.00102
Fe2 -0.00792 -0.00406 -0.00695
Fe3 -0.00108 0.00064 -0.00283
Fe4 0.03499 -0.01260 0.01992
Fe5 0.01462 0.00800 0.00224
Hg1 0.00074 0.00148 -0.00026

O10 moved by -0.01500 0.00002 0.00003
O1 0.00041 0.00090 0.00011
O2 -0.00015 -0.00196 -0.00357
O3 -0.00550 0.00542 -0.00041
O4 0.00498 -0.00228 0.00153
O5 -0.01039 -0.03607 0.00253
O6 -0.00051 -0.00081 -0.00165
O7 -0.00236 0.00260 0.00951
O8 0.00034 -0.00331 -0.00253
O9 -0.00127 -0.00647 -0.00868
O10 0.24488 0.04229 0.03523
O11 -0.00052 0.00205 0.00111
O12 -0.00138 -0.00022 0.00160
O13 0.00315 -0.00186 -0.00231
O14 0.00270 -0.00068 -0.00141
O15 -0.00859 0.02169 0.00211
O16 0.00315 0.00294 -0.00297
O17 -0.00152 -0.00290 -0.00527
O18 -0.00472 0.00084 0.00467
O19 -0.00698 0.00292 0.00802
O20 -0.07691 -0.00190 0.00397
Al1 -0.00230 -0.00371 0.00216
Al2 -0.00469 -0.00108 -0.00029
Al3 -0.03871 -0.00746 0.00993
Al4 0.00053 0.00094 0.00202
Al5 0.00338 0.00453 -0.00326
Al6 0.00606 -0.00080 -0.00001
Ca1 0.00098 0.00317 -0.00005
Ca2 -0.00047 -0.00138 -0.00019
Mn1 -0.05565 -0.03440 -0.02949
Mn2 0.00146 -0.00419 0.00085
Fe1 -0.00182 0.00492 0.00441
Fe2 0.00561 0.00674 0.00294
Fe3 -0.00139 0.00065 0.00100
Fe4 -0.03880 0.01500 -0.02550
Fe5 -0.01373 -0.00760 -0.00623
Hg1 0.00074 0.00149 0.00010

O10 moved by -0.00737 0.01306 0.00002
O1 0.00020 0.00133 0.00066
O2 0.00042 -0.00235 -0.00345
O3 -0.00701 0.01246 0.00011
O4 0.00567 0.00900 -0.00986
O5 0.02877 0.02911 0.00028
O6 -0.00092 -0.00182 -0.00152
O7 -0.00486 0.00007 0.01148
O8 0.00104 -0.00395 -0.00324
O9 0.00479 -0.00731 0.00373
O10 0.08392 -0.14394 0.01558
O11 0.00000 0.00285 0.00175
O12 0.00026 -0.00030 -0.00012
O13 0.00317 -0.00188 -0.00202
O14 0.00227 -0.00051 -0.00104
O15 -0.02236 0.04100 0.00002
O16 0.00182 0.00726 -0.01438
O17 0.00051 -0.00160 0.00223
O18 -0.00413 0.00100 0.00518
O19 -0.00777 -0.00096 0.00759
O20 -0.03925 -0.01173 0.00352
Al1 -0.00238 -0.00331 0.00196
Al2 -0.00327 0.00234 -0.00130
Al3 -0.01422 0.02338 -0.00395
Al4 0.00064 0.00065 0.00204
Al5 -0.00205 0.00610 0.00072
Al6 0.00490 0.00110 -0.00152
Ca1 0.00204 0.00288 0.00103
Ca2 -0.00049 -0.00140 -0.00062
Mn1 0.00286 -0.00099 -0.00115
Mn2 0.00435 -0.00771 -0.00026
Fe1 -0.00355 0.00042 0.00442
Fe2 -0.00210 0.00295 -0.00230
Fe3 -0.00100 0.00010 -0.00107
Fe4 -0.02770 0.02379 -0.02342
Fe5 -0.00529 0.02051 0.00893
Hg1 0.00076 0.00145 -0.00006

O10 moved by 0.00737 -0.01306 -0.00002
O1 -0.00131 0.00047 -0.00005
O2 -0.00116 0.00120 -0.00389
O3 0.00740 -0.01137 0.00153
O4 -0.00559 -0.00916 0.01030
O5 -0.02978 -0.02950 0.00336
O6 0.00008 -0.00122 -0.00054
O7 0.00549 -0.00057 -0.01313
O8 -0.00035 -0.00101 -0.00159
O9 -0.00422 0.00657 0.00272
O10 -0.07971 0.14660 -0.00483
O11 0.00121 0.00119 0.00103
O12 -0.00131 0.00319 -0.00049
O13 0.00311 -0.00194 -0.00170
O14 0.00224 -0.00073 -0.00092
O15 0.02341 -0.04146 0.00081
O16 -0.00246 -0.00311 0.01247
O17 0.00028 -0.00119 0.00144
O18 -0.00390 0.00063 0.00452
O19 0.00793 0.00036 -0.00809
O20 0.04056 0.01084 0.00116
Al1 -0.00198 -0.00390 0.00238
Al2 0.00118 -0.00536 -0.00028
Al3 0.01299 -0.02694 -0.00450
Al4 0.00031 0.00159 0.00197
Al5 0.00508 -0.00771 -0.00022
Al6 -0.00037 -0.00253 0.00264
Ca1 0.00031 0.00568 -0.00056
Ca2 -0.00051 -0.00150 -0.00083
Mn1 -0.00452 0.00171 -0.00335
Mn2 -0.00403 0.00774 -0.00081
Fe1 0.00155 0.00386 0.00105
Fe2 -0.00028 -0.00056 -0.00180
Fe3 -0.00147 0.00119 -0.00074
Fe4 0.02281 -0.02131 0.01691
Fe5 0.00634 -0.02326 -0.01594
Hg1 0.00073 0.00152 -0.00010

O10 moved by -0.00007 -0.00279 0.01474
O1 -0.00137 0.00126 0.00553
O2 -0.00140 -0.00102 0.00431
O3 0.00435 0.00056 0.00474
O4 -0.00231 -0.01715 0.01293
O5 -0.00640 -0.00891 -0.01897
O6 0.00047 -0.00197 0.00381
O7 -0.01235 0.00525 0.01636
O8 0.00086 -0.00137 0.00399
O9 0.01230 0.00852 0.02009
O10 -0.02168 0.02930 -0.18596
O11 0.00085 0.00233 0.00818
O12 -0.00301 0.00026 -0.00266
O13 0.00313 -0.00211 0.00442
O14 0.00184 -0.00033 0.00455
O15 0.00094 -0.00739 -0.01494
O16 -0.00209 -0.01564 0.02245
O17 0.00344 0.00054 0.00680
O18 -0.00344 0.00019 0.01055
O19 -0.00870 0.00470 0.00711
O20 0.00261 0.00220 -0.01953
Al1 -0.00232 -0.00270 -0.00501
Al2 -0.00316 -0.00287 -0.01152
Al3 -0.00342 -0.00755 0.04085
Al4 -0.00035 -0.00048 -0.00586
Al5 0.00266 -0.00158 -0.00615
Al6 0.00465 0.00360 -0.00499
Ca1 0.00056 0.00444 -0.00791
Ca2 -0.00053 -0.00160 -0.00847
Mn1 0.01375 0.00992 0.01791
Mn2 -0.00383 -0.00088 0.00732
Fe1 0.00451 0.00208 -0.00440
Fe2 0.00219 0.00366 0.01555
Fe3 -0.00028 0.00093 -0.00926
Fe4 0.02037 -0.02136 0.05047
Fe5 -0.00371 0.01328 0.04086
Hg1 0.00087 0.00189 -0.00322

O10 moved by 0.00007 0.00279 -0.01474
O1 0.00025 0.00054 -0.00489
O2 0.00064 -0.00013 -0.01162
O3 -0.00393 0.00058 -0.00308
O4 0.00236 0.01741 -0.01266
O5 0.00592 0.00884 0.02247
O6 -0.00130 -0.00106 -0.00585
O7 0.01272 -0.00553 -0.01776
O8 -0.00016 -0.00359 -0.00877
O9 -0.01204 -0.00952 -0.01401
O10 0.02844 -0.02724 0.19029
O11 0.00036 0.00171 -0.00534
O12 0.00190 0.00260 0.00198
O13 0.00315 -0.00171 -0.00810
O14 0.00266 -0.00091 -0.00648
O15 -0.00003 0.00704 0.01594
O16 0.00147 0.01928 -0.02384
O17 -0.00257 -0.00328 -0.00309
O18 -0.00460 0.00143 -0.00083
O19 0.00896 -0.00546 -0.00760
O20 -0.00077 -0.00282 0.02419
Al1 -0.00204 -0.00451 0.00930
Al2 0.00105 -0.00017 0.00983
Al3 -0.00114 0.00217 -0.04622
Al4 0.00129 0.00270 0.00983
Al5 0.00030 -0.00002 0.00663
Al6 -0.00011 -0.00497 0.00610
Ca1 0.00180 0.00411 0.00834
Ca2 -0.00047 -0.00130 0.00697
Mn1 -0.01502 -0.00884 -0.02231
Mn2 0.00407 0.00093 -0.00811
Fe1 -0.00642 0.00219 0.00985
Fe2 -0.00443 -0.00124 -0.01997
Fe3 -0.00222 0.00036 0.00743
Fe4 -0.02533 0.02394 -0.05586
Fe5 0.00465 -0.01462 -0.04587
Hg1 0.00062 0.00108 0.00305

O11 moved by 0.01500 -0.00002 -0.00003
O1 0.05627 0.00156 -0.00389
O2 0.00788 -0.02885 -0.00874
O3 0.00042 0.00062 0.00181
O4 -0.00023 0.00004 0.00132
O5 -0.00057 -0.00073 0.00304
O6 0.01032 0.02436 -0.00339
O7 0.00567 -0.00812 -0.01482
O8 0.00003 -0.00234 -0.00001
O9 0.00025 -0.00035 0.00447
O10 0.00132 0.00041 0.00230
O11 -0.26019 -0.06297 -0.07644
O12 0.00299 -0.00289 0.00300
O13 0.00792 0.00827 0.00879
O14 0.00150 -0.00162 -0.00003
O15 0.00051 -0.00004 0.00071
O16 -0.00248 -0.00006 -0.00094
O17 0.01518 0.00922 0.02487
O18 -0.00319 -0.00015 0.00597
O19 0.00007 -0.00060 0.00072
O20 -0.00022 -0.00063 0.00309
Al1 -0.00180 -0.00112 -0.00382
Al2 -0.00888 -0.00023 0.00517
Al3 0.00155 0.00271 -0.00385
Al4 0.11561 0.06203 0.03451
Al5 0.00132 -0.00079 -0.00143
Al6 0.02706 0.00586 0.00814
Ca1 0.00132 0.00435 -0.00088
Ca2 0.00033 -0.00665 0.00457
Mn1 -0.00037 0.00089 -0.00588
Mn2 -0.00165 -0.00398 0.00295
Fe1 0.02420 -0.00191 0.02032
Fe2 -0.00152 0.00112 -0.00335
Fe3 -0.00122 0.00051 -0.00215
Fe4 -0.00086 0.00060 -0.00253
Fe5 0.00087 0.00009 -0.00328
Hg1 0.00064 0.00141 -0.00037

O11 moved by -0.01500 0.00002 0.00003
O1 -0.05718 0.00024 0.00451
O2 -0.00875 0.02778 0.00144
O3 0.00002 0.00047 -0.00016
O4 0.00019 -0.00026 -0.00073
O5 -0.00009 0.00042 0.00045
O6 -0.01113 -0.02740 0.00136
O7 -0.00517 0.00767 0.01309
O8 0.00065 -0.00261 -0.00475
O9 0.00031 -0.00039 0.00195
O10 -0.00094 0.00053 0.00184
O11 0.25535 0.05804 0.07808
O12 -0.00413 0.00582 -0.00366
O13 -0.00169 -0.01201 -0.01241
O14 0.00300 0.00038 -0.00190
O15 0.00041 -0.00040 0.00016
O16 0.00194 0.00410 -0.00094
O17 -0.01427 -0.01216 -0.02150
O18 -0.00484 0.00178 0.00377
O19 0.00000 -0.00004 -0.00111
O20 0.00176 0.00000 0.00143
Al1 -0.00255 -0.00608 0.00809
Al2 0.00680 -0.00261 -0.00672
Al3 -0.00269 -0.00626 -0.00458
Al4 -0.10587 -0.05262 -0.02723
Al5 0.00171 -0.00083 0.00192
Al6 -0.02259 -0.00735 -0.00713
Ca1 0.00103 0.00421 0.00128
Ca2 -0.00159 0.00364 -0.00589
Mn1 -0.00074 0.00021 0.00174
Mn2 0.00198 0.00403 -0.00380
Fe1 -0.02866 0.00802 -0.01688
Fe2 -0.00067 0.00138 -0.00071
Fe3 -0.00127 0.00077 0.00029
Fe4 -0.00115 -0.00002 -0.00068
Fe5 0.00000 0.00003 -0.00087
Hg1 0.00084 0.00156 0.00020

O11 moved by -0.00737 0.01306 0.00002
O1 -0.02917 -0.00548 0.00320
O2 -0.02744 0.04906 0.00114
O3 0.00018 0.00056 0.00060
O4 0.00003 -0.00013 0.00007
O5 -0.00036 -0.00026 0.00097
O6 0.01714 0.02040 0.00059
O7 -0.00769 0.00597 0.01362
O8 0.00027 -0.00253 -0.00249
O9 0.00031 -0.00037 0.00286
O10 -0.00039 0.00132 0.00238
O11 0.07634 -0.13733 -0.00299
O12 -0.00370 0.00748 -0.00266
O13 0.00739 -0.00315 0.00168
O14 0.00160 0.00002 -0.00199
O15 0.00045 -0.00045 0.00007
O16 -0.00039 0.00993 -0.00741
O17 0.00331 -0.00794 0.00266
O18 -0.00360 0.00075 0.00454
O19 0.00001 -0.00024 -0.00039
O20 0.00125 0.00028 0.00223
Al1 -0.00155 -0.00238 0.00244
Al2 0.00309 -0.00654 -0.00356
Al3 -0.00059 -0.00721 -0.00373
Al4 0.00117 0.03225 0.00589
Al5 0.00151 -0.00075 0.00053
Al6 -0.01014 0.01204 -0.00236
Ca1 0.00113 0.00407 0.00013
Ca2 -0.00590 -0.00020 0.00401
Mn1 -0.00035 0.00045 -0.00225
Mn2 -0.00041 0.00453 -0.00101
Fe1 -0.02221 0.02286 -0.01433
Fe2 -0.00099 0.00107 -0.00159
Fe3 -0.00139 0.00078 -0.00040
Fe4 -0.00107 0.00043 -0.00160
Fe5 0.00033 -0.00018 -0.00165
Hg1 0.00188 0.00091 0.00079

O11 moved by 0.00737 -0.01306 -0.00002
O1 0.02792 0.00728 -0.00249
O2 0.02698 -0.05057 -0.00850
O3 0.00025 0.00053 0.00103
O4 -0.00005 -0.00009 0.00050
O5 -0.00030 -0.00006 0.00249
O6 -0.01799 -0.02348 -0.00259
O7 0.00831 -0.00629 -0.01541
O8 0.00043 -0.00243 -0.00232
O9 0.00025 -0.00037 0.00354
O10 0.00077 -0.00037 0.00174
O11 -0.07129 0.14445 0.01149
O12 0.00253 -0.00454 0.00195
O13 -0.00120 -0.00084 -0.00550
O14 0.00291 -0.00125 0.00003
O15 0.00048 0.00000 0.00078
O16 -0.00011 -0.00578 0.00530
O17 -0.00227 0.00514 0.00131
O18 -0.00444 0.00088 0.00517
O19 0.00007 -0.00040 -0.00002
O20 0.00028 -0.00091 0.00228
Al1 -0.00281 -0.00486 0.00195
Al2 -0.00530 0.00339 0.00193
Al3 -0.00052 0.00365 -0.00463
Al4 -0.00106 -0.03077 -0.00229
Al5 0.00151 -0.00087 -0.00002
Al6 0.01445 -0.01699 0.00073
Ca1 0.00122 0.00447 0.00029
Ca2 0.00484 -0.00277 -0.00547
Mn1 -0.00076 0.00065 -0.00189
Mn2 0.00071 -0.00445 0.00011
Fe1 0.01733 -0.01683 0.01745
Fe2 -0.00120 0.00142 -0.00245
Fe3 -0.00110 0.00052 -0.00142
Fe4 -0.00094 0.00014 -0.00159
Fe5 0.00053 0.00030 -0.00249
Hg1 -0.00039 0.00208 -0.00105

O11 moved by -0.00007 -0.00279 0.01474
O1 0.00318 0.00307 -0.01973
O2 0.00392 -0.01137 -0.02147
O3 0.00126 0.00103 0.00639
O4 -0.00097 0.00040 0.00586
O5 -0.00013 -0.00062 0.00660
O6 -0.00533 -0.00712 -0.01822
O7 -0.00926 0.00856 0.01075
O8 0.00035 -0.00160 0.00537
O9 0.00023 -0.00019 0.01068
O10 0.00050 0.00087 0.00885
O11 -0.06152 -0.01184 -0.13131
O12 0.00146 0.00032 -0.00023
O13 0.01527 0.00903 0.00697
O14 0.00097 0.00010 0.00825
O15 0.00049 -0.00035 0.00529
O16 0.00139 -0.00569 0.00524
O17 0.02374 0.01151 0.02001
O18 -0.00290 0.00060 0.01078
O19 0.00008 -0.00156 0.00550
O20 0.00058 0.00010 0.00746
Al1 -0.00347 -0.00263 -0.00953
Al2 -0.00081 -0.00269 0.02029
Al3 -0.00347 -0.00463 -0.01488
Al4 0.00974 0.00492 0.04827
Al5 0.00095 -0.00073 -0.00818
Al6 0.00083 0.00023 0.04518
Ca1 0.00093 0.00525 -0.00848
Ca2 0.00955 0.00359 0.00044
Mn1 0.00003 0.00119 -0.01008
Mn2 0.00309 0.00272 -0.00651
Fe1 0.01033 -0.00498 0.04321
Fe2 -0.00147 0.00099 -0.00876
Fe3 -0.00018 -0.00023 -0.00981
Fe4 -0.00125 0.00100 -0.00869
Fe5 0.00076 -0.00042 -0.00932
Hg1 0.00115 0.00117 0.00377

O11 moved by 0.00007 0.00279 -0.01474
O1 -0.00443 -0.00129 0.02034
O2 -0.00475 0.01041 0.01418
O3 -0.00083 0.00006 -0.00473
O4 0.00094 -0.00061 -0.00526
O5 -0.00055 0.00030 -0.00310
O6 0.00447 0.00407 0.01618
O7 0.01004 -0.00914 -0.01257
O8 0.00034 -0.00335 -0.01014
O9 0.00033 -0.00056 -0.00425
O10 -0.00011 0.00007 -0.00471
O11 0.06590 0.01656 0.13640
O12 -0.00255 0.00255 -0.00033
O13 -0.00882 -0.01269 -0.01064
O14 0.00354 -0.00134 -0.01010
O15 0.00044 -0.00009 -0.00440
O16 -0.00201 0.00996 -0.00732
O17 -0.02341 -0.01460 -0.01650
O18 -0.00514 0.00103 -0.00104
O19 0.00000 0.00091 -0.00588
O20 0.00095 -0.00073 -0.00291
Al1 -0.00092 -0.00462 0.01379
Al2 -0.00127 -0.00033 -0.02221
Al3 0.00241 0.00112 0.00644
Al4 -0.00937 -0.00301 -0.04454
Al5 0.00208 -0.00089 0.00865
Al6 0.00362 -0.00300 -0.04488
Ca1 0.00141 0.00332 0.00886
Ca2 -0.01073 -0.00662 -0.00146
Mn1 -0.00114 -0.00009 0.00594
Mn2 -0.00285 -0.00270 0.00563
Fe1 -0.01421 0.01035 -0.03881
Fe2 -0.00072 0.00150 0.00468
Fe3 -0.00229 0.00151 0.00793
Fe4 -0.00076 -0.00042 0.00546
Fe5 0.00011 0.00054 0.00515
Hg1 0.00033 0.00180 -0.00387

O12 moved by 0.01500 -0.00002 -0.00003
O1 -0.00255 0.00237 -0.00128
O2 0.00770 0.00863 0.01862
O3 0.00103 0.00053 0.00149
O4 -0.00101 -0.00003 0.00081
O5 0.00279 -0.00327 -0.00994
O6 0.01310 -0.00824 -0.01829
O7 0.01416 0.04062 -0.00281
O8 0.00054 -0.00246 -0.00168
O9 0.00013 0.00009 0.00422
O10 0.00103 0.00187 -0.00016
O11 0.00419 0.00043 0.00318
O12 -0.27661 -0.06751 -0.01288
O13 0.00324 -0.00064 -0.00315
O14 0.00214 -0.00065 -0.00069
O15 0.00262 0.00084 0.00770
O16 0.07347 0.00247 -0.00263
O17 0.01045 -0.02532 -0.00144
O18 -0.00416 0.00063 0.00516
O19 0.00016 -0.00057 0.00029
O20 -0.00267 -0.00082 0.00398
Al1 -0.00226 -0.00370 0.00189
Al2 -0.01044 -0.00559 -0.00462
Al3 0.05145 0.01134 -0.02733
Al4 -0.00294 -0.00619 0.00648
Al5 0.00147 -0.00079 -0.00030
Al6 0.02706 0.00559 0.00472
Ca1 0.00112 0.00412 -0.00097
Ca2 0.00021 -0.00003 0.00077
Mn1 -0.00210 0.00497 -0.00376
Mn2 0.06255 0.04032 0.02816
Fe1 0.02536 -0.00133 0.01548
Fe2 0.00289 0.00089 -0.00298
Fe3 -0.00123 0.00089 -0.00183
Fe4 -0.00019 -0.00201 -0.00279
Fe5 -0.00363 0.00057 -0.00188
Hg1 0.00096 0.00197 -0.00157

O12 moved by -0.01500 0.00002 0.00003
O1 0.00142 -0.00057 0.00187
O2 -0.00870 -0.00967 -0.02580
O3 -0.00060 0.00054 0.00016
O4 0.00099 -0.00019 -0.00023
O5 -0.00351 0.00296 0.01339
O6 -0.01395 0.00533 0.01657
O7 -0.01384 -0.04095 0.00110
O8 0.00014 -0.00250 -0.00310
O9 0.00042 -0.00083 0.00218
O10 -0.00067 -0.00092 0.00429
O11 -0.00293 0.00357 -0.00035
O12 0.27429 0.07288 0.01615
O13 0.00304 -0.00318 -0.00053
O14 0.00237 -0.00059 -0.00124
O15 -0.00170 -0.00131 -0.00687
O16 -0.07236 0.00161 0.00071
O17 -0.00964 0.02266 0.00525
O18 -0.00388 0.00099 0.00457
O19 -0.00007 -0.00007 -0.00069
O20 0.00421 0.00006 0.00079
Al1 -0.00210 -0.00351 0.00241
Al2 0.00847 0.00246 0.00289
Al3 -0.04913 -0.01273 0.01516
Al4 0.00386 0.00843 -0.00257
Al5 0.00155 -0.00083 0.00079
Al6 -0.02259 -0.00683 -0.00351
Ca1 0.00123 0.00443 0.00139
Ca2 -0.00121 -0.00287 -0.00226
Mn1 0.00094 -0.00388 -0.00036
Mn2 -0.06691 -0.04388 -0.03127
Fe1 -0.02600 0.00421 -0.00853
Fe2 -0.00511 0.00155 -0.00111
Fe3 -0.00125 0.00040 0.00000
Fe4 -0.00178 0.00263 -0.00044
Fe5 0.00452 -0.00044 -0.00226
Hg1 0.00052 0.00100 0.00141

O12 moved by -0.00737 0.01306 0.00002
O1 0.00226 0.00665 -0.00408
O2 0.00414 -0.00989 -0.00298
O3 -0.00029 0.00140 0.00040
O4 0.00093 0.00008 -0.00008
O5 -0.00570 0.00022 0.01554
O6 -0.01179 0.00036 0.01231
O7 0.03148 0.03261 0.00199
O8 0.00031 -0.00255 -0.00282
O9 0.00086 -0.00137 0.00276
O10 0.00118 -0.00116 0.00194
O11 -0.00489 0.00665 0.00029
O12 0.07235 -0.13087 -0.01097
O13 0.00330 -0.00340 -0.00127
O14 0.00235 -0.00062 -0.00132
O15 0.00034 -0.00016 0.00010
O16 -0.03656 -0.00836 0.00003
O17 -0.02344 0.04096 0.00657
O18 -0.00403 0.00083 0.00453
O19 -0.00050 -0.00088 -0.00046
O20 0.00309 0.00493 -0.01338
Al1 -0.00216 -0.00353 0.00265
Al2 -0.00035 0.00105 -0.00309
Al3 -0.01931 0.02199 -0.00005
Al4 0.00021 0.00876 0.00129
Al5 0.00157 -0.00080 0.00081
Al6 -0.00776 0.01975 -0.00032
Ca1 0.00117 0.00427 0.00082
Ca2 -0.00059 -0.00319 -0.00115
Mn1 0.00453 -0.00824 -0.00047
Mn2 0.00774 -0.00054 0.00244
Fe1 -0.01573 0.01727 -0.00744
Fe2 -0.00343 0.00563 -0.00152
Fe3 -0.00121 0.00056 -0.00042
Fe4 -0.00380 -0.00138 0.00037
Fe5 0.00297 0.00143 -0.00325
Hg1 0.00080 0.00152 0.00021

O12 moved by 0.00737 -0.01306 -0.00002
O1 -0.00346 -0.00491 0.00487
O2 -0.00510 0.00876 -0.00459
O3 0.00073 -0.00031 0.00127
O4 -0.00097 -0.00029 0.00069
O5 0.00501 -0.00043 -0.01213
O6 0.01091 -0.00349 -0.01419
O7 -0.03057 -0.03295 -0.00372
O8 0.00038 -0.00240 -0.00193
O9 -0.00030 0.00063 0.00367
O10 -0.00084 0.00208 0.00217
O11 0.00618 -0.00263 0.00256
O12 -0.07593 0.13093 0.00427
O13 0.00298 -0.00041 -0.00236
O14 0.00216 -0.00062 -0.00058
O15 0.00061 -0.00027 0.00084
O16 0.03619 0.01266 -0.00208
O17 0.02402 -0.04350 -0.00266
O18 -0.00400 0.00079 0.00523
O19 0.00057 0.00023 0.00009
O20 -0.00147 -0.00564 0.01781
Al1 -0.00220 -0.00367 0.00160
Al2 -0.00155 -0.00394 0.00138
Al3 0.01802 -0.02553 -0.00810
Al4 0.00074 -0.00658 0.00268
Al5 0.00145 -0.00082 -0.00034
Al6 0.01202 -0.01765 0.00443
Ca1 0.00118 0.00430 -0.00044
Ca2 -0.00041 0.00030 -0.00040
Mn1 -0.00566 0.00933 -0.00340
Mn2 -0.00680 0.00107 -0.00290
Fe1 0.01578 -0.01473 0.01518
Fe2 0.00126 -0.00313 -0.00260
Fe3 -0.00127 0.00072 -0.00146
Fe4 0.00181 0.00192 -0.00361
Fe5 -0.00212 -0.00128 -0.00093
Hg1 0.00068 0.00145 -0.00038

O12 moved by -0.00007 -0.00279 0.01474
O1 -0.00112 -0.00740 0.00619
O2 0.02566 0.01506 0.02300
O3 0.00073 0.00063 0.00780
O4 -0.00093 0.00071 0.00627
O5 -0.01250 0.00554 0.01974
O6 -0.01717 0.00671 0.01317
O7 -0.00884 -0.00965 -0.02183
O8 0.00091 -0.00178 0.00564
O9 -0.00030 -0.00045 0.01129
O10 -0.00198 -0.00018 -0.00011
O11 0.00469 0.00044 0.00136
O12 -0.00405 0.01944 -0.19639
O13 0.00285 -0.00295 0.00515
O14 0.00195 -0.00023 0.00568
O15 0.00314 0.00126 0.00514
O16 0.00123 0.00454 -0.02349
O17 0.00367 -0.01065 -0.01738
O18 -0.00364 -0.00003 0.01126
O19 0.00034 -0.00152 0.00591
O20 -0.00104 -0.01561 0.02581
Al1 -0.00203 -0.00279 -0.00631
Al2 0.00189 -0.00450 0.02316
Al3 -0.01279 -0.01412 0.04720
Al4 0.00373 0.00365 -0.00433
Al5 0.00055 -0.00094 -0.00901
Al6 -0.00130 0.00127 0.04831
Ca1 0.00125 0.00460 -0.00977
Ca2 -0.00181 -0.00271 -0.01001
Mn1 -0.00428 0.00009 0.00668
Mn2 0.01373 0.01099 0.01861
Fe1 0.00454 -0.00596 0.04624
Fe2 -0.00385 -0.00128 -0.01372
Fe3 -0.00113 0.00069 -0.01028
Fe4 0.00400 0.00126 -0.00811
Fe5 0.00276 0.00345 -0.00846
Hg1 0.00119 0.00240 -0.00448

O12 moved by 0.00007 0.00279 -0.01474
O1 -0.00002 0.00893 -0.00538
O2 -0.02585 -0.01579 -0.02984
O3 -0.00028 0.00047 -0.00617
O4 0.00090 -0.00092 -0.00569
O5 0.01209 -0.00600 -0.01656
O6 0.01598 -0.00953 -0.01502
O7 0.00919 0.00890 0.02018
O8 -0.00023 -0.00317 -0.01042
O9 0.00087 -0.00030 -0.00488
O10 0.00238 0.00113 0.00433
O11 -0.00344 0.00358 0.00142
O12 -0.00347 -0.01889 0.19542
O13 0.00342 -0.00086 -0.00884
O14 0.00256 -0.00101 -0.00761
O15 -0.00227 -0.00175 -0.00423
O16 -0.00209 -0.00048 0.02145
O17 -0.00277 0.00768 0.02105
O18 -0.00440 0.00165 -0.00153
O19 -0.00026 0.00087 -0.00630
O20 0.00261 0.01540 -0.02186
Al1 -0.00232 -0.00441 0.01060
Al2 -0.00395 0.00152 -0.02446
Al3 0.01566 0.01259 -0.05869
Al4 -0.00271 -0.00143 0.00831
Al5 0.00248 -0.00068 0.00951
Al6 0.00574 -0.00104 -0.04603
Ca1 0.00110 0.00396 0.01019
Ca2 0.00079 -0.00018 0.00852
Mn1 0.00321 0.00100 -0.01096
Mn2 -0.01303 -0.01078 -0.01914
Fe1 -0.00447 0.00864 -0.03898
Fe2 0.00170 0.00382 0.00970
Fe3 -0.00135 0.00061 0.00843
Fe4 -0.00608 -0.00071 0.00487
Fe5 -0.00193 -0.00336 0.00427
Hg1 0.00030 0.00058 0.00430

O13 moved by 0.01500 -0.00002 -0.00003
O1 0.00434 -0.00687 -0.01383
O2 -0.00267 -0.00061 -0.00357
O3 -0.00016 0.00066 0.00040
O4 0.00020 -0.00025 0.00008
O5 -0.00034 -0.00016 0.00162
O6 -0.01024 -0.00102 -0.00190
O7 -0.00076 -0.00022 -0.00095
O8 -0.00241 -0.00387 -0.00718
O9 0.00068 -0.00039 0.00319
O10 0.00018 0.00049 0.00205
O11 0.00544 0.00960 0.01505
O12 -0.00045 0.00168 -0.00057
O13 -0.04406 -0.00961 0.01991
O14 0.00814 0.00396 -0.01296
O15 0.00048 -0.00025 0.00030
O16 -0.00025 0.00176 -0.00098
O17 0.00321 -0.00131 0.00164
O18 0.00207 -0.00579 0.01904
O19 -0.00038 -0.00013 -0.00025
O20 0.00078 -0.00031 0.00203
Al1 0.01851 0.00647 -0.01520
Al2 -0.00018 0.00228 0.00158
Al3 -0.00075 -0.00177 -0.00396
Al4 0.02509 0.00136 0.00190
Al5 0.00168 -0.00126 0.00073
Al6 0.00269 -0.00448 -0.00153
Ca1 0.00453 0.00459 -0.00058
Ca2 -0.00696 -0.00174 -0.00137
Mn1 -0.00049 0.00055 -0.00190
Mn2 0.00048 0.00003 -0.00027
Fe1 -0.00770 0.00204 0.00279
Fe2 -0.00107 0.00129 -0.00201
Fe3 -0.00794 0.00131 -0.00042
Fe4 -0.00094 0.00017 -0.00144
Fe5 0.00039 0.00019 -0.00184
Hg1 0.00888 0.00159 0.00031

O13 moved by -0.01500 0.00002 0.00003
O1 -0.00550 0.00858 0.01434
O2 0.00191 -0.00054 -0.00380
O3 0.00059 0.00042 0.00126
O4 -0.00022 0.00002 0.00051
O5 -0.00033 -0.00016 0.00187
O6 0.00939 -0.00219 0.00013
O7 0.00135 -0.00019 -0.00074
O8 0.00318 -0.00109 0.00232
O9 -0.00012 -0.00035 0.00324
O10 0.00021 0.00044 0.00209
O11 -0.00417 -0.00565 -0.01234
O12 -0.00066 0.00119 -0.00005
O13 0.04989 0.00481 -0.02374
O14 -0.00359 -0.00525 0.01114
O15 0.00045 -0.00020 0.00056
O16 -0.00032 0.00229 -0.00095
O17 -0.00240 -0.00149 0.00216
O18 -0.01016 0.00734 -0.00920
O19 0.00046 -0.00051 -0.00014
O20 0.00075 -0.00032 0.00250
Al1 -0.02246 -0.01274 0.01789
Al2 -0.00200 -0.00528 -0.00327
Al3 -0.00035 -0.00174 -0.00445
Al4 -0.02417 0.00139 0.00368
Al5 0.00137 -0.00037 -0.00022
Al6 0.00193 0.00310 0.00260
Ca1 -0.00219 0.00396 0.00094
Ca2 0.00597 -0.00112 -0.00005
Mn1 -0.00062 0.00055 -0.00224
Mn2 -0.00020 -0.00001 -0.00062
Fe1 0.00573 0.00226 0.00265
Fe2 -0.00112 0.00121 -0.00205
Fe3 0.00546 -0.00002 -0.00145
Fe4 -0.00108 0.00040 -0.00178
Fe5 0.00047 -0.00007 -0.00233
Hg1 -0.00741 0.00132 -0.00052

O13 moved by -0.00737 0.01306 0.00002
O1 -0.01170 0.00834 0.01729
O2 0.00073 -0.00034 -0.00477
O3 0.00071 0.00075 0.00106
O4 -0.00048 0.00045 0.00099
O5 -0.00029 -0.00013 0.00140
O6 0.00472 0.00649 -0.02830
O7 0.00080 0.00042 -0.00044
O8 0.00056 -0.00512 0.00992
O9 -0.00006 -0.00062 0.00195
O10 0.00016 0.00047 0.00190
O11 0.00715 0.00217 0.00511
O12 0.00051 0.00045 -0.00127
O13 0.02039 -0.13221 0.04203
O14 0.01060 0.00614 -0.00403
O15 0.00040 -0.00023 0.00036
O16 -0.00143 0.00127 -0.00202
O17 -0.00094 0.00223 0.00197
O18 -0.01736 0.01103 -0.01383
O19 0.00046 -0.00093 -0.00005
O20 0.00080 -0.00026 0.00223
Al1 -0.00628 0.05895 -0.06819
Al2 0.00280 -0.00940 0.00048
Al3 -0.00047 -0.00232 -0.00384
Al4 -0.01146 0.04232 0.04481
Al5 0.00060 -0.00060 -0.00141
Al6 -0.00224 -0.00496 0.00398
Ca1 -0.00011 0.00154 0.00028
Ca2 0.00197 0.00029 -0.00305
Mn1 -0.00058 0.00067 -0.00198
Mn2 -0.00002 0.00082 0.00002
Fe1 0.00221 0.00694 0.00075
Fe2 -0.00136 0.00087 -0.00167
Fe3 0.00297 0.00179 0.00018
Fe4 -0.00092 0.00079 -0.00147
Fe5 0.00071 -0.00024 -0.00176
Hg1 -0.00351 0.00218 0.00133

O13 moved by 0.00737 -0.01306 -0.00002
O1 0.01065 -0.00652 -0.01694
O2 -0.00149 -0.00081 -0.00254
O3 -0.00028 0.00033 0.00059
O4 0.00046 -0.00068 -0.00042
O5 -0.00038 -0.00018 0.00209
O6 -0.00542 -0.00966 0.02614
O7 -0.00022 -0.00083 -0.00124
O8 0.00016 0.00012 -0.01477
O9 0.00063 -0.00012 0.00448
O10 0.00023 0.00047 0.00223
O11 -0.00584 0.00201 -0.00220
O12 -0.00160 0.00242 0.00064
O13 -0.01315 0.12536 -0.04751
O14 -0.00603 -0.00727 0.00210
O15 0.00053 -0.00022 0.00050
O16 0.00085 0.00278 0.00009
O17 0.00177 -0.00501 0.00182
O18 0.00943 -0.00953 0.02395
O19 -0.00038 0.00029 -0.00034
O20 0.00073 -0.00037 0.00229
Al1 0.00101 -0.06574 0.07447
Al2 -0.00493 0.00642 -0.00215
Al3 -0.00064 -0.00119 -0.00456
Al4 0.01198 -0.03926 -0.04088
Al5 0.00245 -0.00103 0.00195
Al6 0.00681 0.00354 -0.00293
Ca1 0.00246 0.00705 0.00011
Ca2 -0.00295 -0.00134 0.00143
Mn1 -0.00053 0.00044 -0.00215
Mn2 0.00030 -0.00080 -0.00089
Fe1 -0.00423 -0.00268 0.00468
Fe2 -0.00082 0.00163 -0.00239
Fe3 -0.00551 -0.00051 -0.00205
Fe4 -0.00109 -0.00022 -0.00175
Fe5 0.00014 0.00036 -0.00240
Hg1 0.00495 0.00075 -0.00152

O13 moved by -0.00007 -0.00279 0.01474
O1 -0.00896 0.00985 0.00873
O2 -0.00030 0.00049 -0.01165
O3 0.00261 0.00154 0.00757
O4 -0.00286 0.00186 0.00869
O5 -0.00027 -0.00061 0.00834
O6 -0.00122 -0.03109 0.04593
O7 0.00030 0.00018 0.00436
O8 -0.00709 0.00068 0.03506
O9 0.00030 0.00007 0.01053
O10 0.00067 0.00054 0.00839
O11 0.00914 0.01107 0.00992
O12 -0.00205 0.00149 0.00689
O13 0.02606 0.09868 -0.60194
O14 -0.00802 -0.01286 0.00271
O15 0.00042 -0.00020 0.00636
O16 0.00125 0.00207 0.00618
O17 0.00047 -0.00568 0.01439
O18 0.00952 -0.01351 0.01610
O19 0.00038 -0.00333 0.00665
O20 0.00032 -0.00016 0.00858
Al1 -0.02002 -0.12212 0.25385
Al2 -0.01347 -0.00047 -0.01104
Al3 -0.00055 -0.00101 -0.01656
Al4 0.00025 0.04526 0.22078
Al5 -0.00147 0.00021 -0.01428
Al6 0.01468 0.00028 -0.00967
Ca1 0.00382 0.00581 -0.00295
Ca2 0.00065 0.00049 0.03065
Mn1 -0.00062 0.00066 -0.01072
Mn2 0.00009 -0.00106 -0.00891
Fe1 -0.00100 0.00958 -0.00360
Fe2 -0.00208 0.00042 -0.01012
Fe3 -0.00216 -0.00249 -0.00777
Fe4 -0.00065 0.00146 -0.00957
Fe5 0.00125 -0.00023 -0.01021
Hg1 0.00063 0.00210 0.00827

O13 moved by 0.00007 0.00279 -0.01474
O1 0.00786 -0.00812 -0.00799
O2 -0.00045 -0.00163 0.00438
O3 -0.00216 -0.00045 -0.00592
O4 0.00281 -0.00205 -0.00807
O5 -0.00040 0.00030 -0.00485
O6 0.00039 0.02889 -0.04930
O7 0.00029 -0.00059 -0.00602
O8 0.00756 -0.00553 -0.03909
O9 0.00026 -0.00081 -0.00414
O10 -0.00028 0.00040 -0.00424
O11 -0.00792 -0.00709 -0.00698
O12 0.00098 0.00136 -0.00752
O13 -0.01778 -0.08394 0.59631
O14 0.01246 0.01144 -0.00472
O15 0.00050 -0.00025 -0.00549
O16 -0.00185 0.00197 -0.00812
O17 0.00035 0.00299 -0.01064
O18 -0.01741 0.01488 -0.00632
O19 -0.00030 0.00266 -0.00704
O20 0.00121 -0.00047 -0.00405
Al1 0.01369 0.10293 -0.22897
Al2 0.01148 -0.00261 0.00936
Al3 -0.00056 -0.00251 0.00814
Al4 0.00074 -0.04988 -0.23496
Al5 0.00448 -0.00182 0.01473
Al6 -0.01025 -0.00173 0.01076
Ca1 -0.00144 0.00275 0.00345
Ca2 -0.00164 -0.00338 -0.03219
Mn1 -0.00049 0.00045 0.00659
Mn2 0.00020 0.00110 0.00804
Fe1 -0.00098 -0.00531 0.00896
Fe2 -0.00011 0.00207 0.00606
Fe3 -0.00033 0.00376 0.00597
Fe4 -0.00136 -0.00088 0.00636
Fe5 -0.00039 0.00035 0.00605
Hg1 0.00086 0.00080 -0.00857

O14 moved by 0.01500 -0.00002 -0.00003
O1 0.00032 -0.00053 -0.00064
O2 -0.00075 0.00043 -0.00309
O3 -0.00051 0.00092 0.00177
O4 0.00099 -0.00030 0.00396
O5 -0.00020 0.00025 0.00136
O6 -0.00080 0.00094 -0.00086
O7 0.00033 -0.00024 -0.00145
O8 0.00242 0.01420 0.00380
O9 0.00273 -0.00191 -0.00413
O10 -0.00025 0.00024 0.00160
O11 -0.00014 0.00085 -0.00012
O12 -0.00065 0.00148 -0.00062
O13 0.00895 0.01099 -0.00976
O14 -0.25623 -0.07909 0.07457
O15 0.00044 -0.00039 0.00028
O16 -0.00025 0.00210 -0.00128
O17 0.00035 -0.00147 0.00118
O18 0.06789 0.00187 0.01376
O19 0.00028 0.00018 0.00360
O20 0.00124 -0.00040 0.00171
Al1 0.09188 0.06472 -0.00888
Al2 -0.00114 -0.00106 -0.00045
Al3 -0.00052 -0.00170 -0.00342
Al4 0.00011 0.00142 0.00827
Al5 0.00072 -0.00239 -0.00206
Al6 0.00241 0.00000 0.00107
Ca1 0.00359 0.01112 -0.00694
Ca2 0.00594 -0.00233 -0.00309
Mn1 -0.00059 0.00054 -0.00180
Mn2 0.00012 -0.00007 0.00000
Fe1 -0.00074 0.00152 0.00416
Fe2 -0.00409 -0.00025 -0.00197
Fe3 0.07084 -0.01795 -0.06870
Fe4 -0.00035 0.00307 -0.00096
Fe5 0.00331 -0.00070 -0.00128
Hg1 0.00237 -0.00605 0.00035

O14 moved by -0.01500 0.00002 0.00003
O1 -0.00145 0.00234 0.00129
O2 0.00001 -0.00159 -0.00417
O3 0.00092 0.00018 -0.00016
O4 -0.00099 0.00008 -0.00336
O5 -0.00047 -0.00057 0.00214
O6 -0.00003 -0.00401 -0.00117
O7 0.00026 -0.00018 -0.00021
O8 -0.00193 -0.01937 -0.00874
O9 -0.00216 0.00117 0.01063
O10 0.00064 0.00070 0.00255
O11 0.00137 0.00320 0.00298
O12 -0.00043 0.00139 0.00002
O13 -0.00282 -0.01478 0.00613
O14 0.25899 0.06933 -0.08072
O15 0.00048 -0.00006 0.00059
O16 -0.00034 0.00195 -0.00063
O17 0.00046 -0.00129 0.00261
O18 -0.07527 -0.00010 -0.00393
O19 -0.00022 -0.00082 -0.00400
O20 0.00029 -0.00023 0.00283
Al1 -0.09001 -0.06466 0.01218
Al2 -0.00094 -0.00195 -0.00124
Al3 -0.00059 -0.00182 -0.00502
Al4 0.00085 0.00079 -0.00436
Al5 0.00232 0.00075 0.00265
Al6 0.00211 -0.00139 -0.00002
Ca1 -0.00077 -0.00289 0.00770
Ca2 -0.00741 -0.00070 0.00110
Mn1 -0.00053 0.00057 -0.00235
Mn2 0.00016 0.00010 -0.00089
Fe1 -0.00124 0.00271 0.00122
Fe2 0.00193 0.00275 -0.00211
Fe3 -0.07814 0.02106 0.07211
Fe4 -0.00165 -0.00252 -0.00228
Fe5 -0.00248 0.00084 -0.00288
Hg1 -0.00089 0.00902 -0.00051

O14 moved by -0.00737 0.01306 0.00002
O1 -0.00006 0.00113 0.00147
O2 0.00084 -0.00231 -0.00417
O3 0.00206 0.00181 -0.00010
O4 -0.00239 0.00094 -0.00238
O5 -0.00042 -0.00055 0.00229
O6 -0.00059 -0.00143 -0.00128
O7 0.00025 -0.00016 0.00000
O8 0.01256 0.01527 0.00575
O9 -0.00155 -0.00138 0.00898
O10 0.00046 0.00072 0.00259
O11 0.00012 0.00273 0.00284
O12 -0.00052 0.00139 0.00020
O13 0.00425 0.00067 -0.00695
O14 0.06478 -0.09997 -0.05022
O15 0.00043 -0.00033 0.00086
O16 -0.00026 0.00192 -0.00059
O17 0.00045 -0.00126 0.00255
O18 -0.03702 -0.00647 -0.00031
O19 0.00006 -0.00189 -0.00141
O20 0.00049 -0.00012 0.00285
Al1 0.01412 0.04356 0.00187
Al2 -0.00101 -0.00208 -0.00164
Al3 -0.00055 -0.00186 -0.00521
Al4 0.00107 0.00202 0.00238
Al5 0.00076 -0.00020 -0.00515
Al6 0.00214 -0.00134 -0.00017
Ca1 0.00372 0.00360 0.00600
Ca2 -0.00296 -0.00035 -0.00080
Mn1 -0.00054 0.00057 -0.00248
Mn2 0.00013 0.00010 -0.00109
Fe1 -0.00111 0.00283 0.00076
Fe2 0.00069 0.00260 -0.00237
Fe3 -0.05452 0.02685 0.04952
Fe4 -0.00126 -0.00172 -0.00214
Fe5 -0.00129 0.00106 -0.00266
Hg1 -0.00331 0.01365 0.00016

O14 moved by 0.00737 -0.01306 -0.00002
O1 -0.00106 0.00067 -0.00082
O2 -0.00160 0.00117 -0.00316
O3 -0.00164 -0.00072 0.00179
O4 0.00242 -0.00117 0.00303
O5 -0.00025 0.00024 0.00121
O6 -0.00025 -0.00161 -0.00070
O7 0.00035 -0.00025 -0.00168
O8 -0.01170 -0.02022 -0.01048
O9 0.00212 0.00057 -0.00257
O10 -0.00008 0.00022 0.00155
O11 0.00112 0.00130 -0.00001
O12 -0.00057 0.00147 -0.00081
O13 0.00205 -0.00459 0.00333
O14 -0.05915 0.10007 0.04503
O15 0.00049 -0.00011 0.00000
O16 -0.00032 0.00213 -0.00134
O17 0.00036 -0.00151 0.00123
O18 0.02888 0.00812 0.01002
O19 0.00000 0.00126 0.00097
O20 0.00105 -0.00052 0.00168
Al1 -0.01790 -0.05109 0.00231
Al2 -0.00109 -0.00093 -0.00005
Al3 -0.00055 -0.00166 -0.00320
Al4 -0.00013 0.00019 0.00154
Al5 0.00229 -0.00139 0.00571
Al6 0.00241 -0.00004 0.00123
Ca1 -0.00071 0.00425 -0.00495
Ca2 0.00191 -0.00257 -0.00080
Mn1 -0.00058 0.00054 -0.00165
Mn2 0.00015 -0.00008 0.00021
Fe1 -0.00086 0.00142 0.00466
Fe2 -0.00287 -0.00013 -0.00169
Fe3 0.04957 -0.02563 -0.04874
Fe4 -0.00076 0.00232 -0.00110
Fe5 0.00214 -0.00096 -0.00150
Hg1 0.00481 -0.01077 -0.00031

O14 moved by -0.00007 -0.00279 0.01474
O1 -0.00127 0.00068 0.00656
O2 -0.00047 0.00055 -0.00073
O3 0.00088 -0.00140 0.00582
O4 0.00014 -0.00030 0.00354
O5 -0.00030 -0.00063 0.00727
O6 -0.00042 -0.00150 0.00729
O7 0.00018 -0.00034 0.00525
O8 0.00481 0.00181 -0.01460
O9 -0.00315 0.00199 0.01390
O10 0.00063 0.00062 0.00756
O11 0.00173 0.00138 0.01032
O12 -0.00026 0.00117 0.00621
O13 -0.00951 -0.01394 0.00188
O14 0.09512 0.01804 -0.12218
O15 0.00045 -0.00031 0.00539
O16 -0.00051 0.00169 0.00561
O17 0.00069 -0.00122 0.00944
O18 -0.00951 0.00407 -0.01785
O19 0.00276 0.00021 0.00547
O20 0.00046 -0.00014 0.00821
Al1 -0.01948 -0.02812 0.05579
Al2 -0.00321 -0.00157 -0.00906
Al3 -0.00070 -0.00146 -0.01543
Al4 0.00223 -0.00007 -0.00882
Al5 0.00139 -0.00092 -0.00086
Al6 0.00437 -0.00176 -0.00841
Ca1 -0.00098 0.00376 0.01414
Ca2 -0.00368 -0.00371 0.00513
Mn1 -0.00050 0.00066 -0.00903
Mn2 0.00017 -0.00030 -0.00737
Fe1 -0.00199 0.00451 -0.00700
Fe2 -0.00092 0.00256 -0.00878
Fe3 -0.05894 0.01229 0.06604
Fe4 -0.00186 -0.00055 -0.00822
Fe5 0.00039 0.00042 -0.01064
Hg1 0.00127 0.00184 -0.00190

O14 moved by 0.00007 0.00279 -0.01474
O1 0.00015 0.00114 -0.00592
O2 -0.00028 -0.00171 -0.00649
O3 -0.00046 0.00244 -0.00417
O4 -0.00015 0.00007 -0.00299
O5 -0.00037 0.00031 -0.00378
O6 -0.00042 -0.00156 -0.00933
O7 0.00042 -0.00008 -0.00692
O8 -0.00421 -0.00697 0.00958
O9 0.00369 -0.00271 -0.00744
O10 -0.00024 0.00032 -0.00342
O11 -0.00052 0.00268 -0.00754
O12 -0.00083 0.00170 -0.00683
O13 0.01595 0.01031 -0.00554
O14 -0.08690 -0.01973 0.11839
O15 0.00047 -0.00013 -0.00451
O16 -0.00008 0.00236 -0.00754
O17 0.00011 -0.00155 -0.00568
O18 0.00124 -0.00248 0.02751
O19 -0.00264 -0.00082 -0.00583
O20 0.00108 -0.00049 -0.00368
Al1 0.01523 0.02090 -0.05112
Al2 0.00115 -0.00144 0.00738
Al3 -0.00041 -0.00205 0.00702
Al4 -0.00131 0.00227 0.01278
Al5 0.00166 -0.00073 0.00152
Al6 0.00013 0.00040 0.00950
Ca1 0.00377 0.00436 -0.01322
Ca2 0.00213 0.00059 -0.00733
Mn1 -0.00061 0.00045 0.00490
Mn2 0.00011 0.00033 0.00650
Fe1 0.00004 -0.00031 0.01241
Fe2 -0.00128 -0.00005 0.00472
Fe3 0.05289 -0.00980 -0.06619
Fe4 -0.00018 0.00112 0.00502
Fe5 0.00048 -0.00030 0.00646
Hg1 0.00020 0.00116 0.00173

O15 moved by 0.01500 -0.00002 -0.00003
O1 -0.00050 0.00086 0.00042
O2 0.00021 -0.00057 -0.00353
O3 0.00771 0.01001 0.01815
O4 0.01161 -0.01306 -0.02236
O5 0.04853 -0.00085 0.00060
O6 -0.00068 -0.00150 -0.00097
O7 0.00039 -0.00035 -0.00085
O8 0.00301 -0.00286 -0.00394
O9 0.01673 -0.00087 0.00281
O10 0.00920 -0.02064 -0.00135
O11 0.00066 0.00203 0.00142
O12 0.00158 0.00249 0.00266
O13 0.00315 -0.00198 -0.00191
O14 0.00224 -0.00066 -0.00100
O15 -0.18534 0.00311 0.00510
O16 0.00136 0.00109 -0.00397
O17 0.00024 -0.00138 0.00181
O18 -0.00369 0.00079 0.00525
O19 -0.00873 -0.00050 -0.00056
O20 0.01024 0.02107 0.00515
Al1 -0.00231 -0.00330 0.00210
Al2 -0.00091 -0.00071 -0.00030
Al3 -0.00494 -0.00141 -0.00355
Al4 0.00055 0.00110 0.00188
Al5 -0.00965 -0.00040 0.00103
Al6 0.00248 -0.00155 -0.00013
Ca1 0.00384 0.00400 0.00097
Ca2 -0.00049 -0.00149 -0.00084
Mn1 -0.00342 0.00026 -0.00194
Mn2 0.00346 0.00010 0.00018
Fe1 -0.00238 0.00222 0.00261
Fe2 0.04049 0.01727 -0.03096
Fe3 -0.00095 0.00080 -0.00116
Fe4 0.01421 0.00070 -0.00153
Fe5 0.04141 -0.01530 0.02882
Hg1 0.00075 0.00148 -0.00014

O15 moved by -0.01500 0.00002 0.00003
O1 -0.00062 0.00094 0.00021
O2 -0.00097 -0.00057 -0.00381
O3 -0.00716 -0.00908 -0.01673
O4 -0.01173 0.01261 0.02259
O5 -0.04932 0.00062 0.00306
O6 -0.00016 -0.00155 -0.00106
O7 0.00021 0.00001 -0.00086
O8 -0.00231 -0.00209 -0.00087
O9 -0.01617 0.00033 0.00361
O10 -0.00891 0.02178 0.00553
O11 0.00056 0.00201 0.00139
O12 -0.00273 0.00038 -0.00324
O13 0.00313 -0.00184 -0.00178
O14 0.00227 -0.00058 -0.00094
O15 0.18617 -0.00963 0.00332
O16 -0.00187 0.00296 0.00207
O17 0.00057 -0.00139 0.00199
O18 -0.00434 0.00084 0.00447
O19 0.00880 -0.00019 0.00018
O20 -0.00859 -0.02150 -0.00058
Al1 -0.00205 -0.00390 0.00221
Al2 -0.00115 -0.00230 -0.00135
Al3 0.00382 -0.00224 -0.00501
Al4 0.00040 0.00113 0.00212
Al5 0.01267 -0.00125 -0.00049
Al6 0.00202 0.00016 0.00123
Ca1 -0.00149 0.00456 -0.00053
Ca2 -0.00051 -0.00141 -0.00064
Mn1 0.00231 0.00102 -0.00227
Mn2 -0.00319 -0.00001 -0.00185
Fe1 0.00041 0.00200 0.00281
Fe2 -0.03900 -0.01208 0.02379
Fe3 -0.00153 0.00049 -0.00066
Fe4 -0.01624 0.00017 -0.00153
Fe5 -0.04400 0.01810 -0.03635
Hg1 0.00073 0.00149 -0.00003

O15 moved by -0.00737 0.01306 0.00002
O1 -0.00075 0.00078 0.00011
O2 -0.00066 0.00006 -0.00389
O3 0.00434 -0.00629 0.00153
O4 -0.01708 0.00308 0.02254
O5 -0.02451 -0.00280 0.00557
O6 -0.00029 -0.00152 -0.00098
O7 0.00018 0.00223 -0.00359
O8 -0.00116 0.00014 -0.00106
O9 -0.00838 0.01445 0.00349
O10 -0.02339 0.04135 0.00312
O11 0.00074 0.00188 0.00126
O12 -0.00070 0.00148 -0.00033
O13 0.00311 -0.00189 -0.00179
O14 0.00212 -0.00079 -0.00107
O15 0.09977 -0.16061 0.00418
O16 -0.00197 0.00296 0.00206
O17 0.00051 -0.00149 0.00180
O18 -0.00394 0.00056 0.00427
O19 0.00509 0.01228 -0.01844
O20 0.01468 0.01932 -0.00060
Al1 -0.00198 -0.00408 0.00279
Al2 -0.00028 -0.00269 -0.00059
Al3 0.00199 -0.00593 -0.00477
Al4 0.00044 0.00123 0.00216
Al5 0.00715 -0.01080 -0.00046
Al6 0.00133 -0.00106 0.00139
Ca1 -0.00026 0.00644 -0.00079
Ca2 -0.00053 -0.00142 -0.00061
Mn1 0.00043 -0.00174 -0.00214
Mn2 -0.00147 0.00322 -0.00195
Fe1 -0.00030 0.00272 0.00221
Fe2 -0.00830 0.01498 -0.00271
Fe3 -0.00131 0.00148 -0.00065
Fe4 -0.00830 0.04076 0.02483
Fe5 -0.03700 0.03020 -0.03690
Hg1 0.00073 0.00151 -0.00002

O15 moved by 0.00737 -0.01306 -0.00002
O1 -0.00037 0.00102 0.00051
O2 -0.00010 -0.00121 -0.00344
O3 -0.00388 0.00741 0.00013
O4 0.01721 -0.00309 -0.02230
O5 0.02360 0.00246 -0.00202
O6 -0.00055 -0.00153 -0.00107
O7 0.00039 -0.00259 0.00195
O8 0.00185 -0.00510 -0.00375
O9 0.00877 -0.01529 0.00293
O10 0.02367 -0.04038 0.00118
O11 0.00048 0.00217 0.00155
O12 -0.00046 0.00135 -0.00033
O13 0.00317 -0.00193 -0.00190
O14 0.00239 -0.00045 -0.00087
O15 -0.09363 0.16327 0.00444
O16 0.00142 0.00104 -0.00396
O17 0.00031 -0.00127 0.00199
O18 -0.00408 0.00106 0.00544
O19 -0.00481 -0.01294 0.01780
O20 -0.01328 -0.02016 0.00518
Al1 -0.00238 -0.00313 0.00152
Al2 -0.00180 -0.00031 -0.00108
Al3 -0.00299 0.00251 -0.00380
Al4 0.00051 0.00099 0.00184
Al5 -0.00410 0.00920 0.00099
Al6 0.00318 -0.00030 -0.00029
Ca1 0.00261 0.00211 0.00123
Ca2 -0.00047 -0.00148 -0.00087
Mn1 -0.00169 0.00276 -0.00207
Mn2 0.00169 -0.00321 0.00028
Fe1 -0.00167 0.00149 0.00323
Fe2 0.00588 -0.01262 -0.00121
Fe3 -0.00118 -0.00020 -0.00117
Fe4 0.00581 -0.04486 -0.03127
Fe5 0.03377 -0.02827 0.02929
Hg1 0.00075 0.00147 -0.00014

O15 moved by -0.00007 -0.00279 0.01474
O1 -0.00076 0.00069 0.00517
O2 -0.00044 -0.00091 0.00502
O3 0.01199 0.00981 0.01405
O4 -0.01705 0.01169 0.01511
O5 -0.00023 0.00279 -0.01501
O6 -0.00039 -0.00104 0.00353
O7 0.00035 -0.00869 0.00489
O8 0.00135 -0.00248 0.00540
O9 0.00065 -0.00375 0.00481
O10 0.00258 -0.00732 -0.01341
O11 0.00086 0.00180 0.00622
O12 0.00638 0.00491 0.00477
O13 0.00303 -0.00206 0.00403
O14 0.00214 -0.00018 0.00406
O15 0.00053 0.03288 -0.27933
O16 -0.00724 0.00566 0.00440
O17 0.00039 -0.00156 0.00063
O18 -0.00392 0.00040 0.00975
O19 -0.00102 -0.02020 0.01885
O20 -0.00159 -0.00806 -0.01282
Al1 -0.00212 -0.00344 -0.00502
Al2 -0.00387 -0.00246 -0.00675
Al3 -0.00054 -0.00071 0.01171
Al4 0.00046 0.00001 -0.00656
Al5 0.00079 0.00129 -0.00095
Al6 0.00507 -0.00163 -0.00535
Ca1 0.00122 0.00414 -0.00759
Ca2 -0.00067 -0.00158 -0.00783
Mn1 -0.00050 0.00119 0.00616
Mn2 0.00145 -0.00149 0.09336
Fe1 -0.00096 0.00578 -0.00465
Fe2 -0.03413 -0.02096 0.05209
Fe3 -0.00125 0.00066 -0.00660
Fe4 -0.00140 0.02813 0.04441
Fe5 0.03798 -0.02522 0.05652
Hg1 0.00087 0.00189 -0.00305

O15 moved by 0.00007 0.00279 -0.01474
O1 -0.00036 0.00111 -0.00456
O2 -0.00031 -0.00023 -0.01240
O3 -0.01181 -0.00896 -0.01260
O4 0.01736 -0.01219 -0.01468
O5 -0.00041 -0.00316 0.01863
O6 -0.00045 -0.00201 -0.00560
O7 0.00024 0.00829 -0.00651
O8 -0.00068 -0.00245 -0.01024
O9 -0.00012 0.00308 0.00151
O10 -0.00214 0.00825 0.01766
O11 0.00037 0.00224 -0.00343
O12 -0.00754 -0.00207 -0.00539
O13 0.00325 -0.00176 -0.00775
O14 0.00236 -0.00106 -0.00604
O15 0.00052 -0.03596 0.27557
O16 0.00672 -0.00164 -0.00633
O17 0.00042 -0.00122 0.00314
O18 -0.00412 0.00122 -0.00007
O19 0.00113 0.02016 -0.01978
O20 0.00309 0.00744 0.01743
Al1 -0.00224 -0.00377 0.00937
Al2 0.00183 -0.00052 0.00514
Al3 -0.00056 -0.00278 -0.02023
Al4 0.00049 0.00222 0.01060
Al5 0.00226 -0.00299 0.00145
Al6 -0.00058 0.00027 0.00649
Ca1 0.00113 0.00444 0.00808
Ca2 -0.00033 -0.00132 0.00639
Mn1 -0.00062 -0.00006 -0.01029
Mn2 -0.00103 0.00170 -0.08594
Fe1 -0.00100 -0.00158 0.01012
Fe2 0.03464 0.02495 -0.05744
Fe3 -0.00123 0.00063 0.00481
Fe4 -0.00063 -0.02840 -0.04775
Fe5 -0.04019 0.02703 -0.06227
Hg1 0.00061 0.00108 0.00290

O16 moved by 0.01500 -0.00002 -0.00003
O1 0.00303 0.00245 -0.00148
O2 0.00828 -0.00996 -0.02639
O3 -0.00058 0.00040 0.00015
O4 0.00106 0.00001 -0.00026
O5 0.00262 0.00280 0.01320
O6 0.01353 0.00554 0.01697
O7 0.01378 -0.04133 0.00127
O8 0.00010 -0.00249 -0.00313
O9 0.00009 -0.00083 0.00215
O10 -0.00327 0.00094 0.00044
O11 -0.00159 0.00062 0.00284
O12 0.07153 0.00086 0.00165
O13 0.00317 -0.00320 -0.00052
O14 0.00230 -0.00056 -0.00118
O15 0.00206 -0.00127 -0.00690
O16 -0.27770 0.07742 0.01618
O17 0.01072 0.02233 0.00512
O18 -0.00393 0.00097 0.00450
O19 0.00019 -0.00005 -0.00070
O20 0.00153 -0.00176 0.00448
Al1 -0.00216 -0.00354 0.00240
Al2 0.02367 -0.00757 -0.00492
Al3 0.04927 -0.01377 0.01687
Al4 -0.00272 0.00862 -0.00283
Al5 0.00157 -0.00082 0.00081
Al6 -0.00723 0.00320 0.00424
Ca1 0.00118 0.00444 0.00142
Ca2 -0.00003 -0.00289 -0.00227
Mn1 -0.00225 -0.00381 -0.00045
Mn2 0.06956 -0.04566 -0.03330
Fe1 0.02373 0.00386 -0.00803
Fe2 -0.00518 0.00080 -0.00230
Fe3 -0.00123 0.00039 0.00002
Fe4 -0.00030 0.00261 -0.00040
Fe5 0.00440 0.00026 -0.00115
Hg1 0.00079 0.00099 0.00146

O16 moved by -0.01500 0.00002 0.00003
O1 -0.00419 -0.00069 0.00212
O2 -0.00879 0.00893 0.01923
O3 0.00102 0.00068 0.00149
O4 -0.00109 -0.00024 0.00086
O5 -0.00323 -0.00311 -0.00976
O6 -0.01434 -0.00844 -0.01869
O7 -0.01289 0.04098 -0.00298
O8 0.00059 -0.00246 -0.00165
O9 0.00047 0.00009 0.00425
O10 0.00364 -0.00013 0.00394
O11 0.00283 0.00343 -0.00006
O12 -0.07431 0.00206 -0.00228
O13 0.00310 -0.00062 -0.00316
O14 0.00221 -0.00068 -0.00075
O15 -0.00115 0.00081 0.00773
O16 0.27825 -0.07079 -0.01406
O17 -0.00990 -0.02500 -0.00131
O18 -0.00411 0.00065 0.00523
O19 -0.00012 -0.00059 0.00030
O20 0.00003 0.00114 0.00004
Al1 -0.00220 -0.00367 0.00189
Al2 -0.02570 0.00470 0.00338
Al3 -0.05371 0.01240 -0.02906
Al4 0.00370 -0.00639 0.00674
Al5 0.00146 -0.00080 -0.00032
Al6 0.01163 -0.00471 -0.00322
Ca1 0.00117 0.00412 -0.00101
Ca2 -0.00098 -0.00001 0.00078
Mn1 0.00118 0.00490 -0.00367
Mn2 -0.06458 0.04201 0.03006
Fe1 -0.02709 -0.00099 0.01500
Fe2 0.00296 0.00170 -0.00175
Fe3 -0.00124 0.00090 -0.00186
Fe4 -0.00177 -0.00200 -0.00283
Fe5 -0.00351 -0.00019 -0.00304
Hg1 0.00070 0.00198 -0.00162

O16 moved by -0.00737 0.01306 0.00002
O1 0.00146 0.00397 0.00094
O2 -0.01346 -0.00082 0.01967
O3 0.00023 0.00078 0.00095
O4 -0.00032 0.00094 0.00049
O5 0.00204 -0.00283 0.00425
O6 -0.00257 -0.00645 -0.00505
O7 -0.04486 0.07514 -0.00005
O8 0.00051 -0.00255 -0.00209
O9 -0.00009 -0.00090 0.00372
O10 0.00115 0.00494 -0.01164
O11 -0.00015 0.00950 -0.00483
O12 -0.03600 -0.00867 -0.00102
O13 0.00290 -0.00215 -0.00262
O14 0.00230 -0.00071 -0.00117
O15 -0.00112 0.00081 0.00733
O16 0.19967 -0.20386 -0.02269
O17 0.01388 0.01641 0.00321
O18 -0.00414 0.00071 0.00485
O19 0.00038 -0.00111 0.00005
O20 -0.00103 -0.00054 -0.00002
Al1 -0.00220 -0.00360 0.00245
Al2 -0.01498 0.02568 0.00264
Al3 -0.03450 0.03580 -0.02484
Al4 0.00416 0.00151 0.00594
Al5 0.00148 -0.00077 0.00023
Al6 0.01093 -0.00218 -0.00550
Ca1 0.00118 0.00411 -0.00035
Ca2 -0.00102 -0.00181 0.00039
Mn1 -0.00397 -0.00373 -0.00211
Mn2 -0.07058 0.04085 0.03235
Fe1 -0.01063 0.01532 0.00337
Fe2 0.00034 0.00307 -0.00298
Fe3 -0.00130 0.00082 -0.00128
Fe4 0.00093 -0.00365 -0.00078
Fe5 -0.00117 0.00398 -0.00257
Hg1 0.00057 0.00202 -0.00130

O16 moved by 0.00737 -0.01306 -0.00002
O1 -0.00252 -0.00217 -0.00028
O2 0.01280 -0.00051 -0.02682
O3 0.00019 0.00031 0.00068
O4 0.00031 -0.00116 0.00010
O5 -0.00260 0.00260 -0.00053
O6 0.00154 0.00341 0.00282
O7 0.04435 -0.07382 -0.00155
O8 0.00018 -0.00240 -0.00270
O9 0.00065 0.00015 0.00267
O10 -0.00074 -0.00408 0.01575
O11 0.00130 -0.00555 0.00788
O12 0.03496 0.01134 0.00038
O13 0.00339 -0.00165 -0.00109
O14 0.00221 -0.00053 -0.00077
O15 0.00207 -0.00122 -0.00652
O16 -0.20220 0.20500 0.02434
O17 -0.01317 -0.01932 0.00065
O18 -0.00390 0.00091 0.00487
O19 -0.00030 0.00047 -0.00046
O20 0.00257 -0.00013 0.00453
Al1 -0.00216 -0.00361 0.00185
Al2 0.01335 -0.02581 -0.00198
Al3 0.03000 -0.03774 0.01295
Al4 -0.00327 0.00062 -0.00207
Al5 0.00154 -0.00085 0.00027
Al6 -0.00632 0.00103 0.00644
Ca1 0.00117 0.00445 0.00078
Ca2 0.00003 -0.00105 -0.00186
Mn1 0.00291 0.00485 -0.00197
Mn2 0.07657 -0.04371 -0.03575
Fe1 0.00885 -0.01107 0.00186
Fe2 -0.00260 -0.00055 -0.00108
Fe3 -0.00118 0.00047 -0.00055
Fe4 -0.00297 0.00425 -0.00242
Fe5 0.00209 -0.00387 -0.00162
Hg1 0.00091 0.00096 0.00114

O16 moved by -0.00007 -0.00279 0.01474
O1 -0.00453 -0.00066 0.00018
O2 -0.02695 0.01534 0.02363
O3 0.00134 0.00125 0.00688
O4 -0.00041 -0.00010 0.00748
O5 0.01161 0.00528 0.01927
O6 0.01654 0.00681 0.01303
O7 0.00948 -0.00967 -0.02195
O8 0.00090 -0.00176 0.00573
O9 0.00068 -0.00040 0.01133
O10 0.00224 -0.01447 0.02539
O11 0.00103 -0.00676 0.00762
O12 -0.00250 0.00392 -0.02285
O13 0.00319 -0.00292 0.00510
O14 0.00193 -0.00037 0.00572
O15 -0.00230 0.00137 0.00545
O16 0.00487 0.01842 -0.20084
O17 -0.00323 -0.01078 -0.01719
O18 -0.00364 0.00008 0.01118
O19 -0.00020 -0.00159 0.00589
O20 0.00294 -0.00087 0.00004
Al1 -0.00232 -0.00280 -0.00630
Al2 0.00255 0.00111 0.04734
Al3 0.01314 -0.01544 0.04896
Al4 -0.00298 0.00369 -0.00450
Al5 0.00145 -0.00096 -0.00895
Al6 -0.00052 -0.00360 0.02486
Ca1 0.00111 0.00460 -0.00982
Ca2 0.00033 -0.00268 -0.00998
Mn1 0.00304 0.00028 0.00650
Mn2 -0.01557 0.01243 0.01944
Fe1 -0.00621 -0.00556 0.04589
Fe2 -0.00343 0.00463 -0.00794
Fe3 -0.00100 0.00068 -0.01028
Fe4 -0.00597 0.00121 -0.00814
Fe5 0.00281 -0.00221 -0.01368
Hg1 0.00059 0.00246 -0.00453

O16 moved by 0.00007 0.00279 -0.01474
O1 0.00339 0.00243 0.00041
O2 0.02562 -0.01605 -0.03044
O3 -0.00090 -0.00016 -0.00523
O4 0.00037 -0.00010 -0.00691
O5 -0.01253 -0.00574 -0.01608
O6 -0.01702 -0.00963 -0.01489
O7 -0.00865 0.00891 0.02030
O8 -0.00021 -0.00319 -0.01051
O9 -0.00012 -0.00035 -0.00492
O10 -0.00189 0.01582 -0.02182
O11 0.00022 0.01051 -0.00462
O12 0.00169 -0.00104 0.02213
O13 0.00310 -0.00090 -0.00879
O14 0.00257 -0.00087 -0.00765
O15 0.00329 -0.00186 -0.00455
O16 0.00097 -0.01672 0.19870
O17 0.00396 0.00782 0.02086
O18 -0.00440 0.00154 -0.00145
O19 0.00028 0.00094 -0.00628
O20 -0.00142 0.00024 0.00457
Al1 -0.00204 -0.00441 0.01059
Al2 -0.00452 -0.00251 -0.04785
Al3 -0.01830 0.01399 -0.06056
Al4 0.00384 -0.00148 0.00848
Al5 0.00156 -0.00065 0.00945
Al6 0.00502 0.00224 -0.02340
Ca1 0.00124 0.00396 0.01023
Ca2 -0.00131 -0.00022 0.00848
Mn1 -0.00420 0.00080 -0.01078
Mn2 0.01549 -0.01227 -0.01993
Fe1 0.00220 0.00827 -0.03866
Fe2 0.00127 -0.00217 0.00385
Fe3 -0.00148 0.00062 0.00843
Fe4 0.00402 -0.00066 0.00490
Fe5 -0.00198 0.00237 0.00955
Hg1 0.00089 0.00052 0.00434

O17 moved by 0.01500 -0.00002 -0.00003
O1 0.01379 -0.01052 -0.02585
O2 0.00382 -0.00059 -0.00362
O3 0.00030 0.00073 0.00091
O4 0.00006 -0.00034 0.00025
O5 -0.00054 -0.00015 0.00169
O6 -0.00979 -0.00133 -0.00124
O7 0.05213 -0.00023 -0.00103
O8 0.00035 -0.00246 -0.00241
O9 0.00063 -0.00037 0.00324
O10 0.00213 0.00167 0.00531
O11 0.01533 0.01358 0.02782
O12 0.00955 -0.02029 -0.00103
O13 0.00594 -0.00187 -0.00180
O14 0.00220 -0.00060 -0.00068
O15 0.00030 -0.00020 0.00040
O16 0.00997 0.02326 -0.00048
O17 -0.17308 0.00277 -0.00271
O18 -0.00402 0.00077 0.00469
O19 -0.00022 -0.00033 -0.00020
O20 0.00263 -0.00148 -0.00105
Al1 -0.00243 -0.00364 0.00206
Al2 0.03007 0.00036 -0.01047
Al3 -0.00434 -0.00178 -0.00412
Al4 -0.01253 0.00105 0.00197
Al5 0.00144 -0.00080 0.00023
Al6 0.03945 -0.00617 0.01422
Ca1 0.00112 0.00427 0.00020
Ca2 0.00203 -0.00141 -0.00072
Mn1 0.00448 0.00043 -0.00106
Mn2 -0.00370 0.00001 -0.00042
Fe1 0.01550 0.00186 0.00266
Fe2 -0.00084 0.00219 -0.00146
Fe3 -0.00107 0.00063 -0.00097
Fe4 -0.00239 0.00031 -0.00161
Fe5 0.00071 -0.00085 -0.00266
Hg1 0.00106 0.00153 -0.00010

O17 moved by -0.01500 0.00002 0.00003
O1 -0.01486 0.01245 0.02691
O2 -0.00458 -0.00074 -0.00365
O3 0.00013 0.00035 0.00074
O4 -0.00008 0.00012 0.00033
O5 -0.00013 -0.00022 0.00184
O6 0.00895 -0.00132 -0.00115
O7 -0.05156 -0.00031 -0.00072
O8 0.00034 -0.00249 -0.00237
O9 -0.00008 -0.00037 0.00317
O10 -0.00170 -0.00074 -0.00125
O11 -0.01414 -0.00940 -0.02456
O12 -0.01056 0.02297 0.00043
O13 0.00034 -0.00192 -0.00191
O14 0.00231 -0.00064 -0.00125
O15 0.00063 -0.00023 0.00042
O16 -0.01063 -0.01939 -0.00143
O17 0.17380 0.00026 -0.00038
O18 -0.00401 0.00086 0.00504
O19 0.00030 -0.00032 -0.00020
O20 -0.00114 0.00083 0.00550
Al1 -0.00193 -0.00357 0.00223
Al2 -0.03626 -0.00582 0.01154
Al3 0.00323 -0.00151 -0.00412
Al4 0.01347 0.00108 0.00197
Al5 0.00159 -0.00082 0.00026
Al6 -0.03071 0.00225 -0.01033
Ca1 0.00123 0.00429 0.00021
Ca2 -0.00302 -0.00146 -0.00075
Mn1 -0.00558 0.00054 -0.00199
Mn2 0.00398 -0.00021 -0.00037
Fe1 -0.01747 0.00182 0.00239
Fe2 -0.00138 0.00031 -0.00259
Fe3 -0.00140 0.00066 -0.00088
Fe4 0.00037 0.00027 -0.00158
Fe5 0.00018 0.00097 -0.00149
Hg1 0.00042 0.00144 -0.00008

O17 moved by -0.00737 0.01306 0.00002
O1 -0.01692 0.00524 0.02499
O2 -0.00244 0.00793 -0.00230
O3 0.00034 0.00037 0.00117
O4 -0.00023 -0.00013 0.00067
O5 -0.00020 0.00181 -0.00029
O6 0.00407 0.02898 -0.03971
O7 -0.02507 -0.00193 -0.00203
O8 0.00048 -0.00250 -0.00212
O9 0.00010 -0.00011 0.00368
O10 0.00062 0.00045 0.00228
O11 0.00263 -0.00501 -0.00019
O12 -0.02623 0.04241 -0.00248
O13 0.00183 0.00174 -0.00500
O14 0.00220 -0.00055 -0.00093
O15 0.00054 -0.00034 0.00025
O16 0.01531 0.02116 -0.00379
O17 0.08406 -0.17294 0.00277
O18 -0.00412 0.00085 0.00512
O19 0.00017 -0.00022 0.00007
O20 -0.00147 0.00083 0.00560
Al1 -0.00212 -0.00384 0.00200
Al2 -0.02183 0.01887 0.00317
Al3 0.00116 -0.00303 -0.00422
Al4 0.00674 -0.01295 0.00331
Al5 0.00154 -0.00087 -0.00023
Al6 -0.00937 0.02267 -0.00623
Ca1 0.00117 0.00422 -0.00047
Ca2 -0.00163 0.00184 0.00130
Mn1 -0.00304 0.00287 -0.00876
Mn2 0.00215 -0.00510 -0.00131
Fe1 -0.00855 0.04381 0.03299
Fe2 -0.00077 0.00008 -0.00248
Fe3 -0.00131 0.00080 -0.00139
Fe4 -0.00031 0.00120 -0.00247
Fe5 -0.00014 -0.00020 -0.00198
Hg1 0.00067 0.00161 -0.00105

O17 moved by 0.00737 -0.01306 -0.00002
O1 0.01569 -0.00363 -0.02401
O2 0.00170 -0.00895 -0.00496
O3 0.00009 0.00071 0.00049
O4 0.00021 -0.00009 -0.00007
O5 -0.00045 -0.00218 0.00374
O6 -0.00512 -0.03207 0.03825
O7 0.02580 0.00152 0.00031
O8 0.00021 -0.00246 -0.00263
O9 0.00046 -0.00063 0.00276
O10 -0.00018 0.00053 0.00191
O11 -0.00154 0.00886 0.00282
O12 0.02537 -0.03973 0.00172
O13 0.00444 -0.00557 0.00133
O14 0.00231 -0.00069 -0.00098
O15 0.00037 -0.00011 0.00058
O16 -0.01580 -0.01688 0.00179
O17 -0.08830 0.16849 -0.00613
O18 -0.00392 0.00077 0.00463
O19 -0.00009 -0.00043 -0.00045
O20 0.00298 -0.00142 -0.00113
Al1 -0.00224 -0.00337 0.00227
Al2 0.01977 -0.02189 -0.00479
Al3 -0.00242 -0.00058 -0.00403
Al4 -0.00576 0.01514 0.00063
Al5 0.00149 -0.00075 0.00069
Al6 0.01831 -0.02619 0.01019
Ca1 0.00118 0.00434 0.00085
Ca2 0.00061 -0.00473 -0.00281
Mn1 0.00206 -0.00182 0.00556
Mn2 -0.00173 0.00522 0.00051
Fe1 0.00700 -0.03542 -0.02492
Fe2 -0.00143 0.00241 -0.00158
Fe3 -0.00117 0.00049 -0.00049
Fe4 -0.00172 -0.00059 -0.00076
Fe5 0.00102 0.00029 -0.00220
Hg1 0.00082 0.00137 0.00085

O17 moved by -0.00007 -0.00279 0.01474
O1 -0.02161 0.01505 0.01963
O2 -0.00041 -0.00119 -0.00659
O3 0.00097 0.00097 0.00710
O4 -0.00061 0.00030 0.00658
O5 -0.00039 -0.00874 0.00765
O6 -0.00045 -0.05178 0.03778
O7 0.00002 0.00203 -0.01691
O8 0.00065 -0.00166 0.00647
O9 0.00017 -0.00031 0.01200
O10 0.00694 0.00476 0.00749
O11 0.02158 0.01597 0.01989
O12 0.00050 -0.00152 -0.01832
O13 0.00288 -0.00276 0.01133
O14 0.00158 -0.00030 0.00660
O15 0.00037 -0.00036 -0.00078
O16 -0.00158 -0.00105 -0.01877
O17 -0.00069 0.04071 -0.30347
O18 -0.00308 0.00001 0.01205
O19 0.00006 -0.00138 0.00619
O20 -0.00621 0.00415 0.00766
Al1 -0.00201 -0.00205 -0.00845
Al2 -0.00777 -0.01390 0.05237
Al3 -0.00042 -0.00274 0.01184
Al4 0.00076 0.00534 0.00084
Al5 0.00093 -0.00071 -0.01008
Al6 0.01007 -0.01370 0.05444
Ca1 0.00125 0.00485 -0.00994
Ca2 -0.00088 -0.00338 -0.01298
Mn1 -0.00006 -0.00482 0.10249
Mn2 0.00009 0.00244 0.01033
Fe1 -0.00080 0.01213 0.04618
Fe2 -0.00477 -0.00076 -0.00916
Fe3 -0.00105 0.00030 -0.01073
Fe4 -0.00089 0.00435 -0.00885
Fe5 0.00410 -0.00180 -0.00958
Hg1 0.00079 0.00154 -0.00240

O17 moved by 0.00007 0.00279 -0.01474
O1 0.02009 -0.01302 -0.01879
O2 -0.00034 0.00007 -0.00078
O3 -0.00055 0.00010 -0.00550
O4 0.00059 -0.00052 -0.00603
O5 -0.00028 0.00852 -0.00422
O6 -0.00038 0.04748 -0.03894
O7 0.00058 -0.00245 0.01537
O8 0.00004 -0.00329 -0.01130
O9 0.00039 -0.00043 -0.00565
O10 -0.00660 -0.00385 -0.00334
O11 -0.01997 -0.01172 -0.01689
O12 -0.00169 0.00459 0.01782
O13 0.00340 -0.00106 -0.01502
O14 0.00293 -0.00095 -0.00857
O15 0.00055 -0.00009 0.00172
O16 0.00109 0.00530 0.01694
O17 0.00163 -0.04108 0.31365
O18 -0.00495 0.00161 -0.00237
O19 0.00002 0.00074 -0.00663
O20 0.00781 -0.00482 -0.00313
Al1 -0.00235 -0.00517 0.01279
Al2 0.00316 0.00954 -0.05282
Al3 -0.00069 -0.00082 -0.02059
Al4 0.00019 -0.00308 0.00321
Al5 0.00210 -0.00091 0.01063
Al6 -0.00306 0.01099 -0.05220
Ca1 0.00109 0.00371 0.01041
Ca2 -0.00012 0.00047 0.01154
Mn1 -0.00113 0.00611 -0.11641
Mn2 0.00019 -0.00243 -0.01139
Fe1 -0.00117 -0.00739 -0.04094
Fe2 0.00262 0.00327 0.00512
Fe3 -0.00143 0.00098 0.00895
Fe4 -0.00113 -0.00380 0.00563
Fe5 -0.00328 0.00193 0.00543
Hg1 0.00069 0.00143 0.00225

O18 moved by 0.01500 -0.00002 -0.00003
O1 -0.00127 0.00178 0.00179
O2 -0.00076 -0.00116 -0.00571
O3 0.00147 0.00063 -0.00120
O4 -0.00055 -0.00042 -0.00310
O5 -0.00042 -0.00069 0.00226
O6 -0.00079 -0.00332 0.00048
O7 0.00031 -0.00004 -0.00040
O8 0.01218 -0.02361 -0.00853
O9 0.00325 0.00002 0.01470
O10 0.00090 0.00073 0.00271
O11 0.00144 0.00297 0.00273
O12 -0.00068 0.00134 0.00006
O13 0.00932 -0.01381 0.00966
O14 0.07348 0.00190 -0.00566
O15 0.00079 0.00005 0.00059
O16 -0.00021 0.00194 -0.00059
O17 0.00040 -0.00150 0.00282
O18 -0.32054 0.06230 -0.09423
O19 0.00154 -0.00041 -0.00693
O20 0.00016 -0.00021 0.00271
Al1 0.10523 -0.06209 0.02426
Al2 -0.00177 -0.00206 -0.00158
Al3 -0.00051 -0.00178 -0.00505
Al4 0.00044 -0.00020 -0.00456
Al5 0.00221 0.00220 0.00498
Al6 0.00304 -0.00116 -0.00017
Ca1 0.01459 0.00786 -0.00205
Ca2 -0.00078 0.00285 0.00661
Mn1 -0.00056 0.00060 -0.00233
Mn2 0.00014 0.00002 -0.00101
Fe1 -0.00090 0.00335 0.00164
Fe2 0.00304 0.00256 -0.00199
Fe3 0.09835 0.01427 0.07268
Fe4 -0.00115 -0.00354 -0.00244
Fe5 -0.00430 0.00147 -0.00248
Hg1 0.00296 0.00718 -0.00070

O18 moved by -0.01500 0.00002 0.00003
O1 0.00015 0.00003 -0.00111
O2 0.00001 0.00001 -0.00155
O3 -0.00102 0.00044 0.00283
O4 0.00054 0.00021 0.00368
O5 -0.00024 0.00037 0.00124
O6 -0.00005 0.00025 -0.00249
O7 0.00029 -0.00037 -0.00125
O8 -0.01136 0.01873 0.00368
O9 -0.00274 -0.00075 -0.00816
O10 -0.00051 0.00020 0.00144
O11 -0.00022 0.00108 0.00011
O12 -0.00041 0.00153 -0.00065
O13 -0.00288 0.01003 -0.01328
O14 -0.06962 -0.00327 0.00354
O15 0.00014 -0.00049 0.00030
O16 -0.00038 0.00211 -0.00132
O17 0.00041 -0.00126 0.00098
O18 0.31483 -0.06854 0.10060
O19 -0.00139 -0.00023 0.00649
O20 0.00137 -0.00042 0.00184
Al1 -0.11949 0.06253 -0.02292
Al2 -0.00031 -0.00096 -0.00014
Al3 -0.00059 -0.00173 -0.00340
Al4 0.00049 0.00241 0.00846
Al5 0.00078 -0.00377 -0.00442
Al6 0.00148 -0.00022 0.00122
Ca1 -0.01258 0.00009 0.00297
Ca2 0.00004 -0.00577 -0.00819
Mn1 -0.00055 0.00050 -0.00182
Mn2 0.00015 0.00000 0.00011
Fe1 -0.00106 0.00089 0.00373
Fe2 -0.00518 -0.00006 -0.00206
Fe3 -0.09280 -0.01214 -0.06855
Fe4 -0.00087 0.00408 -0.00080
Fe5 0.00512 -0.00133 -0.00171
Hg1 -0.00148 -0.00417 0.00054

O18 moved by -0.00737 0.01306 0.00002
O1 0.00064 0.00037 -0.00049
O2 -0.00103 -0.00115 -0.00441
O3 0.00233 0.00184 -0.00080
O4 -0.00150 0.00135 0.00098
O5 -0.00030 -0.00011 0.00104
O6 0.00017 0.00070 -0.00279
O7 0.00033 -0.00011 -0.00154
O8 -0.02395 0.02854 0.00550
O9 -0.00101 -0.00249 -0.00093
O10 -0.00018 0.00051 0.00123
O11 -0.00064 0.00102 0.00046
O12 -0.00063 0.00141 -0.00125
O13 -0.00566 0.01104 -0.01888
O14 -0.03202 -0.00872 0.00290
O15 0.00028 -0.00061 -0.00005
O16 -0.00020 0.00205 -0.00180
O17 0.00037 -0.00130 0.00072
O18 0.21519 -0.14930 0.08958
O19 -0.00103 -0.00196 0.00341
O20 0.00107 -0.00020 0.00149
Al1 -0.11778 0.09149 -0.02600
Al2 -0.00069 -0.00165 0.00026
Al3 -0.00058 -0.00183 -0.00273
Al4 -0.00014 0.00333 0.00946
Al5 0.00164 -0.00444 -0.00859
Al6 0.00193 -0.00084 0.00155
Ca1 0.00570 0.02074 -0.00738
Ca2 0.00166 -0.00553 -0.01008
Mn1 -0.00056 0.00051 -0.00118
Mn2 0.00016 0.00007 0.00040
Fe1 -0.00095 0.00208 0.00363
Fe2 -0.00274 0.00139 -0.00115
Fe3 -0.04397 0.00570 -0.03167
Fe4 -0.00083 0.00120 0.00002
Fe5 0.00243 0.00033 -0.00102
Hg1 0.00254 0.00459 0.00005

O18 moved by 0.00737 -0.01306 -0.00002
O1 -0.00175 0.00142 0.00112
O2 0.00028 0.00001 -0.00287
O3 -0.00187 -0.00075 0.00249
O4 0.00143 -0.00155 -0.00035
O5 -0.00037 -0.00020 0.00244
O6 -0.00101 -0.00373 0.00072
O7 0.00027 -0.00030 -0.00015
O8 0.02424 -0.03332 -0.01000
O9 0.00152 0.00177 0.00724
O10 0.00056 0.00042 0.00289
O11 0.00185 0.00302 0.00234
O12 -0.00046 0.00146 0.00061
O13 0.01178 -0.01478 0.01491
O14 0.03661 0.00745 -0.00484
O15 0.00064 0.00017 0.00091
O16 -0.00039 0.00201 -0.00015
O17 0.00044 -0.00146 0.00303
O18 -0.21087 0.14334 -0.07697
O19 0.00114 0.00126 -0.00379
O20 0.00047 -0.00043 0.00302
Al1 0.10124 -0.09171 0.02697
Al2 -0.00138 -0.00137 -0.00192
Al3 -0.00053 -0.00168 -0.00566
Al4 0.00107 -0.00107 -0.00544
Al5 0.00138 0.00282 0.00889
Al6 0.00258 -0.00054 -0.00045
Ca1 -0.00367 -0.01228 0.00801
Ca2 -0.00253 0.00247 0.00849
Mn1 -0.00055 0.00059 -0.00293
Mn2 0.00012 -0.00005 -0.00126
Fe1 -0.00101 0.00215 0.00179
Fe2 0.00053 0.00108 -0.00288
Fe3 0.04202 -0.00377 0.03030
Fe4 -0.00119 -0.00059 -0.00322
Fe5 -0.00154 -0.00024 -0.00312
Hg1 -0.00107 -0.00164 -0.00021

O18 moved by -0.00007 -0.00279 0.01474
O1 -0.00195 0.00076 0.00840
O2 -0.00008 0.00052 0.00075
O3 -0.00124 0.00084 0.00415
O4 0.00032 -0.00130 0.00286
O5 -0.00059 -0.00068 0.00725
O6 -0.00067 -0.00256 0.00693
O7 0.00036 -0.00050 0.00520
O8 -0.00019 -0.00569 -0.01628
O9 0.00486 0.00129 0.01448
O10 0.00039 0.00091 0.00797
O11 0.00188 0.00239 0.00744
O12 -0.00021 0.00122 0.00620
O13 0.01809 -0.01672 0.00920
O14 0.01047 -0.00007 -0.02405
O15 0.00086 -0.00062 0.00535
O16 -0.00067 0.00181 0.00544
O17 0.00026 -0.00121 0.00927
O18 -0.11110 0.06510 -0.11627
O19 -0.00449 0.00014 0.00818
O20 0.00048 -0.00016 0.00751
Al1 0.02642 -0.03020 0.05715
Al2 -0.00277 -0.00219 -0.00950
Al3 -0.00040 -0.00149 -0.01523
Al4 -0.00071 -0.00091 -0.01068
Al5 0.00399 -0.00374 0.00164
Al6 0.00398 -0.00058 -0.00748
Ca1 -0.01014 -0.01511 0.02764
Ca2 0.00917 -0.00473 -0.00450
Mn1 -0.00069 0.00065 -0.00888
Mn2 0.00006 -0.00030 -0.00716
Fe1 -0.00025 0.00376 -0.00678
Fe2 -0.00162 0.00228 -0.01035
Fe3 0.05629 0.00514 0.05396
Fe4 -0.00069 -0.00084 -0.00795
Fe5 0.00063 0.00174 -0.00916
Hg1 0.00001 0.00104 -0.00276

O18 moved by 0.00007 0.00279 -0.01474
O1 0.00084 0.00106 -0.00779
O2 -0.00068 -0.00168 -0.00800
O3 0.00165 0.00023 -0.00252
O4 -0.00033 0.00105 -0.00230
O5 -0.00008 0.00036 -0.00376
O6 -0.00016 -0.00049 -0.00896
O7 0.00023 0.00008 -0.00686
O8 0.00104 0.00057 0.01133
O9 -0.00424 -0.00200 -0.00801
O10 -0.00001 0.00003 -0.00382
O11 -0.00066 0.00166 -0.00461
O12 -0.00088 0.00165 -0.00682
O13 -0.01206 0.01318 -0.01296
O14 -0.00579 -0.00114 0.02222
O15 0.00007 0.00017 -0.00448
O16 0.00009 0.00224 -0.00737
O17 0.00056 -0.00155 -0.00551
O18 0.10185 -0.06314 0.12444
O19 0.00448 -0.00075 -0.00848
O20 0.00106 -0.00048 -0.00298
Al1 -0.03163 0.02340 -0.05244
Al2 0.00070 -0.00081 0.00782
Al3 -0.00071 -0.00202 0.00681
Al4 0.00167 0.00312 0.01465
Al5 -0.00093 0.00210 -0.00097
Al6 0.00053 -0.00080 0.00855
Ca1 0.01157 0.02240 -0.02655
Ca2 -0.01009 0.00179 0.00272
Mn1 -0.00042 0.00045 0.00475
Mn2 0.00023 0.00032 0.00629
Fe1 -0.00173 0.00045 0.01218
Fe2 -0.00057 0.00022 0.00626
Fe3 -0.05596 -0.00345 -0.05521
Fe4 -0.00132 0.00141 0.00474
Fe5 0.00024 -0.00160 0.00499
Hg1 0.00148 0.00195 0.00259

O19 moved by 0.01500 -0.00002 -0.00003
O1 -0.00056 0.00093 0.00036
O2 -0.00041 -0.00056 -0.00372
O3 0.00960 0.02724 0.00295
O4 0.00872 -0.02701 -0.00180
O5 0.01435 -0.00037 0.00150
O6 -0.00041 -0.00154 -0.00096
O7 0.00133 -0.00017 -0.00081
O8 -0.00395 -0.00643 0.00131
O9 0.05232 -0.00050 0.00264
O10 0.00720 -0.00454 -0.00780
O11 0.00065 0.00201 0.00146
O12 -0.00043 0.00089 -0.00011
O13 0.00272 -0.00166 -0.00144
O14 0.00253 -0.00044 0.00180
O15 -0.00829 0.00057 -0.00061
O16 -0.00014 0.00250 -0.00112
O17 0.00014 -0.00138 0.00190
O18 -0.00259 0.00039 0.00020
O19 -0.14992 0.00812 -0.00818
O20 0.00797 0.00512 0.01306
Al1 0.00115 -0.00474 0.00143
Al2 -0.00110 -0.00144 -0.00071
Al3 -0.00467 -0.00170 -0.00437
Al4 0.00060 0.00109 0.00189
Al5 0.02461 -0.00376 0.00210
Al6 0.00228 -0.00077 0.00035
Ca1 0.00705 0.00573 0.00160
Ca2 -0.00115 -0.00124 -0.00095
Mn1 0.00332 0.00062 -0.00216
Mn2 -0.00011 0.00002 -0.00042
Fe1 -0.00114 0.00216 0.00269
Fe2 0.02431 -0.00664 0.01338
Fe3 -0.00884 0.00076 -0.00155
Fe4 -0.00920 0.00032 -0.00202
Fe5 0.02132 0.00505 -0.01174
Hg1 0.00078 0.00139 -0.00021

O19 moved by -0.01500 0.00002 0.00003
O1 -0.00056 0.00087 0.00031
O2 -0.00035 -0.00059 -0.00354
O3 -0.00924 -0.02628 -0.00139
O4 -0.00868 0.02665 0.00231
O5 -0.01503 0.00001 0.00205
O6 -0.00042 -0.00151 -0.00104
O7 -0.00074 -0.00025 -0.00084
O8 0.00475 0.00130 -0.00594
O9 -0.05176 -0.00017 0.00370
O10 -0.00681 0.00558 0.01207
O11 0.00058 0.00204 0.00140
O12 -0.00066 0.00198 -0.00049
O13 0.00356 -0.00215 -0.00219
O14 0.00203 -0.00080 -0.00374
O15 0.00923 -0.00096 0.00140
O16 -0.00045 0.00155 -0.00079
O17 0.00067 -0.00139 0.00189
O18 -0.00552 0.00123 0.00951
O19 0.14997 -0.00370 0.00214
O20 -0.00646 -0.00565 -0.00842
Al1 -0.00550 -0.00251 0.00272
Al2 -0.00099 -0.00158 -0.00100
Al3 0.00356 -0.00181 -0.00408
Al4 0.00035 0.00113 0.00204
Al5 -0.02153 0.00107 -0.00122
Al6 0.00225 -0.00061 0.00069
Ca1 -0.00470 0.00270 -0.00123
Ca2 0.00016 -0.00165 -0.00059
Mn1 -0.00443 0.00052 -0.00195
Mn2 0.00039 0.00001 -0.00047
Fe1 -0.00082 0.00209 0.00268
Fe2 -0.02401 0.00735 -0.01484
Fe3 0.00637 0.00057 -0.00007
Fe4 0.00719 0.00009 -0.00119
Fe5 -0.02305 -0.00670 0.01003
Hg1 0.00071 0.00159 0.00003

O19 moved by -0.00737 0.01306 0.00002
O1 -0.00032 0.00082 -0.00082
O2 -0.00033 -0.00069 -0.00496
O3 0.01792 0.02178 0.00334
O4 -0.02598 0.04840 0.00495
O5 -0.00757 0.00252 -0.00191
O6 -0.00043 -0.00134 -0.00230
O7 -0.00018 0.00050 -0.00139
O8 -0.00197 0.00999 -0.01781
O9 -0.02548 -0.00601 0.00909
O10 -0.00611 0.00062 0.01102
O11 0.00035 0.00197 0.00029
O12 -0.00082 0.00103 -0.00160
O13 0.00351 -0.00255 -0.00478
O14 0.00257 -0.00204 -0.00210
O15 0.00453 0.01194 -0.01443
O16 -0.00014 0.00114 -0.00213
O17 0.00053 -0.00128 0.00096
O18 -0.00483 -0.00062 0.00724
O19 0.07671 -0.26491 0.09375
O20 0.00047 -0.00549 0.00151
Al1 -0.00458 0.00219 0.00808
Al2 -0.00087 -0.00134 0.00043
Al3 0.00133 0.00175 -0.00391
Al4 0.00044 0.00140 0.00402
Al5 -0.01122 0.14345 -0.04045
Al6 0.00212 -0.00047 0.00196
Ca1 0.00076 0.00206 -0.00669
Ca2 -0.00028 -0.00217 0.00133
Mn1 -0.00238 -0.00265 -0.00476
Mn2 0.00030 0.00022 0.00231
Fe1 -0.00092 0.00180 0.00457
Fe2 -0.02206 0.02336 -0.02481
Fe3 0.00258 0.00115 -0.00141
Fe4 0.00264 -0.00446 -0.00762
Fe5 -0.00099 0.01625 -0.01207
Hg1 0.00072 0.00170 0.00107

O19 moved by 0.00737 -0.01306 -0.00002
O1 -0.00080 0.00098 0.00146
O2 -0.00042 -0.00046 -0.00237
O3 -0.01747 -0.02068 -0.00168
O4 0.02592 -0.04859 -0.00426
O5 0.00710 -0.00286 0.00538
O6 -0.00040 -0.00170 0.00026
O7 0.00078 -0.00091 -0.00030
O8 0.00274 -0.01487 0.01281
O9 0.02614 0.00525 -0.00266
O10 0.00649 0.00020 -0.00686
O11 0.00087 0.00207 0.00253
O12 -0.00026 0.00184 0.00096
O13 0.00277 -0.00128 0.00109
O14 0.00195 0.00080 0.00021
O15 -0.00379 -0.01237 0.01557
O16 -0.00045 0.00291 0.00019
O17 0.00028 -0.00149 0.00280
O18 -0.00322 0.00227 0.00250
O19 -0.08075 0.25286 -0.09201
O20 0.00099 0.00487 0.00295
Al1 0.00022 -0.00934 -0.00381
Al2 -0.00122 -0.00167 -0.00210
Al3 -0.00243 -0.00526 -0.00446
Al4 0.00050 0.00083 -0.00004
Al5 0.01505 -0.13214 0.03674
Al6 0.00241 -0.00092 -0.00086
Ca1 0.00172 0.00605 0.00688
Ca2 -0.00072 -0.00074 -0.00283
Mn1 0.00126 0.00377 0.00061
Mn2 -0.00002 -0.00020 -0.00318
Fe1 -0.00105 0.00245 0.00086
Fe2 0.02259 -0.02223 0.02320
Fe3 -0.00506 0.00015 -0.00043
Fe4 -0.00447 0.00514 0.00427
Fe5 0.00205 -0.01599 0.00780
Hg1 0.00076 0.00127 -0.00124

O19 moved by -0.00007 -0.00279 0.01474
O1 -0.00146 0.00124 0.00637
O2 -0.00045 -0.00055 0.00486
O3 -0.00709 -0.01116 -0.01859
O4 0.00641 -0.01105 -0.01845
O5 0.00016 -0.00167 0.00647
O6 -0.00040 -0.00225 0.00498
O7 0.00034 -0.00106 0.00612
O8 0.00597 -0.02440 0.01163
O9 0.00022 0.00275 -0.01967
O10 -0.00743 0.00526 0.00941
O11 0.00157 0.00233 0.00739
O12 -0.00001 0.00154 0.00603
O13 0.00307 -0.00167 0.00561
O14 0.00588 0.00042 0.00476
O15 0.00017 -0.02390 0.01941
O16 -0.00082 0.00218 0.00538
O17 0.00042 -0.00112 0.00853
O18 -0.01053 0.00148 0.01317
O19 -0.00569 0.15645 -0.16952
O20 0.00887 0.00511 0.01034
Al1 -0.00228 -0.00438 -0.01286
Al2 -0.00143 -0.00119 -0.00887
Al3 -0.00074 -0.00104 -0.01495
Al4 0.00040 -0.00010 -0.00674
Al5 0.00259 -0.05821 0.05870
Al6 0.00262 -0.00036 -0.00750
Ca1 0.00025 -0.00584 0.00667
Ca2 -0.00041 -0.00141 -0.00950
Mn1 -0.00042 -0.00016 -0.00805
Mn2 0.00005 -0.00081 -0.00799
Fe1 -0.00101 0.00189 -0.00691
Fe2 0.02214 -0.01746 0.04729
Fe3 -0.00149 0.00230 0.00716
Fe4 -0.00044 0.00137 0.01868
Fe5 -0.01997 -0.01648 0.04403
Hg1 0.00097 0.00195 -0.00341

O19 moved by 0.00007 0.00279 -0.01474
O1 0.00035 0.00056 -0.00575
O2 -0.00030 -0.00060 -0.01218
O3 0.00746 0.01216 0.02025
O4 -0.00634 0.01068 0.01900
O5 -0.00082 0.00133 -0.00296
O6 -0.00044 -0.00079 -0.00702
O7 0.00026 0.00064 -0.00780
O8 -0.00540 0.01994 -0.01667
O9 0.00033 -0.00348 0.02606
O10 0.00769 -0.00423 -0.00519
O11 -0.00036 0.00171 -0.00458
O12 -0.00108 0.00133 -0.00667
O13 0.00321 -0.00215 -0.00931
O14 -0.00142 -0.00168 -0.00675
O15 0.00073 0.02281 -0.01802
O16 0.00024 0.00188 -0.00733
O17 0.00039 -0.00165 -0.00479
O18 0.00260 0.00010 -0.00356
O19 0.00559 -0.15697 0.16585
O20 -0.00720 -0.00564 -0.00572
Al1 -0.00207 -0.00285 0.01727
Al2 -0.00065 -0.00182 0.00721
Al3 -0.00037 -0.00245 0.00657
Al4 0.00054 0.00232 0.01072
Al5 0.00037 0.05974 -0.05820
Al6 0.00190 -0.00102 0.00859
Ca1 0.00214 0.01423 -0.00661
Ca2 -0.00059 -0.00149 0.00802
Mn1 -0.00069 0.00126 0.00396
Mn2 0.00023 0.00082 0.00711
Fe1 -0.00096 0.00235 0.01234
Fe2 -0.02171 0.01844 -0.04964
Fe3 -0.00098 -0.00102 -0.00914
Fe4 -0.00158 -0.00074 -0.02162
Fe5 0.01847 0.01524 -0.04674
Hg1 0.00052 0.00103 0.00324

O20 moved by 0.01500 -0.00002 -0.00003
O1 0.00058 0.00092 0.00002
O2 -0.00064 -0.00198 -0.00355
O3 -0.00382 -0.00054 0.00097
O4 0.00665 0.00599 -0.00047
O5 0.00904 -0.03489 0.00256
O6 -0.00032 -0.00078 -0.00167
O7 0.00321 0.00257 0.00969
O8 0.00045 -0.00346 -0.00252
O9 0.00241 -0.00648 -0.00833
O10 0.07787 -0.00204 0.00373
O11 -0.00038 0.00201 0.00120
O12 -0.00398 0.00221 -0.00219
O13 0.00315 -0.00186 -0.00230
O14 0.00273 -0.00068 -0.00131
O15 0.00987 0.02109 0.00219
O16 0.00045 0.00038 0.00096
O17 0.00229 -0.00286 -0.00552
O18 -0.00462 0.00082 0.00455
O19 0.00726 0.00340 0.00863
O20 -0.24125 0.03552 0.04214
Al1 -0.00218 -0.00374 0.00211
Al2 -0.00493 -0.00161 -0.00137
Al3 0.03331 -0.00499 0.00546
Al4 0.00041 0.00093 0.00200
Al5 -0.00017 0.00470 -0.00342
Al6 0.00600 -0.00032 0.00110
Ca1 0.00167 0.00311 0.00011
Ca2 -0.00047 -0.00137 -0.00021
Mn1 0.05512 -0.03421 -0.02970
Mn2 -0.00126 -0.00403 0.00059
Fe1 -0.00009 0.00501 0.00445
Fe2 0.01160 -0.00606 -0.00509
Fe3 -0.00143 0.00070 0.00110
Fe4 0.03652 0.01609 -0.02848
Fe5 -0.00574 0.00498 0.00242
Hg1 0.00074 0.00149 0.00008

O20 moved by -0.01500 0.00002 0.00003
O1 -0.00170 0.00088 0.00060
O2 -0.00013 0.00083 -0.00378
O3 0.00424 0.00158 0.00071
O4 -0.00665 -0.00611 0.00108
O5 -0.00992 0.03447 0.00101
O6 -0.00050 -0.00226 -0.00038
O7 -0.00271 -0.00298 -0.01137
O8 0.00023 -0.00149 -0.00227
O9 -0.00196 0.00567 0.01468
O10 -0.07565 0.00293 0.00043
O11 0.00160 0.00203 0.00161
O12 0.00291 0.00081 0.00135
O13 0.00312 -0.00196 -0.00139
O14 0.00178 -0.00056 -0.00064
O15 -0.00896 -0.02161 -0.00132
O16 -0.00106 0.00366 -0.00287
O17 -0.00146 0.00013 0.00933
O18 -0.00341 0.00081 0.00516
O19 -0.00716 -0.00414 -0.00918
O20 0.24110 -0.03980 -0.04018
Al1 -0.00218 -0.00348 0.00220
Al2 0.00287 -0.00143 -0.00030
Al3 -0.03188 -0.00016 -0.01120
Al4 0.00052 0.00130 0.00200
Al5 0.00321 -0.00634 0.00400
Al6 -0.00149 -0.00104 0.00003
Ca1 0.00068 0.00545 0.00033
Ca2 -0.00052 -0.00153 -0.00127
Mn1 -0.06052 0.03837 0.02780
Mn2 0.00151 0.00410 -0.00152
Fe1 -0.00182 -0.00080 0.00098
Fe2 -0.01376 0.00895 0.00128
Fe3 -0.00106 0.00059 -0.00293
Fe4 -0.03671 -0.01365 0.02277
Fe5 0.00672 -0.00470 -0.00655
Hg1 0.00074 0.00149 -0.00025

O20 moved by -0.00737 0.01306 0.00002
O1 -0.00109 0.00170 0.00095
O2 -0.00097 -0.00095 -0.00358
O3 -0.00007 0.00777 -0.00801
O4 0.00182 0.00865 0.00091
O5 -0.03823 0.06253 -0.00029
O6 0.00000 -0.00255 -0.00087
O7 0.00251 -0.00281 0.00090
O8 -0.00051 -0.00289 -0.00218
O9 -0.00584 -0.00130 0.01471
O10 -0.03617 -0.00869 0.00153
O11 0.00083 0.00246 0.00196
O12 0.00073 0.00621 -0.01220
O13 0.00314 -0.00188 -0.00147
O14 0.00195 -0.00043 -0.00062
O15 0.01442 0.01952 -0.00149
O16 -0.00193 0.00193 -0.00257
O17 -0.00152 -0.00010 0.00963
O18 -0.00363 0.00098 0.00519
O19 0.00121 -0.00469 -0.00025
O20 0.15306 -0.18636 -0.03708
Al1 -0.00222 -0.00342 0.00189
Al2 0.00021 0.00034 -0.00239
Al3 -0.01756 0.02494 -0.01114
Al4 0.00036 0.00083 0.00201
Al5 0.00716 0.00059 0.00407
Al6 0.00077 0.00282 -0.00043
Ca1 -0.00009 0.00417 0.00061
Ca2 -0.00049 -0.00144 -0.00115
Mn1 -0.06265 0.03513 0.02781
Mn2 -0.00272 -0.00347 -0.00181
Fe1 0.00083 -0.00249 0.00270
Fe2 -0.00695 0.03677 0.02030
Fe3 -0.00129 0.00000 -0.00283
Fe4 -0.01352 0.00772 0.00157
Fe5 0.00773 -0.00302 -0.00620
Hg1 0.00074 0.00146 -0.00022

O20 moved by 0.00737 -0.01306 -0.00002
O1 -0.00004 0.00010 -0.00034
O2 0.00021 -0.00018 -0.00376
O3 0.00059 -0.00666 0.00951
O4 -0.00192 -0.00894 -0.00031
O5 0.03846 -0.06435 0.00380
O6 -0.00083 -0.00049 -0.00116
O7 -0.00202 0.00233 -0.00278
O8 0.00120 -0.00206 -0.00260
O9 0.00641 0.00069 -0.00837
O10 0.03657 0.00988 0.00269
O11 0.00040 0.00157 0.00085
O12 -0.00186 -0.00324 0.01158
O13 0.00314 -0.00194 -0.00222
O14 0.00256 -0.00081 -0.00132
O15 -0.01343 -0.01990 0.00236
O16 0.00134 0.00215 0.00066
O17 0.00232 -0.00268 -0.00582
O18 -0.00441 0.00065 0.00453
O19 -0.00109 0.00408 -0.00011
O20 -0.14918 0.18886 0.03887
Al1 -0.00214 -0.00379 0.00242
Al2 -0.00226 -0.00339 0.00074
Al3 0.01913 -0.02989 0.00541
Al4 0.00058 0.00140 0.00199
Al5 -0.00411 -0.00221 -0.00349
Al6 0.00371 -0.00421 0.00156
Ca1 0.00243 0.00439 -0.00017
Ca2 -0.00051 -0.00146 -0.00033
Mn1 0.05675 -0.03175 -0.02969
Mn2 0.00295 0.00350 0.00088
Fe1 -0.00276 0.00672 0.00271
Fe2 0.00408 -0.03677 -0.02676
Fe3 -0.00119 0.00129 0.00100
Fe4 0.01116 -0.00738 -0.00451
Fe5 -0.00696 0.00296 0.00208
Hg1 0.00075 0.00152 0.00005

O20 moved by -0.00007 -0.00279 0.01474
O1 -0.00076 0.00124 0.00705
O2 0.00058 -0.00099 0.00423
O3 0.00143 -0.01131 0.01118
O4 -0.00507 -0.00039 0.00372
O5 0.00554 -0.00855 -0.01910
O6 -0.00129 -0.00198 0.00380
O7 0.01318 0.00515 0.01626
O8 0.00062 -0.00161 0.00411
O9 -0.01190 0.00864 0.01920
O10 -0.00231 0.00314 -0.01970
O11 0.00150 0.00235 0.00658
O12 0.00116 -0.01660 0.02338
O13 0.00292 -0.00209 0.00441
O14 0.00173 -0.00031 0.00500
O15 -0.00075 -0.00841 -0.01471
O16 0.00216 0.00089 -0.00337
O17 -0.00262 0.00050 0.00678
O18 -0.00360 0.00016 0.00996
O19 0.00949 0.00528 0.00785
O20 0.03187 0.01631 -0.18327
Al1 -0.00193 -0.00279 -0.00504
Al2 -0.00337 0.00279 -0.00633
Al3 -0.00314 -0.00489 0.03555
Al4 0.00125 -0.00048 -0.00578
Al5 -0.00049 -0.00136 -0.00650
Al6 0.00427 -0.00209 -0.01012
Ca1 0.00178 0.00449 -0.00771
Ca2 -0.00089 -0.00159 -0.00845
Mn1 -0.01560 0.01002 0.01836
Mn2 0.00418 -0.00095 0.00748
Fe1 -0.00656 0.00213 -0.00443
Fe2 0.00467 0.02169 0.04430
Fe3 -0.00178 0.00104 -0.00920
Fe4 -0.02428 -0.02247 0.05269
Fe5 -0.00283 0.00117 0.01497
Hg1 0.00087 0.00187 -0.00321

O20 moved by 0.00007 0.00279 -0.01474
O1 -0.00035 0.00055 -0.00640
O2 -0.00132 -0.00016 -0.01155
O3 -0.00104 0.01273 -0.00981
O4 0.00508 0.00027 -0.00311
O5 -0.00640 0.00848 0.02261
O6 0.00045 -0.00105 -0.00584
O7 -0.01236 -0.00543 -0.01767
O8 0.00006 -0.00335 -0.00889
O9 0.01275 -0.00964 -0.01311
O10 0.00239 -0.00219 0.02399
O11 -0.00028 0.00168 -0.00376
O12 -0.00223 0.01905 -0.02345
O13 0.00336 -0.00173 -0.00810
O14 0.00278 -0.00094 -0.00694
O15 0.00170 0.00805 0.01571
O16 -0.00272 0.00315 0.00137
O17 0.00338 -0.00323 -0.00306
O18 -0.00444 0.00147 -0.00023
O19 -0.00959 -0.00606 -0.00833
O20 -0.03646 -0.01587 0.18820
Al1 -0.00243 -0.00442 0.00933
Al2 0.00127 -0.00578 0.00469
Al3 0.00511 -0.00033 -0.04124
Al4 -0.00030 0.00270 0.00975
Al5 0.00360 -0.00023 0.00699
Al6 0.00028 0.00068 0.01119
Ca1 0.00054 0.00406 0.00813
Ca2 -0.00011 -0.00131 0.00696
Mn1 0.01461 -0.00891 -0.02276
Mn2 -0.00386 0.00099 -0.00826
Fe1 0.00454 0.00214 0.00988
Fe2 -0.00698 -0.02074 -0.04906
Fe3 -0.00069 0.00024 0.00737
Fe4 0.02536 0.02514 -0.05822
Fe5 0.00374 -0.00112 -0.01949
Hg1 0.00061 0.00111 0.00304

Al1 moved by 0.01500 -0.00002 -0.00003
O1 -0.00112 0.00059 0.00200
O2 0.00076 -0.00059 -0.00419
O3 0.00299 -0.00036 0.00281
O4 -0.00089 0.00065 0.00048
O5 -0.00020 -0.00013 0.00172
O6 -0.00164 -0.00217 -0.00040
O7 0.00044 -0.00017 -0.00083
O8 0.03433 -0.03132 -0.03100
O9 -0.00211 -0.00038 0.00266
O10 0.00032 0.00031 0.00193
O11 0.00098 0.00295 0.00031
O12 -0.00062 0.00141 -0.00013
O13 0.02345 0.00504 -0.01686
O14 0.09017 0.06552 -0.00458
O15 0.00033 -0.00007 0.00055
O16 -0.00028 0.00202 -0.00107
O17 0.00016 -0.00144 0.00208
O18 0.11329 -0.06544 0.02455
O19 0.00338 -0.00125 -0.00040
O20 0.00077 -0.00036 0.00254
Al1 -0.31482 0.02168 0.02907
Al2 -0.00130 -0.00215 -0.00140
Al3 -0.00055 -0.00173 -0.00429
Al4 -0.00161 0.00087 -0.00048
Al5 -0.00316 0.00218 -0.00072
Al6 0.00255 -0.00018 0.00095
Ca1 -0.01138 -0.00285 0.00319
Ca2 0.01522 0.00023 0.00085
Mn1 -0.00050 0.00054 -0.00216
Mn2 0.00004 0.00000 -0.00053
Fe1 0.00009 0.00243 0.00275
Fe2 -0.00119 0.00113 -0.00118
Fe3 0.04937 0.00029 -0.00494
Fe4 -0.00142 0.00082 -0.00170
Fe5 0.00061 -0.00058 -0.00271
Hg1 0.00358 0.00248 0.00109

Al1 moved by -0.01500 0.00002 0.00003
O1 0.00004 0.00119 -0.00137
O2 -0.00152 -0.00055 -0.00291
O3 -0.00251 0.00145 -0.00113
O4 0.00080 -0.00084 0.00018
O5 -0.00047 -0.00019 0.00179
O6 0.00080 -0.00084 -0.00168
O7 0.00016 -0.00026 -0.00080
O8 -0.03279 0.02554 0.02561
O9 0.00267 -0.00033 0.00374
O10 0.00007 0.00062 0.00224
O11 0.00021 0.00107 0.00250
O12 -0.00045 0.00147 -0.00045
O13 -0.01752 -0.00992 0.01510
O14 -0.09177 -0.07399 0.00369
O15 0.00059 -0.00038 0.00034
O16 -0.00032 0.00204 -0.00082
O17 0.00065 -0.00131 0.00171
O18 -0.11141 0.05933 -0.01191
O19 -0.00328 0.00055 0.00007
O20 0.00076 -0.00027 0.00202
Al1 0.30628 -0.01153 -0.03031
Al2 -0.00073 -0.00084 -0.00032
Al3 -0.00056 -0.00178 -0.00418
Al4 0.00254 0.00135 0.00459
Al5 0.00614 -0.00385 0.00104
Al6 0.00192 -0.00118 0.00009
Ca1 0.01373 0.01171 -0.00277
Ca2 -0.01623 -0.00332 -0.00235
Mn1 -0.00061 0.00056 -0.00200
Mn2 0.00024 0.00002 -0.00037
Fe1 -0.00206 0.00173 0.00259
Fe2 -0.00102 0.00135 -0.00292
Fe3 -0.05194 0.00053 0.00334
Fe4 -0.00058 -0.00023 -0.00154
Fe5 0.00027 0.00070 -0.00149
Hg1 -0.00206 0.00041 -0.00136

Al1 moved by -0.00737 0.01306 0.00002
O1 -0.00250 0.00354 0.00128
O2 -0.00115 -0.00052 -0.00356
O3 -0.00548 -0.00148 -0.00294
O4 0.00452 -0.00459 -0.00505
O5 -0.00062 -0.00054 0.00249
O6 0.00015 -0.00442 0.00089
O7 0.00025 -0.00027 -0.00023
O8 -0.03638 0.13084 0.10324
O9 0.00193 0.00016 0.01073
O10 0.00022 0.00089 0.00302
O11 0.00257 0.00401 0.00329
O12 -0.00058 0.00147 0.00034
O13 0.00192 0.06133 -0.08143
O14 0.01385 0.04445 -0.00535
O15 0.00079 -0.00062 0.00047
O16 -0.00025 0.00207 -0.00017
O17 0.00050 -0.00160 0.00313
O18 -0.10734 0.08889 -0.01487
O19 -0.00255 0.00533 0.00020
O20 0.00065 -0.00018 0.00289
Al1 0.15845 -0.38473 0.01572
Al2 -0.00183 -0.00105 -0.00166
Al3 -0.00054 -0.00167 -0.00550
Al4 0.00125 -0.00340 -0.00474
Al5 0.00767 -0.00424 0.02102
Al6 0.00305 -0.00069 -0.00069
Ca1 -0.00237 0.04237 -0.02088
Ca2 -0.00573 0.01666 0.00437
Mn1 -0.00059 0.00050 -0.00281
Mn2 0.00019 -0.00008 -0.00115
Fe1 -0.00139 0.00242 0.00194
Fe2 0.00031 0.00382 -0.00397
Fe3 -0.02514 -0.00194 -0.01507
Fe4 -0.00135 -0.00292 -0.00205
Fe5 -0.00104 0.00228 -0.00373
Hg1 -0.00141 0.00389 0.00078

Al1 moved by 0.00737 -0.01306 -0.00002
O1 0.00140 -0.00175 -0.00061
O2 0.00037 -0.00064 -0.00363
O3 0.00595 0.00255 0.00459
O4 -0.00462 0.00438 0.00571
O5 -0.00005 0.00022 0.00101
O6 -0.00099 0.00142 -0.00296
O7 0.00035 -0.00016 -0.00141
O8 0.03577 -0.12841 -0.09910
O9 -0.00138 -0.00089 -0.00431
O10 0.00017 0.00005 0.00114
O11 -0.00137 0.00002 -0.00048
O12 -0.00050 0.00139 -0.00094
O13 0.00553 -0.06545 0.07619
O14 -0.00932 -0.04521 0.00347
O15 0.00013 0.00019 0.00041
O16 -0.00035 0.00199 -0.00174
O17 0.00031 -0.00116 0.00065
O18 0.11153 -0.09437 0.02798
O19 0.00265 -0.00598 -0.00062
O20 0.00088 -0.00046 0.00166
Al1 -0.17528 0.37754 -0.02276
Al2 -0.00022 -0.00196 -0.00006
Al3 -0.00057 -0.00184 -0.00295
Al4 -0.00033 0.00564 0.00879
Al5 -0.00465 0.00265 -0.02062
Al6 0.00144 -0.00068 0.00174
Ca1 0.00463 -0.03426 0.02192
Ca2 0.00489 -0.01947 -0.00598
Mn1 -0.00052 0.00060 -0.00134
Mn2 0.00010 0.00010 0.00026
Fe1 -0.00057 0.00178 0.00341
Fe2 -0.00250 -0.00133 -0.00010
Fe3 0.02300 0.00309 0.01325
Fe4 -0.00066 0.00349 -0.00118
Fe5 0.00190 -0.00216 -0.00045
Hg1 0.00293 -0.00092 -0.00100

Al1 moved by -0.00007 -0.00279 0.01474
O1 0.00561 -0.00264 -0.01183
O2 -0.00042 -0.00222 -0.00440
O3 -0.00312 -0.00133 -0.00628
O4 0.00262 -0.00196 -0.00630
O5 -0.00037 0.00034 -0.00567
O6 -0.00025 0.00475 -0.01295
O7 0.00032 -0.00021 -0.00869
O8 -0.01580 0.07296 0.10812
O9 0.00042 -0.00062 -0.00153
O10 0.00016 0.00015 -0.00532
O11 -0.00570 -0.00152 -0.01110
O12 -0.00080 0.00187 -0.00885
O13 -0.01364 -0.10030 0.23058
O14 -0.02027 -0.02381 0.05241
O15 0.00034 0.00055 -0.00666
O16 -0.00007 0.00250 -0.00948
O17 0.00031 -0.00151 -0.00907
O18 0.03044 -0.02878 0.05885
O19 -0.00043 0.00495 -0.01426
O20 0.00072 -0.00067 -0.00515
Al1 0.02375 0.10610 -0.47864
Al2 0.00279 -0.00022 0.01034
Al3 -0.00053 -0.00210 0.01059
Al4 -0.00061 0.00187 0.04635
Al5 0.00201 0.01339 0.03406
Al6 -0.00153 0.00080 0.01181
Ca1 0.00022 -0.02028 0.00201
Ca2 -0.00004 -0.01719 -0.01280
Mn1 -0.00051 0.00041 0.00750
Mn2 0.00018 0.00043 0.00885
Fe1 -0.00077 -0.00277 0.01516
Fe2 0.00276 0.00074 0.00779
Fe3 -0.00448 -0.00126 0.00079
Fe4 -0.00103 -0.00136 0.00652
Fe5 -0.00335 -0.00048 0.00804
Hg1 0.00113 -0.00055 -0.00083

Al1 moved by 0.00007 0.00279 -0.01474
O1 -0.00678 0.00446 0.01251
O2 -0.00033 0.00108 -0.00297
O3 0.00357 0.00241 0.00799
O4 -0.00267 0.00173 0.00698
O5 -0.00029 -0.00065 0.00915
O6 -0.00060 -0.00773 0.01074
O7 0.00027 -0.00019 0.00699
O8 0.01530 -0.07318 -0.11054
O9 0.00014 -0.00012 0.00803
O10 0.00025 0.00078 0.00945
O11 0.00698 0.00559 0.01399
O12 -0.00029 0.00099 0.00820
O13 0.02196 0.10848 -0.25532
O14 0.02512 0.02288 -0.05489
O15 0.00058 -0.00096 0.00752
O16 -0.00052 0.00155 0.00753
O17 0.00051 -0.00123 0.01282
O18 -0.03812 0.03030 -0.04975
O19 0.00050 -0.00554 0.01359
O20 0.00079 0.00003 0.00966
Al1 -0.02970 -0.13053 0.50311
Al2 -0.00486 -0.00283 -0.01198
Al3 -0.00058 -0.00142 -0.01897
Al4 0.00162 0.00066 -0.04290
Al5 0.00099 -0.01446 -0.03324
Al6 0.00604 -0.00223 -0.01070
Ca1 0.00225 0.02827 -0.00168
Ca2 -0.00097 0.01430 0.01143
Mn1 -0.00060 0.00070 -0.01160
Mn2 0.00010 -0.00040 -0.00970
Fe1 -0.00121 0.00705 -0.00974
Fe2 -0.00484 0.00170 -0.01181
Fe3 0.00195 0.00252 -0.00283
Fe4 -0.00098 0.00193 -0.00977
Fe5 0.00410 0.00055 -0.01215
Hg1 0.00036 0.00354 0.00081

Al2 moved by 0.01500 -0.00002 -0.00003
O1 0.02419 0.00109 0.00163
O2 0.04120 -0.00322 -0.01696
O3 -0.00008 0.00052 0.00079
O4 0.00040 -0.00026 0.00021
O5 -0.00037 -0.00255 0.00462
O6 0.02657 -0.00355 0.00510
O7 0.01919 -0.00120 -0.00219
O8 0.00102 -0.00286 -0.00354
O9 0.00027 -0.00062 0.00320
O10 0.00384 -0.00001 -0.00012
O11 -0.00724 0.00234 0.00162
O12 -0.01001 -0.00314 0.00171
O13 0.00399 0.00307 -0.01358
O14 0.00214 -0.00063 -0.00317
O15 0.00058 0.00072 -0.00227
O16 0.02442 -0.00014 0.00237
O17 0.03562 -0.00549 -0.00583
O18 -0.00475 0.00080 0.00311
O19 -0.00002 -0.00016 -0.00054
O20 -0.00314 -0.00111 -0.00026
Al1 -0.00246 -0.00469 0.00580
Al2 -0.28907 -0.03867 -0.00498
Al3 0.00413 0.01992 0.01908
Al4 0.00185 -0.03272 0.00528
Al5 0.00164 -0.00089 0.00048
Al6 0.11604 0.00405 -0.00685
Ca1 0.00104 0.00351 -0.00014
Ca2 0.00142 0.00530 0.01598
Mn1 0.00020 0.00123 -0.01871
Mn2 0.00083 -0.02113 -0.00261
Fe1 0.00858 0.07296 0.02245
Fe2 -0.00289 0.00140 -0.00220
Fe3 -0.00130 0.00162 -0.00028
Fe4 -0.00105 0.00113 -0.00017
Fe5 0.00225 0.00012 -0.00217
Hg1 0.00098 0.00327 -0.00689

Al2 moved by -0.01500 0.00002 0.00003
O1 -0.02533 0.00027 -0.00128
O2 -0.04646 -0.00031 0.01252
O3 0.00051 0.00056 0.00086
O4 -0.00043 0.00004 0.00038
O5 -0.00032 0.00223 -0.00114
O6 -0.02378 -0.00144 -0.00500
O7 -0.02161 0.00199 -0.00163
O8 -0.00033 -0.00209 -0.00123
O9 0.00029 -0.00012 0.00321
O10 -0.00346 0.00098 0.00427
O11 0.00847 0.00154 0.00116
O12 0.00888 0.00615 -0.00228
O13 0.00223 -0.00686 0.00989
O14 0.00236 -0.00062 0.00124
O15 0.00036 -0.00116 0.00315
O16 -0.02499 0.00462 -0.00396
O17 -0.03072 0.00487 0.00718
O18 -0.00328 0.00083 0.00662
O19 0.00009 -0.00049 0.00015
O20 0.00467 0.00046 0.00478
Al1 -0.00190 -0.00251 -0.00152
Al2 0.28689 0.03679 0.00295
Al3 -0.00506 -0.02354 -0.02768
Al4 -0.00063 0.03495 -0.00124
Al5 0.00138 -0.00073 0.00001
Al6 -0.11170 -0.00549 0.00792
Ca1 0.00132 0.00506 0.00055
Ca2 -0.00250 -0.00819 -0.01744
Mn1 -0.00130 -0.00010 0.01455
Mn2 -0.00067 0.02115 0.00171
Fe1 -0.01059 -0.06871 -0.01702
Fe2 0.00071 0.00109 -0.00186
Fe3 -0.00119 -0.00033 -0.00157
Fe4 -0.00096 -0.00055 -0.00305
Fe5 -0.00139 -0.00001 -0.00199
Hg1 0.00048 -0.00032 0.00673

Al2 moved by -0.00737 0.01306 0.00002
O1 -0.01865 0.02049 0.00570
O2 -0.01368 0.02336 -0.00595
O3 0.00037 0.00046 0.00114
O4 -0.00035 -0.00006 0.00040
O5 -0.00275 -0.00076 -0.00342
O6 -0.00948 0.02233 -0.00509
O7 -0.01107 0.02571 -0.00048
O8 0.00025 -0.00232 -0.00168
O9 0.00016 -0.00012 0.00361
O10 -0.00197 0.00435 0.00265
O11 0.00559 -0.00253 -0.00056
O12 0.00056 0.00424 -0.00387
O13 0.00596 -0.01041 0.00373
O14 0.00269 -0.00098 -0.00001
O15 0.00110 -0.00148 0.00077
O16 -0.01783 0.02455 0.00237
O17 -0.01347 0.02290 -0.00094
O18 -0.00414 0.00040 0.00503
O19 0.00013 -0.00020 0.00029
O20 0.00263 0.00187 0.00763
Al1 -0.00262 -0.00294 0.00153
Al2 0.10691 -0.19821 0.00399
Al3 0.01420 -0.03109 -0.00535
Al4 -0.02656 0.05454 -0.00104
Al5 0.00136 -0.00065 -0.00033
Al6 -0.05819 -0.02963 0.02665
Ca1 0.00114 0.00430 0.00000
Ca2 0.00348 -0.01311 -0.00828
Mn1 -0.00050 0.00097 -0.00265
Mn2 -0.01694 0.03301 0.00061
Fe1 0.05223 0.04829 -0.01758
Fe2 -0.00004 -0.00057 -0.00230
Fe3 -0.00100 0.00049 -0.00152
Fe4 -0.00007 0.00102 -0.00362
Fe5 -0.00066 -0.00062 -0.00108
Hg1 0.00123 0.00238 -0.00039

Al2 moved by 0.00737 -0.01306 -0.00002
O1 0.01735 -0.01527 -0.00281
O2 0.01356 -0.02417 -0.00174
O3 0.00007 0.00063 0.00051
O4 0.00032 -0.00016 0.00019
O5 0.00207 0.00047 0.00691
O6 0.01226 -0.02769 0.00532
O7 0.00926 -0.02489 -0.00304
O8 0.00044 -0.00264 -0.00309
O9 0.00040 -0.00062 0.00280
O10 0.00233 -0.00343 0.00152
O11 -0.00420 0.00662 0.00339
O12 -0.00171 -0.00137 0.00325
O13 0.00026 0.00658 -0.00743
O14 0.00181 -0.00027 -0.00193
O15 -0.00017 0.00104 0.00012
O16 0.01705 -0.02324 -0.00634
O17 0.01378 -0.02598 0.00509
O18 -0.00390 0.00122 0.00469
O19 -0.00005 -0.00044 -0.00068
O20 -0.00107 -0.00253 -0.00312
Al1 -0.00175 -0.00427 0.00277
Al2 -0.11010 0.19548 -0.00656
Al3 -0.01518 0.02765 -0.00299
Al4 0.02772 -0.05219 0.00561
Al5 0.00166 -0.00097 0.00083
Al6 0.06268 0.02821 -0.02564
Ca1 0.00121 0.00425 0.00041
Ca2 -0.00454 0.01019 0.00676
Mn1 -0.00061 0.00013 -0.00137
Mn2 0.01715 -0.03304 -0.00184
Fe1 -0.05427 -0.04404 0.02298
Fe2 -0.00214 0.00307 -0.00176
Fe3 -0.00148 0.00080 -0.00032
Fe4 -0.00195 -0.00046 0.00040
Fe5 0.00151 0.00074 -0.00308
Hg1 0.00024 0.00061 0.00017

Al2 moved by -0.00007 -0.00279 0.01474
O1 -0.00692 0.00003 0.04532
O2 -0.02072 -0.00798 0.05102
O3 -0.00113 -0.00020 -0.00672
O4 0.00117 -0.00061 -0.00734
O5 -0.00156 0.00095 -0.00318
O6 0.00413 -0.01435 0.04231
O7 -0.00215 -0.00851 0.03658
O8 -0.00023 -0.00336 -0.01245
O9 0.00019 -0.00058 -0.00701
O10 -0.00028 -0.00116 -0.00861
O11 0.00633 0.00312 0.02314
O12 -0.00341 -0.00324 0.02314
O13 0.00478 0.00222 -0.01136
O14 0.00254 -0.00122 -0.00928
O15 0.00082 0.00051 -0.00518
O16 -0.00331 -0.00307 0.04488
O17 -0.00998 -0.00710 0.05483
O18 -0.00463 0.00174 -0.00348
O19 0.00015 0.00115 -0.00802
O20 0.00026 -0.00276 -0.00453
Al1 -0.00257 -0.00483 0.01280
Al2 0.00342 0.04894 -0.24666
Al3 0.02121 0.01943 0.02489
Al4 -0.00737 -0.01732 0.00533
Al5 0.00210 -0.00099 0.01162
Al6 0.00972 0.03049 -0.06946
Ca1 0.00113 0.00382 0.01249
Ca2 0.01042 0.00533 0.02383
Mn1 -0.00623 -0.00316 0.01683
Mn2 -0.00544 -0.01167 0.00211
Fe1 0.00976 -0.02859 -0.06922
Fe2 -0.00070 0.00192 0.00652
Fe3 -0.00133 0.00077 0.01068
Fe4 0.00004 -0.00142 0.00884
Fe5 0.00007 0.00187 0.00798
Hg1 -0.00022 -0.00017 0.00731

Al2 moved by 0.00007 0.00279 -0.01474
O1 0.00579 0.00255 -0.04395
O2 0.01748 0.00550 -0.05688
O3 0.00157 0.00129 0.00837
O4 -0.00120 0.00038 0.00793
O5 0.00089 -0.00127 0.00663
O6 -0.00324 0.01023 -0.04314
O7 0.00063 0.00909 -0.04024
O8 0.00093 -0.00159 0.00768
O9 0.00038 -0.00016 0.01342
O10 0.00069 0.00212 0.01283
O11 -0.00508 0.00087 -0.02028
O12 0.00230 0.00618 -0.02378
O13 0.00146 -0.00600 0.00775
O14 0.00196 -0.00003 0.00735
O15 0.00011 -0.00095 0.00603
O16 0.00261 0.00609 -0.04783
O17 0.01285 0.00547 -0.05238
O18 -0.00340 -0.00011 0.01321
O19 -0.00008 -0.00179 0.00762
O20 0.00127 0.00213 0.00902
Al1 -0.00180 -0.00237 -0.00852
Al2 -0.00456 -0.05127 0.24599
Al3 -0.02279 -0.02330 -0.03358
Al4 0.00851 0.01944 -0.00150
Al5 0.00093 -0.00063 -0.01114
Al6 -0.00519 -0.03187 0.07059
Ca1 0.00122 0.00474 -0.01208
Ca2 -0.01115 -0.00814 -0.02505
Mn1 0.00534 0.00438 -0.02110
Mn2 0.00561 0.01177 -0.00289
Fe1 -0.01174 0.03281 0.07464
Fe2 -0.00148 0.00058 -0.01057
Fe3 -0.00115 0.00052 -0.01253
Fe4 -0.00209 0.00202 -0.01207
Fe5 0.00080 -0.00180 -0.01215
Hg1 0.00166 0.00312 -0.00746

Al3 moved by 0.01500 -0.00002 -0.00003
O1 0.00147 -0.00021 0.00305
O2 0.00802 -0.00060 -0.00366
O3 0.00219 0.00377 -0.00028
O4 0.00176 -0.00421 0.00209
O5 0.02791 0.00011 0.00150
O6 -0.00729 -0.00150 -0.00093
O7 0.03053 -0.00060 -0.00129
O8 0.00039 -0.00240 -0.00240
O9 0.00500 -0.00032 0.00335
O10 0.03834 0.00635 0.00075
O11 0.00270 0.00317 -0.00131
O12 0.04808 0.00741 -0.01169
O13 0.00294 -0.00193 -0.00182
O14 0.00228 -0.00060 -0.00108
O15 -0.00392 0.00020 0.00052
O16 0.05283 -0.00696 0.01531
O17 -0.00338 -0.00151 0.00190
O18 -0.00397 0.00080 0.00504
O19 -0.00407 -0.00051 -0.00043
O20 0.03211 -0.00232 -0.00349
Al1 -0.00217 -0.00358 0.00214
Al2 0.00347 0.01801 0.02533
Al3 -0.25280 -0.00333 -0.00404
Al4 0.00398 0.00108 0.00203
Al5 0.00278 -0.00091 0.00055
Al6 0.00679 -0.02026 -0.02548
Ca1 0.00100 0.00430 0.00018
Ca2 -0.00107 -0.00146 -0.00078
Mn1 0.03046 0.00139 -0.00239
Mn2 0.03438 -0.00065 -0.00021
Fe1 -0.03564 0.00248 0.00224
Fe2 0.00385 0.02217 0.02205
Fe3 -0.00100 0.00063 -0.00099
Fe4 -0.03277 0.00016 -0.00143
Fe5 0.00406 -0.01965 -0.02430
Hg1 0.00083 0.00148 -0.00009

Al3 moved by -0.01500 0.00002 0.00003
O1 -0.00255 0.00199 -0.00240
O2 -0.00877 -0.00062 -0.00372
O3 -0.00173 -0.00268 0.00192
O4 -0.00184 0.00401 -0.00151
O5 -0.02858 0.00003 0.00237
O6 0.00646 -0.00148 -0.00108
O7 -0.02994 -0.00034 -0.00084
O8 0.00030 -0.00255 -0.00237
O9 -0.00444 -0.00039 0.00311
O10 -0.03539 -0.00397 0.00092
O11 -0.00152 0.00085 0.00415
O12 -0.05253 -0.00650 0.01434
O13 0.00334 -0.00190 -0.00186
O14 0.00222 -0.00064 -0.00084
O15 0.00485 -0.00058 0.00046
O16 -0.05014 0.00903 -0.01394
O17 0.00419 -0.00135 0.00175
O18 -0.00406 0.00082 0.00469
O19 0.00415 -0.00017 0.00000
O20 -0.03303 0.00306 0.00578
Al1 -0.00219 -0.00363 0.00214
Al2 -0.00573 -0.02093 -0.02670
Al3 0.25166 0.00103 -0.00632
Al4 -0.00304 0.00114 0.00189
Al5 0.00025 -0.00072 -0.00002
Al6 -0.00210 0.01898 0.02686
Ca1 0.00135 0.00426 0.00024
Ca2 0.00007 -0.00143 -0.00072
Mn1 -0.03156 0.00015 -0.00196
Mn2 -0.03409 0.00023 -0.00044
Fe1 0.03368 0.00192 0.00311
Fe2 -0.00588 -0.01975 -0.02635
Fe3 -0.00148 0.00066 -0.00086
Fe4 0.03076 0.00027 -0.00166
Fe5 -0.00334 0.01971 0.01993
Hg1 0.00065 0.00150 -0.00008

Al3 moved by -0.00737 0.01306 0.00002
O1 -0.00544 -0.00174 -0.00418
O2 -0.00445 0.00869 -0.00487
O3 0.00203 -0.00282 0.00121
O4 -0.00472 -0.00069 -0.00144
O5 -0.01395 0.03206 -0.00166
O6 0.00303 0.00039 0.00439
O7 -0.01459 0.03971 0.00764
O8 0.00038 -0.00239 -0.00218
O9 -0.00205 0.00398 0.00332
O10 -0.01390 0.02535 0.00326
O11 0.00345 -0.00179 -0.00038
O12 -0.01451 0.02784 -0.00032
O13 0.00323 -0.00247 -0.00130
O14 0.00229 -0.00070 -0.00066
O15 0.00295 -0.00444 0.00064
O16 -0.03534 0.03545 -0.01391
O17 0.00217 -0.00264 0.00070
O18 -0.00406 0.00073 0.00499
O19 0.00212 0.00327 0.00119
O20 -0.01851 0.02798 0.00637
Al1 -0.00216 -0.00352 0.00186
Al2 0.01557 -0.02980 0.00183
Al3 0.12081 -0.21179 -0.00048
Al4 -0.00128 0.00517 0.00213
Al5 0.00077 0.00019 -0.00029
Al6 -0.01893 -0.00961 0.02902
Ca1 0.00131 0.00411 -0.00001
Ca2 -0.00025 -0.00224 -0.00145
Mn1 -0.01543 0.02766 -0.00217
Mn2 -0.01685 0.03186 -0.00084
Fe1 0.01616 0.01823 -0.02312
Fe2 0.01487 -0.02663 -0.00190
Fe3 -0.00136 0.00087 -0.00110
Fe4 0.01508 0.01511 -0.02640
Fe5 -0.01907 -0.00703 0.02020
Hg1 0.00068 0.00166 -0.00017

Al3 moved by 0.00737 -0.01306 -0.00002
O1 0.00435 0.00351 0.00482
O2 0.00376 -0.00979 -0.00252
O3 -0.00157 0.00391 0.00040
O4 0.00465 0.00051 0.00202
O5 0.01331 -0.03539 0.00270
O6 -0.00388 -0.00337 -0.00641
O7 0.01519 -0.03680 -0.00653
O8 0.00030 -0.00257 -0.00260
O9 0.00258 -0.00474 0.00315
O10 0.01388 -0.02465 0.00128
O11 -0.00226 0.00580 0.00322
O12 0.01400 -0.02467 -0.00083
O13 0.00305 -0.00135 -0.00238
O14 0.00221 -0.00054 -0.00127
O15 -0.00207 0.00397 0.00034
O16 0.03800 -0.03309 0.01509
O17 -0.00131 -0.00013 0.00295
O18 -0.00397 0.00089 0.00474
O19 -0.00203 -0.00395 -0.00160
O20 0.01764 -0.02712 -0.00410
Al1 -0.00220 -0.00369 0.00242
Al2 -0.01776 0.02672 -0.00355
Al3 -0.12297 0.20809 -0.00912
Al4 0.00222 -0.00295 0.00178
Al5 0.00226 -0.00181 0.00082
Al6 0.02346 0.00805 -0.02765
Ca1 0.00104 0.00445 0.00042
Ca2 -0.00074 -0.00066 -0.00006
Mn1 0.01394 -0.02677 -0.00216
Mn2 0.01750 -0.03162 0.00019
Fe1 -0.01826 -0.01386 0.02878
Fe2 -0.01693 0.02920 -0.00205
Fe3 -0.00112 0.00042 -0.00075
Fe4 -0.01696 -0.01463 0.02295
Fe5 0.01991 0.00731 -0.02457
Hg1 0.00080 0.00132 0.00000

Al3 moved by -0.00007 -0.00279 0.01474
O1 -0.00012 0.00221 -0.00950
O2 -0.00025 -0.00092 -0.02171
O3 -0.00060 0.00098 -0.00975
O4 0.00044 0.00064 -0.01041
O5 -0.00063 0.00471 0.04276
O6 -0.00051 -0.00373 -0.01213
O7 0.00010 0.00510 0.04509
O8 -0.00052 -0.00365 -0.01592
O9 0.00056 -0.00150 -0.00987
O10 -0.01183 -0.01138 0.04269
O11 0.00010 0.00341 -0.00842
O12 -0.02550 -0.01311 0.05397
O13 0.00336 -0.00124 -0.01422
O14 0.00301 -0.00129 -0.01239
O15 0.00116 0.00048 0.01644
O16 0.02632 -0.01398 0.05526
O17 0.00049 -0.00122 0.01832
O18 -0.00484 0.00203 -0.00600
O19 -0.00012 -0.00085 -0.01122
O20 0.00807 -0.00992 0.03796
Al1 -0.00221 -0.00510 0.01672
Al2 0.01814 0.01420 0.02743
Al3 0.00125 0.04930 -0.37065
Al4 0.00054 0.00270 0.01921
Al5 0.00237 -0.00116 0.01733
Al6 -0.01683 0.01492 0.02867
Ca1 0.00116 0.00377 0.01690
Ca2 -0.00009 -0.00083 0.01465
Mn1 -0.00069 -0.00490 -0.04589
Mn2 0.00000 -0.00668 -0.03966
Fe1 -0.00128 -0.02904 0.04002
Fe2 0.01792 0.01795 0.02478
Fe3 -0.00155 0.00064 0.01501
Fe4 -0.00088 -0.02920 0.03311
Fe5 -0.01697 0.01613 0.02467
Hg1 0.00048 0.00051 0.00667

Al3 moved by 0.00007 0.00279 -0.01474
O1 -0.00097 -0.00042 0.01016
O2 -0.00050 -0.00022 0.01431
O3 0.00106 0.00011 0.01135
O4 -0.00050 -0.00085 0.01095
O5 -0.00004 -0.00629 -0.04029
O6 -0.00032 0.00073 0.01012
O7 0.00050 -0.00418 -0.04564
O8 0.00121 -0.00130 0.01110
O9 0.00000 0.00078 0.01624
O10 0.01508 0.01393 -0.04131
O11 0.00110 0.00061 0.01126
O12 0.02100 0.01419 -0.05173
O13 0.00292 -0.00258 0.01051
O14 0.00150 0.00004 0.01043
O15 -0.00024 -0.00094 -0.01539
O16 -0.02340 0.01615 -0.05422
O17 0.00033 -0.00154 -0.01453
O18 -0.00319 -0.00041 0.01569
O19 0.00020 0.00019 0.01077
O20 -0.00903 0.01075 -0.03589
Al1 -0.00215 -0.00211 -0.01240
Al2 -0.01981 -0.01688 -0.02880
Al3 -0.00277 -0.05241 0.36157
Al4 0.00040 -0.00047 -0.01524
Al5 0.00066 -0.00047 -0.01677
Al6 0.02094 -0.01598 -0.02727
Ca1 0.00119 0.00479 -0.01643
Ca2 -0.00090 -0.00206 -0.01611
Mn1 -0.00042 0.00606 0.04181
Mn2 0.00028 0.00667 0.03857
Fe1 -0.00069 0.03261 -0.03405
Fe2 -0.02042 -0.01571 -0.02912
Fe3 -0.00093 0.00066 -0.01682
Fe4 -0.00114 0.03035 -0.03694
Fe5 0.01812 -0.01626 -0.02912
Hg1 0.00100 0.00246 -0.00682

Al4 moved by 0.01500 -0.00002 -0.00003
O1 0.11587 -0.06772 -0.02419
O2 -0.00345 -0.00053 -0.00366
O3 0.00020 0.00046 0.00084
O4 -0.00001 -0.00005 0.00027
O5 -0.00073 -0.00016 0.00174
O6 0.02951 -0.00120 -0.00124
O7 0.00683 -0.00015 -0.00080
O8 -0.00016 -0.00237 -0.00289
O9 0.00016 -0.00036 0.00324
O10 0.00014 0.00062 0.00128
O11 0.10683 0.06212 0.02202
O12 -0.00393 -0.00080 0.00254
O13 0.02778 -0.00193 -0.00347
O14 0.00188 -0.00017 0.00096
O15 0.00054 -0.00022 0.00043
O16 -0.00352 0.00447 -0.00397
O17 -0.01260 -0.00149 0.00199
O18 -0.00401 0.00007 0.00356
O19 0.00016 -0.00029 -0.00025
O20 0.00072 -0.00047 0.00304
Al1 -0.00424 -0.00383 0.00079
Al2 0.00035 -0.03203 -0.01472
Al3 0.00295 -0.00180 -0.00415
Al4 -0.34877 0.00996 0.00863
Al5 0.00144 -0.00077 0.00026
Al6 0.00435 0.02948 0.01413
Ca1 0.00055 0.00428 0.00039
Ca2 0.01252 -0.00141 -0.00028
Mn1 -0.00095 0.00055 -0.00207
Mn2 -0.00536 0.00004 -0.00046
Fe1 0.06775 0.00189 0.00269
Fe2 -0.00109 0.00108 -0.00217
Fe3 -0.00017 0.00048 -0.00108
Fe4 -0.00073 0.00027 -0.00160
Fe5 0.00039 0.00023 -0.00194
Hg1 0.00883 0.00175 0.00013

Al4 moved by -0.01500 0.00002 0.00003
O1 -0.10794 0.06211 0.02149
O2 0.00270 -0.00069 -0.00349
O3 0.00024 0.00062 0.00080
O4 -0.00002 -0.00016 0.00031
O5 0.00006 -0.00015 0.00173
O6 -0.03037 -0.00299 -0.00040
O7 -0.00624 -0.00029 -0.00078
O8 0.00082 -0.00258 -0.00184
O9 0.00040 -0.00038 0.00315
O10 0.00024 0.00031 0.00285
O11 -0.11462 -0.06542 -0.02250
O12 0.00287 0.00367 -0.00315
O13 -0.02148 -0.00252 -0.00225
O14 0.00263 -0.00112 -0.00287
O15 0.00039 -0.00022 0.00042
O16 0.00290 -0.00042 0.00205
O17 0.01341 -0.00119 0.00159
O18 -0.00399 0.00151 0.00620
O19 -0.00008 -0.00036 -0.00016
O20 0.00083 -0.00016 0.00148
Al1 -0.00009 -0.00335 0.00336
Al2 -0.00206 0.02902 0.01298
Al3 -0.00406 -0.00172 -0.00425
Al4 0.34968 0.00949 0.00412
Al5 0.00158 -0.00085 0.00025
Al6 -0.00020 -0.03086 -0.01312
Ca1 0.00181 0.00430 0.00009
Ca2 -0.01353 -0.00176 -0.00130
Mn1 -0.00016 0.00056 -0.00202
Mn2 0.00564 0.00000 -0.00029
Fe1 -0.06973 0.00197 0.00218
Fe2 -0.00110 0.00142 -0.00187
Fe3 -0.00231 0.00079 -0.00075
Fe4 -0.00129 0.00030 -0.00159
Fe5 0.00047 -0.00011 -0.00220
Hg1 -0.00736 0.00123 -0.00024

Al4 moved by -0.00737 0.01306 0.00002
O1 -0.10049 0.08987 0.02504
O2 0.00127 -0.00577 -0.00048
O3 -0.00008 0.00048 -0.00023
O4 0.00032 -0.00027 -0.00081
O5 -0.00015 0.00000 0.00187
O6 -0.01382 0.10585 -0.03288
O7 -0.00289 -0.00479 -0.00732
O8 0.00094 -0.00309 -0.00505
O9 0.00034 -0.00048 0.00202
O10 0.00037 0.00001 0.00097
O11 -0.00334 0.03078 0.00570
O12 -0.00522 0.00663 0.00131
O13 -0.00854 0.03838 0.04798
O14 0.00270 0.00020 -0.00273
O15 0.00041 -0.00011 -0.00054
O16 0.00784 0.00499 0.00364
O17 0.00675 -0.01535 0.00275
O18 -0.00514 0.00272 0.00401
O19 -0.00004 -0.00006 -0.00120
O20 0.00064 -0.00061 0.00039
Al1 -0.00139 -0.00810 0.00238
Al2 -0.03093 0.05030 -0.00374
Al3 -0.00230 0.00231 -0.00205
Al4 0.16446 -0.32293 -0.05060
Al5 0.00175 -0.00095 0.00213
Al6 0.03029 0.02055 -0.01568
Ca1 0.00125 0.00433 0.00139
Ca2 -0.00627 0.02741 0.00790
Mn1 -0.00036 0.00008 -0.00100
Mn2 0.00286 -0.00621 -0.00056
Fe1 -0.03482 -0.02073 0.01731
Fe2 -0.00121 0.00165 -0.00085
Fe3 -0.00167 0.00101 0.00046
Fe4 -0.00117 0.00002 -0.00013
Fe5 0.00058 0.00025 -0.00101
Hg1 -0.00289 0.00167 -0.00046

Al4 moved by 0.00737 -0.01306 -0.00002
O1 0.11124 -0.09502 -0.02829
O2 -0.00180 0.00479 -0.00669
O3 0.00052 0.00061 0.00187
O4 -0.00036 0.00006 0.00140
O5 -0.00052 -0.00031 0.00161
O6 0.01385 -0.09887 0.02689
O7 0.00354 0.00436 0.00572
O8 -0.00027 -0.00186 0.00032
O9 0.00022 -0.00026 0.00438
O10 0.00002 0.00093 0.00316
O11 0.00564 -0.02591 -0.00259
O12 0.00413 -0.00372 -0.00188
O13 0.01540 -0.04289 -0.05229
O14 0.00178 -0.00147 0.00083
O15 0.00051 -0.00034 0.00139
O16 -0.00840 -0.00088 -0.00552
O17 -0.00599 0.01261 0.00082
O18 -0.00287 -0.00111 0.00572
O19 0.00012 -0.00059 0.00080
O20 0.00091 -0.00002 0.00413
Al1 -0.00300 0.00095 0.00178
Al2 0.02909 -0.05319 0.00155
Al3 0.00118 -0.00582 -0.00637
Al4 -0.17847 0.32142 0.06298
Al5 0.00127 -0.00066 -0.00164
Al6 -0.02596 -0.02169 0.01668
Ca1 0.00110 0.00423 -0.00096
Ca2 0.00553 -0.03003 -0.00920
Mn1 -0.00075 0.00103 -0.00311
Mn2 -0.00258 0.00624 -0.00021
Fe1 0.03294 0.02460 -0.01194
Fe2 -0.00098 0.00084 -0.00320
Fe3 -0.00080 0.00026 -0.00231
Fe4 -0.00084 0.00056 -0.00308
Fe5 0.00028 -0.00013 -0.00314
Hg1 0.00431 0.00128 0.00033

Al4 moved by -0.00007 -0.00279 0.01474
O1 -0.02128 0.01057 0.04864
O2 -0.00037 -0.00054 0.01140
O3 -0.00148 -0.00028 -0.00712
O4 0.00168 -0.00118 -0.00780
O5 -0.00035 -0.00015 -0.00608
O6 -0.00112 -0.06301 0.06062
O7 0.00022 -0.00394 -0.00470
O8 0.00162 -0.00401 -0.01747
O9 0.00031 -0.00063 -0.00710
O10 0.00012 0.00057 -0.00543
O11 0.02022 0.01095 0.04909
O12 0.00519 0.00228 -0.00696
O13 0.00265 0.04061 0.23369
O14 0.00842 0.00315 -0.01082
O15 0.00033 -0.00013 -0.00787
O16 -0.00631 0.00298 -0.00780
O17 0.00047 0.00313 0.00064
O18 -0.01021 0.00529 -0.00660
O19 -0.00004 0.00187 -0.00826
O20 0.00079 -0.00022 -0.00518
Al1 -0.00455 -0.01156 0.04538
Al2 0.00850 -0.01109 0.00453
Al3 -0.00046 -0.00239 0.01254
Al4 0.00342 0.00127 -0.41121
Al5 0.00251 -0.00105 0.01285
Al6 -0.00723 -0.01008 0.00592
Ca1 0.00049 0.00280 0.01108
Ca2 -0.00096 0.01004 -0.02802
Mn1 -0.00051 0.00051 0.00545
Mn2 0.00014 0.00141 0.02282
Fe1 -0.00101 0.00534 -0.00089
Fe2 -0.00078 0.00133 0.00777
Fe3 -0.00112 0.00223 0.01054
Fe4 -0.00108 0.00004 0.00806
Fe5 0.00028 -0.00007 0.00801
Hg1 0.00154 0.00393 -0.00974

Al4 moved by 0.00007 0.00279 -0.01474
O1 0.01942 -0.00822 -0.04731
O2 -0.00038 -0.00065 -0.01882
O3 0.00193 0.00137 0.00880
O4 -0.00173 0.00097 0.00843
O5 -0.00031 -0.00016 0.00960
O6 0.00032 0.06380 -0.06305
O7 0.00038 0.00363 0.00295
O8 -0.00096 -0.00095 0.01284
O9 0.00025 -0.00012 0.01354
O10 0.00026 0.00036 0.00960
O11 -0.01823 -0.00635 -0.04558
O12 -0.00642 0.00055 0.00629
O13 0.00361 -0.03775 -0.21888
O14 -0.00385 -0.00435 0.00888
O15 0.00059 -0.00032 0.00884
O16 0.00588 0.00103 0.00582
O17 0.00034 -0.00591 0.00289
O18 0.00213 -0.00365 0.01631
O19 0.00012 -0.00253 0.00790
O20 0.00075 -0.00042 0.00973
Al1 0.00017 0.00457 -0.04058
Al2 -0.01049 0.00824 -0.00576
Al3 -0.00065 -0.00112 -0.02107
Al4 -0.00252 -0.01087 0.39495
Al5 0.00051 -0.00057 -0.01242
Al6 0.01165 0.00886 -0.00440
Ca1 0.00187 0.00574 -0.01072
Ca2 -0.00004 -0.01306 0.02623
Mn1 -0.00060 0.00060 -0.00955
Mn2 0.00015 -0.00140 -0.02401
Fe1 -0.00095 -0.00135 0.00687
Fe2 -0.00140 0.00117 -0.01187
Fe3 -0.00136 -0.00094 -0.01242
Fe4 -0.00094 0.00053 -0.01132
Fe5 0.00057 0.00020 -0.01221
Hg1 -0.00005 -0.00095 0.00944

Al5 moved by 0.01500 -0.00002 -0.00003
O1 -0.00041 0.00082 -0.00019
O2 -0.00043 -0.00060 -0.00409
O3 0.13575 0.06283 0.02700
O4 0.11297 -0.05525 -0.03850
O5 0.00712 -0.00011 0.00166
O6 -0.00036 -0.00133 -0.00163
O7 0.00029 -0.00017 -0.00131
O8 0.04096 -0.00732 0.05010
O9 -0.00317 -0.00056 0.00342
O10 -0.00169 -0.00468 0.00229
O11 0.00042 0.00191 0.00084
O12 -0.00058 0.00148 -0.00126
O13 0.00329 -0.00289 -0.00504
O14 0.00144 -0.00195 -0.00135
O15 -0.01071 -0.00007 -0.00028
O16 -0.00024 0.00203 -0.00100
O17 0.00033 -0.00139 0.00131
O18 -0.00328 0.00138 0.00750
O19 0.02309 -0.00174 0.00039
O20 -0.00091 0.00521 0.00123
Al1 -0.00683 0.00085 0.00347
Al2 -0.00091 -0.00161 -0.00029
Al3 0.00071 -0.00190 -0.00340
Al4 0.00040 0.00134 0.00301
Al5 -0.38463 0.00021 -0.04890
Al6 0.00212 -0.00058 0.00125
Ca1 0.02820 -0.00183 0.00497
Ca2 -0.00020 -0.00236 0.00018
Mn1 -0.00344 0.00072 -0.00191
Mn2 -0.00014 0.00003 0.00003
Fe1 -0.00078 0.00201 0.00342
Fe2 -0.00032 -0.03048 -0.01489
Fe3 0.00560 0.00216 -0.00211
Fe4 0.05493 0.00000 0.00052
Fe5 0.00068 0.03238 0.01331
Hg1 0.00074 0.00146 0.00019

Al5 moved by -0.01500 0.00002 0.00003
O1 -0.00071 0.00098 0.00084
O2 -0.00032 -0.00055 -0.00319
O3 -0.12400 -0.05428 -0.02144
O4 -0.12215 0.06180 0.04406
O5 -0.00780 -0.00022 0.00179
O6 -0.00047 -0.00171 -0.00039
O7 0.00031 -0.00025 -0.00035
O8 -0.03937 0.00257 -0.05403
O9 0.00374 0.00000 0.00276
O10 0.00207 0.00565 0.00183
O11 0.00080 0.00213 0.00200
O12 -0.00050 0.00139 0.00065
O13 0.00300 -0.00095 0.00133
O14 0.00303 0.00068 -0.00057
O15 0.01162 -0.00040 0.00126
O16 -0.00035 0.00203 -0.00093
O17 0.00048 -0.00137 0.00247
O18 -0.00470 0.00024 0.00227
O19 -0.02304 0.00262 -0.00115
O20 0.00245 -0.00581 0.00329
Al1 0.00246 -0.00797 0.00098
Al2 -0.00117 -0.00141 -0.00140
Al3 -0.00182 -0.00161 -0.00502
Al4 0.00054 0.00089 0.00094
Al5 0.38471 -0.01848 0.03976
Al6 0.00240 -0.00080 -0.00019
Ca1 -0.02598 0.01080 -0.00475
Ca2 -0.00080 -0.00056 -0.00168
Mn1 0.00233 0.00038 -0.00228
Mn2 0.00042 -0.00001 -0.00092
Fe1 -0.00119 0.00223 0.00197
Fe2 -0.00221 0.03294 0.01092
Fe3 -0.00807 -0.00104 0.00014
Fe4 -0.05695 0.00089 -0.00327
Fe5 0.00052 -0.03231 -0.01737
Hg1 0.00075 0.00152 -0.00037

Al5 moved by -0.00737 0.01306 0.00002
O1 -0.00065 0.00101 0.00061
O2 -0.00034 -0.00065 -0.00320
O3 -0.01254 0.02008 0.00058
O4 -0.11373 0.08077 0.04466
O5 -0.00403 -0.00444 0.00151
O6 -0.00044 -0.00172 -0.00064
O7 0.00031 -0.00025 -0.00009
O8 -0.02496 0.02572 -0.04674
O9 0.00148 -0.00236 0.00159
O10 -0.00354 0.00728 0.00203
O11 0.00072 0.00214 0.00179
O12 -0.00051 0.00143 0.00005
O13 0.00269 -0.00145 0.00060
O14 0.00127 -0.00017 -0.00089
O15 0.00632 -0.01008 0.00092
O16 -0.00033 0.00206 -0.00108
O17 0.00045 -0.00144 0.00225
O18 -0.00177 -0.00164 0.00067
O19 -0.01368 0.13076 -0.02488
O20 0.00639 0.00108 0.00306
Al1 0.00268 -0.00762 0.01352
Al2 -0.00117 -0.00133 -0.00125
Al3 -0.00126 -0.00073 -0.00473
Al4 0.00054 0.00088 0.00124
Al5 0.20500 -0.32089 0.02579
Al6 0.00240 -0.00065 0.00002
Ca1 -0.01684 0.02230 -0.00672
Ca2 -0.00104 -0.00068 -0.00106
Mn1 0.00101 -0.00187 -0.00201
Mn2 0.00028 -0.00025 -0.00073
Fe1 -0.00111 0.00207 0.00230
Fe2 -0.02903 0.04952 -0.00386
Fe3 -0.00467 0.00863 -0.00009
Fe4 -0.02942 -0.01530 0.01273
Fe5 0.02884 0.01626 -0.01773
Hg1 0.00072 0.00155 -0.00024

Al5 moved by 0.00737 -0.01306 -0.00002
O1 -0.00047 0.00079 0.00005
O2 -0.00041 -0.00050 -0.00408
O3 0.01161 -0.01977 0.00073
O4 0.10305 -0.07572 -0.03886
O5 0.00334 0.00412 0.00197
O6 -0.00040 -0.00132 -0.00137
O7 0.00029 -0.00017 -0.00157
O8 0.02606 -0.03140 0.04326
O9 -0.00107 0.00155 0.00458
O10 0.00393 -0.00634 0.00207
O11 0.00050 0.00190 0.00106
O12 -0.00058 0.00144 -0.00066
O13 0.00361 -0.00240 -0.00430
O14 0.00322 -0.00111 -0.00102
O15 -0.00538 0.00966 0.00007
O16 -0.00026 0.00199 -0.00084
O17 0.00036 -0.00133 0.00154
O18 -0.00626 0.00327 0.00921
O19 0.01293 -0.14461 0.02871
O20 -0.00488 -0.00173 0.00145
Al1 -0.00718 0.00063 -0.00922
Al2 -0.00091 -0.00168 -0.00045
Al3 0.00015 -0.00278 -0.00369
Al4 0.00040 0.00135 0.00271
Al5 -0.18882 0.32883 -0.03599
Al6 0.00213 -0.00074 0.00103
Ca1 0.01875 -0.01383 0.00701
Ca2 0.00005 -0.00224 -0.00047
Mn1 -0.00211 0.00298 -0.00219
Mn2 0.00000 0.00028 -0.00017
Fe1 -0.00086 0.00218 0.00309
Fe2 0.02656 -0.04720 0.00024
Fe3 0.00238 -0.00730 -0.00184
Fe4 0.02728 0.01617 -0.01585
Fe5 -0.02777 -0.01640 0.01367
Hg1 0.00076 0.00143 0.00006

Al5 moved by -0.00007 -0.00279 0.01474
O1 0.00101 0.00022 -0.00826
O2 -0.00022 -0.00085 -0.01529
O3 0.02322 0.00940 0.04879
O4 -0.03905 0.02026 0.05457
O5 -0.00075 -0.00335 -0.00393
O6 -0.00045 -0.00006 -0.00973
O7 0.00025 0.00039 -0.00988
O8 0.04291 -0.02347 0.24608
O9 -0.00051 0.00075 0.02322
O10 0.00474 0.00211 -0.00384
O11 -0.00105 0.00139 -0.00714
O12 -0.00110 0.00178 -0.00948
O13 0.00367 -0.00354 -0.01684
O14 0.00023 -0.00800 -0.00355
O15 0.00118 0.00148 -0.00078
O16 0.00024 0.00232 -0.01009
O17 0.00037 -0.00189 -0.00861
O18 0.00000 -0.00593 0.00543
O19 0.00205 -0.07355 0.05566
O20 -0.00398 0.00102 -0.00413
Al1 -0.00357 0.01971 0.03734
Al2 -0.00078 -0.00207 0.01047
Al3 -0.00022 -0.00245 0.01281
Al4 0.00050 0.00326 0.01507
Al5 -0.03903 0.07881 -0.42555
Al6 0.00204 -0.00123 0.01190
Ca1 0.01321 -0.00500 -0.02671
Ca2 -0.00035 -0.00400 0.01189
Mn1 -0.00063 0.00099 0.01807
Mn2 0.00018 0.00040 0.00747
Fe1 -0.00091 0.00277 0.01631
Fe2 0.00730 -0.00236 0.00474
Fe3 0.00079 -0.00393 -0.02223
Fe4 -0.00403 0.00047 -0.00059
Fe5 -0.00784 -0.00712 0.00123
Hg1 0.00060 0.00127 0.00552

Al5 moved by 0.00007 0.00279 -0.01474
O1 -0.00212 0.00157 0.00889
O2 -0.00053 -0.00030 0.00798
O3 -0.02369 -0.00872 -0.04796
O4 0.03884 -0.02024 -0.05483
O5 0.00009 0.00295 0.00749
O6 -0.00039 -0.00297 0.00770
O7 0.00034 -0.00081 0.00819
O8 -0.04880 0.02030 -0.27432
O9 0.00107 -0.00150 -0.01680
O10 -0.00423 -0.00111 0.00800
O11 0.00227 0.00265 0.00996
O12 0.00002 0.00110 0.00885
O13 0.00264 -0.00030 0.01313
O14 0.00429 0.00679 0.00161
O15 -0.00026 -0.00192 0.00178
O16 -0.00083 0.00174 0.00815
O17 0.00044 -0.00088 0.01233
O18 -0.00810 0.00766 0.00427
O19 -0.00197 0.07006 -0.05638
O20 0.00538 -0.00158 0.00868
Al1 -0.00096 -0.02708 -0.03353
Al2 -0.00131 -0.00095 -0.01214
Al3 -0.00088 -0.00109 -0.02116
Al4 0.00045 -0.00104 -0.01109
Al5 0.04988 -0.07904 0.45213
Al6 0.00249 -0.00016 -0.01081
Ca1 -0.01091 0.01360 0.02741
Ca2 -0.00066 0.00110 -0.01340
Mn1 -0.00048 0.00015 -0.02195
Mn2 0.00010 -0.00037 -0.00838
Fe1 -0.00106 0.00148 -0.01088
Fe2 -0.00955 0.00459 -0.00913
Fe3 -0.00323 0.00529 0.02060
Fe4 0.00204 0.00033 -0.00300
Fe5 0.00875 0.00701 -0.00572
Hg1 0.00088 0.00170 -0.00570

Al6 moved by 0.01500 -0.00002 -0.00003
O1 -0.00834 0.00037 0.00016
O2 0.04843 -0.00188 0.01387
O3 0.00053 0.00060 0.00089
O4 -0.00041 0.00000 0.00036
O5 -0.00021 0.00222 -0.00115
O6 0.02174 -0.00235 -0.00430
O7 0.02069 0.00134 -0.00081
O8 -0.00029 -0.00211 -0.00121
O9 0.00034 -0.00012 0.00321
O10 -0.00361 0.00134 0.00465
O11 0.02542 0.00167 -0.00016
O12 0.02426 0.00428 -0.00321
O13 0.00358 -0.00688 0.00992
O14 0.00240 -0.00069 0.00121
O15 0.00069 -0.00116 0.00316
O16 -0.00971 0.00670 -0.00298
O17 0.03338 0.00362 0.00815
O18 -0.00323 0.00087 0.00665
O19 0.00005 -0.00049 0.00015
O20 0.00452 0.00012 0.00442
Al1 -0.00187 -0.00249 -0.00153
Al2 0.11294 -0.00668 0.00643
Al3 0.00381 -0.02366 -0.02772
Al4 0.00258 0.03470 -0.00121
Al5 0.00137 -0.00073 0.00001
Al6 -0.28729 0.04294 0.00038
Ca1 0.00137 0.00505 0.00054
Ca2 0.00034 -0.00817 -0.01737
Mn1 0.00058 -0.00012 0.01455
Mn2 0.00143 0.02117 0.00170
Fe1 0.00725 -0.06936 -0.01700
Fe2 0.00070 0.00116 -0.00192
Fe3 -0.00120 -0.00033 -0.00156
Fe4 -0.00108 -0.00055 -0.00306
Fe5 -0.00141 -0.00007 -0.00196
Hg1 0.00026 -0.00030 0.00669

Al6 moved by -0.01500 0.00002 0.00003
O1 0.00721 0.00128 0.00043
O2 -0.04464 -0.00173 -0.01824
O3 -0.00010 0.00049 0.00076
O4 0.00038 -0.00022 0.00023
O5 -0.00043 -0.00255 0.00463
O6 -0.02612 -0.00259 0.00435
O7 -0.01710 -0.00058 -0.00296
O8 0.00098 -0.00284 -0.00356
O9 0.00022 -0.00062 0.00320
O10 0.00400 -0.00041 -0.00051
O11 -0.02418 0.00194 0.00269
O12 -0.02536 -0.00099 0.00292
O13 0.00276 0.00309 -0.01361
O14 0.00210 -0.00055 -0.00313
O15 0.00022 0.00071 -0.00228
O16 0.00917 -0.00249 0.00110
O17 -0.03677 -0.00415 -0.00687
O18 -0.00480 0.00075 0.00308
O19 0.00003 -0.00016 -0.00055
O20 -0.00298 -0.00072 0.00011
Al1 -0.00249 -0.00471 0.00580
Al2 -0.11484 0.00361 -0.00809
Al3 -0.00510 0.02003 0.01911
Al4 -0.00191 -0.03247 0.00526
Al5 0.00165 -0.00088 0.00049
Al6 0.29188 -0.04325 0.00035
Ca1 0.00098 0.00351 -0.00012
Ca2 -0.00126 0.00528 0.01592
Mn1 -0.00171 0.00125 -0.01871
Mn2 -0.00102 -0.02115 -0.00260
Fe1 -0.00918 0.07361 0.02244
Fe2 -0.00288 0.00134 -0.00213
Fe3 -0.00127 0.00161 -0.00029
Fe4 -0.00094 0.00113 -0.00016
Fe5 0.00227 0.00019 -0.00221
Hg1 0.00124 0.00326 -0.00684

Al6 moved by -0.00737 0.01306 0.00002
O1 0.00227 -0.00315 -0.00158
O2 -0.03019 0.02199 -0.02024
O3 0.00018 0.00056 0.00092
O4 0.00015 -0.00034 0.00055
O5 0.00212 -0.00318 -0.00062
O6 -0.01406 0.02263 -0.00137
O7 -0.00946 0.02342 0.00021
O8 0.00087 -0.00273 -0.00278
O9 0.00035 -0.00037 0.00361
O10 0.00216 0.00189 0.00494
O11 -0.00581 0.02147 0.00805
O12 -0.00713 0.02027 0.00516
O13 -0.00035 -0.00560 -0.00789
O14 0.00278 -0.00089 -0.00304
O15 -0.00040 -0.00056 -0.00190
O16 0.00776 0.00009 -0.00245
O17 -0.02247 0.02018 -0.00975
O18 -0.00481 0.00040 0.00401
O19 -0.00003 -0.00006 -0.00004
O20 -0.00077 0.00315 0.00068
Al1 -0.00189 -0.00391 0.00533
Al2 -0.05286 -0.02556 0.01817
Al3 -0.01982 -0.00939 0.01733
Al4 0.02560 0.02068 0.00216
Al5 0.00168 -0.00075 -0.00009
Al6 0.18149 -0.23778 0.00516
Ca1 0.00115 0.00357 -0.00039
Ca2 -0.00610 -0.00655 0.00804
Mn1 -0.00161 0.00172 -0.01912
Mn2 0.01631 0.01188 -0.00148
Fe1 -0.06349 0.12049 0.00199
Fe2 -0.00175 0.00064 -0.00096
Fe3 -0.00153 0.00151 -0.00085
Fe4 -0.00186 0.00186 -0.00219
Fe5 0.00118 -0.00159 -0.00250
Hg1 0.00037 0.00398 -0.00710

Al6 moved by 0.00737 -0.01306 -0.00002
O1 -0.00335 0.00494 0.00221
O2 0.03366 -0.02536 0.01574
O3 0.00026 0.00052 0.00073
O4 -0.00018 0.00012 0.00005
O5 -0.00277 0.00287 0.00410
O6 0.01360 -0.02544 -0.00095
O7 0.00978 -0.02406 -0.00162
O8 -0.00018 -0.00222 -0.00199
O9 0.00021 -0.00038 0.00281
O10 -0.00176 -0.00097 -0.00082
O11 0.00700 -0.01420 -0.00307
O12 0.00638 -0.02065 -0.00827
O13 0.00666 0.00172 0.00425
O14 0.00172 -0.00035 0.00112
O15 0.00133 0.00012 0.00278
O16 -0.00840 0.00393 0.00053
O17 0.01931 -0.02073 0.01104
O18 -0.00322 0.00122 0.00573
O19 0.00012 -0.00059 -0.00035
O20 0.00228 -0.00381 0.00386
Al1 -0.00246 -0.00330 -0.00105
Al2 0.05079 0.02253 -0.01985
Al3 0.01872 0.00608 -0.02592
Al4 -0.02478 -0.01821 0.00188
Al5 0.00135 -0.00087 0.00058
Al6 -0.17779 0.23641 -0.00408
Ca1 0.00120 0.00499 0.00080
Ca2 0.00514 0.00356 -0.00956
Mn1 0.00047 -0.00061 0.01497
Mn2 -0.01596 -0.01195 0.00059
Fe1 0.06165 -0.11637 0.00355
Fe2 -0.00043 0.00186 -0.00311
Fe3 -0.00095 -0.00022 -0.00100
Fe4 -0.00016 -0.00129 -0.00102
Fe5 -0.00032 0.00171 -0.00167
Hg1 0.00114 -0.00102 0.00696

Al6 moved by -0.00007 -0.00279 0.01474
O1 -0.00601 0.00207 0.02191
O2 0.02157 -0.00918 0.05176
O3 -0.00103 0.00001 -0.00684
O4 0.00128 -0.00087 -0.00721
O5 0.00088 0.00091 -0.00320
O6 -0.00420 -0.01358 0.04166
O7 0.00363 -0.00807 0.03585
O8 -0.00030 -0.00336 -0.01249
O9 0.00055 -0.00058 -0.00701
O10 0.00072 -0.00198 -0.00478
O11 0.00687 0.00106 0.04628
O12 0.00237 -0.00420 0.04518
O13 0.00181 0.00219 -0.01150
O14 0.00264 -0.00103 -0.00981
O15 -0.00006 0.00052 -0.00519
O16 0.00273 -0.00271 0.02283
O17 0.01216 -0.00810 0.05558
O18 -0.00463 0.00163 -0.00303
O19 -0.00013 0.00114 -0.00803
O20 0.00118 -0.00191 -0.00840
Al1 -0.00183 -0.00480 0.01290
Al2 -0.00982 0.02966 -0.07092
Al3 -0.02232 0.01957 0.02476
Al4 0.00812 -0.01749 0.00544
Al5 0.00222 -0.00100 0.01167
Al6 -0.00531 0.05101 -0.24432
Ca1 0.00115 0.00385 0.01250
Ca2 -0.01032 0.00528 0.02384
Mn1 0.00529 -0.00311 0.01659
Mn2 0.00571 -0.01181 0.00182
Fe1 -0.01218 -0.02800 -0.06948
Fe2 -0.00060 0.00329 0.00778
Fe3 -0.00161 0.00081 0.01070
Fe4 -0.00219 -0.00141 0.00886
Fe5 0.00017 0.00057 0.00685
Hg1 0.00147 -0.00038 0.00743

Al6 moved by 0.00007 0.00279 -0.01474
O1 0.00487 -0.00031 -0.02124
O2 -0.01982 0.00670 -0.05764
O3 0.00147 0.00107 0.00849
O4 -0.00131 0.00066 0.00780
O5 -0.00154 -0.00123 0.00664
O6 0.00160 0.00943 -0.04243
O7 -0.00094 0.00864 -0.03952
O8 0.00099 -0.00158 0.00771
O9 0.00000 -0.00016 0.01342
O10 -0.00033 0.00291 0.00888
O11 -0.00562 0.00375 -0.04272
O12 -0.00335 0.00602 -0.04685
O13 0.00450 -0.00598 0.00789
O14 0.00186 -0.00020 0.00787
O15 0.00098 -0.00097 0.00604
O16 -0.00329 0.00684 -0.02478
O17 -0.01336 0.00644 -0.05305
O18 -0.00340 -0.00002 0.01276
O19 0.00021 -0.00178 0.00764
O20 0.00034 0.00131 0.01301
Al1 -0.00252 -0.00240 -0.00862
Al2 0.00773 -0.03266 0.06929
Al3 0.02168 -0.02344 -0.03345
Al4 -0.00737 0.01961 -0.00160
Al5 0.00080 -0.00061 -0.01118
Al6 0.00886 -0.05163 0.24635
Ca1 0.00119 0.00470 -0.01209
Ca2 0.00905 -0.00809 -0.02505
Mn1 -0.00663 0.00433 -0.02085
Mn2 -0.00531 0.01192 -0.00261
Fe1 0.01022 0.03222 0.07489
Fe2 -0.00159 -0.00084 -0.01185
Fe3 -0.00087 0.00049 -0.01255
Fe4 0.00021 0.00202 -0.01209
Fe5 0.00069 -0.00045 -0.01100
Hg1 0.00006 0.00333 -0.00757

Ca1 moved by 0.01500 -0.00002 -0.00003
O1 -0.00071 0.00105 0.00079
O2 -0.00100 -0.00043 -0.00404
O3 0.00526 0.00016 0.00285
O4 0.01475 -0.00449 0.00574
O5 -0.00190 -0.00011 0.00169
O6 -0.00038 -0.00172 -0.00073
O7 0.00034 -0.00018 -0.00084
O8 -0.00784 0.00436 -0.00048
O9 -0.00230 -0.00149 0.00185
O10 0.00037 0.00157 0.00166
O11 0.00076 0.00205 0.00120
O12 -0.00060 0.00140 -0.00023
O13 0.00649 -0.00147 0.00098
O14 0.00418 0.00334 -0.00285
O15 0.00312 -0.00038 0.00047
O16 -0.00029 0.00203 -0.00101
O17 0.00035 -0.00142 0.00198
O18 0.00981 0.01430 -0.00398
O19 0.00589 0.00252 -0.00058
O20 0.00127 -0.00148 0.00268
Al1 -0.01465 -0.01490 -0.00103
Al2 -0.00118 -0.00162 -0.00093
Al3 -0.00073 -0.00170 -0.00424
Al4 -0.00016 0.00084 0.00119
Al5 0.02865 -0.00616 0.01199
Al6 0.00246 -0.00061 0.00051
Ca1 -0.06798 -0.00792 -0.00452
Ca2 0.00372 -0.00029 -0.00188
Mn1 -0.00009 0.00048 -0.00213
Mn2 0.00019 0.00000 -0.00048
Fe1 -0.00076 0.00229 0.00276
Fe2 -0.00158 0.00931 0.00733
Fe3 0.02559 0.00453 -0.00266
Fe4 -0.01371 0.00185 -0.00415
Fe5 0.00309 -0.00806 -0.01151
Hg1 -0.00040 0.00234 0.00251

Ca1 moved by -0.01500 0.00002 0.00003
O1 -0.00041 0.00076 -0.00015
O2 0.00025 -0.00071 -0.00330
O3 -0.00546 0.00069 -0.00066
O4 -0.01431 0.00399 -0.00446
O5 0.00124 -0.00020 0.00180
O6 -0.00046 -0.00132 -0.00129
O7 0.00025 -0.00023 -0.00085
O8 0.00943 -0.00954 -0.00436
O9 0.00285 0.00068 0.00445
O10 -0.00001 -0.00064 0.00247
O11 0.00047 0.00199 0.00163
O12 -0.00050 0.00147 -0.00040
O13 -0.00024 -0.00233 -0.00458
O14 -0.00020 -0.00420 0.00059
O15 -0.00221 -0.00008 0.00038
O16 -0.00029 0.00202 -0.00093
O17 0.00046 -0.00135 0.00179
O18 -0.01736 -0.01183 0.01311
O19 -0.00586 -0.00306 0.00024
O20 0.00028 0.00085 0.00183
Al1 0.01049 0.00732 0.00531
Al2 -0.00091 -0.00139 -0.00074
Al3 -0.00038 -0.00181 -0.00416
Al4 0.00111 0.00138 0.00275
Al5 -0.02555 0.00415 -0.01099
Al6 0.00207 -0.00078 0.00057
Ca1 0.06942 0.01603 0.00422
Ca2 -0.00474 -0.00257 0.00029
Mn1 -0.00102 0.00062 -0.00200
Mn2 0.00009 0.00002 -0.00039
Fe1 -0.00121 0.00196 0.00266
Fe2 -0.00072 -0.00685 -0.01142
Fe3 -0.02810 -0.00273 0.00077
Fe4 0.01179 -0.00119 0.00086
Fe5 -0.00214 0.00824 0.00743
Hg1 0.00192 0.00066 -0.00253

Ca1 moved by -0.00737 0.01306 0.00002
O1 -0.00054 0.00063 0.00098
O2 0.00006 -0.00026 -0.00564
O3 -0.00314 0.00570 0.00322
O4 -0.00911 0.00830 -0.00121
O5 0.00062 0.00056 0.00252
O6 -0.00047 -0.00123 -0.00009
O7 0.00028 -0.00002 -0.00078
O8 0.01044 -0.01162 -0.00663
O9 0.00016 -0.00374 0.00440
O10 0.00107 -0.00093 0.00225
O11 0.00060 0.00184 0.00235
O12 -0.00066 0.00136 -0.00010
O13 0.00175 -0.00473 -0.00229
O14 0.00694 0.00101 -0.00001
O15 -0.00108 0.00189 0.00065
O16 -0.00015 0.00193 -0.00069
O17 0.00043 -0.00143 0.00232
O18 -0.00717 0.01292 -0.00414
O19 -0.00161 -0.00271 -0.00900
O20 -0.00049 -0.00043 0.00210
Al1 -0.00219 0.03683 -0.01159
Al2 -0.00166 -0.00181 -0.00126
Al3 -0.00045 -0.00195 -0.00465
Al4 0.00077 0.00128 0.00106
Al5 -0.01707 0.01674 -0.01062
Al6 0.00284 -0.00107 0.00012
Ca1 0.02419 -0.07197 0.03326
Ca2 -0.00217 -0.00427 -0.00428
Mn1 -0.00083 0.00100 -0.00238
Mn2 0.00011 0.00005 -0.00080
Fe1 -0.00107 0.00309 0.00236
Fe2 0.00627 -0.00885 0.00000
Fe3 -0.00717 0.01717 0.00705
Fe4 0.00653 0.00412 -0.01256
Fe5 -0.00784 -0.00138 0.00729
Hg1 0.00183 0.00202 0.00676

Ca1 moved by 0.00737 -0.01306 -0.00002
O1 -0.00058 0.00117 -0.00033
O2 -0.00081 -0.00087 -0.00172
O3 0.00350 -0.00468 -0.00148
O4 0.00947 -0.00869 0.00224
O5 -0.00129 -0.00085 0.00095
O6 -0.00037 -0.00181 -0.00192
O7 0.00031 -0.00038 -0.00091
O8 -0.00919 0.00611 0.00181
O9 0.00046 0.00304 0.00187
O10 -0.00069 0.00186 0.00188
O11 0.00062 0.00220 0.00049
O12 -0.00044 0.00151 -0.00054
O13 0.00451 0.00089 -0.00129
O14 -0.00309 -0.00153 -0.00241
O15 0.00202 -0.00231 0.00020
O16 -0.00043 0.00212 -0.00126
O17 0.00039 -0.00134 0.00144
O18 -0.00055 -0.01107 0.01364
O19 0.00157 0.00253 0.00883
O20 0.00203 -0.00022 0.00241
Al1 -0.00190 -0.04357 0.01519
Al2 -0.00044 -0.00121 -0.00041
Al3 -0.00066 -0.00156 -0.00374
Al4 0.00017 0.00094 0.00287
Al5 0.02055 -0.01826 0.01155
Al6 0.00170 -0.00032 0.00096
Ca1 -0.02246 0.07963 -0.03237
Ca2 0.00112 0.00140 0.00270
Mn1 -0.00029 0.00011 -0.00175
Mn2 0.00017 -0.00002 -0.00006
Fe1 -0.00090 0.00118 0.00307
Fe2 -0.00849 0.01125 -0.00409
Fe3 0.00427 -0.01617 -0.00893
Fe4 -0.00862 -0.00341 0.00934
Fe5 0.00871 0.00138 -0.01136
Hg1 -0.00035 0.00096 -0.00693

Ca1 moved by -0.00007 -0.00279 0.01474
O1 0.00041 0.00015 -0.00884
O2 -0.00017 0.00010 -0.01812
O3 -0.00038 -0.00137 0.01174
O4 0.01161 -0.00676 0.02444
O5 -0.00091 -0.00108 -0.00627
O6 -0.00047 -0.00061 -0.00930
O7 0.00029 0.00104 -0.01077
O8 -0.00025 0.00129 0.02751
O9 -0.00016 0.00179 0.01360
O10 0.00023 0.00171 -0.00586
O11 -0.00049 0.00137 -0.00757
O12 -0.00171 0.00151 -0.01036
O13 0.00232 -0.00168 -0.00532
O14 -0.00639 0.00101 0.01273
O15 0.00123 -0.00139 -0.00760
O16 0.00086 0.00209 -0.01106
O17 0.00038 -0.00212 -0.00855
O18 -0.00684 -0.01272 0.03249
O19 0.00112 -0.00689 0.00728
O20 0.00087 0.00022 -0.00561
Al1 0.00209 -0.03325 0.00301
Al2 -0.00122 -0.00187 0.01149
Al3 -0.00055 -0.00199 0.01254
Al4 0.00065 0.00251 0.01344
Al5 0.00732 -0.00908 -0.02678
Al6 0.00247 -0.00112 0.01285
Ca1 -0.00137 0.05613 -0.13689
Ca2 -0.00116 -0.00009 0.00932
Mn1 -0.00037 0.00016 0.00893
Mn2 0.00021 0.00030 0.00969
Fe1 -0.00099 0.00302 0.01843
Fe2 0.00774 0.01424 0.01759
Fe3 -0.00522 -0.00414 -0.03518
Fe4 -0.00547 -0.01723 0.02631
Fe5 -0.00762 0.00780 0.01110
Hg1 0.00198 0.00693 0.02955

Ca1 moved by 0.00007 0.00279 -0.01474
O1 -0.00152 0.00165 0.00947
O2 -0.00058 -0.00124 0.01070
O3 0.00019 0.00222 -0.00927
O4 -0.01033 0.00594 -0.02186
O5 0.00023 0.00076 0.00975
O6 -0.00036 -0.00243 0.00726
O7 0.00031 -0.00144 0.00906
O8 0.00102 -0.00632 -0.03227
O9 0.00072 -0.00248 -0.00711
O10 0.00015 -0.00075 0.00998
O11 0.00170 0.00267 0.01039
O12 0.00060 0.00136 0.00970
O13 0.00397 -0.00215 0.00161
O14 0.01055 -0.00186 -0.01523
O15 -0.00029 0.00092 0.00845
O16 -0.00143 0.00196 0.00908
O17 0.00043 -0.00066 0.01229
O18 -0.00040 0.01549 -0.02354
O19 -0.00105 0.00636 -0.00732
O20 0.00068 -0.00085 0.01012
Al1 -0.00653 0.02652 0.00140
Al2 -0.00087 -0.00116 -0.01313
Al3 -0.00055 -0.00152 -0.02090
Al4 0.00029 -0.00028 -0.00945
Al5 -0.00420 0.00736 0.02700
Al6 0.00206 -0.00027 -0.01174
Ca1 0.00258 -0.04828 0.13586
Ca2 0.00019 -0.00281 -0.01084
Mn1 -0.00074 0.00095 -0.01303
Mn2 0.00007 -0.00027 -0.01053
Fe1 -0.00098 0.00125 -0.01297
Fe2 -0.00980 -0.01154 -0.02145
Fe3 0.00275 0.00538 0.03336
Fe4 0.00336 0.01746 -0.02900
Fe5 0.00840 -0.00758 -0.01520
Hg1 -0.00058 -0.00436 -0.03070

Ca2 moved by 0.01500 -0.00002 -0.00003
O1 0.00028 0.00664 -0.00885
O2 -0.00489 -0.00055 -0.00333
O3 0.00001 0.00085 0.00042
O4 -0.00005 -0.00018 0.00018
O5 -0.00028 -0.00015 0.00154
O6 0.00811 -0.00248 -0.00250
O7 -0.00103 -0.00024 -0.00097
O8 -0.00100 -0.00405 -0.00230
O9 0.00088 -0.00044 0.00276
O10 0.00016 0.00046 0.00204
O11 0.00169 -0.00357 0.01059
O12 0.00018 0.00173 -0.00156
O13 -0.00334 -0.00283 -0.00090
O14 0.00914 0.00047 -0.00344
O15 0.00047 -0.00025 0.00026
O16 0.00017 0.00169 -0.00018
O17 0.00293 -0.00123 0.00155
O18 -0.00451 0.00303 0.01514
O19 -0.00061 -0.00044 -0.00012
O20 0.00079 -0.00029 0.00188
Al1 0.01356 -0.00077 0.00331
Al2 0.00100 0.00420 0.01115
Al3 -0.00112 -0.00180 -0.00382
Al4 0.01349 0.00181 0.00164
Al5 0.00181 -0.00127 0.00030
Al6 0.00298 -0.00670 -0.01052
Ca1 0.00541 0.00480 -0.00035
Ca2 -0.03533 -0.00327 -0.00952
Mn1 -0.00050 0.00055 -0.00181
Mn2 0.00097 0.00007 -0.00012
Fe1 -0.01183 0.00191 0.00278
Fe2 -0.00117 0.00122 -0.00192
Fe3 -0.01227 0.00166 0.00032
Fe4 -0.00093 0.00030 -0.00134
Fe5 0.00049 0.00012 -0.00168
Hg1 0.01436 -0.00099 -0.00067

Ca2 moved by -0.01500 0.00002 0.00003
O1 -0.00162 -0.00473 0.00936
O2 0.00414 -0.00053 -0.00385
O3 0.00042 0.00023 0.00121
O4 0.00002 -0.00003 0.00040
O5 -0.00039 -0.00017 0.00193
O6 -0.00897 -0.00059 0.00041
O7 0.00163 -0.00019 -0.00070
O8 0.00165 -0.00091 -0.00246
O9 -0.00032 -0.00030 0.00363
O10 0.00022 0.00047 0.00208
O11 -0.00024 0.00773 -0.00791
O12 -0.00123 0.00114 0.00093
O13 0.00959 -0.00118 -0.00271
O14 -0.00421 -0.00149 0.00206
O15 0.00045 -0.00019 0.00059
O16 -0.00079 0.00236 -0.00177
O17 -0.00212 -0.00149 0.00219
O18 -0.00370 -0.00133 -0.00531
O19 0.00070 -0.00021 -0.00028
O20 0.00075 -0.00034 0.00263
Al1 -0.01789 -0.00626 0.00110
Al2 -0.00290 -0.00724 -0.01287
Al3 0.00002 -0.00172 -0.00456
Al4 -0.01256 0.00076 0.00217
Al5 0.00121 -0.00036 0.00020
Al6 0.00136 0.00529 0.01157
Ca1 -0.00306 0.00378 0.00084
Ca2 0.03409 -0.00005 0.00762
Mn1 -0.00061 0.00055 -0.00230
Mn2 -0.00069 -0.00003 -0.00071
Fe1 0.00987 0.00221 0.00262
Fe2 -0.00102 0.00127 -0.00212
Fe3 0.00979 -0.00044 -0.00226
Fe4 -0.00108 0.00028 -0.00185
Fe5 0.00037 0.00000 -0.00246
Hg1 -0.01284 0.00370 0.00054

Ca2 moved by -0.00737 0.01306 0.00002
O1 0.00296 -0.00248 0.00838
O2 0.00182 -0.00002 -0.00426
O3 0.00079 0.00062 0.00114
O4 -0.00053 0.00037 0.00087
O5 -0.00033 -0.00012 0.00137
O6 -0.00475 0.00933 -0.00188
O7 0.00094 0.00094 0.00037
O8 -0.00025 -0.00412 0.00445
O9 -0.00005 -0.00035 0.00227
O10 0.00014 0.00049 0.00194
O11 -0.00430 0.00363 0.00109
O12 0.00035 0.00025 -0.00102
O13 0.00606 -0.00175 -0.00040
O14 -0.00169 -0.00033 -0.00132
O15 0.00042 -0.00020 0.00039
O16 -0.00180 0.00111 -0.00267
O17 -0.00082 0.00185 0.00096
O18 -0.00015 -0.00208 -0.00337
O19 0.00054 -0.00088 -0.00032
O20 0.00083 -0.00028 0.00232
Al1 -0.00846 0.01385 -0.00862
Al2 0.00392 -0.01267 -0.00229
Al3 -0.00029 -0.00254 -0.00398
Al4 -0.00585 0.02951 0.01754
Al5 0.00058 -0.00025 -0.00196
Al6 -0.00403 -0.00606 0.01031
Ca1 0.00007 0.00177 0.00130
Ca2 0.01520 -0.05131 -0.01657
Mn1 -0.00058 0.00066 -0.00186
Mn2 -0.00026 0.00112 -0.00018
Fe1 0.00425 0.00906 -0.00449
Fe2 -0.00122 0.00091 -0.00171
Fe3 0.00443 -0.00004 0.00635
Fe4 -0.00096 0.00067 -0.00152
Fe5 0.00056 -0.00022 -0.00184
Hg1 -0.00752 0.00955 -0.00085

Ca2 moved by 0.00737 -0.01306 -0.00002
O1 -0.00433 0.00458 -0.00790
O2 -0.00260 -0.00112 -0.00296
O3 -0.00035 0.00046 0.00050
O4 0.00050 -0.00059 -0.00029
O5 -0.00034 -0.00019 0.00210
O6 0.00390 -0.01272 -0.00050
O7 -0.00034 -0.00137 -0.00205
O8 0.00096 -0.00081 -0.00931
O9 0.00061 -0.00039 0.00414
O10 0.00024 0.00045 0.00218
O11 0.00559 0.00056 0.00164
O12 -0.00142 0.00262 0.00039
O13 0.00022 -0.00389 -0.00320
O14 0.00630 -0.00080 -0.00049
O15 0.00051 -0.00025 0.00046
O16 0.00119 0.00295 0.00072
O17 0.00161 -0.00462 0.00281
O18 -0.00804 0.00384 0.01315
O19 -0.00046 0.00023 -0.00007
O20 0.00071 -0.00035 0.00219
Al1 0.00391 -0.02134 0.01318
Al2 -0.00592 0.00962 0.00067
Al3 -0.00082 -0.00098 -0.00441
Al4 0.00652 -0.02758 -0.01407
Al5 0.00245 -0.00137 0.00247
Al6 0.00848 0.00477 -0.00919
Ca1 0.00225 0.00683 -0.00084
Ca2 -0.01591 0.05039 0.01564
Mn1 -0.00053 0.00045 -0.00225
Mn2 0.00053 -0.00109 -0.00067
Fe1 -0.00613 -0.00488 0.00984
Fe2 -0.00097 0.00159 -0.00234
Fe3 -0.00681 0.00122 -0.00827
Fe4 -0.00106 -0.00010 -0.00168
Fe5 0.00030 0.00034 -0.00231
Hg1 0.00928 -0.00649 0.00067

Ca2 moved by -0.00007 -0.00279 0.01474
O1 -0.00639 0.00926 0.00187
O2 -0.00037 -0.00367 0.00526
O3 -0.00155 -0.00010 -0.00686
O4 0.00169 -0.00116 -0.00732
O5 -0.00033 0.00040 -0.00613
O6 -0.00046 -0.00167 0.01475
O7 0.00028 -0.00115 -0.00786
O8 0.00230 -0.00025 -0.01259
O9 0.00039 -0.00111 -0.00747
O10 -0.00035 0.00029 -0.00565
O11 0.00678 0.01061 0.00275
O12 0.00066 0.00208 -0.00920
O13 0.00263 -0.00509 0.02861
O14 0.00057 -0.00182 0.00586
O15 0.00036 -0.00013 -0.00662
O16 -0.00154 0.00269 -0.00985
O17 0.00038 0.00023 -0.00968
O18 0.00243 -0.00516 0.00092
O19 -0.00019 0.00206 -0.00851
O20 0.00126 -0.00049 -0.00544
Al1 -0.00102 -0.00099 -0.00660
Al2 0.01405 0.00099 0.02268
Al3 -0.00055 -0.00239 0.01093
Al4 0.00083 0.00493 -0.02643
Al5 0.00262 -0.00071 0.01341
Al6 -0.01268 0.00177 0.02402
Ca1 -0.00012 0.00023 0.00924
Ca2 -0.00885 -0.01319 -0.07498
Mn1 -0.00049 0.00036 0.00794
Mn2 0.00020 0.00087 0.01004
Fe1 -0.00107 -0.01076 0.01747
Fe2 -0.00046 0.00140 0.00775
Fe3 -0.00177 0.01152 0.02595
Fe4 -0.00103 -0.00023 0.00796
Fe5 -0.00004 0.00006 0.00808
Hg1 0.00188 0.00031 -0.01435

Ca2 moved by 0.00007 0.00279 -0.01474
O1 0.00514 -0.00735 -0.00173
O2 -0.00038 0.00253 -0.01262
O3 0.00198 0.00119 0.00851
O4 -0.00171 0.00093 0.00792
O5 -0.00034 -0.00072 0.00963
O6 -0.00038 -0.00212 -0.01823
O7 0.00032 0.00073 0.00618
O8 -0.00157 -0.00456 0.00776
O9 0.00018 0.00035 0.01389
O10 0.00074 0.00065 0.00981
O11 -0.00544 -0.00647 -0.00041
O12 -0.00175 0.00079 0.00858
O13 0.00364 0.00100 -0.03234
O14 0.00442 0.00082 -0.00693
O15 0.00056 -0.00031 0.00751
O16 0.00096 0.00137 0.00791
O17 0.00043 -0.00302 0.01349
O18 -0.01049 0.00680 0.00919
O19 0.00027 -0.00270 0.00813
O20 0.00027 -0.00014 0.00998
Al1 -0.00333 -0.00633 0.01064
Al2 -0.01636 -0.00408 -0.02465
Al3 -0.00056 -0.00112 -0.01936
Al4 0.00012 -0.00264 0.03076
Al5 0.00041 -0.00092 -0.01289
Al6 0.01743 -0.00324 -0.02323
Ca1 0.00244 0.00835 -0.00886
Ca2 0.00741 0.01054 0.07514
Mn1 -0.00062 0.00075 -0.01209
Mn2 0.00009 -0.00084 -0.01092
Fe1 -0.00090 0.01517 -0.01217
Fe2 -0.00174 0.00110 -0.01182
Fe3 -0.00071 -0.00999 -0.02754
Fe4 -0.00099 0.00081 -0.01119
Fe5 0.00091 0.00006 -0.01225
Hg1 -0.00041 0.00263 0.01414

Mn1 moved by 0.01500 -0.00002 -0.00003
O1 -0.00032 0.00055 -0.00042
O2 -0.00039 -0.00059 -0.00369
O3 -0.00146 -0.00234 0.00217
O4 -0.00176 0.00379 -0.00161
O5 -0.00292 0.00097 0.00127
O6 -0.00051 -0.00151 -0.00106
O7 -0.01006 -0.00024 -0.00086
O8 0.00048 -0.00259 -0.00252
O9 -0.00374 -0.00038 0.00319
O10 0.05525 0.03537 0.02271
O11 0.00083 0.00237 0.00209
O12 -0.00207 0.00647 -0.00322
O13 0.00320 -0.00191 -0.00188
O14 0.00222 -0.00061 -0.00090
O15 -0.00240 -0.00065 0.00045
O16 -0.00200 -0.00287 0.00173
O17 0.00543 -0.00138 0.00181
O18 -0.00402 0.00080 0.00474
O19 0.00392 -0.00022 0.00001
O20 0.06077 -0.03790 -0.02092
Al1 -0.00212 -0.00361 0.00217
Al2 -0.00016 -0.00100 -0.00662
Al3 0.03046 -0.00147 -0.00397
Al4 0.00008 0.00112 0.00202
Al5 -0.00137 -0.00064 0.00018
Al6 0.00327 -0.00122 0.00651
Ca1 0.00164 0.00423 0.00036
Ca2 -0.00044 -0.00145 -0.00071
Mn1 -0.17202 0.00239 0.00187
Mn2 0.01024 -0.00014 -0.00058
Fe1 -0.00098 0.00215 0.00284
Fe2 -0.00076 -0.01704 -0.00893
Fe3 -0.00149 0.00066 -0.00088
Fe4 0.03148 0.00038 -0.00165
Fe5 0.00098 0.01704 0.00430
Hg1 0.00075 0.00148 -0.00007

Mn1 moved by -0.01500 0.00002 0.00003
O1 -0.00084 0.00126 0.00106
O2 -0.00036 -0.00051 -0.00367
O3 0.00191 0.00340 -0.00053
O4 0.00170 -0.00402 0.00219
O5 0.00221 -0.00184 0.00253
O6 -0.00032 -0.00158 -0.00094
O7 0.01065 -0.00014 -0.00105
O8 0.00021 -0.00236 -0.00226
O9 0.00430 -0.00035 0.00320
O10 -0.05910 -0.03764 -0.02090
O11 0.00044 0.00168 0.00073
O12 0.00097 -0.00354 0.00255
O13 0.00308 -0.00191 -0.00179
O14 0.00228 -0.00063 -0.00103
O15 0.00333 0.00014 0.00055
O16 0.00143 0.00697 -0.00372
O17 -0.00463 -0.00123 0.00115
O18 -0.00401 0.00082 0.00499
O19 -0.00384 -0.00043 -0.00037
O20 -0.05490 0.03406 0.02308
Al1 -0.00224 -0.00360 0.00212
Al2 -0.00170 -0.00202 0.00502
Al3 -0.03157 -0.00269 -0.00442
Al4 0.00086 0.00113 0.00197
Al5 0.00440 -0.00096 0.00038
Al6 0.00103 -0.00017 -0.00536
Ca1 0.00071 0.00433 0.00005
Ca2 -0.00056 -0.00145 -0.00079
Mn1 0.17087 0.00617 -0.00051
Mn2 -0.00996 0.00048 -0.00016
Fe1 -0.00099 0.00192 0.00249
Fe2 -0.00124 0.01952 0.00484
Fe3 -0.00099 0.00063 -0.00096
Fe4 -0.03351 0.00003 -0.00192
Fe5 -0.00030 -0.01694 -0.00849
Hg1 0.00073 0.00149 -0.00010

Mn1 moved by -0.00737 0.01306 0.00002
O1 -0.00100 0.00117 0.00127
O2 -0.00040 -0.00050 -0.00348
O3 -0.00145 0.00370 0.00072
O4 0.00430 0.00040 0.00237
O5 0.00273 0.06656 -0.01942
O6 -0.00035 -0.00110 -0.00181
O7 0.00533 0.00080 0.00155
O8 0.00019 -0.00233 -0.00208
O9 0.00224 -0.00403 0.00334
O10 0.00412 -0.00071 0.00313
O11 0.00082 0.00193 0.00167
O12 0.00403 -0.00763 -0.00065
O13 0.00311 -0.00180 -0.00170
O14 0.00226 -0.00062 -0.00091
O15 0.00156 -0.00245 0.00061
O16 -0.00327 -0.00201 -0.00380
O17 -0.00218 0.00100 -0.00304
O18 -0.00397 0.00080 0.00501
O19 -0.00182 -0.00356 -0.00153
O20 -0.05675 0.03185 0.02309
Al1 -0.00222 -0.00366 0.00200
Al2 -0.00079 -0.00097 -0.00121
Al3 -0.01496 0.02563 -0.00395
Al4 0.00065 0.00064 0.00186
Al5 0.00307 -0.00323 0.00027
Al6 0.00106 0.00049 -0.00548
Ca1 0.00089 0.00472 -0.00013
Ca2 -0.00053 -0.00135 -0.00092
Mn1 0.07871 -0.14670 0.00130
Mn2 -0.00521 0.00815 0.00053
Fe1 -0.00083 0.00247 0.00874
Fe2 -0.01692 0.02963 -0.00245
Fe3 -0.00110 0.00046 -0.00115
Fe4 -0.01716 -0.00888 0.00519
Fe5 0.01513 0.00966 -0.00881
Hg1 0.00074 0.00149 -0.00017

Mn1 moved by 0.00737 -0.01306 -0.00002
O1 -0.00015 0.00067 -0.00062
O2 -0.00037 -0.00066 -0.00387
O3 0.00189 -0.00261 0.00095
O4 -0.00432 -0.00058 -0.00179
O5 -0.00277 -0.06171 0.02066
O6 -0.00047 -0.00199 -0.00021
O7 -0.00478 -0.00122 -0.00327
O8 0.00050 -0.00263 -0.00270
O9 -0.00169 0.00328 0.00306
O10 -0.00324 0.00200 0.00133
O11 0.00042 0.00214 0.00118
O12 -0.00514 0.01050 -0.00022
O13 0.00317 -0.00202 -0.00197
O14 0.00225 -0.00063 -0.00103
O15 -0.00058 0.00204 0.00038
O16 0.00265 0.00601 0.00181
O17 0.00287 -0.00370 0.00601
O18 -0.00406 0.00083 0.00472
O19 0.00192 0.00291 0.00113
O20 0.06322 -0.03472 -0.02096
Al1 -0.00214 -0.00355 0.00229
Al2 -0.00116 -0.00196 -0.00056
Al3 0.01439 -0.02881 -0.00443
Al4 0.00028 0.00159 0.00214
Al5 -0.00005 0.00161 0.00030
Al6 0.00335 -0.00168 0.00662
Ca1 0.00146 0.00384 0.00055
Ca2 -0.00047 -0.00155 -0.00058
Mn1 -0.08626 0.14415 0.00003
Mn2 0.00523 -0.00826 -0.00128
Fe1 -0.00102 0.00155 -0.00328
Fe2 0.01485 -0.02704 -0.00195
Fe3 -0.00138 0.00082 -0.00069
Fe4 0.01524 0.00930 -0.00843
Fe5 -0.01434 -0.00938 0.00461
Hg1 0.00074 0.00148 0.00001

Mn1 moved by -0.00007 -0.00279 0.01474
O1 0.00316 -0.00143 -0.00834
O2 -0.00036 -0.00184 -0.01011
O3 0.00317 0.00157 -0.00581
O4 -0.00457 0.00154 -0.00728
O5 -0.00143 -0.04407 0.02889
O6 -0.00042 0.00434 -0.00978
O7 0.00049 0.00065 0.00661
O8 -0.00007 -0.00331 -0.01114
O9 0.00048 0.00029 -0.00154
O10 0.02127 0.01379 0.02315
O11 -0.00322 -0.00031 -0.00721
O12 -0.00304 0.00356 0.00905
O13 0.00329 -0.00174 -0.01050
O14 0.00252 -0.00094 -0.00802
O15 0.00073 0.00035 0.00865
O16 0.00216 0.00427 0.00819
O17 0.00110 -0.00981 0.11572
O18 -0.00430 0.00167 -0.00183
O19 -0.00011 -0.00270 -0.00656
O20 -0.02096 0.01295 0.02371
Al1 -0.00224 -0.00447 0.01158
Al2 -0.01762 -0.01170 0.01704
Al3 -0.00112 -0.00774 -0.04833
Al4 0.00046 0.00238 0.00975
Al5 0.00172 -0.00013 0.02023
Al6 0.01889 -0.01096 0.01824
Ca1 0.00114 0.00379 0.01118
Ca2 -0.00024 -0.00111 0.00939
Mn1 0.00130 0.03247 -0.20743
Mn2 -0.00026 -0.00143 -0.01809
Fe1 -0.00076 0.02318 0.01891
Fe2 0.00289 -0.00327 0.00385
Fe3 -0.00135 0.00052 0.00779
Fe4 -0.00007 0.00193 0.00224
Fe5 -0.00320 -0.00336 0.00426
Hg1 0.00060 0.00106 0.00350

Mn1 moved by 0.00007 0.00279 -0.01474
O1 -0.00427 0.00321 0.00893
O2 -0.00039 0.00071 0.00280
O3 -0.00281 -0.00052 0.00741
O4 0.00464 -0.00180 0.00783
O5 0.00080 0.04556 -0.02541
O6 -0.00042 -0.00733 0.00768
O7 0.00011 -0.00106 -0.00816
O8 0.00076 -0.00164 0.00634
O9 0.00008 -0.00104 0.00784
O10 -0.02072 -0.01287 -0.01863
O11 0.00443 0.00433 0.00998
O12 0.00190 -0.00062 -0.00957
O13 0.00299 -0.00207 0.00678
O14 0.00200 -0.00031 0.00606
O15 0.00020 -0.00080 -0.00778
O16 -0.00269 -0.00015 -0.01002
O17 -0.00021 0.00693 -0.10209
O18 -0.00375 -0.00004 0.01153
O19 0.00019 0.00211 0.00610
O20 0.02240 -0.01365 -0.01880
Al1 -0.00212 -0.00274 -0.00725
Al2 0.01526 0.00855 -0.01839
Al3 0.00001 0.00426 0.03957
Al4 0.00048 -0.00016 -0.00575
Al5 0.00131 -0.00152 -0.01990
Al6 -0.01409 0.00944 -0.01684
Ca1 0.00120 0.00477 -0.01074
Ca2 -0.00076 -0.00178 -0.01084
Mn1 -0.00258 -0.03308 0.19208
Mn2 0.00054 0.00140 0.01698
Fe1 -0.00120 -0.01885 -0.01337
Fe2 -0.00507 0.00594 -0.00771
Fe3 -0.00113 0.00077 -0.00957
Fe4 -0.00197 -0.00148 -0.00522
Fe5 0.00404 0.00362 -0.00822
Hg1 0.00088 0.00192 -0.00366

Mn2 moved by 0.01500 -0.00002 -0.00003
O1 -0.00222 0.00254 -0.00236
O2 -0.00744 -0.00065 -0.00363
O3 0.00027 0.00072 0.00125
O4 0.00017 -0.00037 -0.00029
O5 -0.00920 -0.00008 0.00188
O6 0.00565 -0.00149 -0.00108
O7 -0.00333 0.00092 -0.00124
O8 0.00041 -0.00248 -0.00244
O9 0.00034 -0.00040 0.00319
O10 -0.00110 0.00453 -0.00117
O11 -0.00122 0.00034 0.00412
O12 0.06650 0.04815 0.02319
O13 0.00348 -0.00190 -0.00188
O14 0.00223 -0.00065 -0.00092
O15 0.00380 -0.00020 0.00184
O16 0.06445 -0.04280 -0.02421
O17 -0.00343 -0.00131 0.00176
O18 -0.00402 0.00083 0.00480
O19 -0.00021 -0.00028 -0.00027
O20 -0.00062 -0.00438 0.00559
Al1 -0.00228 -0.00361 0.00216
Al2 -0.00040 -0.02064 -0.01005
Al3 0.03368 -0.00188 -0.00420
Al4 -0.00503 0.00112 0.00185
Al5 0.00123 -0.00081 0.00026
Al6 0.00359 0.01857 0.00984
Ca1 0.00123 0.00427 0.00026
Ca2 0.00033 -0.00143 -0.00071
Mn1 0.00955 0.00011 -0.00252
Mn2 -0.19016 -0.00281 -0.00115
Fe1 0.03468 0.00213 0.00309
Fe2 -0.00067 0.00156 -0.00790
Fe3 -0.00120 0.00064 -0.00090
Fe4 -0.00093 0.00046 -0.00145
Fe5 0.00123 -0.00024 0.00333
Hg1 0.00069 0.00150 -0.00008

Mn2 moved by -0.01500 0.00002 0.00003
O1 0.00114 -0.00074 0.00301
O2 0.00669 -0.00055 -0.00365
O3 0.00014 0.00035 0.00038
O4 -0.00016 0.00014 0.00087
O5 0.00853 -0.00025 0.00183
O6 -0.00648 -0.00152 -0.00100
O7 0.00395 -0.00063 -0.00082
O8 0.00028 -0.00247 -0.00234
O9 0.00022 -0.00036 0.00323
O10 0.00150 -0.00365 0.00536
O11 0.00241 0.00370 -0.00129
O12 -0.06295 -0.04160 -0.02160
O13 0.00280 -0.00192 -0.00181
O14 0.00227 -0.00060 -0.00101
O15 -0.00286 -0.00032 -0.00036
O16 -0.06972 0.05062 0.02462
O17 0.00425 -0.00145 0.00192
O18 -0.00401 0.00079 0.00494
O19 0.00029 -0.00035 -0.00014
O20 0.00214 0.00369 -0.00102
Al1 -0.00208 -0.00360 0.00213
Al2 -0.00187 0.01775 0.00845
Al3 -0.03479 -0.00101 -0.00425
Al4 0.00597 0.00108 0.00201
Al5 0.00179 -0.00081 0.00022
Al6 0.00112 -0.01984 -0.00868
Ca1 0.00112 0.00429 0.00016
Ca2 -0.00133 -0.00146 -0.00079
Mn1 -0.01065 0.00072 -0.00176
Mn2 0.19047 -0.00589 -0.00491
Fe1 -0.03665 0.00225 0.00267
Fe2 -0.00172 0.00093 0.00380
Fe3 -0.00128 0.00064 -0.00094
Fe4 -0.00108 0.00025 -0.00168
Fe5 -0.00017 0.00035 -0.00753
Hg1 0.00079 0.00147 -0.00009

Mn2 moved by -0.00737 0.01306 0.00002
O1 0.00375 0.00254 0.00452
O2 0.00309 -0.00820 -0.00267
O3 0.00031 0.00033 0.00069
O4 -0.00022 -0.00012 0.00068
O5 0.00403 0.00086 0.00540
O6 -0.00349 -0.00408 -0.00638
O7 0.00238 0.06647 -0.02280
O8 0.00032 -0.00246 -0.00265
O9 0.00024 -0.00036 0.00292
O10 0.00451 -0.00719 0.00194
O11 -0.00198 0.00535 0.00292
O12 0.00402 -0.00095 0.00211
O13 0.00299 -0.00110 -0.00263
O14 0.00219 -0.00056 -0.00126
O15 -0.00109 0.00300 -0.00058
O16 -0.07433 0.04715 0.02705
O17 0.00233 -0.00658 0.00308
O18 -0.00401 0.00087 0.00463
O19 0.00016 -0.00011 -0.00086
O20 -0.00208 -0.00380 -0.00125
Al1 -0.00214 -0.00370 0.00250
Al2 -0.01981 0.03055 -0.00223
Al3 -0.01801 0.02984 -0.00420
Al4 0.00319 -0.00511 0.00205
Al5 0.00167 -0.00107 0.00053
Al6 0.02010 0.01208 -0.01018
Ca1 0.00114 0.00431 0.00045
Ca2 -0.00086 -0.00033 0.00021
Mn1 -0.00566 0.00882 -0.00170
Mn2 0.09866 -0.16331 -0.00773
Fe1 -0.01861 -0.00821 0.01087
Fe2 -0.00122 0.00148 -0.00208
Fe3 -0.00126 0.00068 -0.00059
Fe4 -0.00110 0.00094 0.00462
Fe5 0.00005 0.00062 -0.00744
Hg1 0.00079 0.00134 0.00001

Mn2 moved by 0.00737 -0.01306 -0.00002
O1 -0.00487 -0.00080 -0.00391
O2 -0.00379 0.00708 -0.00462
O3 0.00012 0.00074 0.00094
O4 0.00022 -0.00012 -0.00011
O5 -0.00465 -0.00117 -0.00187
O6 0.00259 0.00109 0.00432
O7 -0.00239 -0.07247 0.02340
O8 0.00037 -0.00250 -0.00213
O9 0.00034 -0.00037 0.00350
O10 -0.00410 0.00813 0.00243
O11 0.00319 -0.00134 -0.00014
O12 -0.00570 0.00338 -0.00306
O13 0.00329 -0.00272 -0.00106
O14 0.00232 -0.00068 -0.00067
O15 0.00209 -0.00342 0.00204
O16 0.06786 -0.04024 -0.02640
O17 -0.00164 0.00370 0.00062
O18 -0.00403 0.00075 0.00509
O19 -0.00009 -0.00050 0.00045
O20 0.00365 0.00320 0.00582
Al1 -0.00222 -0.00351 0.00180
Al2 0.01768 -0.03358 0.00103
Al3 0.01635 -0.03364 -0.00426
Al4 -0.00224 0.00734 0.00182
Al5 0.00136 -0.00055 -0.00004
Al6 -0.01555 -0.01368 0.01132
Ca1 0.00121 0.00425 -0.00002
Ca2 -0.00014 -0.00257 -0.00170
Mn1 0.00480 -0.00758 -0.00260
Mn2 -0.09080 0.16682 0.00138
Fe1 0.01653 0.01263 -0.00545
Fe2 -0.00109 0.00094 -0.00189
Fe3 -0.00121 0.00061 -0.00125
Fe4 -0.00101 -0.00018 -0.00787
Fe5 0.00092 -0.00067 0.00324
Hg1 0.00070 0.00163 -0.00019

Mn2 moved by -0.00007 -0.00279 0.01474
O1 -0.00464 0.00158 -0.00611
O2 -0.00025 0.00211 -0.00768
O3 -0.00220 -0.00089 -0.00606
O4 0.00289 -0.00181 -0.00672
O5 -0.00082 0.00110 0.00834
O6 -0.00054 -0.00572 -0.00694
O7 0.00000 -0.04990 0.02671
O8 -0.00017 -0.00320 -0.01073
O9 0.00039 -0.00039 -0.00402
O10 -0.00185 0.00123 0.01008
O11 0.00470 0.00274 -0.00502
O12 0.02033 0.01639 0.01917
O13 0.00329 -0.00147 -0.01004
O14 0.00269 -0.00111 -0.00793
O15 0.00153 -0.00174 0.08589
O16 -0.02330 0.01858 0.01925
O17 0.00040 -0.00133 0.01233
O18 -0.00459 0.00143 -0.00169
O19 0.00006 0.00275 -0.00700
O20 0.00257 -0.00006 0.01033
Al1 -0.00224 -0.00443 0.01119
Al2 0.00077 -0.00614 0.00294
Al3 -0.00060 -0.00901 -0.04329
Al4 0.00046 0.00220 0.02549
Al5 0.00199 -0.00081 0.00810
Al6 0.00043 -0.00560 0.00394
Ca1 0.00115 0.00383 0.01019
Ca2 -0.00020 -0.00126 0.00963
Mn1 -0.00078 -0.00023 -0.01939
Mn2 0.00236 0.03225 -0.17261
Fe1 -0.00127 0.00604 0.00295
Fe2 -0.01363 -0.00657 0.01303
Fe3 -0.00140 0.00076 0.00820
Fe4 -0.00081 0.01493 0.01136
Fe5 0.01266 -0.00748 0.01303
Hg1 0.00062 0.00122 0.00307

Mn2 moved by 0.00007 0.00279 -0.01474
O1 0.00345 0.00023 0.00678
O2 -0.00050 -0.00322 0.00047
O3 0.00264 0.00197 0.00772
O4 -0.00293 0.00159 0.00733
O5 0.00016 -0.00144 -0.00491
O6 -0.00030 0.00262 0.00495
O7 0.00059 0.04781 -0.02848
O8 0.00086 -0.00175 0.00595
O9 0.00016 -0.00036 0.01039
O10 0.00227 -0.00030 -0.00599
O11 -0.00341 0.00131 0.00787
O12 -0.02185 -0.01367 -0.02023
O13 0.00299 -0.00235 0.00634
O14 0.00182 -0.00013 0.00599
O15 -0.00077 0.00110 -0.09350
O16 0.02308 -0.01463 -0.02166
O17 0.00042 -0.00143 -0.00848
O18 -0.00345 0.00020 0.01141
O19 0.00002 -0.00339 0.00662
O20 -0.00106 -0.00057 -0.00585
Al1 -0.00212 -0.00278 -0.00689
Al2 -0.00286 0.00300 -0.00483
Al3 -0.00051 0.00548 0.03515
Al4 0.00048 0.00004 -0.02122
Al5 0.00103 -0.00080 -0.00760
Al6 0.00409 0.00408 -0.00308
Ca1 0.00119 0.00472 -0.00976
Ca2 -0.00079 -0.00164 -0.01109
Mn1 -0.00032 0.00139 0.01544
Mn2 -0.00185 -0.02998 0.18177
Fe1 -0.00071 -0.00167 0.00216
Fe2 0.01155 0.00911 -0.01733
Fe3 -0.00108 0.00054 -0.01002
Fe4 -0.00122 -0.01446 -0.01475
Fe5 -0.01189 0.00763 -0.01744
Hg1 0.00086 0.00175 -0.00325

Fe1 moved by 0.01500 -0.00002 -0.00003
O1 0.02193 0.00624 -0.00798
O2 0.01516 -0.00054 -0.00376
O3 0.00034 0.00069 0.00062
O4 0.00010 -0.00028 0.00050
O5 0.00442 -0.00017 0.00169
O6 -0.01135 -0.00154 -0.00097
O7 0.00126 -0.00025 -0.00068
O8 0.00034 -0.00253 -0.00235
O9 0.00053 -0.00037 0.00318
O10 0.00101 -0.00200 0.00717
O11 0.02825 -0.00665 0.01349
O12 0.02441 -0.00154 0.00287
O13 -0.00357 -0.00199 -0.00194
O14 0.00249 -0.00062 -0.00198
O15 -0.00093 -0.00023 0.00048
O16 0.02588 0.00583 -0.00538
O17 0.01690 -0.00080 0.00235
O18 -0.00394 0.00089 0.00564
O19 -0.00012 -0.00034 -0.00020
O20 0.00163 0.00224 -0.00289
Al1 -0.00110 -0.00347 0.00239
Al2 0.00852 0.06502 0.02289
Al3 -0.03522 -0.00159 -0.00465
Al4 0.06921 0.00091 0.00263
Al5 0.00171 -0.00084 0.00029
Al6 0.01050 -0.06800 -0.02344
Ca1 0.00139 0.00430 0.00017
Ca2 -0.01135 -0.00158 -0.00090
Mn1 -0.00055 0.00066 -0.00181
Mn2 0.03581 0.00003 -0.00070
Fe1 -0.19721 0.00488 -0.00029
Fe2 -0.00102 0.00250 -0.00043
Fe3 -0.00177 0.00071 -0.00084
Fe4 -0.00309 0.00026 -0.00159
Fe5 0.00045 -0.00113 -0.00345
Hg1 -0.00099 0.00131 -0.00018

Fe1 moved by -0.01500 0.00002 0.00003
O1 -0.02541 -0.00609 0.01053
O2 -0.01591 -0.00147 -0.00404
O3 0.00009 0.00040 0.00103
O4 -0.00013 0.00006 0.00009
O5 -0.00509 -0.00013 0.00181
O6 0.01052 -0.00176 -0.00107
O7 -0.00067 -0.00008 -0.00099
O8 0.00036 -0.00243 -0.00243
O9 0.00003 -0.00038 0.00324
O10 -0.00064 0.00294 -0.00305
O11 -0.02458 0.00894 -0.00866
O12 -0.02692 0.00565 -0.00502
O13 0.00985 -0.00180 -0.00183
O14 0.00201 -0.00062 0.00005
O15 0.00186 -0.00022 0.00043
O16 -0.02498 -0.00051 0.00190
O17 -0.01608 -0.00129 0.00193
O18 -0.00410 0.00073 0.00408
O19 0.00020 -0.00031 -0.00018
O20 -0.00007 -0.00287 0.00740
Al1 -0.00326 -0.00375 0.00192
Al2 -0.01066 -0.06801 -0.02466
Al3 0.03410 -0.00205 -0.00373
Al4 -0.06826 0.00112 0.00207
Al5 0.00131 -0.00078 0.00020
Al6 -0.00593 0.06663 0.02442
Ca1 0.00095 0.00425 0.00023
Ca2 0.01035 -0.00126 -0.00053
Mn1 -0.00056 0.00046 -0.00218
Mn2 -0.03552 0.00012 -0.00044
Fe1 0.19508 0.00071 0.00451
Fe2 -0.00116 0.00000 -0.00363
Fe3 -0.00070 0.00058 -0.00101
Fe4 0.00108 0.00029 -0.00163
Fe5 0.00040 0.00127 -0.00071
Hg1 0.00248 0.00166 -0.00010

Fe1 moved by -0.00737 0.01306 0.00002
O1 -0.00907 0.01435 0.00233
O2 -0.00732 0.06455 0.02231
O3 0.00032 0.00051 0.00063
O4 -0.00030 0.00016 -0.00004
O5 -0.00272 0.00384 0.00390
O6 0.00514 -0.01315 0.00089
O7 -0.00037 -0.01399 0.00043
O8 -0.00041 -0.00213 -0.00191
O9 0.00019 -0.00032 0.00262
O10 -0.00266 -0.00140 -0.00110
O11 -0.01522 0.02227 -0.00643
O12 -0.01667 0.01875 -0.00705
O13 0.00635 0.00291 0.00567
O14 0.00162 -0.00021 0.00175
O15 0.00125 0.00044 0.00381
O16 -0.01080 0.01482 -0.00242
O17 -0.00770 0.03600 0.01665
O18 -0.00298 0.00135 0.00606
O19 0.00015 -0.00062 -0.00046
O20 0.00287 -0.00474 0.00419
Al1 -0.00241 -0.00318 -0.00223
Al2 0.05595 0.04682 -0.02411
Al3 0.01679 0.01425 -0.02827
Al4 -0.03325 -0.02163 0.00055
Al5 0.00132 -0.00090 0.00078
Al6 -0.06395 0.11573 0.00102
Ca1 0.00121 0.00530 0.00121
Ca2 0.00465 0.00555 -0.01080
Mn1 -0.00043 0.00101 0.01657
Mn2 -0.01747 -0.01035 0.00107
Fe1 0.09628 -0.29643 -0.01112
Fe2 -0.00001 0.00200 -0.00308
Fe3 -0.00089 -0.00050 -0.00096
Fe4 0.00000 -0.00182 -0.00079
Fe5 -0.00076 0.00204 -0.00157
Hg1 0.00131 -0.00128 0.00982

Fe1 moved by 0.00737 -0.01306 -0.00002
O1 0.00826 -0.01252 -0.00192
O2 0.00696 -0.05993 -0.02647
O3 0.00011 0.00058 0.00102
O4 0.00027 -0.00038 0.00063
O5 0.00202 -0.00418 -0.00040
O6 -0.00580 0.01022 -0.00298
O7 0.00083 0.01353 -0.00201
O8 0.00109 -0.00282 -0.00286
O9 0.00037 -0.00043 0.00380
O10 0.00305 0.00238 0.00523
O11 0.01936 -0.02020 0.01148
O12 0.01338 -0.01406 0.00422
O13 -0.00011 -0.00669 -0.00937
O14 0.00288 -0.00103 -0.00366
O15 -0.00032 -0.00089 -0.00293
O16 0.00999 -0.01083 0.00074
O17 0.00830 -0.04303 -0.01554
O18 -0.00505 0.00028 0.00368
O19 -0.00007 -0.00002 0.00006
O20 -0.00133 0.00413 0.00033
Al1 -0.00195 -0.00404 0.00650
Al2 -0.05805 -0.04975 0.02244
Al3 -0.01772 -0.01789 0.01971
Al4 0.03446 0.02363 0.00350
Al5 0.00170 -0.00071 -0.00029
Al6 0.06843 -0.11703 -0.00009
Ca1 0.00114 0.00326 -0.00080
Ca2 -0.00573 -0.00839 0.00936
Mn1 -0.00070 0.00009 -0.02068
Mn2 0.01772 0.01050 -0.00193
Fe1 -0.09949 0.29926 0.01611
Fe2 -0.00218 0.00049 -0.00098
Fe3 -0.00159 0.00179 -0.00090
Fe4 -0.00202 0.00239 -0.00243
Fe5 0.00162 -0.00191 -0.00259
Hg1 0.00018 0.00422 -0.01002

Fe1 moved by -0.00007 -0.00279 0.01474
O1 -0.01877 -0.00969 0.04001
O2 -0.00021 0.02749 0.03765
O3 -0.00115 -0.00039 -0.00839
O4 0.00118 -0.00113 -0.00894
O5 -0.00028 0.00044 -0.01164
O6 -0.00017 -0.00434 0.02554
O7 0.00029 0.00709 0.02475
O8 -0.00044 -0.00347 -0.01429
O9 0.00039 -0.00017 -0.00900
O10 -0.00097 0.00211 -0.00478
O11 0.02066 -0.00987 0.04230
O12 0.01071 -0.00700 0.04103
O13 0.00324 -0.00509 -0.01010
O14 0.00379 -0.00211 -0.01139
O15 0.00033 -0.00099 -0.00778
O16 -0.01109 -0.00584 0.04001
O17 0.00058 0.02257 0.04828
O18 -0.00530 0.00114 -0.00487
O19 0.00002 0.00184 -0.00937
O20 0.00192 0.00130 -0.00456
Al1 -0.00215 -0.00450 0.01533
Al2 0.00495 -0.03101 -0.07248
Al3 -0.00083 -0.03442 0.03214
Al4 0.00043 0.02257 0.00143
Al5 0.00227 -0.00084 0.01371
Al6 -0.00404 -0.02995 -0.07137
Ca1 0.00123 0.00368 0.01562
Ca2 -0.00033 -0.01105 0.01474
Mn1 -0.00037 0.00724 0.01141
Mn2 0.00021 0.01158 0.00151
Fe1 -0.00321 0.04854 -0.20820
Fe2 0.00083 0.00041 0.01014
Fe3 -0.00156 0.00092 0.01290
Fe4 -0.00105 0.00020 0.00875
Fe5 -0.00129 -0.00095 0.01038
Hg1 0.00021 0.00371 0.00948

Fe1 moved by 0.00007 0.00279 -0.01474
O1 0.01586 0.01034 -0.03828
O2 -0.00054 -0.02842 -0.04547
O3 0.00158 0.00148 0.01004
O4 -0.00121 0.00092 0.00954
O5 -0.00039 -0.00075 0.01523
O6 -0.00067 0.00131 -0.02758
O7 0.00030 -0.00753 -0.02655
O8 0.00113 -0.00147 0.00953
O9 0.00017 -0.00058 0.01541
O10 0.00135 -0.00118 0.00889
O11 -0.01761 0.01274 -0.03840
O12 -0.01383 0.01147 -0.04354
O13 0.00304 0.00130 0.00650
O14 0.00073 0.00084 0.00947
O15 0.00059 0.00055 0.00868
O16 0.01254 0.01147 -0.04380
O17 0.00023 -0.02589 -0.04433
O18 -0.00274 0.00046 0.01461
O19 0.00006 -0.00249 0.00898
O20 -0.00038 -0.00195 0.00906
Al1 -0.00221 -0.00269 -0.01109
Al2 -0.00700 0.02808 0.07099
Al3 -0.00027 0.03161 -0.04111
Al4 0.00051 -0.02044 0.00230
Al5 0.00076 -0.00078 -0.01324
Al6 0.00853 0.02865 0.07264
Ca1 0.00112 0.00488 -0.01521
Ca2 -0.00068 0.00801 -0.01620
Mn1 -0.00074 -0.00629 -0.01547
Mn2 0.00008 -0.01155 -0.00221
Fe1 0.00122 -0.04532 0.21575
Fe2 -0.00305 0.00211 -0.01423
Fe3 -0.00092 0.00038 -0.01476
Fe4 -0.00096 0.00037 -0.01197
Fe5 0.00218 0.00109 -0.01457
Hg1 0.00127 -0.00072 -0.00966

Fe2 moved by 0.01500 -0.00002 -0.00003
O1 -0.00012 0.00076 -0.00014
O2 -0.00037 -0.00103 -0.00377
O3 -0.00494 0.00164 0.00057
O4 0.01391 -0.00272 -0.00211
O5 0.02989 -0.01647 0.02931
O6 -0.00041 -0.00103 -0.00205
O7 0.00023 -0.00290 0.00087
O8 -0.00118 0.00174 -0.00814
O9 0.01534 0.00200 -0.01018
O10 -0.00653 -0.00446 0.00445
O11 0.00018 0.00190 0.00101
O12 0.00345 0.00097 -0.00319
O13 0.00316 -0.00221 -0.00289
O14 -0.00076 -0.00028 -0.00073
O15 0.03832 0.01287 -0.03016
O16 -0.00436 0.00142 -0.00349
O17 0.00066 -0.00085 -0.00176
O18 0.00010 0.00126 0.00446
O19 0.02293 -0.01149 0.01866
O20 0.01341 0.00018 0.00812
Al1 -0.00226 -0.00203 0.00630
Al2 -0.00284 -0.00131 -0.00042
Al3 0.00421 0.01935 0.01930
Al4 0.00048 0.00098 0.00227
Al5 0.00234 -0.03218 0.00285
Al6 0.00405 -0.00044 0.00108
Ca1 0.00081 0.01249 0.01067
Ca2 -0.00058 -0.00164 -0.00015
Mn1 -0.00024 -0.01759 -0.00147
Mn2 0.00065 0.00023 -0.01324
Fe1 -0.00091 0.00341 0.00491
Fe2 -0.28868 -0.03554 -0.02494
Fe3 0.00029 -0.00187 -0.01448
Fe4 0.01003 0.07276 0.01781
Fe5 0.14907 0.00082 -0.00930
Hg1 0.00068 0.00127 -0.00007

Fe2 moved by -0.01500 0.00002 0.00003
O1 -0.00099 0.00104 0.00077
O2 -0.00038 -0.00012 -0.00357
O3 0.00536 -0.00045 0.00113
O4 -0.01412 0.00308 0.00309
O5 -0.02755 0.01452 -0.02287
O6 -0.00042 -0.00201 0.00000
O7 0.00040 0.00252 -0.00254
O8 0.00193 -0.00669 0.00329
O9 -0.01266 -0.00147 0.01462
O10 0.00697 0.00526 -0.00030
O11 0.00103 0.00214 0.00180
O12 -0.00454 0.00185 0.00254
O13 0.00312 -0.00161 -0.00081
O14 0.00526 -0.00097 -0.00122
O15 -0.04116 -0.01582 0.03424
O16 0.00379 0.00264 0.00154
O17 0.00014 -0.00191 0.00551
O18 -0.00811 0.00038 0.00529
O19 -0.02542 0.01250 -0.02150
O20 -0.01201 -0.00124 -0.00388
Al1 -0.00211 -0.00516 -0.00198
Al2 0.00076 -0.00169 -0.00123
Al3 -0.00552 -0.02266 -0.02758
Al4 0.00047 0.00125 0.00172
Al5 0.00039 0.03067 -0.00238
Al6 0.00047 -0.00094 0.00000
Ca1 0.00166 -0.00397 -0.01018
Ca2 -0.00042 -0.00126 -0.00133
Mn1 -0.00074 0.01868 -0.00269
Mn2 -0.00036 -0.00023 0.01234
Fe1 -0.00106 0.00083 0.00053
Fe2 0.28801 0.03888 0.01917
Fe3 -0.00276 0.00317 0.01264
Fe4 -0.01203 -0.07220 -0.02110
Fe5 -0.14816 -0.00069 0.00499
Hg1 0.00080 0.00170 -0.00010

Fe2 moved by -0.00737 0.01306 0.00002
O1 -0.00077 0.00071 -0.00005
O2 -0.00058 -0.00006 -0.00378
O3 0.00347 -0.00651 0.00067
O4 -0.01523 0.04140 0.02748
O5 -0.02167 0.02676 -0.01761
O6 -0.00022 -0.00141 -0.00049
O7 -0.00224 -0.00066 -0.00511
O8 0.00504 -0.00958 -0.00613
O9 -0.00643 0.01131 0.00317
O10 -0.00117 0.00197 0.00289
O11 0.00070 0.00184 0.00133
O12 -0.00279 0.00588 -0.00039
O13 0.00316 -0.00212 -0.00213
O14 0.00244 -0.00017 0.00017
O15 -0.00604 0.01390 -0.00022
O16 0.00132 0.00393 0.00358
O17 0.00108 -0.00235 0.00173
O18 -0.00491 0.00139 0.00613
O19 -0.01928 0.02565 -0.02354
O20 -0.01167 0.03373 0.02553
Al1 -0.00224 -0.00186 0.00016
Al2 -0.00004 -0.00335 -0.00077
Al3 0.01528 -0.02970 -0.00405
Al4 0.00032 0.00150 0.00198
Al5 -0.02658 0.04735 0.00166
Al6 0.00132 -0.00147 0.00198
Ca1 0.00845 -0.00582 0.00541
Ca2 -0.00048 -0.00171 -0.00097
Mn1 -0.01652 0.02882 -0.00270
Mn2 0.00015 0.00033 -0.00107
Fe1 0.00007 0.00287 0.00115
Fe2 0.10792 -0.20595 -0.01048
Fe3 -0.00189 -0.00009 -0.00073
Fe4 0.06335 0.05139 -0.03012
Fe5 -0.07410 -0.02936 0.02537
Hg1 0.00077 0.00146 -0.00013

Fe2 moved by 0.00737 -0.01306 -0.00002
O1 -0.00034 0.00109 0.00068
O2 -0.00017 -0.00109 -0.00353
O3 -0.00322 0.00749 0.00101
O4 0.01500 -0.04609 -0.02990
O5 0.02334 -0.02794 0.02329
O6 -0.00061 -0.00163 -0.00154
O7 0.00285 0.00022 0.00344
O8 -0.00433 0.00469 0.00138
O9 0.00671 -0.01221 0.00347
O10 0.00159 -0.00101 0.00125
O11 0.00051 0.00220 0.00149
O12 0.00171 -0.00300 -0.00027
O13 0.00312 -0.00170 -0.00155
O14 0.00209 -0.00108 -0.00212
O15 0.00756 -0.01402 0.00068
O16 -0.00192 0.00015 -0.00551
O17 -0.00028 -0.00042 0.00199
O18 -0.00316 0.00023 0.00359
O19 0.01666 -0.02486 0.02069
O20 0.01369 -0.03173 -0.01868
Al1 -0.00212 -0.00536 0.00412
Al2 -0.00207 0.00033 -0.00090
Al3 -0.01645 0.02616 -0.00433
Al4 0.00062 0.00073 0.00198
Al5 0.02950 -0.04908 -0.00178
Al6 0.00323 0.00009 -0.00090
Ca1 -0.00606 0.01443 -0.00495
Ca2 -0.00052 -0.00119 -0.00052
Mn1 0.01551 -0.02769 -0.00113
Mn2 0.00014 -0.00030 0.00007
Fe1 -0.00203 0.00139 0.00427
Fe2 -0.11021 0.20965 0.00777
Fe3 -0.00060 0.00141 -0.00096
Fe4 -0.06542 -0.05084 0.02694
Fe5 0.07499 0.02947 -0.02955
Hg1 0.00071 0.00152 -0.00004

Fe2 moved by -0.00007 -0.00279 0.01474
O1 0.00053 0.00076 -0.00662
O2 -0.00075 -0.00108 -0.01401
O3 0.00549 0.00544 0.01925
O4 -0.00946 0.01782 0.03853
O5 0.02074 -0.01877 0.05442
O6 -0.00014 -0.00085 -0.00816
O7 -0.00067 0.00067 -0.00610
O8 0.00118 -0.00082 -0.00896
O9 -0.00772 -0.00831 0.04792
O10 -0.00359 -0.00236 0.01885
O11 -0.00067 0.00183 -0.00529
O12 -0.00145 0.00062 -0.01172
O13 0.00314 -0.00141 -0.00968
O14 0.00259 -0.00110 -0.00806
O15 -0.03053 -0.02154 0.05632
O16 -0.00048 0.00046 -0.00777
O17 0.00077 -0.00143 -0.00485
O18 -0.00426 0.00164 -0.00345
O19 0.01395 -0.02304 0.04637
O20 -0.00085 0.01804 0.04855
Al1 -0.00130 -0.00584 0.01160
Al2 -0.00121 -0.00153 0.00756
Al3 0.01959 0.01560 0.02292
Al4 0.00037 0.00228 0.01201
Al5 -0.00537 -0.01705 0.00475
Al6 0.00240 0.00074 0.01023
Ca1 0.00886 0.01294 0.01887
Ca2 -0.00038 -0.00097 0.00909
Mn1 -0.00387 -0.00764 0.00293
Mn2 -0.00573 -0.00348 0.01561
Fe1 0.00039 0.00150 0.01494
Fe2 -0.01496 0.02704 -0.23254
Fe3 -0.00576 -0.00007 0.01510
Fe4 0.01160 -0.02467 -0.06941
Fe5 0.00698 0.03364 -0.08304
Hg1 0.00058 0.00094 0.00378

Fe2 moved by 0.00007 0.00279 -0.01474
O1 -0.00165 0.00105 0.00726
O2 -0.00002 -0.00008 0.00670
O3 -0.00507 -0.00440 -0.01771
O4 0.00940 -0.01860 -0.03798
O5 -0.01860 0.01724 -0.04893
O6 -0.00069 -0.00220 0.00613
O7 0.00126 -0.00108 0.00447
O8 -0.00047 -0.00414 0.00410
O9 0.01017 0.00860 -0.04299
O10 0.00399 0.00327 -0.01462
O11 0.00189 0.00221 0.00813
O12 0.00035 0.00223 0.01103
O13 0.00315 -0.00241 0.00600
O14 0.00190 -0.00015 0.00612
O15 0.02888 0.01969 -0.05416
O16 -0.00011 0.00358 0.00588
O17 0.00004 -0.00134 0.00865
O18 -0.00377 -0.00002 0.01323
O19 -0.01628 0.02372 -0.04845
O20 0.00250 -0.01733 -0.04341
Al1 -0.00309 -0.00133 -0.00730
Al2 -0.00087 -0.00148 -0.00926
Al3 -0.02027 -0.01876 -0.03112
Al4 0.00057 -0.00006 -0.00804
Al5 0.00820 0.01564 -0.00410
Al6 0.00212 -0.00208 -0.00915
Ca1 -0.00665 -0.00459 -0.01859
Ca2 -0.00062 -0.00193 -0.01059
Mn1 0.00286 0.00869 -0.00721
Mn2 0.00583 0.00343 -0.01646
Fe1 -0.00233 0.00271 -0.00952
Fe2 0.01276 -0.02521 0.22766
Fe3 0.00343 0.00140 -0.01699
Fe4 -0.01360 0.02529 0.06619
Fe5 -0.00606 -0.03356 0.07894
Hg1 0.00090 0.00204 -0.00395

Fe3 moved by 0.01500 -0.00002 -0.00003
O1 -0.00043 0.00093 -0.00021
O2 -0.00044 -0.00063 -0.00357
O3 -0.00086 0.00336 -0.00095
O4 0.00003 -0.00201 0.00037
O5 -0.00080 -0.00033 0.00206
O6 -0.00037 -0.00137 -0.00080
O7 0.00016 -0.00021 -0.00064
O8 -0.00943 -0.00763 -0.00228
O9 0.00562 0.00044 -0.00253
O10 0.00037 0.00083 0.00316
O11 0.00064 0.00187 0.00249
O12 -0.00053 0.00147 -0.00016
O13 -0.00356 -0.00082 -0.00253
O14 0.07914 -0.01924 -0.06376
O15 0.00075 -0.00013 0.00045
O16 -0.00029 0.00196 -0.00070
O17 0.00057 -0.00137 0.00212
O18 0.08748 0.00493 0.06018
O19 -0.00756 -0.00022 -0.00062
O20 0.00056 -0.00048 0.00170
Al1 0.04852 -0.00253 -0.00100
Al2 -0.00110 -0.00126 -0.00093
Al3 -0.00032 -0.00176 -0.00458
Al4 0.00154 0.00120 0.00207
Al5 0.00838 -0.00090 0.00248
Al6 0.00230 -0.00100 0.00006
Ca1 0.02797 0.01264 -0.00197
Ca2 -0.01153 -0.00121 -0.00137
Mn1 -0.00081 0.00057 -0.00220
Mn2 0.00018 0.00001 -0.00063
Fe1 -0.00152 0.00222 0.00235
Fe2 0.00056 0.00140 -0.00671
Fe3 -0.22620 0.00896 0.01802
Fe4 -0.00019 -0.00093 -0.00200
Fe5 -0.00028 0.00046 0.00288
Hg1 0.00145 0.00076 -0.00029

Fe3 moved by -0.01500 0.00002 0.00003
O1 -0.00070 0.00088 0.00088
O2 -0.00032 -0.00053 -0.00371
O3 0.00131 -0.00231 0.00255
O4 -0.00006 0.00175 0.00013
O5 0.00013 -0.00001 0.00146
O6 -0.00046 -0.00168 -0.00118
O7 0.00044 -0.00021 -0.00102
O8 0.01008 0.00251 -0.00259
O9 -0.00490 -0.00114 0.00814
O10 0.00005 0.00011 0.00101
O11 0.00058 0.00218 0.00036
O12 -0.00055 0.00139 -0.00043
O13 0.00984 -0.00298 -0.00105
O14 -0.06988 0.01632 0.05646
O15 0.00018 -0.00029 0.00041
O16 -0.00030 0.00209 -0.00121
O17 0.00024 -0.00140 0.00168
O18 -0.10359 -0.00409 -0.05657
O19 0.00766 -0.00041 -0.00002
O20 0.00094 -0.00015 0.00285
Al1 -0.05281 -0.00452 0.00469
Al2 -0.00099 -0.00175 -0.00079
Al3 -0.00079 -0.00175 -0.00387
Al4 -0.00060 0.00100 0.00183
Al5 -0.00530 -0.00050 -0.00171
Al6 0.00223 -0.00038 0.00098
Ca1 -0.02573 -0.00447 0.00250
Ca2 0.01054 -0.00164 -0.00013
Mn1 -0.00030 0.00054 -0.00194
Mn2 0.00010 0.00002 -0.00026
Fe1 -0.00045 0.00203 0.00303
Fe2 -0.00253 0.00112 0.00264
Fe3 0.22686 -0.00500 -0.00692
Fe4 -0.00183 0.00134 -0.00129
Fe5 0.00090 -0.00030 -0.00709
Hg1 0.00004 0.00223 0.00012

Fe3 moved by -0.00737 0.01306 0.00002
O1 -0.00054 0.00094 0.00000
O2 -0.00037 -0.00060 -0.00147
O3 0.00319 -0.00455 0.00499
O4 -0.00149 -0.00087 0.00237
O5 -0.00011 0.00063 0.00065
O6 -0.00043 -0.00165 -0.00215
O7 0.00037 -0.00044 -0.00077
O8 -0.00168 -0.00789 0.00007
O9 -0.00183 0.00984 0.01138
O10 0.00012 -0.00025 0.00170
O11 0.00048 0.00216 0.00013
O12 -0.00033 0.00146 -0.00032
O13 0.00700 -0.00091 -0.00396
O14 -0.05000 0.02476 0.04012
O15 0.00045 0.00065 0.00061
O16 -0.00052 0.00211 -0.00104
O17 0.00031 -0.00124 0.00151
O18 -0.03979 0.00951 -0.01811
O19 0.00387 0.00019 0.00151
O20 0.00090 -0.00084 0.00279
Al1 -0.02721 -0.00685 0.00130
Al2 -0.00015 -0.00129 -0.00064
Al3 -0.00068 -0.00153 -0.00402
Al4 -0.00019 0.00136 0.00339
Al5 -0.00050 0.00796 -0.00309
Al6 0.00139 -0.00014 0.00096
Ca1 -0.00876 0.01876 0.00060
Ca2 0.00585 -0.00160 0.00912
Mn1 -0.00042 0.00037 -0.00215
Mn2 0.00012 0.00005 -0.00024
Fe1 -0.00067 0.00094 0.00289
Fe2 -0.00400 -0.00076 -0.00080
Fe3 0.11510 -0.05253 -0.04129
Fe4 -0.00210 0.00406 0.00059
Fe5 0.00254 -0.00292 -0.00679
Hg1 0.00010 0.00115 0.00013

Fe3 moved by 0.00737 -0.01306 -0.00002
O1 -0.00058 0.00087 0.00064
O2 -0.00038 -0.00056 -0.00571
O3 -0.00282 0.00564 -0.00351
O4 0.00151 0.00064 -0.00187
O5 -0.00056 -0.00097 0.00287
O6 -0.00040 -0.00140 0.00013
O7 0.00022 0.00002 -0.00088
O8 0.00218 0.00314 -0.00487
O9 0.00249 -0.01079 -0.00550
O10 0.00029 0.00120 0.00247
O11 0.00074 0.00188 0.00270
O12 -0.00075 0.00141 -0.00027
O13 -0.00074 -0.00281 0.00028
O14 0.05713 -0.02603 -0.04472
O15 0.00046 -0.00110 0.00025
O16 -0.00008 0.00194 -0.00086
O17 0.00050 -0.00152 0.00228
O18 0.03100 -0.00851 0.02721
O19 -0.00378 -0.00081 -0.00194
O20 0.00062 0.00023 0.00176
Al1 0.02283 -0.00071 0.00283
Al2 -0.00190 -0.00170 -0.00107
Al3 -0.00043 -0.00198 -0.00444
Al4 0.00113 0.00086 0.00058
Al5 0.00343 -0.00975 0.00383
Al6 0.00311 -0.00122 0.00008
Ca1 0.01129 -0.00974 -0.00016
Ca2 -0.00687 -0.00117 -0.01053
Mn1 -0.00070 0.00073 -0.00199
Mn2 0.00016 -0.00003 -0.00064
Fe1 -0.00130 0.00326 0.00249
Fe2 0.00193 0.00335 -0.00333
Fe3 -0.11944 0.05430 0.04329
Fe4 0.00014 -0.00366 -0.00377
Fe5 -0.00180 0.00321 0.00259
Hg1 0.00138 0.00175 -0.00027

Fe3 moved by -0.00007 -0.00279 0.01474
O1 0.00054 0.00082 -0.00832
O2 -0.00043 -0.00131 -0.01520
O3 -0.00014 0.00185 0.00781
O4 0.00037 0.00102 0.00752
O5 -0.00007 0.00195 -0.00669
O6 -0.00043 -0.00107 -0.00980
O7 0.00033 0.00082 -0.00985
O8 0.00033 0.00579 0.01810
O9 -0.00574 0.01020 0.12006
O10 -0.00170 -0.00066 -0.00657
O11 -0.00058 0.00191 -0.00734
O12 -0.00151 0.00151 -0.00967
O13 0.00354 -0.00067 -0.00791
O14 -0.06158 0.01168 0.06461
O15 0.00018 -0.00025 -0.00527
O16 0.00066 0.00213 -0.01032
O17 0.00035 -0.00194 -0.00802
O18 0.06103 0.00238 0.05876
O19 -0.00065 -0.00141 0.00748
O20 0.00272 -0.00123 -0.00627
Al1 -0.00646 -0.02141 0.00102
Al2 -0.00056 -0.00190 0.01068
Al3 -0.00058 -0.00204 0.01168
Al4 0.00036 0.00252 0.01346
Al5 0.00002 -0.00233 -0.02072
Al6 0.00183 -0.00105 0.01208
Ca1 -0.00135 0.00844 -0.03247
Ca2 0.00069 0.00744 0.02556
Mn1 -0.00050 0.00035 0.00661
Mn2 0.00018 0.00038 0.00873
Fe1 -0.00088 0.00236 0.01655
Fe2 -0.01399 -0.00574 0.01290
Fe3 0.01009 -0.02942 -0.27311
Fe4 -0.00086 0.01430 0.01074
Fe5 0.01436 -0.00754 0.01596
Hg1 0.00049 0.00215 0.00715

Fe3 moved by 0.00007 0.00279 -0.01474
O1 -0.00165 0.00098 0.00893
O2 -0.00032 0.00017 0.00789
O3 0.00058 -0.00077 -0.00609
O4 -0.00040 -0.00122 -0.00686
O5 -0.00060 -0.00227 0.01014
O6 -0.00041 -0.00196 0.00775
O7 0.00026 -0.00123 0.00815
O8 0.00039 -0.01062 -0.02278
O9 0.00566 -0.00931 -0.10268
O10 0.00210 0.00160 0.01069
O11 0.00180 0.00213 0.01013
O12 0.00042 0.00136 0.00903
O13 0.00274 -0.00311 0.00416
O14 0.06984 -0.01412 -0.06823
O15 0.00074 -0.00019 0.00617
O16 -0.00124 0.00193 0.00836
O17 0.00047 -0.00083 0.01176
O18 -0.07204 -0.00108 -0.04953
O19 0.00074 0.00076 -0.00777
O20 -0.00119 0.00059 0.01078
Al1 0.00215 0.01406 0.00341
Al2 -0.00151 -0.00110 -0.01233
Al3 -0.00052 -0.00147 -0.02006
Al4 0.00058 -0.00029 -0.00943
Al5 0.00298 0.00066 0.02097
Al6 0.00268 -0.00033 -0.01097
Ca1 0.00374 0.00025 0.03270
Ca2 -0.00169 -0.01052 -0.02726
Mn1 -0.00061 0.00076 -0.01072
Mn2 0.00010 -0.00035 -0.00959
Fe1 -0.00109 0.00187 -0.01110
Fe2 0.01169 0.00822 -0.01674
Fe3 -0.01284 0.03070 0.26206
Fe4 -0.00115 -0.01367 -0.01381
Fe5 -0.01337 0.00764 -0.01986
Hg1 0.00099 0.00077 -0.00733

Fe4 moved by 0.01500 -0.00002 -0.00003
O1 -0.00047 0.00093 0.00066
O2 0.00001 -0.00058 -0.00357
O3 0.02417 0.00024 0.01638
O4 0.04559 0.00919 -0.02857
O5 0.00192 -0.00067 0.00059
O6 -0.00079 -0.00155 -0.00096
O7 0.00511 -0.00022 -0.00080
O8 -0.00696 -0.00117 0.00165
O9 0.01349 -0.00062 0.00377
O10 0.03806 -0.00855 0.02501
O11 0.00075 0.00203 0.00118
O12 0.00027 -0.00134 0.00431
O13 0.00321 -0.00177 -0.00144
O14 0.00291 -0.00054 -0.00180
O15 0.01570 -0.00021 -0.00016
O16 0.00042 0.00469 -0.00553
O17 -0.00098 -0.00135 0.00198
O18 -0.00417 0.00093 0.00522
O19 -0.00815 -0.00073 0.00021
O20 0.03636 0.00534 -0.02046
Al1 -0.00260 -0.00425 0.00197
Al2 -0.00109 -0.00046 0.00044
Al3 -0.03232 -0.00122 -0.00415
Al4 0.00075 0.00108 0.00189
Al5 0.05747 -0.00173 -0.00308
Al6 0.00220 -0.00171 -0.00089
Ca1 -0.01159 0.00577 -0.00405
Ca2 -0.00043 -0.00135 -0.00076
Mn1 0.03195 0.00024 -0.00086
Mn2 0.00021 -0.00001 -0.00034
Fe1 -0.00307 0.00212 0.00263
Fe2 0.00996 0.08140 0.02621
Fe3 -0.00043 -0.00019 -0.00090
Fe4 -0.23033 -0.01007 0.01207
Fe5 0.01213 -0.07519 -0.02785
Hg1 0.00074 0.00154 -0.00005

Fe4 moved by -0.01500 0.00002 0.00003
O1 -0.00065 0.00087 -0.00003
O2 -0.00076 -0.00057 -0.00374
O3 -0.02601 0.00226 -0.01689
O4 -0.04199 -0.00706 0.02625
O5 -0.00259 0.00031 0.00291
O6 -0.00005 -0.00148 -0.00107
O7 -0.00452 -0.00021 -0.00091
O8 0.00763 -0.00382 -0.00638
O9 -0.01292 0.00021 0.00290
O10 -0.03575 0.00780 -0.01858
O11 0.00047 0.00201 0.00164
O12 -0.00134 0.00421 -0.00493
O13 0.00307 -0.00204 -0.00224
O14 0.00162 -0.00071 -0.00015
O15 -0.01474 -0.00092 0.00061
O16 -0.00103 -0.00063 0.00360
O17 0.00179 -0.00141 0.00172
O18 -0.00390 0.00069 0.00450
O19 0.00824 0.00031 -0.00058
O20 -0.03687 -0.00774 0.02739
Al1 -0.00176 -0.00299 0.00230
Al2 -0.00100 -0.00257 -0.00210
Al3 0.03121 -0.00223 -0.00423
Al4 0.00019 0.00115 0.00208
Al5 -0.05439 0.00025 0.00295
Al6 0.00234 0.00031 0.00198
Ca1 0.01391 0.00271 0.00455
Ca2 -0.00057 -0.00155 -0.00073
Mn1 -0.03304 0.00077 -0.00298
Mn2 0.00007 0.00003 -0.00066
Fe1 0.00110 0.00215 0.00279
Fe2 -0.01215 -0.07887 -0.03025
Fe3 -0.00206 0.00148 -0.00080
Fe4 0.22700 0.01057 -0.01452
Fe5 -0.01125 0.07527 0.02367
Hg1 0.00075 0.00144 -0.00012

Fe4 moved by -0.00737 0.01306 0.00002
O1 -0.00087 0.00119 0.00083
O2 -0.00058 -0.00064 -0.00345
O3 -0.01809 0.01423 -0.01489
O4 -0.00896 0.01070 0.00240
O5 -0.00136 -0.00853 -0.00040
O6 -0.00024 -0.00206 -0.00062
O7 -0.00205 0.00299 0.00198
O8 0.00505 0.00008 0.00296
O9 -0.00522 0.01224 0.01529
O10 -0.02847 0.01931 -0.02422
O11 0.00081 0.00231 0.00220
O12 -0.00297 -0.00001 -0.00225
O13 0.00301 -0.00153 -0.00093
O14 0.00436 -0.00130 -0.00142
O15 -0.00652 0.04487 0.03550
O16 0.00136 -0.00211 0.00157
O17 0.00111 -0.00049 0.00559
O18 -0.00726 -0.00022 0.00349
O19 0.00411 -0.00484 -0.00033
O20 -0.00417 0.01150 -0.00431
Al1 -0.00152 -0.00623 0.00022
Al2 -0.00029 -0.00087 -0.00275
Al3 0.01485 0.01288 -0.02770
Al4 0.00032 0.00085 0.00178
Al5 -0.02650 -0.01616 -0.00124
Al6 0.00156 0.00096 -0.00005
Ca1 0.00878 0.00798 -0.01211
Ca2 -0.00053 -0.00111 -0.00112
Mn1 -0.01635 -0.00837 -0.00280
Mn2 0.00024 0.00063 0.01260
Fe1 0.00002 0.00002 0.00229
Fe2 0.05666 0.04860 -0.02137
Fe3 -0.00261 0.00431 0.01211
Fe4 0.10196 -0.26809 0.01785
Fe5 -0.07039 0.12523 0.00335
Hg1 0.00078 0.00167 -0.00012

Fe4 moved by 0.00737 -0.01306 -0.00002
O1 -0.00025 0.00061 -0.00020
O2 -0.00017 -0.00050 -0.00388
O3 0.01618 -0.01187 0.01437
O4 0.00835 -0.01107 -0.00141
O5 0.00084 0.00823 0.00390
O6 -0.00060 -0.00098 -0.00143
O7 0.00269 -0.00338 -0.00368
O8 -0.00433 -0.00510 -0.00781
O9 0.00572 -0.01556 -0.01092
O10 0.03187 -0.02027 0.03145
O11 0.00041 0.00172 0.00061
O12 0.00186 0.00284 0.00163
O13 0.00327 -0.00229 -0.00277
O14 0.00014 0.00007 -0.00052
O15 0.00772 -0.04066 -0.03132
O16 -0.00194 0.00614 -0.00352
O17 -0.00031 -0.00227 -0.00184
O18 -0.00076 0.00185 0.00624
O19 -0.00414 0.00415 -0.00002
O20 0.00604 -0.01180 0.00853
Al1 -0.00284 -0.00096 0.00408
Al2 -0.00179 -0.00214 0.00109
Al3 -0.01622 -0.01631 0.01942
Al4 0.00062 0.00138 0.00222
Al5 0.02931 0.01476 0.00172
Al6 0.00296 -0.00235 0.00114
Ca1 -0.00636 0.00046 0.01263
Ca2 -0.00047 -0.00179 -0.00036
Mn1 0.01532 0.00937 -0.00137
Mn2 0.00007 -0.00060 -0.01350
Fe1 -0.00200 0.00422 0.00315
Fe2 -0.05880 -0.04609 0.01723
Fe3 0.00012 -0.00309 -0.01395
Fe4 -0.10448 0.26719 -0.02326
Fe5 0.07128 -0.12520 -0.00767
Hg1 0.00071 0.00130 -0.00005

Fe4 moved by -0.00007 -0.00279 0.01474
O1 0.00034 0.00029 -0.00703
O2 -0.00033 -0.00002 -0.01437
O3 0.01901 -0.00259 0.04307
O4 -0.03009 -0.00618 0.04618
O5 0.00025 0.00724 0.01943
O6 -0.00043 -0.00051 -0.00767
O7 0.00021 0.00019 -0.01273
O8 0.00008 -0.00692 -0.01205
O9 0.00078 0.00768 0.04570
O10 0.02643 -0.01400 0.05813
O11 -0.00037 0.00143 -0.00592
O12 -0.00127 0.00366 -0.00658
O13 0.00332 -0.00175 -0.01000
O14 0.00237 -0.00071 -0.00745
O15 0.00047 0.02255 0.04546
O16 0.00045 0.00423 -0.00720
O17 0.00037 -0.00254 -0.00635
O18 -0.00413 0.00239 -0.00097
O19 -0.00032 -0.00623 0.01857
O20 -0.02878 -0.01536 0.06075
Al1 -0.00234 -0.00351 0.01063
Al2 0.00025 -0.00325 0.00963
Al3 -0.00023 -0.03313 0.03089
Al4 0.00049 0.00283 0.01206
Al5 0.00323 0.01979 0.00542
Al6 0.00100 -0.00242 0.01103
Ca1 -0.00143 -0.01029 0.02814
Ca2 -0.00023 -0.00131 0.00896
Mn1 -0.00059 0.01024 0.00311
Mn2 0.00026 0.00707 0.01111
Fe1 -0.00093 0.00351 0.01334
Fe2 0.00427 -0.03909 -0.07281
Fe3 -0.00136 0.00217 0.00904
Fe4 0.01463 0.09038 -0.24801
Fe5 -0.00594 -0.03676 -0.07536
Hg1 0.00060 0.00092 0.00380

Fe4 moved by 0.00007 0.00279 -0.01474
O1 -0.00147 0.00150 0.00765
O2 -0.00042 -0.00110 0.00706
O3 -0.02080 0.00491 -0.04312
O4 0.03239 0.00719 -0.04673
O5 -0.00092 -0.00752 -0.01583
O6 -0.00040 -0.00253 0.00564
O7 0.00038 -0.00062 0.01095
O8 0.00058 0.00197 0.00723
O9 -0.00022 -0.00921 -0.03969
O10 -0.02320 0.01301 -0.05170
O11 0.00160 0.00260 0.00873
O12 0.00020 -0.00076 0.00598
O13 0.00296 -0.00207 0.00631
O14 0.00214 -0.00054 0.00549
O15 0.00047 -0.02231 -0.04451
O16 -0.00105 -0.00016 0.00530
O17 0.00044 -0.00022 0.01011
O18 -0.00392 -0.00078 0.01069
O19 0.00040 0.00563 -0.01907
O20 0.02726 0.01270 -0.05383
Al1 -0.00202 -0.00370 -0.00632
Al2 -0.00230 0.00020 -0.01128
Al3 -0.00085 0.02885 -0.03871
Al4 0.00046 -0.00060 -0.00807
Al5 -0.00021 -0.02141 -0.00482
Al6 0.00349 0.00101 -0.00992
Ca1 0.00387 0.01919 -0.02817
Ca2 -0.00077 -0.00159 -0.01044
Mn1 -0.00053 -0.00914 -0.00737
Mn2 0.00002 -0.00688 -0.01206
Fe1 -0.00104 0.00074 -0.00794
Fe2 -0.00649 0.04153 0.06867
Fe3 -0.00112 -0.00094 -0.01080
Fe4 -0.01662 -0.08784 0.24325
Fe5 0.00685 0.03684 0.07120
Hg1 0.00089 0.00206 -0.00397

Fe5 moved by 0.01500 -0.00002 -0.00003
O1 -0.00097 0.00103 0.00065
O2 -0.00039 -0.00012 -0.00368
O3 0.01453 0.00181 0.00243
O4 -0.00766 -0.00139 0.00056
O5 0.02090 0.01206 -0.01787
O6 -0.00042 -0.00201 -0.00008
O7 0.00020 0.00253 -0.00262
O8 0.00282 -0.00668 0.00293
O9 0.02718 -0.00878 0.02573
O10 0.01437 0.00156 -0.00210
O11 0.00105 0.00215 0.00178
O12 -0.00463 0.00206 0.00219
O13 0.00310 -0.00161 -0.00093
O14 0.00514 -0.00095 -0.00104
O15 0.04495 -0.01801 0.03893
O16 0.00367 0.00236 0.00157
O17 0.00069 -0.00190 0.00555
O18 -0.00873 0.00043 0.00497
O19 0.02356 0.01134 -0.01886
O20 -0.00550 0.00455 -0.00022
Al1 -0.00201 -0.00519 -0.00196
Al2 0.00078 -0.00173 -0.00126
Al3 0.00324 -0.02198 -0.02592
Al4 0.00043 0.00126 0.00185
Al5 0.00172 0.03180 -0.00206
Al6 0.00043 -0.00086 0.00023
Ca1 0.00374 -0.00378 -0.00950
Ca2 -0.00044 -0.00127 -0.00122
Mn1 0.00001 0.01783 -0.00249
Mn2 0.00086 -0.00010 0.01200
Fe1 -0.00097 0.00076 0.00067
Fe2 0.14756 -0.00046 0.00515
Fe3 -0.00180 0.00281 0.01358
Fe4 0.01067 -0.07460 -0.02208
Fe5 -0.29886 0.05336 -0.00692
Hg1 0.00080 0.00170 -0.00005

Fe5 moved by -0.01500 0.00002 0.00003
O1 -0.00015 0.00077 -0.00002
O2 -0.00036 -0.00103 -0.00365
O3 -0.01401 -0.00048 -0.00060
O4 0.00766 0.00132 0.00008
O5 -0.02423 -0.01374 0.02406
O6 -0.00042 -0.00103 -0.00196
O7 0.00037 -0.00291 0.00096
O8 -0.00219 0.00170 -0.00771
O9 -0.02925 0.00987 -0.02191
O10 -0.01393 -0.00095 0.00602
O11 0.00017 0.00189 0.00104
O12 0.00351 0.00082 -0.00281
O13 0.00318 -0.00221 -0.00275
O14 -0.00064 -0.00029 -0.00089
O15 -0.04048 0.01506 -0.03462
O16 -0.00424 0.00165 -0.00353
O17 0.00013 -0.00086 -0.00180
O18 0.00069 0.00119 0.00474
O19 -0.02081 -0.01030 0.01612
O20 0.00698 -0.00530 0.00473
Al1 -0.00234 -0.00202 0.00626
Al2 -0.00287 -0.00128 -0.00041
Al3 -0.00416 0.01862 0.01760
Al4 0.00051 0.00097 0.00214
Al5 0.00162 -0.03330 0.00249
Al6 0.00410 -0.00052 0.00087
Ca1 -0.00149 0.01229 0.00989
Ca2 -0.00056 -0.00163 -0.00027
Mn1 -0.00125 -0.01673 -0.00166
Mn2 -0.00058 0.00010 -0.01291
Fe1 -0.00100 0.00347 0.00476
Fe2 -0.14972 0.00299 -0.00913
Fe3 -0.00067 -0.00152 -0.01540
Fe4 -0.01273 0.07513 0.01881
Fe5 0.29851 -0.05302 0.00151
Hg1 0.00068 0.00128 -0.00012

Fe5 moved by -0.00737 0.01306 0.00002
O1 -0.00028 0.00061 -0.00001
O2 -0.00016 -0.00052 -0.00366
O3 -0.00157 0.01380 0.00944
O4 0.00233 -0.00699 0.00017
O5 -0.00633 0.01251 0.00584
O6 -0.00061 -0.00097 -0.00134
O7 0.00280 -0.00337 -0.00326
O8 -0.00488 -0.00402 -0.00728
O9 -0.02334 0.02101 -0.02179
O10 0.00002 0.02708 0.02268
O11 0.00042 0.00173 0.00075
O12 0.00188 0.00273 0.00179
O13 0.00327 -0.00229 -0.00259
O14 0.00015 0.00017 -0.00050
O15 -0.03310 0.02795 -0.03511
O16 -0.00201 0.00590 -0.00350
O17 -0.00053 -0.00183 -0.00173
O18 -0.00047 0.00197 0.00646
O19 -0.00590 0.01323 -0.00187
O20 0.00809 -0.00330 0.00440
Al1 -0.00281 -0.00093 0.00409
Al2 -0.00188 -0.00205 0.00089
Al3 -0.01953 -0.00874 0.01762
Al4 0.00064 0.00132 0.00200
Al5 0.02971 0.01526 0.00132
Al6 0.00305 -0.00232 0.00084
Ca1 -0.00720 0.00289 0.01072
Ca2 -0.00048 -0.00179 -0.00055
Mn1 0.01391 0.00998 -0.00150
Mn2 -0.00047 0.00057 -0.01317
Fe1 -0.00204 0.00417 0.00308
Fe2 -0.07348 -0.02691 0.01866
Fe3 -0.00065 -0.00329 -0.01529
Fe4 -0.07220 0.12533 -0.00773
Fe5 0.19296 -0.22021 0.01023
Hg1 0.00071 0.00130 -0.00013

Fe5 moved by 0.00737 -0.01306 -0.00002
O1 -0.00084 0.00119 0.00064
O2 -0.00059 -0.00063 -0.00367
O3 0.00198 -0.01536 -0.00973
O4 -0.00248 0.00669 0.00047
O5 0.00602 -0.01270 -0.00260
O6 -0.00022 -0.00207 -0.00069
O7 -0.00222 0.00298 0.00158
O8 0.00555 -0.00086 0.00250
O9 0.02098 -0.02025 0.02557
O10 0.00022 -0.02313 -0.01591
O11 0.00080 0.00231 0.00206
O12 -0.00302 0.00014 -0.00240
O13 0.00301 -0.00153 -0.00110
O14 0.00434 -0.00142 -0.00143
O15 0.03798 -0.03037 0.03948
O16 0.00147 -0.00183 0.00154
O17 0.00134 -0.00095 0.00547
O18 -0.00755 -0.00036 0.00324
O19 0.00570 -0.01415 0.00175
O20 -0.00648 0.00277 0.00012
Al1 -0.00154 -0.00629 0.00024
Al2 -0.00020 -0.00096 -0.00255
Al3 0.01838 0.00499 -0.02594
Al4 0.00031 0.00092 0.00199
Al5 -0.02662 -0.01720 -0.00089
Al6 0.00147 0.00093 0.00026
Ca1 0.00954 0.00576 -0.01034
Ca2 -0.00052 -0.00111 -0.00093
Mn1 -0.01508 -0.00877 -0.00264
Mn2 0.00077 -0.00053 0.01227
Fe1 0.00007 0.00007 0.00235
Fe2 0.07131 0.02948 -0.02278
Fe3 -0.00184 0.00458 0.01348
Fe4 0.07015 -0.12475 0.00459
Fe5 -0.19292 0.22072 -0.01604
Hg1 0.00077 0.00167 -0.00004

Fe5 moved by -0.00007 -0.00279 0.01474
O1 0.00067 0.00067 -0.00667
O2 0.00001 -0.00106 -0.01432
O3 0.00785 0.00784 0.03543
O4 -0.00595 0.00479 0.02168
O5 -0.01655 -0.01779 0.05215
O6 -0.00069 -0.00081 -0.00839
O7 0.00123 0.00075 -0.00652
O8 -0.00164 -0.00026 -0.00748
O9 0.01968 -0.01432 0.05750
O10 0.00289 0.01195 0.04529
O11 -0.00060 0.00188 -0.00576
O12 -0.00045 -0.00012 -0.00761
O13 0.00334 -0.00136 -0.00981
O14 0.00314 -0.00097 -0.00962
O15 0.03694 -0.02474 0.06107
O16 0.00055 0.00114 -0.01235
O17 -0.00001 -0.00143 -0.00528
O18 -0.00463 0.00158 -0.00239
O19 -0.01068 -0.02112 0.04347
O20 0.00433 -0.00241 0.01896
Al1 -0.00263 -0.00617 0.01186
Al2 -0.00113 -0.00027 0.00911
Al3 -0.01876 0.01510 0.02290
Al4 0.00059 0.00233 0.01235
Al5 0.01065 -0.01698 0.00214
Al6 0.00244 -0.00073 0.00935
Ca1 -0.00654 0.01067 0.01312
Ca2 -0.00011 -0.00092 0.00952
Mn1 0.00251 -0.00741 0.00331
Mn2 0.00565 -0.00316 0.01562
Fe1 -0.00210 0.00163 0.01529
Fe2 -0.00910 0.03455 -0.08318
Fe3 0.00355 -0.00126 0.01797
Fe4 -0.01255 -0.02627 -0.07300
Fe5 -0.01243 0.05370 -0.22975
Hg1 0.00056 0.00099 0.00400

Fe5 moved by 0.00007 0.00279 -0.01474
O1 -0.00179 0.00113 0.00732
O2 -0.00075 -0.00010 0.00702
O3 -0.00737 -0.00746 -0.03419
O4 0.00593 -0.00504 -0.02116
O5 0.01309 0.01628 -0.04643
O6 -0.00015 -0.00224 0.00636
O7 -0.00064 -0.00116 0.00489
O8 0.00229 -0.00472 0.00263
O9 -0.02150 0.01488 -0.05266
O10 -0.00260 -0.00974 -0.04033
O11 0.00182 0.00217 0.00859
O12 -0.00064 0.00298 0.00702
O13 0.00294 -0.00246 0.00614
O14 0.00134 -0.00028 0.00773
O15 -0.03307 0.02269 -0.05861
O16 -0.00114 0.00288 0.01035
O17 0.00083 -0.00134 0.00907
O18 -0.00338 0.00004 0.01211
O19 0.01295 0.02165 -0.04528
O20 -0.00280 0.00175 -0.01434
Al1 -0.00170 -0.00099 -0.00757
Al2 -0.00095 -0.00270 -0.01078
Al3 0.01726 -0.01826 -0.03108
Al4 0.00035 -0.00011 -0.00838
Al5 -0.00742 0.01555 -0.00149
Al6 0.00209 -0.00066 -0.00829
Ca1 0.00899 -0.00223 -0.01272
Ca2 -0.00090 -0.00198 -0.01103
Mn1 -0.00373 0.00845 -0.00755
Mn2 -0.00519 0.00310 -0.01645
Fe1 0.00010 0.00259 -0.00988
Fe2 0.00686 -0.03203 0.07905
Fe3 -0.00618 0.00261 -0.01990
Fe4 0.01051 0.02687 0.06973
Fe5 0.01366 -0.05412 0.22423
Hg1 0.00093 0.00199 -0.00418

Hg1 moved by 0.01500 -0.00002 -0.00003
O1 -0.00030 -0.00017 -0.00026
O2 0.00236 -0.00072 -0.00331
O3 0.00029 0.00053 0.00098
O4 -0.00006 -0.00006 0.00035
O5 -0.00035 -0.00016 0.00185
O6 -0.00231 -0.00146 -0.00125
O7 0.00000 -0.00027 -0.00061
O8 0.00298 -0.00259 -0.00039
O9 0.00022 -0.00033 0.00328
O10 0.00019 0.00048 0.00218
O11 0.00053 0.00329 0.00209
O12 -0.00034 0.00162 0.00016
O13 0.01128 -0.00226 -0.00202
O14 0.00386 -0.00431 -0.00109
O15 0.00048 -0.00023 0.00055
O16 -0.00023 0.00185 -0.00117
O17 0.00073 -0.00130 0.00196
O18 -0.00179 0.00416 0.00477
O19 0.00008 -0.00032 0.00002
O20 0.00077 -0.00032 0.00238
Al1 0.00065 -0.00463 0.00253
Al2 -0.00085 -0.00080 -0.00166
Al3 -0.00046 -0.00177 -0.00445
Al4 0.00857 0.00145 0.00273
Al5 0.00152 -0.00084 0.00011
Al6 0.00183 -0.00143 0.00112
Ca1 -0.00001 0.00485 0.00149
Ca2 0.01309 -0.00319 0.00006
Mn1 -0.00055 0.00056 -0.00219
Mn2 0.00009 0.00003 -0.00055
Fe1 -0.00273 0.00186 0.00213
Fe2 -0.00115 0.00125 -0.00218
Fe3 -0.00054 0.00030 -0.00123
Fe4 -0.00101 0.00032 -0.00173
Fe5 0.00049 0.00006 -0.00225
Hg1 -0.03728 0.00457 -0.00446

Hg1 moved by -0.01500 0.00002 0.00003
O1 -0.00085 0.00200 0.00094
O2 -0.00310 -0.00046 -0.00411
O3 0.00014 0.00055 0.00064
O4 0.00003 -0.00016 0.00020
O5 -0.00031 -0.00015 0.00160
O6 0.00147 -0.00163 -0.00068
O7 0.00059 -0.00010 -0.00114
O8 -0.00223 -0.00237 -0.00441
O9 0.00034 -0.00041 0.00309
O10 0.00019 0.00045 0.00192
O11 0.00072 0.00080 0.00080
O12 -0.00079 0.00124 -0.00084
O13 -0.00502 -0.00173 -0.00172
O14 0.00059 0.00319 -0.00078
O15 0.00045 -0.00021 0.00028
O16 -0.00032 0.00219 -0.00082
O17 0.00009 -0.00150 0.00181
O18 -0.00622 -0.00248 0.00498
O19 0.00000 -0.00032 -0.00045
O20 0.00077 -0.00031 0.00211
Al1 -0.00500 -0.00282 0.00205
Al2 -0.00138 -0.00225 0.00001
Al3 -0.00064 -0.00173 -0.00388
Al4 -0.00762 0.00058 0.00083
Al5 0.00152 -0.00079 0.00043
Al6 0.00283 0.00000 -0.00001
Ca1 0.00232 0.00369 -0.00119
Ca2 -0.01412 0.00076 -0.00172
Mn1 -0.00056 0.00055 -0.00190
Mn2 0.00019 -0.00001 -0.00030
Fe1 0.00075 0.00257 0.00340
Fe2 -0.00103 0.00125 -0.00184
Fe3 -0.00194 0.00097 -0.00058
Fe4 -0.00100 0.00025 -0.00144
Fe5 0.00037 0.00006 -0.00186
Hg1 0.03880 -0.00168 0.00452

Hg1 moved by -0.00737 0.01306 0.00002
O1 -0.00060 0.00092 -0.00009
O2 -0.00201 0.00034 -0.00656
O3 0.00008 0.00052 0.00116
O4 0.00020 -0.00028 0.00081
O5 -0.00032 -0.00013 0.00203
O6 0.00058 -0.00125 -0.00128
O7 0.00043 -0.00070 -0.00060
O8 -0.00113 -0.00280 -0.00324
O9 0.00038 -0.00018 0.00305
O10 0.00019 0.00042 0.00233
O11 0.00060 0.00079 0.00071
O12 -0.00024 0.00161 0.00027
O13 -0.00073 -0.00100 -0.00100
O14 -0.00512 0.00979 0.00112
O15 0.00045 -0.00020 0.00071
O16 -0.00073 0.00239 0.00001
O17 0.00029 -0.00129 0.00191
O18 -0.00016 0.00508 0.00570
O19 -0.00006 -0.00015 0.00010
O20 0.00077 -0.00034 0.00250
Al1 -0.00258 -0.00022 0.00078
Al2 0.00034 -0.00011 -0.00150
Al3 -0.00061 -0.00158 -0.00485
Al4 -0.00320 0.00123 0.00369
Al5 0.00149 -0.00075 0.00017
Al6 0.00100 0.00124 -0.00107
Ca1 0.00250 0.00493 0.00477
Ca2 -0.00940 0.00633 -0.00103
Mn1 -0.00057 0.00055 -0.00235
Mn2 0.00018 -0.00014 -0.00061
Fe1 -0.00031 -0.00047 0.00450
Fe2 -0.00125 0.00111 -0.00243
Fe3 -0.00224 0.00015 -0.00025
Fe4 -0.00096 0.00048 -0.00197
Fe5 0.00058 -0.00002 -0.00241
Hg1 0.02220 -0.02624 -0.00513

Hg1 moved by 0.00737 -0.01306 -0.00002
O1 -0.00053 0.00087 0.00070
O2 0.00126 -0.00146 -0.00084
O3 0.00035 0.00057 0.00045
O4 -0.00022 0.00006 -0.00026
O5 -0.00035 -0.00018 0.00141
O6 -0.00142 -0.00179 -0.00073
O7 0.00016 0.00033 -0.00115
O8 0.00179 -0.00213 -0.00158
O9 0.00019 -0.00057 0.00332
O10 0.00020 0.00051 0.00176
O11 0.00064 0.00325 0.00214
O12 -0.00087 0.00125 -0.00095
O13 0.00704 -0.00283 -0.00261
O14 0.00958 -0.01091 -0.00280
O15 0.00047 -0.00024 0.00012
O16 0.00017 0.00165 -0.00199
O17 0.00053 -0.00149 0.00184
O18 -0.00788 -0.00347 0.00412
O19 0.00014 -0.00049 -0.00054
O20 0.00077 -0.00029 0.00198
Al1 -0.00161 -0.00695 0.00352
Al2 -0.00251 -0.00293 -0.00010
Al3 -0.00050 -0.00193 -0.00347
Al4 0.00429 0.00101 0.00017
Al5 0.00154 -0.00087 0.00038
Al6 0.00361 -0.00271 0.00217
Ca1 -0.00014 0.00362 -0.00429
Ca2 0.00805 -0.00933 -0.00067
Mn1 -0.00055 0.00055 -0.00174
Mn2 0.00010 0.00016 -0.00022
Fe1 -0.00171 0.00485 0.00102
Fe2 -0.00093 0.00139 -0.00157
Fe3 -0.00028 0.00114 -0.00154
Fe4 -0.00105 0.00009 -0.00119
Fe5 0.00028 0.00014 -0.00169
Hg1 -0.02055 0.02911 0.00480

Hg1 moved by -0.00007 -0.00279 0.01474
O1 -0.00027 0.00175 0.00443
O2 -0.00013 -0.00811 0.02412
O3 -0.00057 0.00019 -0.00246
O4 0.00078 -0.00062 -0.00279
O5 -0.00032 0.00002 -0.00147
O6 -0.00050 -0.00150 0.00204
O7 0.00031 0.00199 -0.00565
O8 0.00114 -0.00291 -0.00538
O9 0.00032 -0.00054 -0.00145
O10 0.00001 0.00040 -0.00113
O11 0.00036 0.00301 0.00543
O12 -0.00210 0.00089 -0.00495
O13 0.00349 -0.00023 0.00672
O14 0.00407 -0.00193 -0.00305
O15 0.00040 -0.00019 -0.00259
O16 0.00129 0.00145 -0.00565
O17 0.00038 -0.00248 -0.00065
O18 -0.00572 -0.00069 0.00202
O19 -0.00007 0.00088 -0.00335
O20 0.00092 -0.00037 -0.00092
Al1 -0.00119 -0.00255 0.00187
Al2 -0.00799 -0.00593 0.00590
Al3 -0.00054 -0.00189 0.00265
Al4 0.00055 0.00071 -0.00803
Al5 0.00180 -0.00084 0.00587
Al6 0.00918 -0.00517 0.00748
Ca1 0.00362 0.01342 0.03136
Ca2 -0.00074 -0.00410 -0.01519
Mn1 -0.00054 0.00046 0.00155
Mn2 0.00015 0.00015 0.00278
Fe1 -0.00095 0.01378 0.01396
Fe2 -0.00104 0.00123 0.00191
Fe3 -0.00129 0.00089 0.00622
Fe4 -0.00097 0.00023 0.00234
Fe5 0.00043 0.00004 0.00207
Hg1 -0.00428 -0.00140 -0.06604

Hg1 moved by 0.00007 0.00279 -0.01474
O1 -0.00086 0.00001 -0.00389
O2 -0.00061 0.00751 -0.03367
O3 0.00101 0.00090 0.00415
O4 -0.00081 0.00040 0.00343
O5 -0.00035 -0.00034 0.00501
O6 -0.00034 -0.00153 -0.00415
O7 0.00029 -0.00244 0.00405
O8 -0.00041 -0.00204 0.00068
O9 0.00024 -0.00021 0.00793
O10 0.00038 0.00053 0.00532
O11 0.00087 0.00100 -0.00270
O12 0.00103 0.00199 0.00440
O13 0.00276 -0.00357 -0.01050
O14 0.00045 0.00065 0.00119
O15 0.00052 -0.00026 0.00350
O16 -0.00190 0.00261 0.00379
O17 0.00043 -0.00027 0.00445
O18 -0.00235 0.00226 0.00777
O19 0.00014 -0.00152 0.00301
O20 0.00061 -0.00027 0.00549
Al1 -0.00318 -0.00468 0.00233
Al2 0.00605 0.00303 -0.00774
Al3 -0.00056 -0.00161 -0.01116
Al4 0.00040 0.00153 0.01224
Al5 0.00122 -0.00078 -0.00543
Al6 -0.00480 0.00389 -0.00657
Ca1 -0.00118 -0.00441 -0.03014
Ca2 -0.00023 0.00119 0.01388
Mn1 -0.00058 0.00065 -0.00573
Mn2 0.00013 -0.00013 -0.00370
Fe1 -0.00102 -0.00979 -0.00881
Fe2 -0.00116 0.00126 -0.00603
Fe3 -0.00118 0.00039 -0.00809
Fe4 -0.00104 0.00036 -0.00562
Fe5 0.00043 0.00008 -0.00629
Hg1 0.00563 0.00358 0.06756
```

### The modes' shifts

Each relaxed mode's eigenvector was applied to the two cells' dynamical matrices, which gives its frequency in each to first order and keeps the modes paired. The bulk modulus from the two cells is 3.3511/0.02400 = 139.6 GPa. For the highest mode the slope is (961.42 − 935.05)/3.3511 = 7.87 cm⁻¹ per GPa, and its Grüneisen parameter, the modulus times the slope over the frequency, is 139.6 × 7.87/948.5 = 1.16. An error bar is half the difference between the slopes from squeezing and from stretching, so it holds both the noise and the curvature.

| cm⁻¹ | Symmetry | Squeezed | Stretched | Slope (cm⁻¹ per GPa) | Grüneisen parameter | Kinetic energy and motion |
| --- | --- | --- | --- | --- | --- | --- |
| 46.85 | A | 48.48 | 45.37 | 0.93 ± 0.02 | 2.77 | Hg 73% |
| 51.74 | A | 52.76 | 50.80 | 0.58 ± 0.01 | 1.58 | Hg 68% |
| 66.64 | A | 66.94 | 66.42 | 0.16 ± 0.03 | 0.33 | O 30%, Fe 29%, Al 17% |
| 67.80 | A | 70.15 | 65.75 | 1.31 ± 0.06 | 2.71 | Hg 44%, Fe 19% |
| 73.93 | A | 73.52 | 74.32 | -0.24 ± 0.01 | -0.45 | O 35%, Fe 32%, Al 18% |
| 90.96 | A | 92.75 | 89.43 | 0.99 ± 0.06 | 1.52 | Fe 42%, Hg 23%, O 18% |
| 97.94 | A | 98.41 | 97.52 | 0.27 ± 0.01 | 0.38 | Fe 48%, O 17% |
| 106.57 | A | 111.62 | 102.36 | 2.76 ± 0.19 | 3.62 | O 57%, Ca 18% |
| 108.43 | A | 112.73 | 104.74 | 2.38 ± 0.13 | 3.07 | Ca 63% |
| 126.09 | A | 130.73 | 121.79 | 2.67 ± 0.04 | 2.96 | Ca 75% |
| 133.43 | A | 132.73 | 134.07 | -0.40 ± 0.01 | -0.42 | Fe 88% |
| 152.56 | A | 154.96 | 150.72 | 1.27 ± 0.14 | 1.16 | O 37%, Fe 30%, Ca 24% |
| 153.93 | A | 155.46 | 152.56 | 0.87 ± 0.03 | 0.79 | Ca 32%, O 31%, Fe 25% |
| 162.59 | A | 164.38 | 160.87 | 1.05 ± 0.01 | 0.90 | Mn 36%, O 23%, Ca 17% |
| 166.09 | A | 167.48 | 164.95 | 0.76 ± 0.06 | 0.64 | O 38%, Mn 27%, Fe 23% |
| 167.21 | A | 168.74 | 165.74 | 0.89 ± 0.01 | 0.75 | Fe 30%, Mn 30%, O 26% |
| 176.54 | A | 177.80 | 175.37 | 0.72 ± 0.01 | 0.57 | Fe 47%, O 24% |
| 179.07 | A | 181.30 | 176.99 | 1.29 ± 0.02 | 1.00 | Fe 40%, Ca 27%, O 20% |
| 181.30 | A | 183.15 | 179.62 | 1.05 ± 0.03 | 0.81 | O 39%, Fe 25%, Ca 18% |
| 183.88 | A | 187.10 | 180.83 | 1.87 ± 0.01 | 1.42 | Ca 33%, Fe 31%, O 19% |
| 192.64 | A | 195.97 | 189.41 | 1.96 ± 0.02 | 1.42 | Mn 34%, Fe 27%, O 21% |
| 196.91 | A | 198.57 | 195.29 | 0.98 ± 0.02 | 0.69 | Fe 36%, Mn 28% |
| 198.01 | A | 199.82 | 196.26 | 1.06 ± 0.02 | 0.75 | Mn 38%, Fe 28%, O 17% |
| 199.62 | A | 201.86 | 197.50 | 1.30 ± 0.01 | 0.91 | Mn 40%, Fe 22%, O 18% |
| 204.67 | A | 206.44 | 202.95 | 1.04 ± 0.01 | 0.71 | Mn 33%, O 27%, Al 20% |
| 211.81 | A | 214.13 | 209.55 | 1.37 ± 0.02 | 0.90 | Mn 42%, Fe 36% |
| 218.66 | A | 220.61 | 216.80 | 1.14 ± 0.01 | 0.73 | Fe 34%, O 29% |
| 226.68 | A | 229.83 | 223.70 | 1.83 ± 0.01 | 1.13 | O 35%, Fe 23%, Al 17% |
| 229.64 | A | 232.62 | 226.77 | 1.74 ± 0.02 | 1.06 | O 42%, Al 18%, Mn 17% |
| 236.51 | A | 238.47 | 234.66 | 1.14 ± 0.01 | 0.67 | O 42%, Fe 27%, Al 20% |
| 242.70 | A | 243.99 | 241.50 | 0.74 ± 0.01 | 0.43 | O 54%, Al 33% |
| 246.41 | A | 248.53 | 244.36 | 1.24 ± 0.02 | 0.70 | Al 33%, O 33%, Fe 18% |
| 255.92 | A | 259.23 | 252.67 | 1.96 ± 0.04 | 1.07 | O 41%, Al 20%, Ca 18% |
| 262.92 | A | 265.53 | 260.47 | 1.51 ± 0.01 | 0.80 | O 54%, Al 24% |
| 274.98 | A | 278.11 | 272.02 | 1.82 ± 0.01 | 0.92 | O 52%, Ca 17%, Al 16% |
| 283.91 | A | 287.21 | 280.69 | 1.95 ± 0.03 | 0.96 | O 39%, Al 34%, Fe 19% |
| 291.50 | A | 295.00 | 288.18 | 2.03 ± 0.01 | 0.97 | O 42%, Fe 27%, Al 19% |
| 295.61 | A | 298.85 | 292.44 | 1.91 ± 0.04 | 0.90 | O 38%, Fe 29%, Al 17% |
| 310.69 | A | 316.17 | 305.26 | 3.26 ± 0.08 | 1.46 | O 91% |
| 316.00 | A | 318.54 | 313.54 | 1.49 ± 0.02 | 0.66 | O 63%, Al 17%, Fe 16% |
| 323.67 | A | 328.62 | 318.76 | 2.94 ± 0.07 | 1.27 | O 87% |
| 330.38 | A | 333.81 | 327.06 | 2.01 ± 0.03 | 0.85 | O 53%, Al 28%, Fe 16% |
| 336.61 | A | 340.27 | 332.95 | 2.18 ± 0.06 | 0.91 | O 60%, Fe 20% |
| 338.22 | A | 341.95 | 334.55 | 2.21 ± 0.04 | 0.91 | O 44%, Al 36%, Fe 17% |
| 341.31 | A | 345.76 | 336.93 | 2.63 ± 0.05 | 1.08 | O 49%, Al 34% |
| 349.29 | A | 352.83 | 345.77 | 2.11 ± 0.05 | 0.84 | O 70%, Al 18% |
| 355.10 | A | 358.97 | 351.26 | 2.30 ± 0.05 | 0.91 | O 73%, Al 18% |
| 361.52 | A | 366.28 | 356.78 | 2.84 ± 0.07 | 1.10 | O 94% |
| 366.32 | A | 369.58 | 363.12 | 1.93 ± 0.04 | 0.73 | O 65%, Al 20% |
| 379.78 | A | 385.51 | 374.11 | 3.40 ± 0.08 | 1.25 | O 80% |
| 381.56 | A | 385.74 | 377.40 | 2.49 ± 0.06 | 0.91 | O 84% |
| 383.62 | A | 391.31 | 376.07 | 4.55 ± 0.08 | 1.66 | O 77%, Al 17% |
| 385.79 | A | 390.59 | 381.08 | 2.84 ± 0.05 | 1.03 | O 70%, Al 17% |
| 388.55 | A | 393.50 | 383.66 | 2.94 ± 0.06 | 1.06 | O 83% |
| 395.63 | A | 402.04 | 389.29 | 3.80 ± 0.08 | 1.34 | O 75% |
| 396.72 | A | 401.49 | 392.01 | 2.83 ± 0.06 | 1.00 | Fe 44%, O 42% |
| 404.05 | A | 408.85 | 399.29 | 2.85 ± 0.06 | 0.99 | O 66%, Al 18% |
| 407.70 | A | 412.67 | 402.84 | 2.93 ± 0.05 | 1.00 | O 79%, Fe 15% |
| 414.99 | A | 420.26 | 409.74 | 3.14 ± 0.08 | 1.06 | O 72%, Al 16% |
| 418.39 | A | 423.00 | 413.85 | 2.73 ± 0.06 | 0.91 | O 77% |
| 426.82 | A | 433.61 | 420.15 | 4.02 ± 0.07 | 1.31 | O 74%, Al 18% |
| 432.67 | A | 437.52 | 427.83 | 2.89 ± 0.08 | 0.93 | O 61%, Al 22% |
| 439.93 | A | 445.03 | 434.90 | 3.02 ± 0.06 | 0.96 | O 67%, Al 27% |
| 446.69 | A | 451.66 | 441.76 | 2.96 ± 0.07 | 0.92 | O 48%, Al 36% |
| 449.83 | A | 455.61 | 444.10 | 3.44 ± 0.08 | 1.07 | O 56%, Al 33% |
| 453.35 | A | 459.18 | 447.59 | 3.46 ± 0.07 | 1.07 | O 60%, Al 28% |
| 457.80 | A | 463.47 | 452.18 | 3.37 ± 0.08 | 1.03 | O 63%, Al 22% |
| 467.47 | A | 473.99 | 460.98 | 3.88 ± 0.09 | 1.16 | O 76%, Al 18%; stretches Al–O |
| 471.65 | A | 476.02 | 467.32 | 2.60 ± 0.06 | 0.77 | O 49%, Fe 26%, Al 22% |
| 476.70 | A | 484.05 | 469.43 | 4.36 ± 0.09 | 1.28 | O 51%, Al 43%; stretches Al–O |
| 484.80 | A | 492.64 | 477.07 | 4.64 ± 0.09 | 1.34 | O 54%, Al 37%; stretches Al–O |
| 495.19 | A | 501.47 | 488.96 | 3.73 ± 0.08 | 1.05 | O 73%, Al 20% |
| 499.86 | A | 506.63 | 493.14 | 4.03 ± 0.09 | 1.12 | O 84% |
| 506.35 | A | 512.64 | 500.09 | 3.74 ± 0.09 | 1.03 | O 88% |
| 519.50 | A | 526.18 | 512.90 | 3.96 ± 0.08 | 1.07 | O 77%, Al 18% |
| 523.02 | A | 529.02 | 517.09 | 3.56 ± 0.08 | 0.95 | O 77%, Al 18% |
| 528.12 | A | 534.29 | 522.02 | 3.66 ± 0.08 | 0.97 | O 79%, Al 16% |
| 535.41 | A | 543.48 | 527.47 | 4.78 ± 0.09 | 1.25 | O 77% |
| 547.11 | A | 553.30 | 541.00 | 3.67 ± 0.08 | 0.94 | O 80% |
| 552.30 | A | 558.10 | 546.58 | 3.44 ± 0.07 | 0.87 | O 83% |
| 563.73 | A | 571.35 | 556.18 | 4.53 ± 0.10 | 1.12 | Al 55%, O 37%; stretches Al–O |
| 574.93 | A | 581.32 | 568.64 | 3.78 ± 0.07 | 0.92 | O 78%, Al 20%; stretches Al–O |
| 585.84 | A | 593.02 | 578.72 | 4.27 ± 0.09 | 1.02 | O 63%, Al 35%; stretches Al–O |
| 588.21 | A | 596.13 | 580.40 | 4.69 ± 0.10 | 1.11 | O 91% |
| 588.43 | A | 596.16 | 580.79 | 4.59 ± 0.10 | 1.09 | O 92% |
| 602.29 | A | 611.57 | 593.14 | 5.50 ± 0.11 | 1.28 | O 80% |
| 606.80 | A | 613.78 | 599.90 | 4.14 ± 0.09 | 0.95 | O 83% |
| 610.57 | A | 619.72 | 601.53 | 5.43 ± 0.11 | 1.24 | O 82%; stretches Al–O |
| 615.75 | A | 624.31 | 607.27 | 5.09 ± 0.11 | 1.15 | O 91%; stretches Al–O |
| 620.66 | A | 628.81 | 612.59 | 4.84 ± 0.11 | 1.09 | O 70%, Al 26% |
| 635.43 | A | 642.06 | 628.82 | 3.95 ± 0.10 | 0.87 | O 58%, Al 41%; stretches Al–O |
| 637.94 | A | 645.52 | 630.44 | 4.50 ± 0.10 | 0.99 | O 62%, Al 34%; stretches Al–O |
| 658.09 | A | 665.14 | 650.90 | 4.25 ± 0.16 | 0.90 | O 67%, Al 32%; stretches Al–O |
| 671.62 | A | 680.39 | 662.98 | 5.19 ± 0.10 | 1.08 | O 78%, Al 17%; stretches Al–O |
| 692.30 | A | 702.75 | 681.79 | 6.25 ± 0.18 | 1.26 | O 71%, Al 29%; stretches Al–O |
| 693.84 | A | 702.26 | 685.52 | 4.99 ± 0.10 | 1.00 | O 89% |
| 703.36 | A | 714.27 | 692.46 | 6.51 ± 0.17 | 1.29 | O 69%, Al 31%; stretches Al–O |
| 705.67 | A | 716.97 | 694.42 | 6.73 ± 0.16 | 1.33 | O 73%, Al 26%; stretches Al–O |
| 718.82 | A | 729.40 | 708.28 | 6.30 ± 0.15 | 1.22 | O 68%, Al 31%; stretches Al–O |
| 734.55 | A | 742.88 | 726.30 | 4.95 ± 0.11 | 0.94 | O 97% |
| 742.20 | A | 748.95 | 735.32 | 4.07 ± 0.15 | 0.76 | O 85%; stretches Al–O |
| 766.24 | A | 775.92 | 756.59 | 5.77 ± 0.15 | 1.05 | O 82%, Al 17%; stretches Al–O |
| 784.09 | A | 793.98 | 774.26 | 5.89 ± 0.14 | 1.05 | O 82%, Al 16%; stretches Al–O |
| 894.06 | A | 901.52 | 886.49 | 4.49 ± 0.15 | 0.70 | O 74%, Al 25%; stretches Al–O |
| 948.46 | A | 961.42 | 935.05 | 7.87 ± 0.34 | 1.16 | O 77%, Al 23%; stretches Al–O |

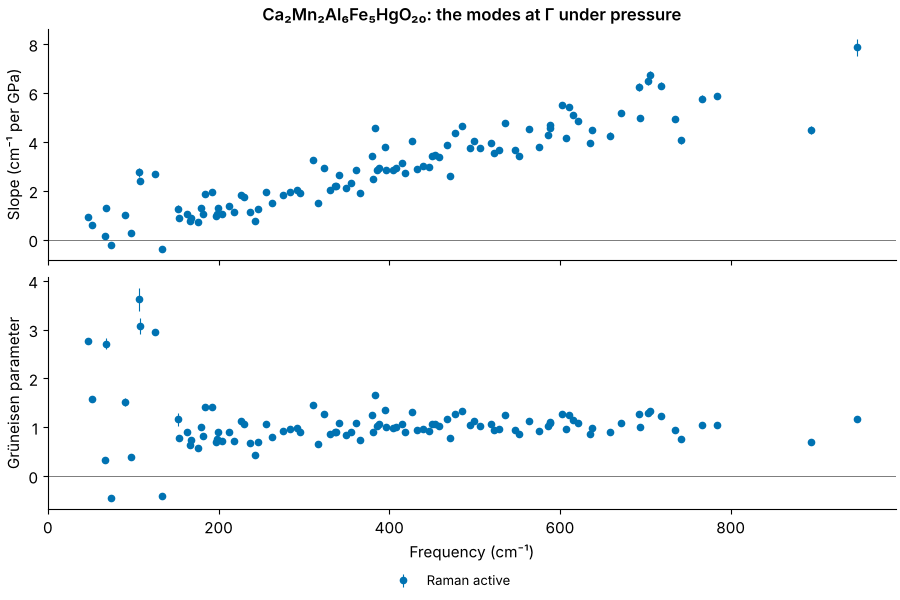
The slope with pressure (top) and the Grüneisen parameter (bottom) of each mode at Γ of ordering F1-2 (P1). An error bar is half the difference between the slopes from squeezing and from stretching.

The error bars are numerical, and rounded up. They leave out the functional's own error, which is usually the larger, and all effects of temperature.


```
Our DFT code, r²SCAN+rVV10+U with spin, the forces in the squeezed cell: 36 atoms (P1 at rest), 6×6×2 k-points, 500 eV, 7 s (median of 217 runs) on one NVIDIA H100 GPU
Our DFT code, r²SCAN+rVV10+U with spin, the forces in the stretched cell: 36 atoms (P1 at rest), 6×6×2 k-points, 500 eV, 7 s (median of 217 runs) on one NVIDIA H100 GPU
```

## The linear electro-optic effect: polymorph F1 of Ca2Mn2Al6Fe5HgO20

### Ordering F1-2 (P1)

It stands for 95% of the polymorph at 300 K. Its modes are its own, so what follows isn't averaged with other orderings.

The modes are from r²SCAN+rVV10 with a Hubbard U of 4.05 eV on Fe and 3.64 eV on Mn, and the response to a field from HSE06, in our DFT code. The log of the vibrations tells of the spins and the U.

A field changes the inverse of ε∞ by r times the field, which is the linear electro-optic effect. In a field too fast for the crystal to change its shape, r has two parts. The electrons' is −4d/n⁴ along a principal axis, from the second-harmonic tensor d that was calculated for the second harmonics, in HSE06. In pm/V, with the light's pairs xx, yy, zz, yz, xz and xy as rows and the field along x, y and z as columns, it is:

```
 0.075   0.681  -0.547
 0.021   0.024  -0.962
-0.030  -0.092   0.234
 0.024  -0.978  -0.082
-0.545   0.024  -0.031
 0.669   0.023   0.024
```

The ions' part comes from modes that both carry a dipole p and have a Raman tensor R. A field E moves the mode by p·E/ω², which changes ε∞ by 4πR/V times that. The dipoles and tensors are those calculated for the infrared and Raman spectra. The tensors are from frozen modes in HSE06, in version 0.2.0. Each mode gives the following to r₆₁, the largest entry of the whole, and to its own largest entry, in pm/V:

| cm⁻¹ | Symmetry | Size of p (e/√amu) | Size of R (Å²/√amu) | To r₆₁ | Its largest |
| --- | --- | --- | --- | --- | --- |
| 46.9 | A | 0.0750 | 0.195 | -0.0040 | 0.1773 |
| 51.7 | A | 0.0721 | 0.182 | -0.0097 | 0.1611 |
| 66.6 | A | 0.0803 | 0.200 | 0.0192 | 0.0746 |
| 67.8 | A | 0.1092 | 0.352 | 0.0160 | 0.2031 |
| 73.9 | A | 0.0829 | 0.184 | -0.0030 | 0.0767 |
| 91.0 | A | 0.2360 | 0.232 | 0.0240 | 0.1761 |
| 97.9 | A | 0.0737 | 0.473 | 0.0016 | 0.1276 |
| 106.6 | A | 0.4035 | 0.357 | 0.1486 | 0.2371 |
| 108.4 | A | 0.3504 | 0.505 | 0.1715 | 0.3512 |
| 126.1 | A | 0.3448 | 0.415 | 0.1338 | 0.1338 |
| 133.4 | A | 0.0894 | 0.070 | 0.0041 | 0.0106 |
| 152.6 | A | 0.0942 | 0.805 | 0.0206 | 0.1018 |
| 153.9 | A | 0.3224 | 0.605 | 0.0275 | 0.2566 |
| 162.6 | A | 0.2560 | 0.193 | -0.0068 | 0.0459 |
| 166.1 | A | 0.2400 | 0.198 | 0.0096 | 0.0417 |
| 167.2 | A | 0.1911 | 0.170 | -0.0104 | 0.0205 |
| 176.5 | A | 0.0970 | 0.311 | -0.0048 | 0.0180 |
| 179.1 | A | 0.0972 | 0.298 | 0.0196 | 0.0279 |
| 181.3 | A | 0.3523 | 0.433 | 0.0754 | 0.0976 |
| 183.9 | A | 0.4644 | 0.415 | 0.0021 | 0.1660 |
| 192.6 | A | 0.3590 | 0.329 | -0.0065 | 0.0904 |
| 196.9 | A | 0.1632 | 0.282 | -0.0002 | 0.0243 |
| 198.0 | A | 0.2224 | 0.332 | 0.0391 | 0.0544 |
| 199.6 | A | 0.3100 | 0.329 | -0.0013 | 0.0643 |
| 204.7 | A | 0.1723 | 0.250 | -0.0138 | 0.0283 |
| 211.8 | A | 0.1602 | 0.544 | -0.0001 | 0.0593 |
| 218.7 | A | 0.3060 | 0.604 | 0.0044 | 0.0762 |
| 226.7 | A | 0.1420 | 0.408 | -0.0023 | 0.0210 |
| 229.6 | A | 0.4674 | 0.223 | -0.0013 | 0.0559 |
| 236.5 | A | 0.2014 | 0.439 | -0.0152 | 0.0421 |
| 242.7 | A | 0.2420 | 0.136 | 0.0020 | 0.0145 |
| 246.4 | A | 0.4036 | 0.365 | 0.0032 | 0.0789 |
| 255.9 | A | 0.2765 | 0.627 | -0.0268 | 0.0585 |
| 262.9 | A | 0.3940 | 0.395 | 0.0021 | 0.0757 |
| 275.0 | A | 0.2678 | 0.905 | -0.0290 | 0.0833 |
| 283.9 | A | 0.5597 | 0.764 | 0.0820 | 0.1490 |
| 291.5 | A | 0.4723 | 0.686 | 0.0287 | 0.1122 |
| 295.6 | A | 0.8170 | 0.420 | 0.0221 | 0.0840 |
| 310.7 | A | 0.2364 | 0.940 | -0.0029 | 0.0590 |
| 316.0 | A | 0.3239 | 0.709 | 0.0456 | 0.0456 |
| 323.7 | A | 0.9557 | 0.642 | -0.0194 | 0.1565 |
| 330.4 | A | 1.0355 | 0.627 | -0.0475 | 0.1347 |
| 336.6 | A | 0.6344 | 0.681 | -0.0305 | 0.0922 |
| 338.2 | A | 0.8723 | 0.678 | -0.0137 | 0.1016 |
| 341.3 | A | 0.4963 | 0.628 | 0.0620 | 0.0620 |
| 349.3 | A | 0.4282 | 0.800 | -0.0381 | 0.0522 |
| 355.1 | A | 0.4927 | 0.521 | 0.0171 | 0.0694 |
| 361.5 | A | 0.2210 | 0.513 | -0.0028 | 0.0223 |
| 366.3 | A | 0.5386 | 0.784 | -0.0110 | 0.0805 |
| 379.8 | A | 0.3725 | 0.863 | 0.0476 | 0.0476 |
| 381.6 | A | 0.6022 | 1.182 | 0.1239 | 0.1239 |
| 383.6 | A | 0.2751 | 0.506 | 0.0155 | 0.0213 |
| 385.8 | A | 0.7370 | 1.224 | 0.0019 | 0.1678 |
| 388.6 | A | 0.4000 | 0.689 | 0.0100 | 0.0617 |
| 395.6 | A | 0.0539 | 0.546 | -0.0043 | 0.0047 |
| 396.7 | A | 0.3532 | 0.500 | 0.0022 | 0.0323 |
| 404.0 | A | 0.4126 | 1.077 | 0.0006 | 0.0829 |
| 407.7 | A | 0.7998 | 1.490 | 0.0005 | 0.3378 |
| 415.0 | A | 0.5072 | 1.342 | 0.0252 | 0.0843 |
| 418.4 | A | 0.3936 | 0.787 | 0.0000 | 0.0849 |
| 426.8 | A | 0.3847 | 1.182 | 0.0694 | 0.0694 |
| 432.7 | A | 0.2165 | 0.709 | 0.0014 | 0.0249 |
| 439.9 | A | 0.9096 | 0.850 | 0.0000 | 0.1211 |
| 446.7 | A | 0.8236 | 0.725 | 0.0018 | 0.0820 |
| 449.8 | A | 0.5388 | 0.641 | -0.0090 | 0.0488 |
| 453.4 | A | 0.8161 | 0.406 | 0.0137 | 0.0380 |
| 457.8 | A | 0.7552 | 0.639 | -0.0053 | 0.0590 |
| 467.5 | A | 0.7519 | 0.652 | 0.0271 | 0.0528 |
| 471.6 | A | 0.2763 | 0.934 | -0.0002 | 0.0461 |
| 476.7 | A | 1.0148 | 0.630 | -0.0366 | 0.0843 |
| 484.8 | A | 0.5863 | 0.833 | 0.0004 | 0.0796 |
| 495.2 | A | 0.9594 | 0.500 | 0.0151 | 0.0587 |
| 499.9 | A | 0.6660 | 0.883 | -0.0006 | 0.0524 |
| 506.3 | A | 0.5830 | 0.535 | 0.0285 | 0.0285 |
| 519.5 | A | 0.7739 | 1.687 | 0.0002 | 0.1438 |
| 523.0 | A | 0.3317 | 0.833 | 0.0035 | 0.0245 |
| 528.1 | A | 0.1772 | 0.896 | -0.0025 | 0.0154 |
| 535.4 | A | 0.1353 | 2.145 | 0.0000 | 0.0505 |
| 547.1 | A | 0.1603 | 0.540 | 0.0003 | 0.0077 |
| 552.3 | A | 0.2189 | 0.595 | 0.0092 | 0.0094 |
| 563.7 | A | 0.4115 | 0.917 | 0.0000 | 0.0405 |
| 574.9 | A | 0.0805 | 0.450 | 0.0004 | 0.0034 |
| 585.8 | A | 0.9763 | 1.092 | -0.0006 | 0.1521 |
| 588.2 | A | 0.6140 | 1.692 | 0.0645 | 0.0741 |
| 588.4 | A | 0.4592 | 1.977 | 0.0035 | 0.0622 |
| 602.3 | A | 1.0079 | 0.409 | 0.0003 | 0.0330 |
| 606.8 | A | 0.2567 | 4.457 | 0.0005 | 0.1015 |
| 610.6 | A | 0.3773 | 1.474 | -0.0009 | 0.0565 |
| 615.7 | A | 0.5704 | 1.335 | -0.0183 | 0.0682 |
| 620.7 | A | 0.6693 | 2.110 | -0.0008 | 0.1341 |
| 635.4 | A | 0.3182 | 2.344 | 0.0003 | 0.0624 |
| 637.9 | A | 0.7663 | 3.818 | -0.0005 | 0.2475 |
| 658.1 | A | 0.8854 | 1.302 | 0.0002 | 0.0746 |
| 671.6 | A | 0.9755 | 0.761 | 0.0000 | 0.0574 |
| 692.3 | A | 0.7198 | 1.400 | 0.0055 | 0.0627 |
| 693.8 | A | 0.2839 | 7.690 | -0.0001 | 0.0999 |
| 703.4 | A | 0.5824 | 0.591 | -0.0054 | 0.0153 |
| 705.7 | A | 0.7842 | 1.078 | 0.0003 | 0.0666 |
| 718.8 | A | 0.8070 | 0.964 | -0.0193 | 0.0458 |
| 734.5 | A | 0.2933 | 3.677 | 0.0002 | 0.0623 |
| 742.2 | A | 0.5049 | 1.145 | -0.0007 | 0.0312 |
| 766.2 | A | 0.5179 | 2.153 | -0.0009 | 0.0623 |
| 784.1 | A | 0.1721 | 1.688 | -0.0008 | 0.0132 |
| 894.1 | A | 0.6508 | 1.835 | -0.0004 | 0.0535 |
| 948.5 | A | 0.5457 | 1.134 | 0.0001 | 0.0226 |

Together with the electrons' part, the tensor at zero strain is:

```
 0.456   1.264  -1.027
 0.256  -0.854  -1.057
 0.504  -0.755  -0.039
 0.040  -0.998  -0.208
-0.899   0.074   0.097
 1.716   0.175  -0.051
```

So r₆₁ is 0.669 from the electrons plus 1.047 from the ions, or 1.716 pm/V. The estimate for d gives an error of 0.036, an error of 0.84 Å² in each atom's Raman slopes 0.481, the tests of the frequencies 0.003 and the error of ε∞ 0.030, which is 0.484 in quadrature. A slow field also strains the crystal, which adds a part that isn't included. The light's frequency is taken as zero.

The entries depend on the axes, which are the Cartesian ones of the relaxed cell. Over all directions the largest coefficient is 2.63, with the light polarised along (-0.78, -0.56, 0.30) and the field along (0.87, 0.33, -0.37).

#### A check with other Raman tensors

The tensors above were kept so that r agrees with the Raman spectrum. Averaged over the symmetry, they are these slopes of the cell's polarisability in Å², for a shift of one atom of each site along each axis, as xx, yy, zz, yz, xz and xy:

```
O1 x -1.066 -0.463 -0.576 -0.643 -0.294 -0.142
O1 y -0.942 -2.626 -1.687 0.326 -0.159 0.125
O1 z -0.638 -0.358 -0.625 0.044 0.143 -0.333
O2 x 0.154 0.037 0.113 -0.014 0.668 0.364
O2 y 2.929 3.500 -0.064 -1.686 0.012 0.002
O2 z 0.559 -0.184 5.841 1.494 -0.100 0.047
O3 x -0.624 -1.290 -0.330 -0.950 -0.364 -0.611
O3 y -1.251 0.746 0.072 0.343 -0.906 0.071
O3 z -1.893 -1.348 -1.440 -0.774 0.235 0.092
O4 x 1.509 2.001 0.573 1.316 -0.305 -0.846
O4 y -2.026 0.174 -0.260 0.599 1.012 -0.223
O4 z -1.252 -0.375 -1.363 -0.440 -0.516 0.379
O5 x -0.113 0.124 -0.065 0.124 -2.446 1.865
O5 y -3.798 -10.586 -4.037 2.483 0.028 -0.194
O5 z 6.808 8.613 8.585 -1.539 0.069 -0.055
O6 x -0.017 0.008 0.018 0.025 0.707 0.019
O6 y -0.605 1.232 1.351 0.268 -0.023 -0.022
O6 z -0.721 -1.836 -3.018 0.746 -0.027 -0.017
O7 x -0.059 0.000 0.024 -0.023 -1.491 -0.062
O7 y 1.153 1.796 2.023 -1.051 0.103 -0.062
O7 z -1.345 -0.191 2.951 0.968 0.008 0.001
O8 x -0.582 -0.530 -0.269 -0.849 0.224 0.473
O8 y 0.837 3.293 2.347 0.249 0.184 -0.237
O8 z -3.574 -2.504 -4.410 0.365 -0.721 -0.103
O9 x -0.742 -0.160 -0.265 0.079 0.885 -1.948
O9 y -1.446 1.336 -0.355 0.813 -0.230 -0.013
O9 z -3.823 -5.315 -10.436 0.469 -0.150 -0.001
O10 x 7.081 6.009 3.647 2.898 1.883 3.249
O10 y 5.685 1.797 2.105 -0.537 2.625 0.727
O10 z 8.402 7.085 9.072 0.512 0.962 1.187
O11 x 1.087 0.512 0.606 0.692 -0.239 -0.123
O11 y -0.886 -2.734 -1.698 0.299 0.246 -0.028
O11 z -0.605 -0.304 -0.443 0.059 -0.083 0.439
O12 x -5.597 -1.600 -4.217 -0.761 -1.286 -0.164
O12 y -2.710 2.808 -1.059 -0.057 -2.197 -0.202
O12 z -2.326 -1.359 0.217 -0.302 -0.209 -0.280
O13 x 0.552 0.261 -0.039 -0.079 -0.423 1.407
O13 y 2.905 2.459 1.576 -0.281 -0.060 0.090
O13 z 0.467 -0.397 -2.270 1.746 0.323 0.016
O14 x 0.061 -0.208 0.789 -0.777 1.014 -0.919
O14 y -1.712 -4.410 -3.967 0.174 0.289 0.804
O14 z -1.070 -1.161 -3.909 -1.110 -1.190 -0.073
O15 x -0.145 -0.107 0.152 0.002 -0.905 3.836
O15 y 3.754 -3.951 -0.054 -1.211 0.064 -0.106
O15 z 10.419 9.067 21.860 -1.196 0.461 0.032
O16 x 5.594 1.650 4.271 0.751 -1.132 -0.315
O16 y -2.844 2.787 -1.075 -0.080 2.144 0.292
O16 z -2.424 -1.406 0.171 -0.232 0.184 0.298
O17 x -0.022 -0.059 -0.052 -0.024 -0.407 -0.530
O17 y -2.184 -2.134 -0.145 0.877 0.029 0.039
O17 z -4.667 -5.058 -4.652 -2.600 0.017 -0.098
O18 x 1.405 0.684 -1.022 1.825 1.694 -0.229
O18 y -0.660 -2.161 -3.201 1.140 -0.003 -0.004
O18 z -1.022 -0.747 -4.585 -0.731 0.874 0.336
O19 x -0.030 0.007 0.004 -0.142 1.214 -1.098
O19 y 0.515 1.858 0.469 -0.922 0.084 0.091
O19 z -2.462 -2.119 -2.108 -0.385 -0.061 0.139
O20 x -6.989 -5.990 -3.409 -2.884 1.682 3.246
O20 y 6.049 1.565 1.897 -0.676 -2.558 -0.837
O20 z 8.234 7.026 8.409 0.559 -0.917 -1.206
Al1 x -0.903 0.850 0.677 0.846 -3.407 -0.375
Al1 y 0.849 -0.845 0.182 -0.031 -0.350 -0.401
Al1 z 2.943 -0.930 3.466 -1.878 -0.431 0.304
Al2 x -0.126 0.784 5.124 -1.038 -0.050 0.135
Al2 y 0.324 -0.441 2.496 0.165 -0.734 -0.356
Al2 z 3.576 2.924 1.480 -1.101 -0.885 -0.198
Al3 x 0.087 -0.202 0.061 -0.061 1.266 0.834
Al3 y 2.251 -3.233 -0.631 -1.512 -0.076 0.098
Al3 z -4.009 -1.849 -12.641 2.048 -0.168 0.229
Al4 x 0.049 0.001 0.079 -0.032 2.332 -0.357
Al4 y 0.376 -3.011 -0.559 -0.789 0.037 -0.051
Al4 z -2.710 0.856 5.293 -1.483 -0.036 -0.097
Al5 x 0.935 1.004 1.235 0.052 -0.714 0.863
Al5 y 1.421 -1.320 -0.436 -1.484 -0.072 0.114
Al5 z 2.624 1.208 -0.009 0.779 0.943 -0.122
Al6 x 0.125 -0.790 -5.108 1.034 -0.018 0.204
Al6 y 0.289 -0.449 2.443 0.199 0.704 0.295
Al6 z 3.596 2.902 1.489 -1.081 0.926 0.230
Ca1 x -1.276 -0.233 -0.482 -0.266 -0.148 0.055
Ca1 y -1.651 -1.558 -1.499 0.241 -0.312 -0.017
Ca1 z 3.772 3.179 6.294 0.207 -0.183 -0.389
Ca2 x 0.059 -0.310 -0.042 -0.130 1.168 -1.769
Ca2 y -0.665 2.119 1.349 0.990 0.072 -0.135
Ca2 z 1.696 1.043 3.555 -0.439 0.161 0.320
Mn1 x 0.003 0.307 -0.045 0.015 -1.948 -3.689
Mn1 y -3.911 2.245 -0.250 -1.616 -0.042 -0.046
Mn1 z -4.206 -3.941 -1.574 1.155 -0.035 0.137
Mn2 x 0.178 -0.001 -0.149 0.042 1.829 0.665
Mn2 y 2.638 0.578 1.745 1.159 0.031 0.071
Mn2 z -2.468 -3.811 -10.740 1.047 -0.168 0.076
Fe1 x -0.093 -0.079 -0.186 0.030 -1.606 0.313
Fe1 y 0.012 -2.007 -5.077 0.071 -0.045 0.007
Fe1 z 2.331 2.144 -0.107 0.510 0.017 -0.076
Fe2 x -0.397 -0.665 -0.723 0.185 0.613 -2.206
Fe2 y -1.221 1.483 0.049 0.796 0.089 -0.420
Fe2 z -4.337 -4.606 -5.250 1.085 1.092 0.168
Fe3 x 0.116 -1.116 -0.400 -0.850 -0.803 0.746
Fe3 y 0.380 4.017 6.084 -2.746 0.328 -0.169
Fe3 z 2.144 1.099 5.918 2.852 0.601 -0.293
Fe4 x -0.628 -0.437 -0.553 -0.108 0.846 -1.304
Fe4 y -2.272 3.734 0.577 0.646 0.019 0.172
Fe4 z -4.951 -5.209 -6.071 -1.204 -0.100 -0.556
Fe5 x 1.058 0.700 0.999 -0.087 0.439 -2.262
Fe5 y -2.134 0.344 -0.851 1.017 -0.029 0.730
Fe5 z -5.086 -4.139 -5.506 1.118 -1.027 -0.221
Hg1 x -0.648 -0.701 -0.441 -0.196 -0.479 0.672
Hg1 y 0.551 1.593 0.141 1.821 -0.303 -0.204
Hg1 z -1.982 2.001 -3.446 -1.269 -0.008 -0.312
```

With them the tensor at zero strain, in pm/V, is:

```
 0.451   1.238  -1.049
 0.282  -0.882  -1.107
 0.527  -0.817  -0.034
 0.036  -0.989  -0.185
-0.909   0.076   0.100
 1.771   0.178  -0.072
```

So they differ from the spectrum's by 6.6% in root mean square, have an estimated error of 101.6% of their largest entry, and give r₆₁ = 1.77, which is 3.2% from the first value.

The error bars are numerical, and rounded up. They leave out the functional's own error, which is usually the larger, and all effects of temperature.

For ordering F1-2 (P1), the program warns that its third-order run isn't converged in its k-points, as a finer mesh didn't fit in the GPU's memory, and that the Raman and second-harmonic tensors of that run may each be off by about 102%.

## Optical properties of Ca2Mn2Al6Fe5HgO20 in polymorph F1

Values are for ordering F1-2 (P1) alone. It stands for 95% of this polymorph's weight at 300 K, which includes any orderings that have no DFT of their own.

#### Set-up

The cell has 36 atoms, and these vectors in Å, which fix the axes x, y and z and all fractional coordinates: a₁ = (5.7886, 0.0051, -0.0037); a₂ = (-2.8628, 5.0815, 0.0017); a₃ = (-0.0289, -2.6639, 14.0499). The ground state is that of r²SCAN+rVV10 in VASP, at 600 eV on a 7×7×3 mesh, with 288 valence electrons. A Hubbard U − J of 2.9 eV on the d shell of Mn and 2.9 eV on the d shell of Fe is added, as calculated in VASP for this composition, chosen within the range tried to match half of HSE06's gap, and the structure is kept as it was relaxed, without a U and with the relaxation's own spins. That relaxation ended with no gap. The spins are in the lowest collinear order that was found for a cell of 36 atoms, with opposed sublattices.

```
       N       E                     dE             d eps       ncg     rms          rms(c)
DAV:   1     0.938865379911E+04    0.93887E+04   -0.11976E+05 67044   0.322E+03
DAV:   2     0.241802507951E+04   -0.69706E+04   -0.65420E+04 63804   0.129E+03
DAV:   3     0.219742886700E+03   -0.21983E+04   -0.20760E+04 96896   0.101E+03
DAV:   4    -0.328114217533E+03   -0.54786E+03   -0.49019E+03104692   0.611E+02
DAV:   5    -0.499636822525E+03   -0.17152E+03   -0.16070E+03105320   0.427E+02
DAV:   6    -0.556708391846E+03   -0.57072E+02   -0.55362E+02106384   0.244E+02    0.765E+01
DAV:   7    -0.421973292876E+03    0.13474E+03   -0.35322E+02106488   0.240E+02    0.345E+01
DAV:   8    -0.417148676360E+03    0.48246E+01   -0.10411E+02106560   0.134E+02    0.227E+01
DAV:   9    -0.416306189867E+03    0.84249E+00   -0.53898E+01106560   0.968E+01    0.178E+01
DAV:  10    -0.417634834144E+03   -0.13286E+01   -0.16541E+01 96064   0.758E+01    0.127E+01
DAV:  11    -0.418304645706E+03   -0.66981E+00   -0.71441E+00103680   0.224E+01    0.744E+00
DAV:  12    -0.418411478834E+03   -0.10683E+00   -0.20709E+00103152   0.201E+01    0.294E+00
DAV:  13    -0.418445680048E+03   -0.34201E-01   -0.57330E-01105696   0.748E+00    0.242E+00
DAV:  14    -0.418457837852E+03   -0.12158E-01   -0.12643E-01104704   0.372E+00    0.216E+00
DAV:  15    -0.418456620102E+03    0.12178E-02   -0.64590E-02 96680   0.379E+00    0.105E+00
DAV:  16    -0.418455633791E+03    0.98631E-03   -0.31786E-02104520   0.275E+00    0.511E-01
DAV:  17    -0.418455628428E+03    0.53635E-05   -0.10134E-02106376   0.116E+00    0.214E-01
DAV:  18    -0.418455622614E+03    0.58132E-05   -0.40984E-03100672   0.654E-01    0.155E-01
DAV:  19    -0.418455681866E+03   -0.59252E-04   -0.19315E-03106456   0.439E-01    0.687E-02
DAV:  20    -0.418455695199E+03   -0.13333E-04   -0.47978E-04 80736   0.241E-01    0.531E-02
DAV:  21    -0.418455695417E+03   -0.21866E-06   -0.31401E-04 67920   0.141E-01    0.283E-02
DAV:  22    -0.418455711709E+03   -0.16292E-04   -0.12552E-04 58480   0.115E-01    0.194E-02
DAV:  23    -0.418455724820E+03   -0.13111E-04   -0.10579E-04 55552   0.807E-02    0.163E-02
DAV:  24    -0.418455741245E+03   -0.16425E-04   -0.65195E-05 48736   0.717E-02    0.141E-02
DAV:  25    -0.418455757556E+03   -0.16311E-04   -0.13029E-04 48232   0.747E-02    0.115E-02
DAV:  26    -0.418455772732E+03   -0.15176E-04   -0.15375E-04 47640   0.761E-02    0.871E-03
DAV:  27    -0.418455780332E+03   -0.75998E-05   -0.10200E-04 50480   0.667E-02
   1 F= -.41845578E+03 E0= -.41845578E+03  d E =-.211773E-11  mag=    -6.0000
```

Its density was then held while many empty bands were found on other meshes. ε₂ is the sum of the squared dipoles of all the vertical transitions at each energy, broadened by Gaussians of 0.1 eV, since tetrahedra need too much memory in so large a cell. This treats electrons and holes as independent, so it has no excitons, no local fields and no transitions that need a phonon. These are the optical run's main settings.

```
ENCUT = 600
NBANDS = 275
ISMEAR = 0
SIGMA = 0.1
ISPIN = 2
LDAU = True
LDAUL = -1 -1 -1 2 2 -1
LDAUU = 0.0 0.0 0.0 2.9 2.9 0.0
METAGGA = R2SCAN
LUSE_VDW = True
BPARAM = 11.95
CPARAM = 0.0093
ICHARG = 11
LOPTICS = True
OMEGAMAX = 120
NEDOS = 12001
CSHIFT = 1e-06
```

#### Convergence

Both meshes are moved off Γ by half a step, along each axis that has more than one point. A point that lies right on a light band's edge gives that edge too much weight, and here the edge is at Γ.

On the 3×3×1 mesh VASP's real part begins with the static tensor:

```
  frequency dependent      REAL DIELECTRIC FUNCTION (independent particle, no local field effects) density-density
     E(ev)        X           Y           Z
    0.000000    4.063196    4.202191    4.181006
```

On the 4×4×2 mesh VASP's real part begins with the static tensor:

```
  frequency dependent      REAL DIELECTRIC FUNCTION (independent particle, no local field effects) density-density
     E(ev)        X           Y           Z
    0.000000    4.071204    4.217826    4.226023
```

| Mesh | Distinct points | Bands | Complete to (eV) | Least direct gap (eV) | ε₁(0) along x | Along y | Along z | Mean |
| --- | --- | --- | --- | --- | --- | --- | --- | --- |
| 3×3×1 | 5 | 280 | 22.95 | 1.301 | 4.063 | 4.202 | 4.180 | 4.148 |
| 4×4×2 | 16 | 288 | 24.26 | 1.212 | 4.071 | 4.217 | 4.226 | 4.171 |

A run is complete up to its top band's lowest level, measured from the valence top. VASP rounds the number of bands up to suit its processors, so two meshes can have unlike numbers. The finer mesh is the one used from here on. As a check, the static limit was also summed directly from the dipoles at the mesh's points, as ε = 1 + (8π e²/V) Σ w r²/ΔE, where r² is the squared dipole as a mean over x, y and z, with e² = 14.400 eV Å, V = 413.48 Å³ and w each point's weight with its spins. That gives 4.171, against 4.172 from VASP. Up to 20 eV, where both runs are complete, this sum is 3.944 on the coarser mesh and 3.954 on the finer. The table shows how this sum and the oscillator strengths build up with the transitions' energy.

| Up to (eV) | ε₁(0) so far | Electrons' worth of strength |
| --- | --- | --- |
| 2 | 1.028 | 0.02 |
| 3 | 1.231 | 0.42 |
| 4 | 1.495 | 1.42 |
| 5 | 1.889 | 3.78 |
| 6 | 2.189 | 6.50 |
| 7 | 2.477 | 10.12 |
| 8 | 2.701 | 13.90 |
| 9 | 2.899 | 18.19 |
| 10 | 3.064 | 22.64 |
| 12 | 3.306 | 31.35 |
| 14 | 3.503 | 41.33 |
| 16 | 3.689 | 53.80 |
| 18 | 3.839 | 66.80 |
| 20 | 3.954 | 79.16 |
| 22 | 4.023 | 88.20 |
| 24 | 4.065 | 94.79 |
| 26 | 4.095 | 100.40 |
| 28 | 4.124 | 106.90 |
| 30 | 4.145 | 112.05 |
| all | 4.171 | 130.99 |

A complete set of bands would give about the cell's 288 electrons, so 157 are missing, all in transitions above 24.26 eV. One electron's strength at the energy ΔE adds (4π e² ħ²/mV)/ΔE² = 3.33 eV²/ΔE² to the static permittivity. So the permittivity here is too low, by at most 157 × 3.33/24.26² = 0.89, and by less as far as those transitions lie higher.

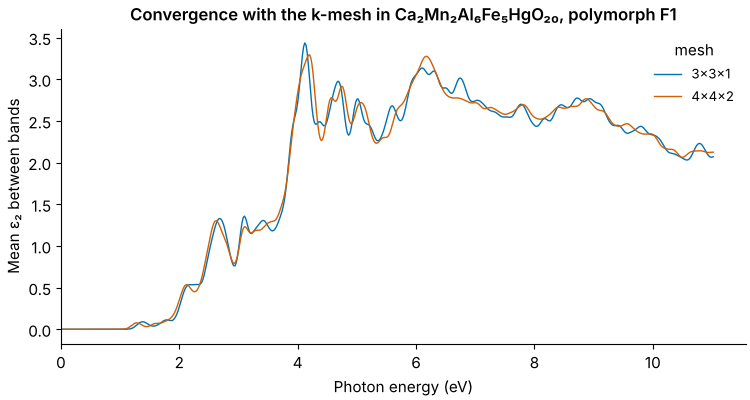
The mean ε₂ of transitions between bands on each k-mesh, as calculated, with no shift and no further smoothing.

#### The gap

The band edges were sought on the finer mesh and in a further run at the held density, at Γ and at the point of that mesh's least direct gap. These are VASP's levels in eV round the gap, where the edges and the least direct gap lie.

```
 spin component 1
 k-point     2 :       0.0000    0.0000    0.0000
  band No.  band energies     occupation
    140       5.7203      1.00000
    141       5.8612      1.00000
    142       6.8993      0.00000
    143       6.9687      0.00000
```

So r²SCAN+rVV10+U has the valence top at Γ, spin 1 and the conduction bottom at Γ, spin 1, and its gap is 6.8993 − 5.8612 = 1.038 eV. The least direct gap is 1.038 eV, at Γ, spin 1.

A semilocal functional tends to make gaps too narrow, so the levels were calculated again in the hybrid HSE06, with no U. A gap needs fewer k-points than a spectrum does. It was run at 500 eV on a 3×3×1 mesh, with the points of those edges added at no weight where the mesh lacks them. r²SCAN+U was run first with the same settings and no rVV10, to give the starting orbitals and a gap to compare with.

```
 spin component 1
 k-point     1 :       0.0000    0.0000    0.0000
  band No.  band energies     occupation
    140       5.7327      1.00000
    141       5.8731      1.00000
    142       6.9238      0.00000
    143       6.9936      0.00000
 k-point     2 :       0.3333    0.0000    0.0000
  band No.  band energies     occupation
    140       5.3810      1.00000
    141       5.6490      1.00000
    142       7.0975      0.00000
    143       7.3776      0.00000
 k-point     3 :       0.0000    0.3333    0.0000
  band No.  band energies     occupation
    140       5.3258      1.00000
    141       5.6982      1.00000
    142       7.0665      0.00000
    143       7.3867      0.00000
 k-point     4 :       0.3333    0.3333    0.0000
  band No.  band energies     occupation
    140       5.3418      1.00000
    141       5.5393      1.00000
    142       7.4338      0.00000
    143       7.5318      0.00000
 k-point     5 :      -0.3333    0.3333    0.0000
  band No.  band energies     occupation
    140       5.4339      1.00000
    141       5.6081      1.00000
    142       7.1731      0.00000
    143       7.3721      0.00000
 k-point     6 :       0.3750    0.3750    0.2500
  band No.  band energies     occupation
    140       5.3554      1.00000
    141       5.5625      1.00000
    142       7.4166      0.00000
    143       7.5521      0.00000
 k-point     7 :       0.1250   -0.1250    0.2500
  band No.  band energies     occupation
    140       5.6797      1.00000
    141       5.7742      1.00000
    142       6.9990      0.00000
    143       7.0365      0.00000
 spin component 2
 k-point     1 :       0.0000    0.0000    0.0000
  band No.  band energies     occupation
    146       5.3160      1.00000
    147       5.5275      1.00000
    148       9.0723      0.00000
    149       9.3747      0.00000
 k-point     2 :       0.3333    0.0000    0.0000
  band No.  band energies     occupation
    146       5.2725      1.00000
    147       5.7141      1.00000
    148       9.1242      0.00000
    149       9.2323      0.00000
 k-point     3 :       0.0000    0.3333    0.0000
  band No.  band energies     occupation
    146       4.9475      1.00000
    147       5.7025      1.00000
    148       8.8359      0.00000
    149       9.3642      0.00000
 k-point     4 :       0.3333    0.3333    0.0000
  band No.  band energies     occupation
    146       5.1332      1.00000
    147       5.8622      1.00000
    148       9.1040      0.00000
    149       9.2918      0.00000
 k-point     5 :      -0.3333    0.3333    0.0000
  band No.  band energies     occupation
    146       5.2187      1.00000
    147       5.6952      1.00000
    148       9.1789      0.00000
    149       9.2441      0.00000
 k-point     6 :       0.3750    0.3750    0.2500
  band No.  band energies     occupation
    146       5.1481      1.00000
    147       5.8583      1.00000
    148       9.1404      0.00000
    149       9.2891      0.00000
 k-point     7 :       0.1250   -0.1250    0.2500
  band No.  band energies     occupation
    146       5.2821      1.00000
    147       5.5482      1.00000
    148       9.0919      0.00000
    149       9.3665      0.00000
```

Its gap is 6.9238 − 5.8731 = 1.051 eV, and its least direct gap among these few points 1.051 eV. The hybrid then took these settings and cycles.

```
ENCUT = 500
NBANDS = 164
ISPIN = 2
GGA = PE
LHFCALC = True
HFSCREEN = 0.20787
PRECFOCK = Fast
```

```
       N       E                     dE             d eps       ncg     rms          rms(c)
DAV:   1    -0.355093859709E+03   -0.35509E+03   -0.43130E+00  8144   0.273E+01    0.767E+00
DAV:   2    -0.355147201564E+03   -0.53342E-01   -0.51316E-01  9144   0.803E+00    0.101E+01
DAV:   3    -0.355144538710E+03    0.26629E-02   -0.11308E-01  8864   0.333E+00    0.966E+00
DAV:   4    -0.355143642961E+03    0.89575E-03   -0.36123E-02  7828   0.206E+00    0.832E+00
DAV:   5    -0.355143371154E+03    0.27181E-03   -0.11948E-02  6796   0.124E+00    0.666E+00
DAV:   6    -0.355142847404E+03    0.52375E-03   -0.17793E-03  3480   0.764E-01    0.506E+00
DAV:   7    -0.355142475993E+03    0.37141E-03   -0.12823E-03  3164   0.545E-01    0.384E+00
DAV:   8    -0.355142239992E+03    0.23600E-03   -0.78497E-04  2968   0.504E-01
   1 F= -.35514224E+03 E0= -.35514224E+03  d E =-.904513E-29  mag=    -6.0000
```

These are its levels at every point that was run.

```
 spin component 1
 k-point     1 :       0.0000    0.0000    0.0000
  band No.  band energies     occupation
    140       5.1413      1.00000
    141       5.2935      1.00000
    142       6.9158      0.00000
    143       6.9923      0.00000
 k-point     2 :       0.3333    0.0000    0.0000
  band No.  band energies     occupation
    140       4.9534      1.00000
    141       5.0602      1.00000
    142       7.1086      0.00000
    143       7.4195      0.00000
 k-point     3 :       0.0000    0.3333    0.0000
  band No.  band energies     occupation
    140       4.8586      1.00000
    141       5.1181      1.00000
    142       7.0729      0.00000
    143       7.4293      0.00000
 k-point     4 :       0.3333    0.3333    0.0000
  band No.  band energies     occupation
    140       4.7421      1.00000
    141       5.1615      1.00000
    142       7.4779      0.00000
    143       7.5933      0.00000
 k-point     5 :      -0.3333    0.3333    0.0000
  band No.  band energies     occupation
    140       4.9965      1.00000
    141       5.0379      1.00000
    142       7.1940      0.00000
    143       7.4159      0.00000
 k-point     6 :       0.3750    0.3750    0.2500
  band No.  band energies     occupation
    140       4.7558      1.00000
    141       5.1936      1.00000
    142       7.4578      0.00000
    143       7.6173      0.00000
 k-point     7 :       0.1250   -0.1250    0.2500
  band No.  band energies     occupation
    140       5.0896      1.00000
    141       5.1931      1.00000
    142       6.9998      0.00000
    143       7.0411      0.00000
 spin component 2
 k-point     1 :       0.0000    0.0000    0.0000
  band No.  band energies     occupation
    146       4.5977      1.00000
    147       4.9316      1.00000
    148       9.3217      0.00000
    149       9.5141      0.00000
 k-point     2 :       0.3333    0.0000    0.0000
  band No.  band energies     occupation
    146       4.6226      1.00000
    147       5.1822      1.00000
    148       9.3134      0.00000
    149       9.4471      0.00000
 k-point     3 :       0.0000    0.3333    0.0000
  band No.  band energies     occupation
    146       4.3797      1.00000
    147       5.1674      1.00000
    148       9.0357      0.00000
    149       9.4815      0.00000
 k-point     4 :       0.3333    0.3333    0.0000
  band No.  band energies     occupation
    146       4.5619      1.00000
    147       5.3979      1.00000
    148       9.2773      0.00000
    149       9.4822      0.00000
 k-point     5 :      -0.3333    0.3333    0.0000
  band No.  band energies     occupation
    146       4.5277      1.00000
    147       5.2056      1.00000
    148       9.3836      0.00000
    149       9.4761      0.00000
 k-point     6 :       0.3750    0.3750    0.2500
  band No.  band energies     occupation
    146       4.5614      1.00000
    147       5.4056      1.00000
    148       9.3142      0.00000
    149       9.4906      0.00000
 k-point     7 :       0.1250   -0.1250    0.2500
  band No.  band energies     occupation
    146       4.5604      1.00000
    147       4.9691      1.00000
    148       9.3407      0.00000
    149       9.5009      0.00000
```

The valence top lies at (0.375, 0.375, 0.25) in spin 2 and the conduction bottom at Γ in spin 1, so the gap is 6.9158 − 5.4056 = 1.510 eV. Among these points the least direct gap is 1.622 eV, at Γ. At the same settings the hybrid thus changes the gap by +0.460 eV. Those settings, with no rVV10, a lower cutoff and fewer points, take the gap from r²SCAN+rVV10+U's 1.038 to 1.051 eV, which no error bar here covers. Against the gap of the spectrum's own bands, HSE06's lies 1.5102 − 1.0381 = 0.4721 eV higher. Moving all their empty levels up by that puts their least direct gap at 1.038 + 0.472 = 1.51 eV.

HSE06's gap in this composition was used in choosing U, so the two gaps aren't independent.

These are the gaps within each spin, from the levels of those two runs.

| Spin | r²SCAN+U (eV) | HSE06 (eV) | Change |
| --- | --- | --- | --- |
| 1 | 1.051 | 1.622 | +0.571 |
| 2 | 2.974 | 3.630 | +0.656 |

For an error bar both were run again on a 2×2×1 mesh. First r²SCAN+U, then HSE06:

```
 spin component 1
 k-point     1 :       0.0000    0.0000    0.0000
  band No.  band energies     occupation
    140       5.7351      1.00000
    141       5.8751      1.00000
    142       6.9247      0.00000
    143       6.9930      0.00000
```

```
 spin component 2
 k-point     5 :       0.3750    0.3750    0.2500
  band No.  band energies     occupation
    146       4.5608      1.00000
    147       5.4031      1.00000
    148       9.3129      0.00000
    149       9.4915      0.00000
 spin component 1
 k-point     1 :       0.0000    0.0000    0.0000
  band No.  band energies     occupation
    140       5.1398      1.00000
    141       5.2908      1.00000
    142       6.9228      0.00000
    143       6.9972      0.00000
```

Here the gaps are 6.9247 − 5.8751 = 1.050 eV and 6.9228 − 5.4031 = 1.520 eV, so the hybrid's change is +0.470 eV. HSE06's gaps on the two meshes differ by |1.5102 − 1.5197| = 0.0095 eV.

r²SCAN+U was also run with spinors and spin–orbit coupling, self-consistently on a 3×3×1 mesh with the points of those edges added, and with the spins along z. Without the coupling it gave edges that are already printed above. These are the edges with it, where each level holds one electron.

```
 k-point     1 :       0.0000    0.0000    0.0000
  band No.  band energies     occupation
    285       5.3107      1.00000
    286       5.5263      1.00000
    287       5.7293      1.00000
    288       5.8731      1.00000
    289       6.9228      0.00000
    290       6.9937      0.00000
    291       7.2754      0.00000
    292       7.7570      0.00000
```

The gap goes from 6.9238 − 5.8731 = 1.051 eV to 6.9228 − 5.8731 = 1.050 eV, a change of -0.001 eV. Added to HSE06's gap, that gives 1.51 eV. The spectrum below leaves the coupling out.

#### Which transitions are allowed

A transition's oscillator strength along an axis is f = ΔE |r|² / (ħ²/2m), with r the dipole between its two states, read from VASP's file WAVEDER. It is added up over degenerate levels, for one spin. ħ²/2m is 3.810 eV Å². Here and below, physical constants are CODATA's. V1 is the highest filled band and C1 the lowest empty one. Here a transition counts as allowed if f reaches 0.05 along some axis, as forbidden if it stays under 0.001, and as weak in between. These are the lowest at the points of the further run, among those from at most the 11 highest filled bands to at most the 7 lowest empty ones, with r²SCAN+rVV10+U's own energies.

At (0.125, -0.125, 0.25):

| ΔE (eV) | Spin | From | To | r² along x, y, z (Å²) | f along x | f along y | f along z | Kind |
| --- | --- | --- | --- | --- | --- | --- | --- | --- |
| 1.212 | 1 | V1 (Mn d 51% and O p 42%) | C1 (Fe d 91%) | 0.0322, 0.0010, 0.0058 | 0.0102 | 0.0003 | 0.0018 | weak |
| 1.250 | 1 | V1 (Mn d 51% and O p 42%) | C2 (Fe d 92%) | 0.0207, 0.0332, 0.0270 | 0.0068 | 0.0109 | 0.0089 | weak |
| 1.307 | 1 | V2 (Mn d 51% and O p 43%) | C1 (Fe d 91%) | 0.0138, 0.0482, 0.0340 | 0.0047 | 0.0165 | 0.0117 | weak |
| 1.344 | 1 | V2 (Mn d 51% and O p 43%) | C2 (Fe d 92%) | 0.0265, 0.0016, 0.0027 | 0.0094 | 0.0006 | 0.0009 | weak |
| 1.529 | 1 | V1 (Mn d 51% and O p 42%) | C3 (Fe d 83% and O p 11%) | 0.0226, 0.0068, 0.0039 | 0.0091 | 0.0027 | 0.0016 | weak |
| 1.624 | 1 | V2 (Mn d 51% and O p 43%) | C3 (Fe d 83% and O p 11%) | 0.0005, 0.0185, 0.0004 | 0.0002 | 0.0079 | 0.0002 | weak |
| 1.716 | 1 | V3 (Mn d 47% and O p 43%) | C1 (Fe d 91%) | 0.0213, 0.0126, 0.0005 | 0.0096 | 0.0057 | 0.0002 | weak |
| 1.753 | 1 | V3 (Mn d 47% and O p 43%) | C2 (Fe d 92%) | 0.0308, 0.0101, 0.0021 | 0.0141 | 0.0046 | 0.0009 | weak |
| 1.788 | 1 | V4 (O p 44% and Mn d 39%) | C1 (Fe d 91%) | 0.0009, 0.0405, 0.0060 | 0.0004 | 0.0190 | 0.0028 | weak |
| 1.826 | 1 | V4 (O p 44% and Mn d 39%) | C2 (Fe d 92%) | 0.0012, 0.0014, 0.0026 | 0.0006 | 0.0007 | 0.0013 | weak |
| 1.851 | 1 | V5 (Mn d 48% and O p 41%) | C1 (Fe d 91%) | 0.0238, 0.0040, 0.0001 | 0.0116 | 0.0019 | 0.0001 | weak |
| 1.888 | 1 | V5 (Mn d 48% and O p 41%) | C2 (Fe d 92%) | 0.0105, 0.0243, 0.0019 | 0.0052 | 0.0120 | 0.0009 | weak |

At Γ:

| ΔE (eV) | Spin | From | To | r² along x, y, z (Å²) | f along x | f along y | f along z | Kind |
| --- | --- | --- | --- | --- | --- | --- | --- | --- |
| 1.038 | 1 | V1 (Mn d 50% and O p 44%) | C1 (Fe d 92%) | 0.0692, 0.0119, 0.0014 | 0.0188 | 0.0032 | 0.0004 | weak |
| 1.107 | 1 | V1 (Mn d 50% and O p 44%) | C2 (Fe d 93%) | 0.0101, 0.0437, 0.0271 | 0.0029 | 0.0127 | 0.0079 | weak |
| 1.179 | 1 | V2 (Mn d 50% and O p 44%) | C1 (Fe d 92%) | 0.0135, 0.0544, 0.0499 | 0.0042 | 0.0168 | 0.0155 | weak |
| 1.248 | 1 | V2 (Mn d 50% and O p 44%) | C2 (Fe d 93%) | 0.0419, 0.0043, 0.0000 | 0.0137 | 0.0014 | 0.0000 | weak |
| 1.391 | 1 | V1 (Mn d 50% and O p 44%) | C3 (Fe d 82% and O p 10%) | 0.0322, 0.0001, 0.0002 | 0.0118 | 0.0000 | 0.0001 | weak |
| 1.532 | 1 | V2 (Mn d 50% and O p 44%) | C3 (Fe d 82% and O p 10%) | 0.0018, 0.0227, 0.0009 | 0.0007 | 0.0091 | 0.0003 | weak |
| 1.627 | 1 | V3 (Mn d 48% and O p 43%) | C1 (Fe d 92%) | 0.0226, 0.0182, 0.0022 | 0.0097 | 0.0078 | 0.0009 | weak |
| 1.652 | 1 | V4 (Mn d 48% and O p 44%) | C1 (Fe d 92%) | 0.0315, 0.0197, 0.0002 | 0.0137 | 0.0086 | 0.0001 | weak |
| 1.696 | 1 | V3 (Mn d 48% and O p 43%) | C2 (Fe d 93%) | 0.0191, 0.0148, 0.0003 | 0.0085 | 0.0066 | 0.0001 | weak |
| 1.721 | 1 | V4 (Mn d 48% and O p 44%) | C2 (Fe d 93%) | 0.0203, 0.0264, 0.0038 | 0.0092 | 0.0119 | 0.0017 | weak |
| 1.811 | 1 | V5 (Mn d 42% and O p 40%) | C1 (Fe d 92%) | 0.0010, 0.0239, 0.0000 | 0.0005 | 0.0113 | 0.0000 | weak |
| 1.878 | 1 | V1 (Mn d 50% and O p 44%) | C4 (Fe d 93%) | 0.0173, 0.0320, 0.0259 | 0.0085 | 0.0158 | 0.0128 | weak |

The lowest transition, at Γ, goes from Mn d 50% and O p 44% to Fe d 92%. It is weak, with f = 0.019 along x. The lowest allowed one at the points listed lies 1.067 eV higher, at (0.125, -0.125, 0.25).

#### The spectrum

These are rows of VASP's imaginary part, every 0.1 eV and then every 0.5, on the 4×4×2 mesh, from just under the gap, before any shift.

```
  frequency dependent IMAGINARY DIELECTRIC FUNCTION (independent particle, no local field effects) density-density
     E(ev)      X         Y         Z
    0.800000    0.000000    0.000000    0.000000
    0.900000    0.000002    0.000000    0.000001
    1.000000    0.000366    0.000079    0.000147
    1.100000    0.011137    0.004338    0.006008
    1.200000    0.057349    0.041129    0.043748
    1.300000    0.078617    0.080585    0.065246
    1.400000    0.056656    0.041792    0.025981
    1.500000    0.064400    0.040147    0.023703
    1.600000    0.085782    0.076995    0.049350
    1.700000    0.085739    0.081977    0.065310
    1.800000    0.109055    0.120383    0.091617
    1.900000    0.147468    0.181277    0.194790
    2.000000    0.245925    0.286802    0.525411
    2.100000    0.263799    0.302366    0.990908
    2.200000    0.283223    0.299000    0.870014
    2.300000    0.442326    0.351396    0.604154
    2.400000    0.692282    0.627674    0.716846
    2.500000    1.072454    0.973196    1.034912
    2.600000    1.321890    1.271034    1.311627
    2.700000    1.170011    1.168542    1.293562
    2.800000    0.963731    0.908122    1.212393
    2.900000    0.651666    0.659956    1.136612
    3.000000    0.678769    1.212334    0.950607
    3.100000    0.801076    1.799246    1.026295
    3.200000    0.704857    1.673205    1.105557
    3.300000    0.853618    1.574081    1.132591
    3.400000    1.147380    1.379359    1.091648
    3.500000    1.071904    1.498965    1.266517
    3.600000    0.947740    1.394574    1.567212
    3.700000    1.098050    1.308375    1.850943
    3.800000    1.456121    1.757431    1.875274
    3.900000    2.254192    2.754472    1.832692
    4.000000    3.079519    3.579193    1.858711
    4.100000    3.307450    4.172536    2.017262
    4.200000    3.807009    3.748473    2.292262
    4.300000    2.890700    2.780482    2.548325
    4.400000    2.046888    2.201051    2.547188
    4.500000    2.166794    2.528315    3.091228
    4.600000    2.332469    2.739392    3.196854
    4.700000    2.389385    2.617708    3.513101
    4.800000    2.738445    2.398850    3.306931
    4.900000    2.378775    2.330324    2.697207
    5.000000    2.366951    2.583492    3.006819
    5.100000    2.360764    2.570595    3.175356
    5.200000    2.170713    2.406127    2.871358
    5.300000    1.994434    2.272719    2.467403
    5.400000    1.883349    2.267214    2.667863
    5.500000    1.844799    2.347975    2.735441
    5.600000    2.200669    2.501674    2.637420
    5.700000    2.622899    2.716449    2.623703
    5.800000    2.863913    2.746185    2.613053
    5.900000    3.065209    2.879543    2.791326
    6.000000    3.249392    2.959264    2.932856
    6.100000    3.408877    3.057090    3.160407
    6.200000    3.288411    3.300311    3.231087
    6.300000    3.058698    3.261389    3.086503
    6.400000    2.961504    3.016348    2.871318
    6.500000    2.848382    2.924954    2.691824
    6.600000    2.753734    2.964675    2.641093
    6.700000    2.775582    2.936650    2.609244
    6.800000    2.862462    2.787646    2.635189
    6.900000    2.786211    2.691099    2.685128
    7.000000    2.824708    2.683291    2.633286
    7.100000    2.797544    2.572013    2.631906
    7.200000    2.755595    2.506364    2.703623
    7.300000    2.751732    2.549180    2.655685
    7.400000    2.671009    2.604604    2.563269
    7.500000    2.576608    2.523772    2.642747
    7.600000    2.540352    2.501715    2.747158
    7.700000    2.692555    2.512744    2.711756
    7.800000    2.775996    2.630618    2.678579
    7.900000    2.556247    2.706446    2.641481
    8.000000    2.317339    2.589059    2.728817
    8.100000    2.344452    2.521902    2.699019
    8.200000    2.443717    2.563020    2.643727
    8.300000    2.471430    2.664012    2.678453
    8.400000    2.481414    2.713338    2.805101
    8.500000    2.495982    2.706030    2.773518
    8.600000    2.534259    2.650136    2.817822
    8.700000    2.484669    2.655520    2.865473
    8.800000    2.482219    2.707009    2.985615
    8.900000    2.493268    2.803036    2.975018
    9.000000    2.454730    2.780579    2.804250
    9.100000    2.455554    2.712403    2.715090
    9.200000    2.348234    2.736693    2.701894
    9.300000    2.227077    2.620238    2.617668
    9.400000    2.278313    2.463842    2.579047
    9.500000    2.389478    2.405173    2.551963
    9.600000    2.413532    2.383477    2.559704
    9.700000    2.362667    2.381814    2.438961
    9.800000    2.290542    2.438057    2.331637
    9.900000    2.201695    2.477421    2.353357
   10.000000    2.186159    2.469424    2.364090
   10.100000    2.151343    2.325847    2.244646
   10.200000    2.110785    2.217281    2.175405
   10.300000    2.119119    2.132804    2.219135
   10.400000    2.124952    2.079251    2.169008
   10.500000    2.055127    2.062383    2.075304
   10.600000    2.111180    2.087232    2.134350
   10.700000    2.163738    2.107340    2.153590
   10.800000    2.172056    2.194376    2.056447
   10.900000    2.191257    2.150950    2.030564
   11.000000    2.184115    2.075001    2.119468
   11.500000    1.911179    1.929403    2.011261
   12.000000    2.069074    2.089109    1.823227
   12.500000    2.129080    2.039539    1.894390
   13.000000    2.082112    2.052715    1.865209
   13.500000    2.132575    1.956817    1.960218
   14.000000    2.157951    2.089167    2.062052
   14.500000    2.336302    2.116677    2.221881
   15.000000    2.266947    2.141072    2.355504
   15.500000    2.152694    1.953051    2.217347
   16.000000    2.153981    2.041173    2.102519
   16.500000    1.970555    2.111289    2.139096
   17.000000    1.935592    2.097478    1.993853
   17.500000    1.907165    2.055078    1.850948
   18.000000    1.969921    1.961411    1.858253
   18.500000    1.839548    1.857110    1.803920
   19.000000    1.711013    1.725986    1.707484
   19.500000    1.586419    1.631389    1.502075
   20.000000    1.469261    1.396144    1.315400
   20.500000    1.291245    1.256782    1.243002
   21.000000    1.106474    1.107625    1.122019
   21.500000    0.970411    0.978143    1.034357
   22.000000    0.929085    0.869752    0.918218
   22.500000    0.829863    0.821684    0.856660
   23.000000    0.767264    0.718208    0.719548
   23.500000    0.702462    0.671409    0.677441
   24.000000    0.650896    0.634121    0.605931
```

Every transition under 30 eV was moved up by the 0.472 eV that brings the gap to HSE06's, with its dipole kept, and ε₁ was found again. That takes the mean static permittivity from 4.17 to 3.96, with principal values from 3.87 to 4.04.

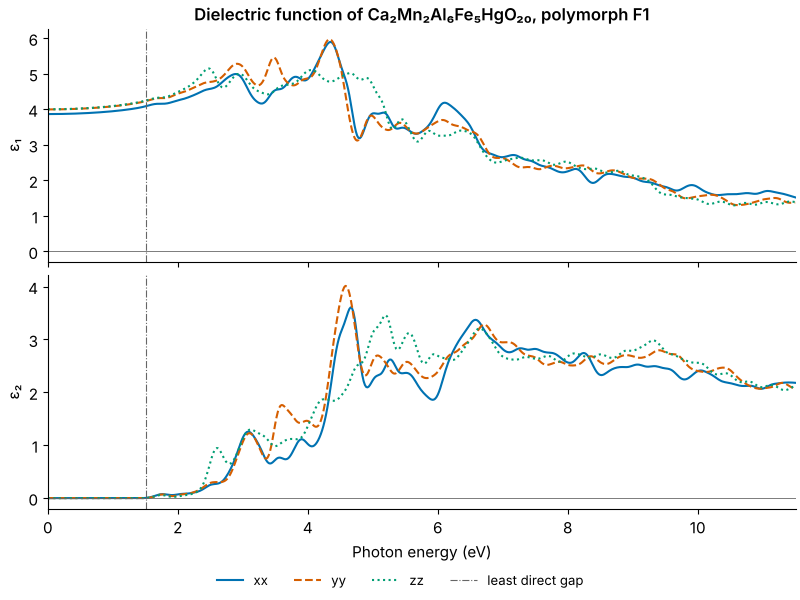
The real (top) and imaginary (bottom) diagonal parts of the dielectric tensor from independent transitions in r²SCAN+rVV10+U, moved up by 0.47 eV to HSE06's gap, smoothed by 0.05 eV.

The table gives the tensor that results, in the axes above, each value as a mean over 0.02 eV. The complex index is n + ik = √ε, the absorption coefficient is α = 4πk/λ, and the reflectance face on is |(√ε − 1)/(√ε + 1)|². In the table n, k and α are those of the mean of the tensor's diagonal, and R is the mean over its three principal polarisations.

| Energy (eV) | ε₁ xx | ε₁ yy | ε₁ zz | ε₁ xy | ε₁ xz | ε₁ yz | ε₂ xx | ε₂ yy | ε₂ zz | ε₂ xy | ε₂ xz | ε₂ yz | n | k | α (1/µm) | R (%) |
| --- | --- | --- | --- | --- | --- | --- | --- | --- | --- | --- | --- | --- | --- | --- | --- | --- |
| 0.0 | 3.87 | 4.00 | 4.00 | 0.01 | 0.01 | -0.04 | 0.00 | 0.00 | 0.00 | 0.00 | 0.00 | 0.00 | 1.989 | 0.000 | 0.00 | 10.9 |
| 0.5 | 3.89 | 4.02 | 4.02 | 0.01 | 0.01 | -0.04 | 0.00 | 0.00 | 0.00 | 0.00 | 0.00 | 0.00 | 1.994 | 0.000 | 0.00 | 11.0 |
| 0.6 | 3.89 | 4.03 | 4.03 | 0.01 | 0.01 | -0.04 | 0.00 | 0.00 | 0.00 | 0.00 | 0.00 | 0.00 | 1.996 | 0.000 | 0.00 | 11.1 |
| 0.7 | 3.90 | 4.04 | 4.04 | 0.01 | 0.01 | -0.04 | 0.00 | 0.00 | 0.00 | 0.00 | 0.00 | 0.00 | 1.999 | 0.000 | 0.00 | 11.1 |
| 0.8 | 3.92 | 4.05 | 4.06 | 0.01 | 0.01 | -0.04 | 0.00 | 0.00 | 0.00 | 0.00 | 0.00 | 0.00 | 2.002 | 0.000 | 0.00 | 11.1 |
| 0.9 | 3.93 | 4.07 | 4.07 | 0.01 | 0.01 | -0.04 | 0.00 | 0.00 | 0.00 | 0.00 | 0.00 | 0.00 | 2.006 | 0.000 | 0.00 | 11.2 |
| 1.0 | 3.95 | 4.08 | 4.09 | 0.01 | 0.01 | -0.04 | 0.00 | 0.00 | 0.00 | 0.00 | 0.00 | 0.00 | 2.010 | 0.000 | 0.00 | 11.3 |
| 1.1 | 3.97 | 4.11 | 4.11 | 0.01 | 0.01 | -0.04 | 0.00 | 0.00 | 0.00 | 0.00 | 0.00 | 0.00 | 2.015 | 0.000 | 0.00 | 11.3 |
| 1.2 | 3.99 | 4.13 | 4.14 | 0.01 | 0.01 | -0.04 | 0.00 | 0.00 | 0.00 | 0.00 | 0.00 | 0.00 | 2.021 | 0.000 | 0.00 | 11.4 |
| 1.3 | 4.01 | 4.16 | 4.17 | 0.01 | 0.01 | -0.04 | 0.00 | 0.00 | 0.00 | 0.00 | 0.00 | 0.00 | 2.028 | 0.000 | 0.00 | 11.5 |
| 1.4 | 4.04 | 4.19 | 4.20 | 0.01 | 0.01 | -0.04 | 0.00 | 0.00 | 0.00 | 0.00 | 0.00 | 0.00 | 2.036 | 0.000 | 0.00 | 11.6 |
| 1.5 | 4.08 | 4.23 | 4.24 | 0.01 | 0.02 | -0.04 | 0.00 | 0.00 | 0.00 | 0.00 | 0.00 | 0.00 | 2.045 | 0.000 | 0.00 | 11.8 |
| 1.6 | 4.14 | 4.28 | 4.30 | 0.01 | 0.02 | -0.04 | 0.02 | 0.01 | 0.01 | 0.00 | 0.01 | 0.00 | 2.059 | 0.004 | 0.06 | 12.0 |
| 1.7 | 4.16 | 4.32 | 4.33 | 0.01 | 0.01 | -0.06 | 0.07 | 0.06 | 0.06 | 0.00 | 0.02 | 0.00 | 2.067 | 0.015 | 0.26 | 12.1 |
| 1.8 | 4.15 | 4.31 | 4.33 | 0.01 | 0.00 | -0.05 | 0.08 | 0.07 | 0.06 | 0.00 | 0.00 | -0.01 | 2.065 | 0.017 | 0.30 | 12.1 |
| 1.9 | 4.19 | 4.36 | 4.40 | 0.01 | 0.02 | -0.05 | 0.05 | 0.03 | 0.02 | 0.00 | 0.00 | 0.00 | 2.078 | 0.008 | 0.15 | 12.3 |
| 2.0 | 4.26 | 4.45 | 4.49 | 0.00 | 0.02 | -0.05 | 0.07 | 0.05 | 0.03 | 0.00 | 0.02 | -0.01 | 2.097 | 0.012 | 0.25 | 12.6 |
| 2.1 | 4.29 | 4.49 | 4.57 | 0.01 | 0.01 | -0.05 | 0.08 | 0.08 | 0.05 | -0.01 | 0.01 | -0.01 | 2.110 | 0.017 | 0.36 | 12.7 |
| 2.2 | 4.37 | 4.57 | 4.68 | 0.03 | 0.01 | -0.05 | 0.09 | 0.09 | 0.07 | -0.01 | 0.01 | 0.00 | 2.131 | 0.020 | 0.44 | 13.0 |
| 2.3 | 4.44 | 4.66 | 4.84 | 0.03 | 0.02 | -0.04 | 0.12 | 0.13 | 0.11 | 0.01 | 0.02 | -0.01 | 2.155 | 0.028 | 0.65 | 13.4 |
| 2.4 | 4.54 | 4.75 | 5.07 | 0.02 | 0.00 | -0.05 | 0.17 | 0.21 | 0.25 | 0.01 | 0.04 | 0.02 | 2.188 | 0.048 | 1.18 | 13.9 |
| 2.5 | 4.58 | 4.77 | 5.21 | 0.01 | -0.02 | -0.10 | 0.26 | 0.30 | 0.68 | 0.02 | 0.02 | 0.01 | 2.205 | 0.094 | 2.37 | 14.2 |
| 2.6 | 4.63 | 4.80 | 4.81 | 0.01 | -0.01 | -0.07 | 0.26 | 0.30 | 1.03 | 0.00 | 0.01 | -0.04 | 2.183 | 0.122 | 3.22 | 14.0 |
| 2.7 | 4.79 | 4.93 | 4.55 | 0.03 | -0.01 | -0.05 | 0.32 | 0.30 | 0.76 | 0.01 | 0.03 | 0.02 | 2.184 | 0.105 | 2.88 | 14.0 |
| 2.8 | 4.94 | 5.16 | 4.77 | 0.05 | -0.03 | -0.14 | 0.51 | 0.40 | 0.60 | 0.03 | 0.01 | 0.03 | 2.230 | 0.114 | 3.23 | 14.6 |
| 2.9 | 5.02 | 5.31 | 5.00 | -0.01 | -0.02 | -0.15 | 0.79 | 0.73 | 0.80 | 0.12 | 0.01 | -0.09 | 2.267 | 0.171 | 5.01 | 15.3 |
| 3.0 | 4.87 | 5.23 | 5.00 | -0.14 | -0.04 | -0.04 | 1.17 | 1.08 | 1.13 | 0.02 | -0.01 | -0.08 | 2.258 | 0.250 | 7.60 | 15.4 |
| 3.1 | 4.47 | 4.91 | 4.73 | -0.03 | 0.03 | -0.09 | 1.29 | 1.28 | 1.33 | -0.10 | -0.01 | -0.04 | 2.189 | 0.297 | 9.33 | 14.6 |
| 3.2 | 4.23 | 4.66 | 4.53 | 0.03 | -0.03 | -0.03 | 1.11 | 1.11 | 1.25 | -0.04 | 0.06 | -0.11 | 2.132 | 0.271 | 8.81 | 13.7 |
| 3.3 | 4.12 | 4.69 | 4.47 | 0.01 | -0.07 | 0.02 | 0.88 | 0.81 | 1.20 | -0.03 | -0.01 | 0.01 | 2.117 | 0.228 | 7.63 | 13.3 |
| 3.4 | 4.33 | 5.23 | 4.39 | 0.03 | -0.03 | -0.08 | 0.61 | 0.69 | 1.09 | -0.05 | -0.02 | 0.07 | 2.165 | 0.183 | 6.31 | 13.8 |
| 3.5 | 4.58 | 5.58 | 4.55 | 0.06 | -0.06 | -0.17 | 0.74 | 1.46 | 0.95 | -0.06 | -0.03 | 0.01 | 2.226 | 0.236 | 8.37 | 14.9 |
| 3.6 | 4.54 | 4.94 | 4.68 | 0.14 | -0.01 | -0.15 | 0.77 | 1.83 | 1.06 | -0.05 | -0.07 | -0.05 | 2.191 | 0.279 | 10.17 | 14.6 |
| 3.7 | 4.77 | 4.73 | 4.69 | 0.18 | 0.01 | -0.12 | 0.72 | 1.65 | 1.11 | 0.12 | -0.03 | -0.04 | 2.191 | 0.264 | 9.92 | 14.6 |
| 3.8 | 4.95 | 4.63 | 4.73 | -0.04 | -0.01 | -0.18 | 0.96 | 1.49 | 1.12 | 0.18 | -0.02 | 0.04 | 2.201 | 0.270 | 10.39 | 14.7 |
| 3.9 | 4.83 | 4.83 | 4.91 | -0.04 | -0.02 | -0.37 | 1.17 | 1.40 | 1.11 | 0.00 | -0.03 | -0.04 | 2.221 | 0.276 | 10.90 | 15.0 |
| 4.0 | 4.81 | 4.86 | 5.11 | 0.02 | -0.01 | -0.32 | 1.01 | 1.50 | 1.35 | 0.07 | -0.05 | -0.26 | 2.238 | 0.287 | 11.65 | 15.3 |
| 4.1 | 5.13 | 4.98 | 5.11 | -0.06 | 0.01 | -0.25 | 0.96 | 1.33 | 1.65 | 0.03 | -0.05 | -0.23 | 2.271 | 0.290 | 12.03 | 15.8 |
| 4.2 | 5.50 | 5.50 | 4.92 | 0.02 | 0.04 | -0.36 | 1.18 | 1.39 | 1.89 | -0.04 | -0.03 | -0.33 | 2.325 | 0.319 | 13.59 | 16.7 |
| 4.3 | 5.87 | 6.02 | 4.78 | 0.08 | -0.01 | -0.30 | 1.64 | 2.02 | 1.86 | 0.04 | 0.04 | -0.59 | 2.389 | 0.386 | 16.81 | 17.8 |
| 4.4 | 5.91 | 5.90 | 4.78 | 0.09 | -0.12 | -0.06 | 2.55 | 3.01 | 1.82 | 0.08 | -0.05 | -0.70 | 2.406 | 0.511 | 22.79 | 18.8 |
| 4.5 | 5.24 | 5.32 | 4.92 | 0.06 | -0.03 | 0.13 | 3.16 | 3.77 | 1.91 | 0.28 | -0.20 | -0.74 | 2.356 | 0.626 | 28.53 | 19.3 |
| 4.6 | 4.83 | 4.17 | 4.99 | -0.33 | 0.09 | 0.38 | 3.41 | 4.13 | 2.06 | 0.22 | -0.17 | -0.63 | 2.271 | 0.704 | 32.82 | 19.4 |
| 4.7 | 3.69 | 3.18 | 5.03 | -0.21 | 0.17 | 0.43 | 3.76 | 3.52 | 2.42 | -0.15 | -0.15 | -0.57 | 2.131 | 0.758 | 36.11 | 18.6 |
| 4.8 | 3.02 | 3.09 | 4.78 | -0.05 | 0.25 | 0.71 | 2.54 | 2.54 | 2.54 | -0.06 | -0.02 | -0.53 | 2.007 | 0.633 | 30.78 | 15.5 |
| 4.9 | 3.63 | 3.70 | 4.94 | -0.08 | 0.18 | 0.91 | 2.00 | 2.23 | 2.66 | -0.07 | 0.12 | -0.19 | 2.096 | 0.548 | 27.21 | 15.2 |
| 5.0 | 3.95 | 3.88 | 4.69 | -0.01 | 0.02 | 0.80 | 2.26 | 2.65 | 3.21 | -0.09 | 0.13 | 0.21 | 2.138 | 0.633 | 32.07 | 16.5 |
| 5.1 | 3.83 | 3.56 | 4.36 | 0.02 | -0.01 | 0.60 | 2.31 | 2.71 | 3.20 | -0.04 | -0.02 | 0.34 | 2.085 | 0.657 | 33.95 | 16.1 |
| 5.2 | 3.97 | 3.42 | 3.95 | 0.02 | 0.10 | 0.33 | 2.51 | 2.57 | 3.61 | -0.06 | -0.02 | 0.50 | 2.067 | 0.701 | 36.94 | 16.4 |
| 5.3 | 3.51 | 3.43 | 3.30 | 0.07 | 0.11 | 0.10 | 2.67 | 2.34 | 3.01 | 0.01 | 0.04 | 0.23 | 1.969 | 0.679 | 36.46 | 15.1 |
| 5.4 | 3.46 | 3.66 | 3.73 | -0.01 | 0.11 | 0.34 | 2.33 | 2.39 | 2.73 | 0.09 | 0.09 | 0.12 | 2.000 | 0.621 | 34.01 | 14.8 |
| 5.5 | 3.49 | 3.54 | 3.70 | -0.15 | 0.05 | 0.44 | 2.38 | 2.61 | 3.10 | 0.01 | 0.14 | 0.44 | 2.007 | 0.672 | 37.45 | 15.4 |
| 5.6 | 3.34 | 3.34 | 3.27 | -0.08 | 0.00 | 0.08 | 2.34 | 2.53 | 3.14 | -0.18 | 0.13 | 0.65 | 1.946 | 0.686 | 38.96 | 15.0 |
| 5.7 | 3.30 | 3.30 | 3.02 | 0.10 | -0.05 | -0.17 | 2.11 | 2.36 | 2.72 | -0.13 | 0.10 | 0.43 | 1.899 | 0.631 | 36.43 | 13.9 |
| 5.8 | 3.43 | 3.43 | 3.34 | 0.12 | -0.05 | -0.17 | 1.97 | 2.26 | 2.47 | -0.01 | 0.05 | 0.29 | 1.932 | 0.578 | 33.98 | 13.6 |
| 5.9 | 3.62 | 3.55 | 3.41 | 0.07 | -0.06 | -0.16 | 1.84 | 2.29 | 2.75 | 0.01 | 0.03 | 0.21 | 1.967 | 0.583 | 34.84 | 14.1 |
| 6.0 | 4.02 | 3.67 | 3.23 | 0.08 | -0.03 | -0.15 | 1.90 | 2.37 | 2.68 | 0.01 | -0.03 | 0.20 | 1.994 | 0.581 | 35.34 | 14.4 |
| 6.1 | 4.23 | 3.72 | 3.27 | 0.08 | 0.05 | -0.23 | 2.35 | 2.59 | 2.66 | 0.06 | -0.02 | 0.19 | 2.032 | 0.623 | 38.50 | 15.3 |
| 6.2 | 4.10 | 3.58 | 3.26 | 0.04 | 0.09 | -0.29 | 2.70 | 2.74 | 2.60 | 0.10 | 0.07 | 0.05 | 2.021 | 0.662 | 41.60 | 15.5 |
| 6.3 | 3.96 | 3.54 | 3.39 | -0.03 | 0.00 | -0.22 | 2.93 | 2.77 | 2.65 | 0.09 | 0.14 | -0.06 | 2.025 | 0.687 | 43.86 | 15.8 |
| 6.4 | 3.76 | 3.48 | 3.41 | -0.05 | -0.06 | -0.13 | 3.11 | 2.91 | 2.83 | 0.02 | 0.11 | -0.13 | 2.021 | 0.730 | 47.33 | 16.3 |
| 6.5 | 3.55 | 3.38 | 3.34 | 0.00 | -0.12 | 0.01 | 3.31 | 2.97 | 3.00 | 0.01 | 0.11 | -0.10 | 2.005 | 0.771 | 50.77 | 16.7 |
| 6.6 | 3.16 | 3.33 | 3.13 | 0.01 | -0.21 | 0.02 | 3.41 | 3.13 | 3.22 | 0.02 | -0.01 | 0.02 | 1.971 | 0.824 | 55.15 | 17.1 |
| 6.7 | 2.83 | 3.05 | 2.79 | 0.01 | -0.09 | -0.02 | 3.21 | 3.32 | 3.19 | 0.08 | -0.15 | 0.03 | 1.901 | 0.852 | 57.87 | 16.8 |
| 6.8 | 2.76 | 2.70 | 2.57 | -0.07 | 0.04 | -0.05 | 3.02 | 3.20 | 3.04 | 0.09 | -0.07 | 0.05 | 1.839 | 0.839 | 57.81 | 16.1 |
| 6.9 | 2.69 | 2.62 | 2.48 | -0.11 | -0.02 | -0.09 | 2.95 | 2.98 | 2.81 | 0.00 | -0.01 | 0.01 | 1.803 | 0.808 | 56.50 | 15.3 |
| 7.0 | 2.64 | 2.64 | 2.54 | -0.07 | 0.01 | -0.08 | 2.81 | 2.94 | 2.66 | -0.06 | -0.08 | -0.02 | 1.794 | 0.781 | 55.43 | 14.7 |
| 7.1 | 2.70 | 2.55 | 2.60 | 0.00 | 0.06 | -0.08 | 2.74 | 2.96 | 2.63 | -0.08 | 0.00 | -0.07 | 1.793 | 0.774 | 55.69 | 14.6 |
| 7.2 | 2.73 | 2.40 | 2.62 | 0.06 | 0.00 | 0.03 | 2.81 | 2.90 | 2.61 | -0.05 | 0.03 | -0.13 | 1.785 | 0.777 | 56.67 | 14.6 |
| 7.3 | 2.61 | 2.35 | 2.65 | 0.07 | -0.03 | 0.13 | 2.84 | 2.74 | 2.66 | 0.01 | -0.01 | -0.02 | 1.771 | 0.775 | 57.35 | 14.5 |
| 7.4 | 2.57 | 2.39 | 2.57 | 0.09 | 0.01 | 0.11 | 2.79 | 2.69 | 2.67 | 0.05 | -0.03 | 0.11 | 1.762 | 0.771 | 57.83 | 14.3 |
| 7.5 | 2.50 | 2.33 | 2.56 | 0.04 | 0.03 | -0.01 | 2.84 | 2.68 | 2.63 | 0.14 | 0.01 | 0.18 | 1.751 | 0.775 | 58.92 | 14.3 |
| 7.6 | 2.40 | 2.31 | 2.58 | -0.08 | -0.02 | -0.11 | 2.77 | 2.54 | 2.65 | 0.12 | 0.04 | 0.11 | 1.736 | 0.764 | 58.89 | 14.0 |
| 7.7 | 2.38 | 2.40 | 2.50 | -0.10 | -0.07 | -0.12 | 2.75 | 2.51 | 2.71 | 0.03 | -0.03 | 0.06 | 1.736 | 0.765 | 59.74 | 14.0 |
| 7.8 | 2.29 | 2.42 | 2.42 | -0.08 | -0.01 | -0.13 | 2.74 | 2.56 | 2.62 | 0.01 | -0.10 | 0.03 | 1.722 | 0.767 | 60.66 | 13.9 |
| 7.9 | 2.22 | 2.35 | 2.50 | -0.06 | 0.08 | -0.15 | 2.64 | 2.59 | 2.56 | -0.05 | -0.07 | -0.01 | 1.712 | 0.759 | 60.75 | 13.7 |
| 8.0 | 2.25 | 2.34 | 2.54 | 0.01 | 0.06 | -0.12 | 2.55 | 2.51 | 2.68 | 0.00 | 0.01 | -0.07 | 1.715 | 0.753 | 61.02 | 13.6 |
| 8.1 | 2.34 | 2.38 | 2.42 | -0.03 | 0.04 | -0.06 | 2.57 | 2.51 | 2.75 | 0.02 | -0.01 | -0.05 | 1.719 | 0.759 | 62.32 | 13.7 |
| 8.2 | 2.28 | 2.43 | 2.34 | 0.00 | 0.04 | -0.08 | 2.74 | 2.54 | 2.71 | -0.01 | -0.01 | -0.02 | 1.717 | 0.775 | 64.43 | 14.0 |
| 8.3 | 2.02 | 2.40 | 2.30 | 0.02 | 0.05 | -0.12 | 2.74 | 2.67 | 2.66 | 0.08 | -0.03 | -0.02 | 1.694 | 0.794 | 66.79 | 14.1 |
| 8.4 | 1.89 | 2.22 | 2.35 | -0.09 | 0.10 | -0.16 | 2.47 | 2.68 | 2.66 | 0.10 | -0.01 | -0.11 | 1.663 | 0.782 | 66.58 | 13.7 |
| 8.5 | 2.06 | 2.19 | 2.28 | -0.12 | 0.10 | -0.11 | 2.30 | 2.56 | 2.74 | 0.01 | 0.06 | -0.19 | 1.661 | 0.762 | 65.68 | 13.3 |
| 8.6 | 2.19 | 2.25 | 2.21 | -0.10 | 0.05 | -0.02 | 2.37 | 2.52 | 2.68 | -0.03 | 0.08 | -0.22 | 1.670 | 0.756 | 65.88 | 13.2 |
| 8.7 | 2.18 | 2.30 | 2.24 | -0.07 | 0.04 | 0.06 | 2.45 | 2.60 | 2.64 | -0.04 | 0.06 | -0.19 | 1.679 | 0.763 | 67.25 | 13.4 |
| 8.8 | 2.13 | 2.24 | 2.29 | -0.07 | 0.03 | 0.10 | 2.48 | 2.68 | 2.72 | -0.04 | 0.08 | -0.15 | 1.683 | 0.781 | 69.66 | 13.8 |
| 8.9 | 2.09 | 2.15 | 2.18 | -0.06 | -0.01 | 0.13 | 2.47 | 2.71 | 2.81 | -0.08 | 0.10 | -0.11 | 1.667 | 0.799 | 72.08 | 14.0 |
| 9.0 | 2.09 | 2.07 | 2.14 | -0.01 | -0.05 | 0.17 | 2.51 | 2.68 | 2.77 | -0.09 | 0.06 | -0.05 | 1.656 | 0.801 | 73.11 | 14.0 |
| 9.1 | 2.00 | 2.05 | 2.11 | 0.00 | -0.02 | 0.15 | 2.53 | 2.64 | 2.84 | -0.05 | -0.01 | 0.04 | 1.647 | 0.812 | 74.87 | 14.1 |
| 9.2 | 1.95 | 2.05 | 2.05 | 0.01 | 0.05 | 0.10 | 2.48 | 2.67 | 2.89 | -0.06 | 0.03 | 0.08 | 1.639 | 0.817 | 76.23 | 14.1 |
| 9.3 | 1.94 | 2.03 | 1.90 | 0.05 | 0.02 | 0.05 | 2.50 | 2.74 | 3.01 | -0.02 | 0.08 | 0.10 | 1.633 | 0.842 | 79.34 | 14.5 |
| 9.4 | 1.86 | 1.90 | 1.66 | 0.01 | -0.02 | -0.02 | 2.49 | 2.81 | 2.93 | 0.02 | 0.06 | 0.11 | 1.595 | 0.860 | 81.91 | 14.6 |
| 9.5 | 1.83 | 1.76 | 1.59 | -0.01 | 0.00 | -0.08 | 2.45 | 2.76 | 2.76 | 0.01 | 0.04 | 0.07 | 1.565 | 0.849 | 81.77 | 14.3 |
| 9.6 | 1.75 | 1.72 | 1.60 | -0.02 | 0.00 | -0.09 | 2.44 | 2.72 | 2.72 | 0.03 | 0.08 | 0.01 | 1.551 | 0.846 | 82.32 | 14.1 |
| 9.7 | 1.70 | 1.59 | 1.52 | -0.07 | -0.05 | -0.07 | 2.30 | 2.72 | 2.67 | 0.04 | 0.08 | -0.03 | 1.522 | 0.843 | 82.85 | 13.9 |
| 9.8 | 1.81 | 1.48 | 1.51 | -0.11 | -0.07 | -0.05 | 2.22 | 2.56 | 2.61 | -0.04 | 0.05 | -0.02 | 1.507 | 0.818 | 81.27 | 13.4 |
| 9.9 | 1.89 | 1.51 | 1.49 | -0.07 | -0.06 | -0.06 | 2.30 | 2.44 | 2.56 | -0.09 | 0.03 | -0.02 | 1.510 | 0.807 | 80.94 | 13.2 |
| 10.0 | 1.82 | 1.56 | 1.48 | -0.02 | -0.07 | -0.08 | 2.42 | 2.40 | 2.56 | -0.12 | 0.02 | -0.03 | 1.511 | 0.815 | 82.56 | 13.3 |
| 10.1 | 1.69 | 1.57 | 1.37 | 0.04 | -0.08 | -0.09 | 2.41 | 2.38 | 2.54 | -0.09 | -0.02 | -0.07 | 1.488 | 0.820 | 83.96 | 13.3 |
| 10.2 | 1.62 | 1.60 | 1.32 | 0.03 | -0.03 | -0.08 | 2.35 | 2.39 | 2.40 | -0.06 | -0.02 | -0.11 | 1.472 | 0.807 | 83.48 | 13.0 |
| 10.3 | 1.58 | 1.58 | 1.40 | 0.04 | -0.03 | -0.03 | 2.26 | 2.45 | 2.32 | -0.06 | 0.01 | -0.14 | 1.468 | 0.799 | 83.38 | 12.7 |
| 10.4 | 1.61 | 1.48 | 1.41 | 0.06 | -0.05 | -0.01 | 2.19 | 2.47 | 2.37 | -0.06 | -0.01 | -0.14 | 1.463 | 0.801 | 84.42 | 12.8 |
| 10.5 | 1.61 | 1.36 | 1.31 | 0.08 | -0.02 | 0.03 | 2.18 | 2.44 | 2.35 | -0.02 | -0.03 | -0.16 | 1.440 | 0.806 | 85.74 | 12.8 |
| 10.6 | 1.61 | 1.30 | 1.29 | 0.05 | -0.01 | 0.08 | 2.14 | 2.29 | 2.21 | 0.02 | 0.01 | -0.13 | 1.418 | 0.781 | 83.85 | 12.2 |
| 10.7 | 1.64 | 1.31 | 1.38 | 0.03 | -0.04 | 0.10 | 2.11 | 2.20 | 2.19 | 0.00 | 0.01 | -0.09 | 1.422 | 0.762 | 82.59 | 11.8 |
| 10.8 | 1.65 | 1.35 | 1.35 | 0.04 | -0.04 | 0.09 | 2.14 | 2.12 | 2.22 | 0.01 | -0.03 | -0.06 | 1.423 | 0.758 | 82.99 | 11.8 |
| 10.9 | 1.61 | 1.40 | 1.30 | 0.04 | -0.02 | 0.09 | 2.10 | 2.07 | 2.13 | 0.03 | -0.04 | -0.05 | 1.411 | 0.744 | 82.23 | 11.4 |
| 11.0 | 1.68 | 1.47 | 1.39 | 0.01 | 0.00 | 0.09 | 2.05 | 2.07 | 2.08 | 0.05 | -0.03 | 0.00 | 1.427 | 0.725 | 80.82 | 11.1 |
| 11.1 | 1.71 | 1.48 | 1.39 | -0.02 | 0.00 | 0.03 | 2.14 | 2.09 | 2.15 | 0.01 | -0.02 | 0.01 | 1.440 | 0.737 | 82.95 | 11.4 |
| 11.2 | 1.66 | 1.52 | 1.32 | 0.00 | 0.01 | 0.01 | 2.17 | 2.13 | 2.12 | -0.01 | -0.03 | -0.03 | 1.434 | 0.746 | 84.65 | 11.5 |
| 11.3 | 1.63 | 1.44 | 1.34 | 0.01 | 0.02 | 0.03 | 2.18 | 2.20 | 2.04 | 0.02 | -0.02 | -0.05 | 1.426 | 0.750 | 85.90 | 11.6 |
| 11.4 | 1.58 | 1.36 | 1.42 | -0.03 | 0.03 | 0.04 | 2.19 | 2.12 | 2.05 | 0.02 | 0.00 | -0.05 | 1.419 | 0.748 | 86.40 | 11.5 |
| 11.5 | 1.51 | 1.39 | 1.38 | -0.03 | 0.01 | 0.04 | 2.18 | 2.07 | 2.13 | -0.02 | 0.03 | -0.06 | 1.411 | 0.753 | 87.75 | 11.5 |
| 12.0 | 1.59 | 1.42 | 1.24 | -0.02 | -0.01 | 0.02 | 1.92 | 1.93 | 1.99 | 0.04 | -0.02 | 0.02 | 1.382 | 0.703 | 85.54 | 10.4 |
| 12.5 | 1.58 | 1.51 | 1.37 | -0.03 | -0.04 | 0.09 | 2.08 | 2.11 | 1.82 | 0.03 | 0.01 | 0.01 | 1.411 | 0.710 | 89.98 | 10.7 |
| 13.0 | 1.54 | 1.40 | 1.40 | 0.00 | 0.03 | 0.08 | 2.14 | 2.05 | 1.90 | -0.01 | 0.00 | -0.01 | 1.404 | 0.724 | 95.42 | 10.9 |
| 13.5 | 1.40 | 1.25 | 1.41 | 0.01 | 0.00 | 0.13 | 2.08 | 2.03 | 1.87 | 0.03 | 0.02 | 0.01 | 1.371 | 0.727 | 99.41 | 10.9 |
| 14.0 | 1.39 | 1.27 | 1.41 | 0.02 | 0.00 | 0.09 | 2.14 | 1.95 | 1.96 | -0.01 | 0.01 | 0.02 | 1.375 | 0.732 | 103.88 | 11.0 |
| 14.5 | 1.36 | 1.30 | 1.49 | -0.04 | -0.03 | 0.06 | 2.17 | 2.11 | 2.08 | -0.04 | 0.01 | 0.14 | 1.399 | 0.756 | 111.15 | 11.6 |
| 15.0 | 1.21 | 1.16 | 1.32 | 0.01 | 0.05 | 0.02 | 2.35 | 2.12 | 2.24 | -0.03 | -0.02 | 0.14 | 1.376 | 0.814 | 123.69 | 12.7 |
| 15.5 | 0.97 | 0.97 | 0.95 | 0.00 | 0.02 | -0.06 | 2.28 | 2.13 | 2.34 | -0.04 | 0.02 | 0.04 | 1.306 | 0.861 | 135.22 | 13.8 |
| 16.0 | 0.77 | 0.90 | 0.88 | 0.06 | 0.02 | -0.05 | 2.15 | 1.96 | 2.21 | 0.01 | 0.02 | 0.03 | 1.248 | 0.843 | 136.67 | 13.4 |
| 16.5 | 0.67 | 0.91 | 0.70 | -0.02 | -0.03 | 0.00 | 2.14 | 2.03 | 2.09 | 0.03 | 0.07 | -0.03 | 1.221 | 0.855 | 143.03 | 13.8 |
| 17.0 | 0.63 | 0.78 | 0.61 | 0.00 | 0.01 | 0.01 | 1.97 | 2.11 | 2.14 | 0.01 | 0.02 | 0.01 | 1.194 | 0.868 | 149.61 | 14.2 |
| 17.5 | 0.64 | 0.64 | 0.40 | 0.00 | 0.00 | 0.02 | 1.94 | 2.10 | 1.98 | -0.02 | 0.02 | 0.01 | 1.150 | 0.872 | 154.68 | 14.6 |
| 18.0 | 0.53 | 0.46 | 0.44 | 0.01 | -0.05 | 0.00 | 1.90 | 2.05 | 1.85 | 0.00 | 0.02 | -0.01 | 1.112 | 0.871 | 158.94 | 14.8 |
| 18.5 | 0.35 | 0.36 | 0.37 | 0.02 | -0.01 | -0.02 | 1.96 | 1.96 | 1.86 | -0.01 | -0.01 | 0.03 | 1.077 | 0.895 | 167.73 | 15.8 |
| 19.0 | 0.20 | 0.21 | 0.23 | 0.02 | -0.01 | -0.01 | 1.84 | 1.86 | 1.81 | -0.02 | -0.04 | -0.04 | 1.015 | 0.905 | 174.19 | 16.8 |
| 19.5 | 0.15 | 0.14 | 0.04 | -0.02 | 0.01 | 0.02 | 1.71 | 1.75 | 1.70 | 0.00 | 0.01 | 0.01 | 0.957 | 0.899 | 177.72 | 17.5 |
| 20.0 | 0.03 | -0.10 | -0.07 | -0.03 | -0.02 | -0.03 | 1.58 | 1.62 | 1.49 | -0.01 | -0.04 | 0.02 | 0.871 | 0.897 | 181.90 | 19.1 |
| 20.5 | -0.07 | -0.08 | 0.02 | 0.01 | 0.00 | 0.01 | 1.46 | 1.40 | 1.32 | 0.01 | 0.00 | 0.00 | 0.821 | 0.848 | 176.17 | 18.6 |
| 21.0 | -0.09 | -0.13 | -0.02 | -0.04 | -0.02 | 0.00 | 1.29 | 1.25 | 1.24 | 0.00 | 0.02 | 0.01 | 0.769 | 0.819 | 174.24 | 19.0 |
| 21.5 | -0.08 | -0.08 | -0.03 | -0.02 | -0.01 | 0.00 | 1.10 | 1.11 | 1.12 | -0.03 | 0.00 | 0.02 | 0.725 | 0.765 | 166.67 | 18.6 |
| 22.0 | -0.03 | -0.09 | -0.05 | 0.00 | -0.01 | -0.02 | 0.97 | 0.97 | 1.02 | 0.00 | 0.00 | 0.01 | 0.682 | 0.722 | 161.00 | 18.6 |
| 22.5 | -0.01 | -0.02 | -0.04 | 0.03 | -0.02 | -0.01 | 0.92 | 0.86 | 0.91 | -0.01 | -0.02 | -0.01 | 0.661 | 0.678 | 154.60 | 17.9 |
| 23.0 | 0.05 | 0.03 | 0.02 | 0.00 | 0.00 | 0.02 | 0.83 | 0.82 | 0.86 | 0.00 | -0.01 | -0.02 | 0.660 | 0.633 | 147.50 | 16.4 |
| 23.5 | 0.07 | 0.08 | 0.02 | 0.02 | -0.01 | 0.00 | 0.76 | 0.72 | 0.71 | -0.02 | 0.00 | 0.02 | 0.626 | 0.582 | 138.53 | 16.0 |
| 24.0 | 0.09 | 0.14 | 0.10 | 0.00 | 0.00 | 0.01 | 0.70 | 0.67 | 0.68 | 0.00 | -0.01 | 0.00 | 0.632 | 0.539 | 131.03 | 14.4 |
| 24.5 | 0.16 | 0.16 | 0.16 | 0.03 | 0.01 | -0.01 | 0.65 | 0.63 | 0.60 | 0.00 | 0.01 | 0.01 | 0.635 | 0.495 | 123.01 | 13.0 |

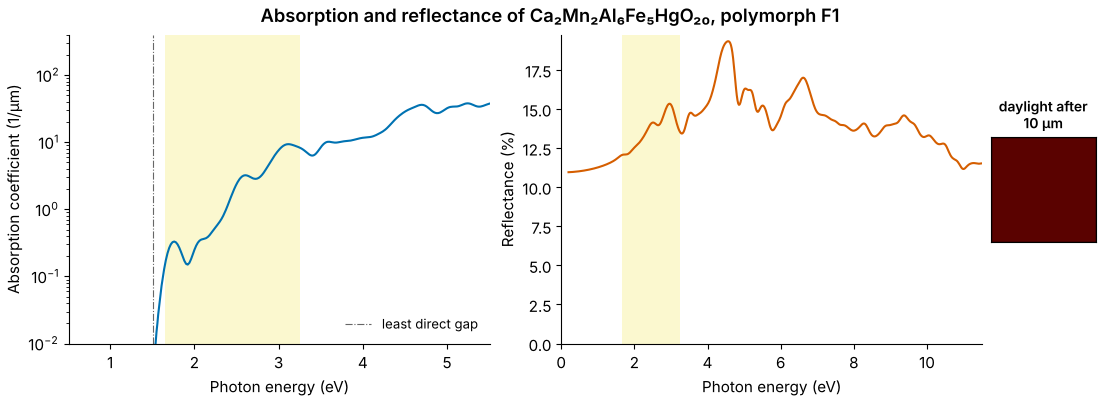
The absorption coefficient of the mean permittivity (left), and the reflectance face on as a mean over polarisations, smoothed by 0.05 eV (middle), moved up by 0.47 eV to HSE06's gap. Yellow marks the visible range. The square is the colour of daylight after 10 µm of the crystal, with no loss to reflection.

Daylight that has passed 10 µm of the crystal has the CIELAB coordinates L* 16, a* 37, b* 28, which is dark red. With no shift it has L* 0, a* 0, b* 0, which is black. Daylight and the eye are the CIE's standards, D65 and the observer of 1931.

These are the most prominent peaks of the mean ε₂ between bands below 12 eV, after smoothing by 0.1 eV. The shares are those of the transitions within 0.25 eV of each, by the shells on which they start and end.

| Energy (eV) | ε₂ | Largest shares |
| --- | --- | --- |
| 3.12 | 1.17 | Mn d → Fe d 45% and O p → Fe d 34% |
| 4.62 | 3.07 | O p → Fe d 31%, Mn d → Fe d 15% and Fe d → Fe d 11% |
| 6.64 | 3.19 | O p → Fe d 44% and O p → O p 10% |

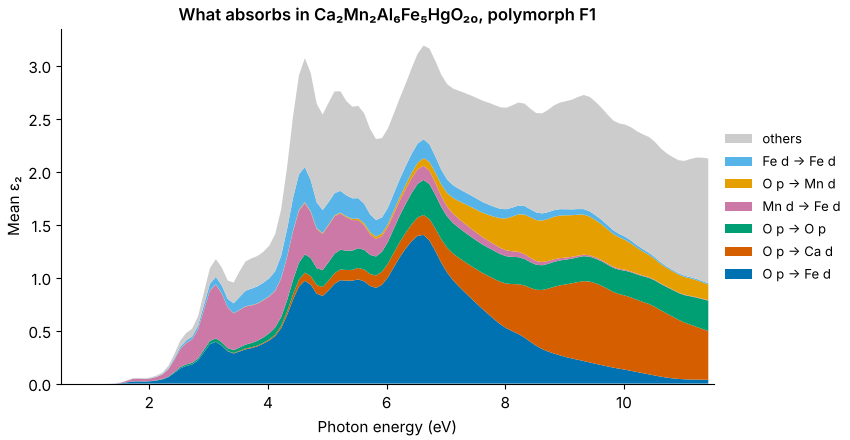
The mean ε₂, moved up by 0.47 eV to HSE06's gap, smoothed by 0.1 eV and split by the shells on which its transitions start and end. The shares are those at the coarser mesh's points, by the states' weights in the atoms' spheres.

#### Energy loss and films

A fast electron loses energy in proportion to −Im(1/ε), which peaks at a plasmon, where ε₁ passes through zero. A peak at which ε₁ stays far from zero comes from transitions between bands, and the main plasmon can lie above the range shown. Local fields, which are left out, move such peaks, and transitions above 30 eV count here only by their static part. The curve is highest near the end of its range, and isn't reliable there, since local fields can damp such a rise strongly and the calculated bands are running out.

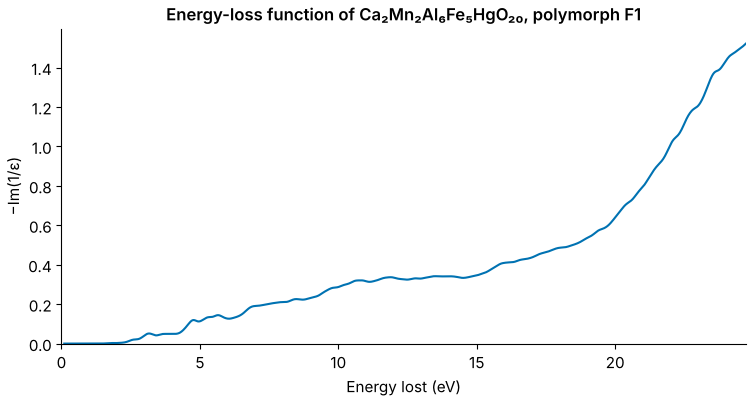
The loss function of the mean permittivity, as fast electrons would see it at small angles, moved up by 0.47 eV to HSE06's gap, smoothed by 0.1 eV.

A free-standing film of thickness d passes the share |(1 − r²) e^(iδ) / (1 − r² e^(2iδ))|² of the light, with r = (√ε − 1)/(√ε + 1) and δ = 2π √ε d/λ. The table gives it in %, for the mean permittivity.

| Wavelength (nm) | 50 nm | 200 nm | 1000 nm |
| --- | --- | --- | --- |
| 193 | 7.2 | 0.0 | 0.0 |
| 248 | 16.3 | 0.1 | 0.0 |
| 355 | 43.9 | 13.7 | 0.0 |
| 405 | 40.1 | 12.3 | 0.0 |
| 486 | 50.8 | 43.8 | 3.9 |
| 589 | 63.5 | 57.4 | 57.4 |
| 656 | 68.5 | 71.7 | 58.9 |
| 1064 | 84.5 | 78.5 | 82.7 |
| 1550 | 91.9 | 64.0 | 65.5 |
| 2500 | 96.7 | 71.7 | 66.3 |

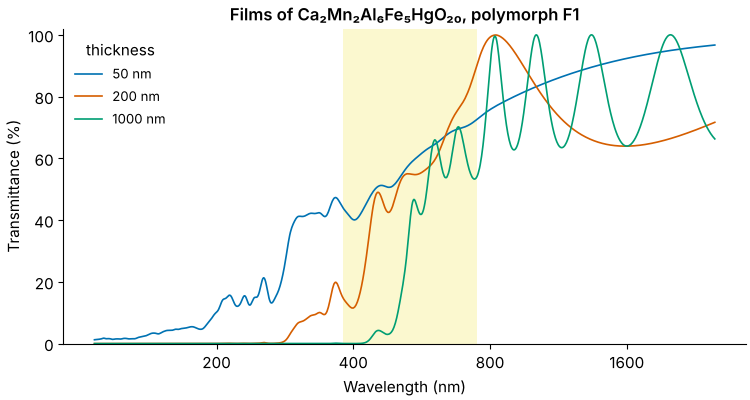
The transmittance of free-standing films of fine grains, with their interference fringes, moved up by 0.47 eV to HSE06's gap. Yellow marks the visible range.

#### Refractive index

Under the gap the principal indices are the roots of the tensor's eigenvalues, and the birefringence is the greatest less the least. The lattice's part, which lowers the index in the infrared, is left out.

| Wavelength (nm) | Least | Middle | Greatest | Mean | Birefringence |
| --- | --- | --- | --- | --- | --- |
| 1064 | 1.995 | 2.021 | 2.041 | 2.019 | 0.046 |
| 1550 | 1.979 | 2.005 | 2.023 | 2.002 | 0.044 |
| 2500 | 1.971 | 1.996 | 2.014 | 1.994 | 0.043 |
| 5000 | 1.967 | 1.992 | 2.010 | 1.990 | 0.043 |

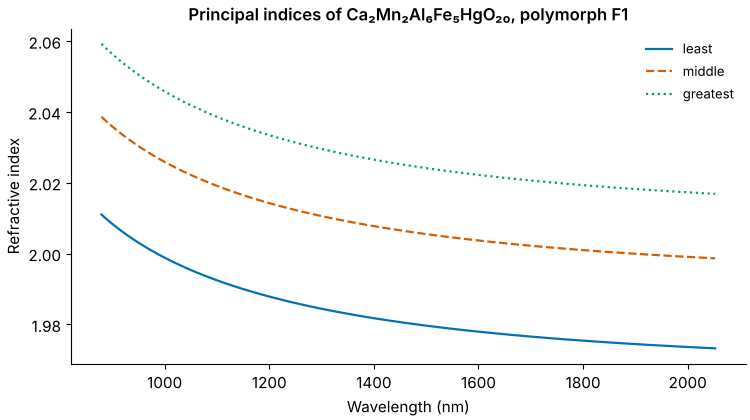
The three principal refractive indices where the crystal doesn't absorb by direct transitions, moved up by 0.47 eV to HSE06's gap. The lattice's part is left out.

Up to 1.13 eV the mean permittivity fits Sellmeier's form n² = 2.9886 + 0.9671 λ²/(λ² − 0.12545), with λ in µm, and misses by 3.1e-05 as a root mean square. From it come the group index, n − λ dn/dλ, and the dispersion of the group velocity, λ³/(2πc²) d²n/dλ². The lattice's part, which turns the dispersion negative in the infrared, is left out.

| Wavelength (nm) | Index | Group index | Dispersion (fs²/mm) |
| --- | --- | --- | --- |
| 1550 | 2.002 | 2.030 | 247 |
| 2500 | 1.994 | 2.004 | 138 |

#### As a solar absorber

A film of thickness d with a mirror behind it absorbs the share 1 − exp(−2αd) of each energy in the standard spectrum AM1.5G (ASTM G173, 1000 W/m²), which gives its short-circuit current J. Its dark current is taken as the emission of a perfect absorber with its gap of 1.5102 eV, without spin–orbit coupling, at 300 K: J₀ = 2πq (kT)³ (x² + 2x + 2) exp(−x)/(h³c²) = 4.12e-20 mA/cm², with q the electron's charge and x the gap over kT. So a weak edge lowers the current, and isn't allowed to raise the open-circuit voltage, V = kT ln(J/J₀ + 1)/q. The efficiency is the greatest power on the diode's curve, J × V × the fill factor, over the sunlight's. All the sunlight above the gap would give 28.6 mA/cm² and 32.0%, which is Shockley and Queisser's limit. Defects, reflection and transport are left out.

| Thickness (nm) | J (mA/cm²) | Share of the light above the gap (%) | V (V) | Fill factor | Efficiency (%) |
| --- | --- | --- | --- | --- | --- |
| 50 | 3.14 | 11 | 1.184 | 0.896 | 3.3 |
| 100 | 5.20 | 18 | 1.197 | 0.897 | 5.6 |
| 200 | 7.83 | 27 | 1.207 | 0.898 | 8.5 |
| 500 | 11.94 | 42 | 1.218 | 0.899 | 13.1 |
| 1000 | 15.61 | 54 | 1.225 | 0.899 | 17.2 |
| 2000 | 19.72 | 69 | 1.231 | 0.900 | 21.8 |
| 5000 | 24.30 | 85 | 1.236 | 0.900 | 27.0 |

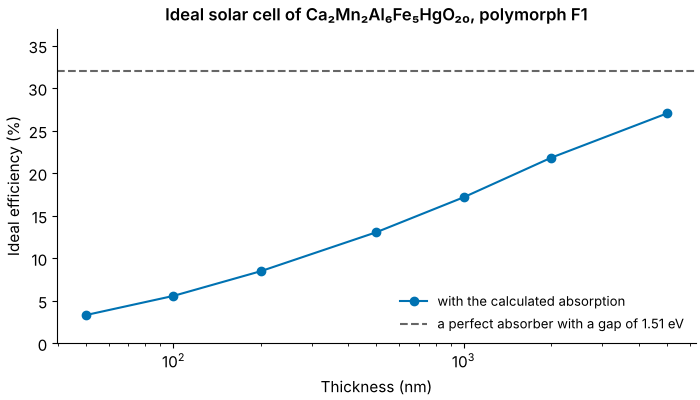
An ideal solar cell's efficiency against the film's thickness, with two passes of the light and a perfect absorber's dark current.

#### Error bars

Each value was found again from the coarser mesh's spectrum, and with the gap raised by its own error bar. Its error bar is the root of the sum of the two changes' squares. That covers the sampling of the Brillouin zone alone. The last column has each value with r²SCAN+rVV10+U's own gap. Neither covers excitons, local fields or the lattice's motion.

|  | Finer mesh | Coarser mesh | Gap raised by its error bar | ± | With no shift |
| --- | --- | --- | --- | --- | --- |
| Mean electronic permittivity after the shift | 3.956 | 3.948 | 3.952 | 0.009 | 4.171 |
| Least principal permittivity | 3.866 | 3.869 | 3.863 | 0.004 | 4.069 |
| Greatest principal permittivity | 4.036 | 4.019 | 4.032 | 0.017 | 4.263 |
| Mean index at 1064 nm | 2.0189 | 2.0164 | 2.0177 | 0.0028 | – |
| Birefringence at 1064 nm without local fields | 0.0464 | 0.0409 | 0.0463 | 0.0055 | – |
| Energy at which absorption first reaches 1 per µm (eV) | 2.377 | 2.427 | 2.386 | 0.051 | 1.937 |
| Absorption 0.5 eV above the least direct gap (1/µm) | 0.27 | 0.20 | 0.27 | 0.07 | 0.20 |
| Absorption 1 eV above the least direct gap (1/µm) | 2.50 | 2.06 | 2.52 | 0.44 | 2.01 |
| Ideal solar efficiency of a 500 nm film (%) | 13.07 | 12.44 | 13.01 | 0.63 | 14.03 |
| Ideal solar efficiency of a 2 µm film (%) | 21.83 | 20.54 | 21.75 | 1.29 | 21.74 |
| Solar limit of a perfect absorber with the same gap (%) | 31.98 | 31.98 | 31.89 | 0.09 | 31.80 |
| Reflectance at 589 nm (%) | 12.75 | 12.73 | 12.72 | 0.04 | 14.42 |

The error bar of HSE06's gaps is the 0.0095 eV between its two meshes, and covers the mesh alone.

#### Limits

The band edges were sought only at the meshes' points, so the gaps are upper limits, which the error bars don't cover.

The shift rests on HSE06. Another hybrid can give another gap, which the error bars don't cover.

Local fields differ between the axes, so they can change the birefringence by far more than its error bar here. A self-consistent response to a field includes them, and this spectrum doesn't.

Gaussians at a few k-points give the absorption just above the edge as separate bumps, and what they spill under the least direct gap is cut from ε₂ but kept in ε₁. So the onset and any thin film's efficiency are rough.

Transitions within an open shell (d–d or f–f), which are weak but can set a crystal's colour, aren't described by independent electrons. Nor are the multiplets and the pull of a hole left in such a shell, so an edge that starts on one is rough.

HSE06's gap may not have fully settled, since a run with more cycles gives a slightly different one. The error bars don't cover that.

The shift is matched to the least gap, whose edges have opposite spins in HSE06, but light keeps an electron's spin. HSE06's own least direct gap within one spin is 1.62 eV at its few points, against 1.51 eV after that shift. The spectrum therefore probably starts too low, and the values with the shift matched to 1.62 eV are the likelier for the onset, colour and any solar efficiency. These are HSE06's levels at that gap.

```
 spin component 1
 k-point     1 :       0.0000    0.0000    0.0000
  band No.  band energies     occupation
    140       5.1413      1.00000
    141       5.2935      1.00000
    142       6.9158      0.00000
    143       6.9923      0.00000
```

That gap is 6.9158 − 5.2935 = 1.622 eV, so the shift that matches it is 1.622 − 1.038 = 0.58 eV. The same spectrum was read again with that shift. The other tables and the pictures keep the first one.

| Quantity | Matched to the least gap | Matched to the least direct gap |
| --- | --- | --- |
| Shift (eV) | 0.47 | 0.58 |
| Least direct gap (eV) | 1.51 | 1.62 |
| Energy at which absorption first reaches 1 per µm (eV) | 2.38 | 2.48 |
| Mean permittivity | 3.96 | 3.91 |
| Mean index at 1064 nm | 2.019 | 2.005 |
| Ideal solar efficiency of a 500 nm film (%) | 13.1 | 11.2 |
| Ideal solar efficiency of a 2 µm film (%) | 21.8 | 19.0 |
| Colour of daylight after 10 µm (CIELAB) | L* 16, a* 37, b* 28 | L* 25, a* 33, b* 43 |



Further known sources of error: the limited number of empty bands; the electrons' incomplete convergence.

